# Simulated properties of KAsPo3, polymorph S8

The nominal charges in KAsPo3 are K +1, As +5 and Po -2. A structure search gave the polymorphs and their orderings their names. “The learned potential” is the interatomic potential of that search. PET-MAD and PET-OMat are open learned potentials, and are named wherever they're used. Our DFT code, like VASP, is a plane-wave DFT code. These logs supplement a report on the compound, whose other calculations supply the inputs that aren't derived here.

S8, an ordered state, as partly relaxed in r²SCAN+rVV10 with no U, in fractional coordinates:
P1; a 11.897, b 13.423, c 15.852, α 65.8, β 86.7, γ 78.8
K 0.565 0.841 0.683
K 0.817 0.667 0.982
K 0.917 0.844 0.351
K 0.136 0.147 0.648
K 0.231 0.323 0.015
K 0.478 0.142 0.327
K 0.579 0.350 0.675
K 0.773 0.170 0.982
K 0.899 0.357 0.342
K 0.130 0.643 0.657
K 0.263 0.824 0.012
K 0.464 0.649 0.318
Po 0.529 0.853 0.897
Po 0.864 0.648 0.765
Po 0.417 0.124 0.732
Po 0.766 0.370 0.092
Po 0.612 0.136 0.579
Po 0.959 0.901 0.929
Po 0.832 0.852 0.568
Po 0.204 0.150 0.427
Po 0.766 0.106 0.412
Po 0.098 0.856 0.754
Po 0.944 0.134 0.247
Po 0.280 0.871 0.600
Po 0.164 0.349 0.230
Po 0.513 0.139 0.107
Po 0.073 0.099 0.069
Po 0.423 0.859 0.415
Po 0.278 0.620 0.908
Po 0.627 0.879 0.264
Po 0.490 0.358 0.889
Po 0.873 0.142 0.769
Po 0.418 0.606 0.730
Po 0.777 0.878 0.076
Po 0.618 0.633 0.577
Po 0.952 0.370 0.931
Po 0.844 0.344 0.567
Po 0.200 0.636 0.440
Po 0.750 0.633 0.392
Po 0.098 0.355 0.757
Po 0.948 0.644 0.238
Po 0.288 0.380 0.595
Po 0.170 0.857 0.220
Po 0.552 0.640 0.100
Po 0.098 0.606 0.070
Po 0.424 0.360 0.418
Po 0.272 0.119 0.913
Po 0.614 0.389 0.262
As 0.600 0.999 0.946
As 0.772 0.008 0.720
As 0.930 0.986 0.617
As 0.114 0.008 0.382
As 0.268 0.989 0.275
As 0.440 0.997 0.051
As 0.603 0.544 0.978
As 0.780 0.505 0.718
As 0.934 0.484 0.614
As 0.104 0.507 0.383
As 0.258 0.488 0.278
As 0.445 0.446 0.017
K has 7 or 8 Po at 3.45–4.22 Å (uncounted ones from 4.21); As has 2 Po at 2.67–2.82 Å; As–As contacts of 2.40–2.47 Å; Po–Po contacts of 3.05–3.24 Å.
By those neighbours, the K polyhedra share corners and edges with one another and form a three-dimensional network; no two As share an anion. All the bonds between cations and anions together form a three-dimensional network.

A calculation below may use another cell or other axes, or relax the structure again.

## Charges and bonding of KAsPo3 in polymorph S8

It is one ordered structure, in space group P1.

Bader's analysis divides space at the surfaces across which the electron density has no gradient, so that each nucleus has a basin. The basins were found in the density of all electrons, rebuilt from the projector-augmented waves, with the weights of Yu and Trinkle in critic2. The smooth valence density was then added up in them, since a grid can't resolve the cusps at the nuclei.

The cell has 60 atoms, and these vectors in Å, which fix the axes x, y and z and all fractional coordinates: a₁ = (11.8971, 0.0000, 0.0000); a₂ = (2.6012, 13.1686, 0.0000); a₃ = (0.9172, 6.4325, 14.4595). The density is that of r²SCAN+rVV10 in VASP at 600 eV, on a 3×3×3 mesh of k-points, and is tabulated on a grid of 180×192×240 points.

```
       N       E                     dE             d eps       ncg     rms          rms(c)
DAV:   1    -0.240482594659E+04   -0.24048E+04   -0.15651E+01 17276   0.173E+01    0.252E+00
DAV:   2    -0.240493957292E+04   -0.11363E+00   -0.14625E+00 22832   0.653E+00    0.234E+00
DAV:   3    -0.240494823555E+04   -0.86626E-02   -0.19172E-01 23008   0.199E+00    0.163E+00
DAV:   4    -0.240495017650E+04   -0.19409E-02   -0.76365E-02 21480   0.159E+00    0.480E-01
DAV:   5    -0.240495242688E+04   -0.22504E-02   -0.29980E-02 22776   0.123E+00    0.443E-01
DAV:   6    -0.240495245806E+04   -0.31183E-04   -0.71409E-03 22304   0.370E-01    0.321E-01
DAV:   7    -0.240495208048E+04    0.37759E-03   -0.23703E-03 18488   0.328E-01    0.870E-02
DAV:   8    -0.240495212395E+04   -0.43475E-04   -0.12175E-03 16920   0.244E-01    0.371E-02
DAV:   9    -0.240495218923E+04   -0.65280E-04   -0.74474E-04 15668   0.852E-02    0.227E-02
DAV:  10    -0.240495219645E+04   -0.72168E-05   -0.93852E-05  9720   0.413E-02
   1 F= -.24049522E+04 E0= -.24049194E+04  d E =-.654978E-01
```

This is critic2's table, with the atoms in order of atomic number. Volumes are in bohr³, each of 0.14818 Å³. The last column has the valence electrons in each basin, and the columns cp, ncp and mult, which label the sites, aren't used. Nor are Pop and Lap, the sums of the whole density and its Laplacian, which the cusps spoil.

```
* Integrated atomic properties
# Integrable properties 1 to 4
# Id   cp   ncp   Name  Z   mult     Volume            Pop             Lap          electrons
  1    1    1      K    19  --   1.58585456E+02  1.77921607E+01  6.72902320E-01  8.20902674E+00
  2    2    2      K    19  --   1.51964611E+02  1.82884747E+01 -1.84300533E-01  8.21804417E+00
  3    3    3      K    19  --   1.54625801E+02  1.84334387E+01 -1.76233477E+00  8.21402392E+00
  4    4    4      K    19  --   1.56019161E+02  1.75989946E+01 -2.59471473E-03  8.21045994E+00
  5    5    5      K    19  --   1.50604173E+02  1.76466544E+01 -3.79335883E-01  8.22022560E+00
  6    6    6      K    19  --   1.58727713E+02  1.80293063E+01  2.82583653E+00  8.21030899E+00
  7    7    7      K    19  --   1.55823278E+02  1.92496496E+01 -6.19615572E+00  8.21288246E+00
  8    8    8      K    19  --   1.54095214E+02  1.81189580E+01  2.86298139E+00  8.21798870E+00
  9    9    9      K    19  --   1.56512838E+02  1.79645205E+01 -7.08423330E+00  8.20928423E+00
  10   10   10     K    19  --   1.53154975E+02  1.76257564E+01 -1.43662596E+01  8.21768042E+00
  11   11   11     K    19  --   1.55505111E+02  1.81359233E+01 -6.05304454E+00  8.21548344E+00
  12   12   12     K    19  --   1.58728349E+02  1.76155736E+01  3.84516047E+00  8.20609080E+00
  13   13   13     As   33  --   1.90621937E+02  3.60837409E+01 -9.39397256E-01  1.50925155E+01
  14   14   14     As   33  --   1.91322539E+02  3.23612845E+01  2.81645397E-01  1.50782531E+01
  15   15   15     As   33  --   1.89978878E+02  3.17707187E+01  1.39877728E+00  1.50573366E+01
  16   16   16     As   33  --   1.92474845E+02  3.16339124E+01 -3.52312226E+00  1.50679154E+01
  17   17   17     As   33  --   1.90068224E+02  3.86162006E+01  2.71670977E+00  1.50711723E+01
  18   18   18     As   33  --   1.93105144E+02  3.17318720E+01  1.80500464E+00  1.50925016E+01
  19   19   19     As   33  --   1.92011092E+02  3.17855200E+01 -1.02921032E+00  1.50732719E+01
  20   20   20     As   33  --   1.96773733E+02  3.18136280E+01  6.43177828E-01  1.50681718E+01
  21   21   21     As   33  --   1.93639671E+02  3.29141057E+01 -5.40961494E-01  1.50903552E+01
  22   22   22     As   33  --   1.93125108E+02  3.29454577E+01 -1.43304514E+00  1.50912290E+01
  23   23   23     As   33  --   1.97943733E+02  3.15448684E+01  1.80118742E-01  1.50626970E+01
  24   24   24     As   33  --   1.90667338E+02  3.41340499E+01 -3.77388145E-01  1.50687166E+01
  25   25   25     Po   84  --   3.08408317E+02  9.19786483E+01 -2.62471931E+00  1.82951874E+01
  26   26   26     Po   84  --   3.14118308E+02  7.85947294E+01 -1.86694614E+00  1.82646755E+01
  27   27   27     Po   84  --   3.18859653E+02  8.27053091E+01 -1.02880987E-01  1.83312284E+01
  28   28   28     Po   84  --   3.07687760E+02  1.07684072E+02  2.58038958E+00  1.81711918E+01
  29   29   29     Po   84  --   3.00307217E+02  1.08535283E+02  6.59384088E+00  1.81778854E+01
  30   30   30     Po   84  --   3.07404373E+02  8.44675559E+01 -2.92383832E+00  1.82853470E+01
  31   31   31     Po   84  --   3.04075380E+02  7.80195352E+01  3.12258560E-01  1.81315657E+01
  32   32   32     Po   84  --   3.16293121E+02  7.95513836E+01  2.55335289E-01  1.82432028E+01
  33   33   33     Po   84  --   3.19491705E+02  8.81720732E+01 -1.45913717E+00  1.83506803E+01
  34   34   34     Po   84  --   3.01464947E+02  8.37483965E+01  1.70494632E+00  1.81999894E+01
  35   35   35     Po   84  --   2.97237846E+02  8.60886458E+01 -1.27636256E+00  1.81806277E+01
  36   36   36     Po   84  --   3.25289697E+02  8.13912585E+01 -3.96082068E-01  1.83697295E+01
  37   37   37     Po   84  --   3.04690550E+02  8.17932223E+01 -2.87679291E+00  1.81246266E+01
  38   38   38     Po   84  --   3.14237705E+02  7.81194981E+01 -6.50334047E+00  1.83336076E+01
  39   39   39     Po   84  --   3.00231092E+02  8.47118741E+01  5.30839155E-01  1.81911719E+01
  40   40   40     Po   84  --   3.00691514E+02  8.11269679E+01  2.44198872E-01  1.81834928E+01
  41   41   41     Po   84  --   3.04679269E+02  1.28480745E+02  5.33075537E+00  1.81580849E+01
  42   42   42     Po   84  --   3.14033601E+02  8.13805504E+01 -4.38910284E-02  1.82157396E+01
  43   43   43     Po   84  --   3.19567158E+02  8.17816160E+01  2.43949857E+00  1.82523930E+01
  44   44   44     Po   84  --   2.98311408E+02  7.86062292E+01 -4.90030671E-01  1.81091181E+01
  45   45   45     Po   84  --   3.09492688E+02  7.83792558E+01 -1.93226454E+00  1.82465248E+01
  46   46   46     Po   84  --   2.88021104E+02  7.96241885E+01 -1.30983959E+00  1.81308567E+01
  47   47   47     Po   84  --   2.99124075E+02  7.87648459E+01  7.08094076E-01  1.81930415E+01
  48   48   48     Po   84  --   3.21606026E+02  7.95730230E+01 -1.00873255E+00  1.83883855E+01
  49   49   49     Po   84  --   3.21507737E+02  9.36771030E+01  4.43690103E+00  1.83228220E+01
  50   50   50     Po   84  --   3.19310841E+02  8.57955251E+01  1.74824593E+01  1.82973846E+01
  51   51   51     Po   84  --   3.16827756E+02  8.38210110E+01  7.50113399E-01  1.83081812E+01
  52   52   52     Po   84  --   2.94922502E+02  8.07339138E+01  1.24684873E+00  1.81700699E+01
  53   53   53     Po   84  --   2.96346447E+02  7.92683472E+01  7.45473849E-01  1.81830153E+01
  54   54   54     Po   84  --   3.04246241E+02  8.48812771E+01  4.32749001E+00  1.82118456E+01
  55   55   55     Po   84  --   3.10693707E+02  7.80063120E+01  6.20872281E-01  1.82433739E+01
  56   56   56     Po   84  --   3.16566160E+02  8.94069330E+01 -5.48771966E+00  1.81750726E+01
  57   57   57     Po   84  --   3.20993578E+02  7.90352431E+01  4.06408910E+00  1.83768086E+01
  58   58   58     Po   84  --   2.95472652E+02  7.93241273E+01  1.01719386E+00  1.81823311E+01
  59   59   59     Po   84  --   2.93703287E+02  9.48438974E+01  4.32636341E+00  1.81637582E+01
  60   60   60     Po   84  --   3.25266830E+02  7.94072976E+01 -2.77631441E+00  1.83613510E+01
------------------------------------------------------------------------------------------------
  Sum                            1.52872612E+04  3.68531466E+03  7.95754573E-11  9.36000003E+02
```

critic2 took 32.7 s, reading the grids included, with 16 threads (AMD EPYC).

The basins hold 936.000 of the cell's 936 valence electrons, and fill 2265.34 of its 2265.34 Å³. An atom's charge is the valence count that the calculation gives it, less the electrons N in its basin. Its radius is that of a sphere of the basin's volume.

| Site | Atoms | Fractional position | Valence | N | Charge (e) | Volume (Å³) | Radius (Å) |
| --- | --- | --- | --- | --- | --- | --- | --- |
| K1 | 1 | 0.565 0.841 0.683 | 9 | 8.209 | +0.791 | 23.50 | 1.78 |
| K2 | 1 | 0.817 0.667 0.982 | 9 | 8.218 | +0.782 | 22.52 | 1.75 |
| K3 | 1 | 0.917 0.844 0.351 | 9 | 8.214 | +0.786 | 22.91 | 1.76 |
| K4 | 1 | 0.136 0.147 0.648 | 9 | 8.210 | +0.790 | 23.12 | 1.77 |
| K5 | 1 | 0.231 0.323 0.015 | 9 | 8.220 | +0.780 | 22.32 | 1.75 |
| K6 | 1 | 0.478 0.142 0.327 | 9 | 8.210 | +0.790 | 23.52 | 1.78 |
| K7 | 1 | 0.579 0.350 0.675 | 9 | 8.213 | +0.787 | 23.09 | 1.77 |
| K8 | 1 | 0.773 0.170 0.982 | 9 | 8.218 | +0.782 | 22.83 | 1.76 |
| K9 | 1 | 0.899 0.357 0.342 | 9 | 8.209 | +0.791 | 23.19 | 1.77 |
| K10 | 1 | 0.130 0.643 0.657 | 9 | 8.218 | +0.782 | 22.70 | 1.76 |
| K11 | 1 | 0.263 0.824 0.012 | 9 | 8.216 | +0.784 | 23.04 | 1.77 |
| K12 | 1 | 0.464 0.649 0.318 | 9 | 8.206 | +0.794 | 23.52 | 1.78 |
| Po1 | 1 | 0.529 0.853 0.897 | 18 | 18.295 | -0.295 | 45.70 | 2.22 |
| Po2 | 1 | 0.864 0.648 0.765 | 18 | 18.265 | -0.265 | 46.55 | 2.23 |
| Po3 | 1 | 0.417 0.124 0.732 | 18 | 18.331 | -0.331 | 47.25 | 2.24 |
| Po4 | 1 | 0.766 0.370 0.092 | 18 | 18.171 | -0.171 | 45.59 | 2.22 |
| Po5 | 1 | 0.612 0.136 0.579 | 18 | 18.178 | -0.178 | 44.50 | 2.20 |
| Po6 | 1 | 0.959 0.901 0.929 | 18 | 18.285 | -0.285 | 45.55 | 2.22 |
| Po7 | 1 | 0.832 0.852 0.568 | 18 | 18.132 | -0.132 | 45.06 | 2.21 |
| Po8 | 1 | 0.204 0.150 0.427 | 18 | 18.243 | -0.243 | 46.87 | 2.24 |
| Po9 | 1 | 0.766 0.106 0.412 | 18 | 18.351 | -0.351 | 47.34 | 2.24 |
| Po10 | 1 | 0.098 0.856 0.754 | 18 | 18.200 | -0.200 | 44.67 | 2.20 |
| Po11 | 1 | 0.944 0.134 0.247 | 18 | 18.181 | -0.181 | 44.05 | 2.19 |
| Po12 | 1 | 0.280 0.871 0.600 | 18 | 18.370 | -0.370 | 48.20 | 2.26 |
| Po13 | 1 | 0.164 0.349 0.230 | 18 | 18.125 | -0.125 | 45.15 | 2.21 |
| Po14 | 1 | 0.513 0.139 0.107 | 18 | 18.334 | -0.334 | 46.57 | 2.23 |
| Po15 | 1 | 0.073 0.099 0.069 | 18 | 18.191 | -0.191 | 44.49 | 2.20 |
| Po16 | 1 | 0.423 0.859 0.415 | 18 | 18.183 | -0.183 | 44.56 | 2.20 |
| Po17 | 1 | 0.278 0.620 0.908 | 18 | 18.158 | -0.158 | 45.15 | 2.21 |
| Po18 | 1 | 0.627 0.878 0.264 | 18 | 18.216 | -0.216 | 46.54 | 2.23 |
| Po19 | 1 | 0.490 0.358 0.889 | 18 | 18.252 | -0.252 | 47.35 | 2.24 |
| Po20 | 1 | 0.874 0.142 0.769 | 18 | 18.109 | -0.109 | 44.21 | 2.19 |
| Po21 | 1 | 0.418 0.606 0.730 | 18 | 18.247 | -0.247 | 45.86 | 2.22 |
| Po22 | 1 | 0.777 0.878 0.076 | 18 | 18.131 | -0.131 | 42.68 | 2.17 |
| Po23 | 1 | 0.618 0.633 0.577 | 18 | 18.193 | -0.193 | 44.33 | 2.20 |
| Po24 | 1 | 0.952 0.370 0.931 | 18 | 18.388 | -0.388 | 47.66 | 2.25 |
| Po25 | 1 | 0.844 0.344 0.567 | 18 | 18.323 | -0.323 | 47.64 | 2.25 |
| Po26 | 1 | 0.200 0.636 0.440 | 18 | 18.297 | -0.297 | 47.32 | 2.24 |
| Po27 | 1 | 0.750 0.633 0.392 | 18 | 18.308 | -0.308 | 46.95 | 2.24 |
| Po28 | 1 | 0.098 0.355 0.757 | 18 | 18.170 | -0.170 | 43.70 | 2.19 |
| Po29 | 1 | 0.948 0.644 0.238 | 18 | 18.183 | -0.183 | 43.91 | 2.19 |
| Po30 | 1 | 0.288 0.380 0.595 | 18 | 18.212 | -0.212 | 45.08 | 2.21 |
| Po31 | 1 | 0.170 0.857 0.220 | 18 | 18.243 | -0.243 | 46.04 | 2.22 |
| Po32 | 1 | 0.552 0.640 0.100 | 18 | 18.175 | -0.175 | 46.91 | 2.24 |
| Po33 | 1 | 0.098 0.606 0.070 | 18 | 18.377 | -0.377 | 47.57 | 2.25 |
| Po34 | 1 | 0.424 0.360 0.418 | 18 | 18.182 | -0.182 | 43.78 | 2.19 |
| Po35 | 1 | 0.272 0.119 0.913 | 18 | 18.164 | -0.164 | 43.52 | 2.18 |
| Po36 | 1 | 0.614 0.389 0.262 | 18 | 18.361 | -0.361 | 48.20 | 2.26 |
| As1 | 1 | 0.600 0.999 0.946 | 15 | 15.092 | -0.092 | 28.25 | 1.89 |
| As2 | 1 | 0.772 0.008 0.720 | 15 | 15.078 | -0.078 | 28.35 | 1.89 |
| As3 | 1 | 0.930 0.986 0.617 | 15 | 15.057 | -0.057 | 28.15 | 1.89 |
| As4 | 1 | 0.114 0.008 0.382 | 15 | 15.068 | -0.068 | 28.52 | 1.90 |
| As5 | 1 | 0.268 0.989 0.275 | 15 | 15.071 | -0.071 | 28.17 | 1.89 |
| As6 | 1 | 0.440 0.997 0.051 | 15 | 15.092 | -0.092 | 28.62 | 1.90 |
| As7 | 1 | 0.603 0.544 0.978 | 15 | 15.073 | -0.073 | 28.45 | 1.89 |
| As8 | 1 | 0.780 0.505 0.718 | 15 | 15.068 | -0.068 | 29.16 | 1.91 |
| As9 | 1 | 0.934 0.484 0.614 | 15 | 15.090 | -0.090 | 28.69 | 1.90 |
| As10 | 1 | 0.104 0.507 0.383 | 15 | 15.091 | -0.091 | 28.62 | 1.90 |
| As11 | 1 | 0.258 0.488 0.278 | 15 | 15.063 | -0.063 | 29.33 | 1.91 |
| As12 | 1 | 0.445 0.446 0.017 | 15 | 15.069 | -0.069 | 28.25 | 1.89 |

For an error bar the charges were found again in r²SCAN with lighter settings: 500 eV, a 2×2×2 mesh, a grid of 144×160×192 points and no rVV10.

```
* Integrated atomic properties
# Integrable properties 1 to 4
# Id   cp   ncp   Name  Z   mult     Volume            Pop             Lap          electrons
  1    1    1      K    19  --   1.58731319E+02  1.76324405E+01  1.04732721E+01  8.20588882E+00
  2    2    2      K    19  --   1.52076319E+02  1.74189483E+01 -3.31001876E+00  8.21526241E+00
  3    3    3      K    19  --   1.54747842E+02  1.79477965E+01 -1.09376174E+00  8.21118557E+00
  4    4    4      K    19  --   1.56131802E+02  1.72030172E+01 -3.75288261E+00  8.20739767E+00
  5    5    5      K    19  --   1.50672242E+02  1.78335847E+01 -7.80790287E+00  8.21740684E+00
  6    6    6      K    19  --   1.58919281E+02  1.75899958E+01  1.52714753E-01  8.20740196E+00
  7    7    7      K    19  --   1.55963040E+02  1.74064150E+01 -6.15446172E+00  8.20992625E+00
  8    8    8      K    19  --   1.54234419E+02  1.75012352E+01 -2.40275795E+00  8.21536812E+00
  9    9    9      K    19  --   1.56624337E+02  1.73827086E+01 -4.64936611E+00  8.20652848E+00
  10   10   10     K    19  --   1.53282947E+02  1.85187001E+01 -2.54339709E+00  8.21510811E+00
  11   11   11     K    19  --   1.55637143E+02  1.85631730E+01 -1.17212788E+00  8.21274654E+00
  12   12   12     K    19  --   1.58903681E+02  1.96315019E+01 -1.01969438E+01  8.20293502E+00
  13   13   13     As   33  --   1.90330127E+02  3.14920966E+01  2.94560726E-02  1.50898222E+01
  14   14   14     As   33  --   1.90906842E+02  3.18174368E+01  1.76607238E+00  1.50742791E+01
  15   15   15     As   33  --   1.89672049E+02  3.16617431E+01  6.74404311E+00  1.50549529E+01
  16   16   16     As   33  --   1.92142802E+02  3.14554084E+01 -1.89430643E+00  1.50649643E+01
  17   17   17     As   33  --   1.89634380E+02  3.16155550E+01 -3.72191405E-03  1.50673235E+01
  18   18   18     As   33  --   1.92758566E+02  3.14808624E+01 -6.88584432E-01  1.50892431E+01
  19   19   19     As   33  --   1.91919364E+02  3.39755129E+01 -2.20459784E+00  1.50723481E+01
  20   20   20     As   33  --   1.96527037E+02  3.21432337E+01  1.20071619E+00  1.50669651E+01
  21   21   21     As   33  --   1.93325696E+02  3.14893055E+01 -1.16729780E+00  1.50883372E+01
  22   22   22     As   33  --   1.92793697E+02  3.24567010E+01  1.46617057E+00  1.50891010E+01
  23   23   23     As   33  --   1.97651441E+02  3.19624100E+01 -1.93306466E+00  1.50608539E+01
  24   24   24     As   33  --   1.90581498E+02  3.15643495E+01  2.04113530E-01  1.50676185E+01
  25   25   25     Po   84  --   3.08914022E+02  7.95894806E+01 -5.39540515E+00  1.83008688E+01
  26   26   26     Po   84  --   3.14402804E+02  7.77830485E+01  1.21705669E+00  1.82686459E+01
  27   27   27     Po   84  --   3.18625116E+02  7.82924039E+01  9.40391828E-01  1.83306217E+01
  28   28   28     Po   84  --   3.07382621E+02  8.01238965E+01  1.52416725E+00  1.81670688E+01
  29   29   29     Po   84  --   3.00333064E+02  9.83225462E+01  7.06965126E+00  1.81803089E+01
  30   30   30     Po   84  --   3.07729882E+02  7.82337124E+01  4.74917570E-01  1.82960263E+01
  31   31   31     Po   84  --   3.04328096E+02  8.31260396E+01  7.53138474E-01  1.81315156E+01
  32   32   32     Po   84  --   3.16610566E+02  8.32635067E+01  1.67738788E+00  1.82466265E+01
  33   33   33     Po   84  --   3.19344781E+02  8.93023541E+01 -6.10012845E-01  1.83519476E+01
  34   34   34     Po   84  --   3.01515284E+02  8.61996814E+01  1.34588587E+00  1.82034400E+01
  35   35   35     Po   84  --   2.97287426E+02  7.74953192E+01  1.14973764E+00  1.81814448E+01
  36   36   36     Po   84  --   3.25598485E+02  7.73037176E+01  7.85120647E-01  1.83797085E+01
  37   37   37     Po   84  --   3.04877984E+02  7.81357438E+01  1.60376886E+00  1.81258473E+01
  38   38   38     Po   84  --   3.14775486E+02  8.13432255E+01 -6.21967481E+00  1.83404319E+01
  39   39   39     Po   84  --   2.99826123E+02  7.74514938E+01 -1.15903828E-02  1.81858303E+01
  40   40   40     Po   84  --   3.01007784E+02  8.10710224E+01  4.16863550E+00  1.81933779E+01
  41   41   41     Po   84  --   3.04437382E+02  8.24190500E+01  3.66345934E+00  1.81547745E+01
  42   42   42     Po   84  --   3.14036201E+02  7.70081460E+01  2.29344406E+00  1.82206917E+01
  43   43   43     Po   84  --   3.19754754E+02  7.80742177E+01  3.18690328E-02  1.82555109E+01
  44   44   44     Po   84  --   2.98634422E+02  7.71633297E+01 -1.57102736E+00  1.81111759E+01
  45   45   45     Po   84  --   3.09231428E+02  8.91807720E+01 -7.41390134E-01  1.82438840E+01
  46   46   46     Po   84  --   2.88126376E+02  7.99100217E+01 -1.39920447E+00  1.81368351E+01
  47   47   47     Po   84  --   2.98999585E+02  1.01069241E+02 -4.34468760E+00  1.81915936E+01
  48   48   48     Po   84  --   3.21535868E+02  9.74662786E+01  2.53970206E+00  1.83896789E+01
  49   49   49     Po   84  --   3.21945023E+02  8.22435459E+01 -1.05958369E+00  1.83291888E+01
  50   50   50     Po   84  --   3.19627612E+02  7.80215996E+01  3.23027551E-01  1.83009851E+01
  51   51   51     Po   84  --   3.16695548E+02  7.74906138E+01 -1.47494057E+00  1.83084134E+01
  52   52   52     Po   84  --   2.94825510E+02  8.56634644E+01 -1.92275860E+00  1.81682139E+01
  53   53   53     Po   84  --   2.96205140E+02  7.76232103E+01 -7.72157947E-02  1.81806882E+01
  54   54   54     Po   84  --   3.03779012E+02  7.79813629E+01  1.71988028E+00  1.82046043E+01
  55   55   55     Po   84  --   3.11152092E+02  7.78329080E+01 -5.64126960E-01  1.82490497E+01
  56   56   56     Po   84  --   3.16410778E+02  7.69669385E+01  7.87472219E+00  1.81713569E+01
  57   57   57     Po   84  --   3.20980665E+02  8.18050074E+01  6.89206165E-01  1.83793943E+01
  58   58   58     Po   84  --   2.95415940E+02  8.91844812E+01  5.29945763E+00  1.81816050E+01
  59   59   59     Po   84  --   2.93718917E+02  9.58192743E+01  6.14373837E+00  1.81661642E+01
  60   60   60     Po   84  --   3.25021527E+02  7.70877431E+01  1.04188718E+00  1.83595109E+01
------------------------------------------------------------------------------------------------
  Sum                            1.52872612E+04  3.56479253E+03 -2.58284505E-11  9.35999995E+02
```

critic2 took 10.3 s, reading the grids included, with 16 threads (AMD EPYC).

The error bar is the size of the change in each element's mean. It covers the settings, but neither the functional nor the choice of how to divide space.

| Element | First run (e) | Lighter settings (e) | ± |
| --- | --- | --- | --- |
| K | +0.787 | +0.789 | 0.003 |
| Po | -0.237 | -0.239 | 0.002 |
| As | -0.076 | -0.074 | 0.002 |

Hirshfeld's rule divides space otherwise. It shares the density at each point among the atoms in proportion to their free, neutral densities, and usually gives smaller charges. Here it was applied to the smooth valence density of the first run.

```
* Integrated atomic properties
# Integrable properties 1 to 4
# Id   cp   ncp   Name  Z   mult     Volume            Pop             Lap          electrons
  1    1    1      K    19  --   2.63044985E+02  1.84693606E+01  1.02266093E+00  8.87897213E+00
  2    2    2      K    19  --   2.47769123E+02  1.89668816E+01  1.00703359E+00  8.88994134E+00
  3    3    3      K    19  --   2.53832962E+02  1.91173747E+01  1.03355428E+00  8.89070638E+00
  4    4    4      K    19  --   2.57348533E+02  1.82830973E+01  1.03771603E+00  8.88725886E+00
  5    5    5      K    19  --   2.44840438E+02  1.83279753E+01  1.01388708E+00  8.89495947E+00
  6    6    6      K    19  --   2.63985968E+02  1.87081465E+01  1.02637910E+00  8.88174984E+00
  7    7    7      K    19  --   2.54844771E+02  1.99228211E+01  1.00799638E+00  8.87863266E+00
  8    8    8      K    19  --   2.53403317E+02  1.88061021E+01  1.03422123E+00  8.89813477E+00
  9    9    9      K    19  --   2.57980492E+02  1.86476280E+01  1.03456353E+00  8.88521363E+00
  10   10   10     K    19  --   2.50427436E+02  1.83081106E+01  1.02523817E+00  8.89245593E+00
  11   11   11     K    19  --   2.56537373E+02  1.88207384E+01  1.02890794E+00  8.89322817E+00
  12   12   12     K    19  --   2.60957621E+02  1.82881044E+01  1.02072212E+00  8.87136120E+00
  13   13   13     As   33  --   1.82451260E+02  3.59952738E+01 -1.47735460E-01  1.49814316E+01
  14   14   14     As   33  --   1.84079731E+02  3.22822974E+01 -1.26415239E-01  1.49780345E+01
  15   15   15     As   33  --   1.83962241E+02  3.17055480E+01 -1.04238783E-01  1.49703929E+01
  16   16   16     As   33  --   1.85588304E+02  3.15602435E+01 -9.91283649E-02  1.49726464E+01
  17   17   17     As   33  --   1.83690059E+02  3.85423058E+01 -1.52213873E-01  1.49753032E+01
  18   18   18     As   33  --   1.84172424E+02  3.16438698E+01 -1.21336803E-01  1.49831630E+01
  19   19   19     As   33  --   1.86887055E+02  3.17070028E+01 -1.01440209E-01  1.49728320E+01
  20   20   20     As   33  --   1.89267840E+02  3.17401048E+01 -1.16073554E-01  1.49730626E+01
  21   21   21     As   33  --   1.85892274E+02  3.28272278E+01 -1.34213538E-01  1.49824658E+01
  22   22   22     As   33  --   1.85221773E+02  3.28596787E+01 -1.32260417E-01  1.49840192E+01
  23   23   23     As   33  --   1.90085977E+02  3.14764494E+01 -1.09988274E-01  1.49733967E+01
  24   24   24     As   33  --   1.86391528E+02  3.40592983E+01 -1.11964786E-01  1.49720211E+01
  25   25   25     Po   84  --   2.76691328E+02  9.17375881E+01 -3.22784318E-01  1.80700844E+01
  26   26   26     Po   84  --   2.82248479E+02  7.83692724E+01 -3.24839584E-01  1.80533414E+01
  27   27   27     Po   84  --   2.81133280E+02  8.24574963E+01 -3.39586310E-01  1.80871268E+01
  28   28   28     Po   84  --   2.76480810E+02  1.07523421E+02 -2.73689376E-01  1.80217060E+01
  29   29   29     Po   84  --   2.71002413E+02  1.08368138E+02 -2.74869528E-01  1.80218562E+01
  30   30   30     Po   84  --   2.77530597E+02  8.42389640E+01 -3.16041478E-01  1.80603324E+01
  31   31   31     Po   84  --   2.76728237E+02  7.78755391E+01 -2.62524699E-01  1.80017232E+01
  32   32   32     Po   84  --   2.83034874E+02  7.93415028E+01 -3.11286695E-01  1.80473054E+01
  33   33   33     Po   84  --   2.80850024E+02  8.79078826E+01 -3.54587420E-01  1.80906969E+01
  34   34   34     Po   84  --   2.72363474E+02  8.35582501E+01 -3.00578622E-01  1.80203771E+01
  35   35   35     Po   84  --   2.71161990E+02  8.59144660E+01 -2.82064176E-01  1.80172120E+01
  36   36   36     Po   84  --   2.83955251E+02  8.11186061E+01 -3.62225709E-01  1.81010190E+01
  37   37   37     Po   84  --   2.79472061E+02  8.16554436E+01 -2.53407881E-01  1.80000511E+01
  38   38   38     Po   84  --   2.79964787E+02  7.78566012E+01 -3.55520973E-01  1.80856525E+01
  39   39   39     Po   84  --   2.75849291E+02  8.45469888E+01 -2.64616253E-01  1.80298308E+01
  40   40   40     Po   84  --   2.72406022E+02  8.09574290E+01 -2.70382499E-01  1.80261879E+01
  41   41   41     Po   84  --   2.74755376E+02  1.28325571E+02 -2.59025422E-01  1.80139221E+01
  42   42   42     Po   84  --   2.81540338E+02  8.11982879E+01 -2.89048574E-01  1.80370424E+01
  43   43   43     Po   84  --   2.84640638E+02  8.15588378E+01 -3.17493856E-01  1.80432996E+01
  44   44   44     Po   84  --   2.74032394E+02  7.84766250E+01 -2.47267843E-01  1.79929217E+01
  45   45   45     Po   84  --   2.79234270E+02  7.81889261E+01 -2.95314499E-01  1.80597137E+01
  46   46   46     Po   84  --   2.68012300E+02  7.94893949E+01 -2.31903356E-01  1.80068909E+01
  47   47   47     Po   84  --   2.71084070E+02  7.85893722E+01 -2.82445807E-01  1.80284774E+01
  48   48   48     Po   84  --   2.83275310E+02  7.92974979E+01 -3.52421310E-01  1.81169051E+01
  49   49   49     Po   84  --   2.84589079E+02  9.34188256E+01 -3.48796729E-01  1.80792006E+01
  50   50   50     Po   84  --   2.84030054E+02  8.55506097E+01 -3.43362518E-01  1.80668174E+01
  51   51   51     Po   84  --   2.81869218E+02  8.35802675E+01 -3.27894280E-01  1.80711074E+01
  52   52   52     Po   84  --   2.69497201E+02  8.05710420E+01 -2.74047109E-01  1.80173915E+01
  53   53   53     Po   84  --   2.69775427E+02  7.90973183E+01 -2.81462601E-01  1.80225979E+01
  54   54   54     Po   84  --   2.75697278E+02  8.47029765E+01 -2.81872363E-01  1.80372662E+01
  55   55   55     Po   84  --   2.79592696E+02  7.77933139E+01 -3.02858022E-01  1.80436198E+01
  56   56   56     Po   84  --   2.84433275E+02  8.92306837E+01 -2.84126277E-01  1.80122685E+01
  57   57   57     Po   84  --   2.82802384E+02  7.87608139E+01 -3.58761894E-01  1.81066464E+01
  58   58   58     Po   84  --   2.68811239E+02  7.91529124E+01 -2.80446293E-01  1.80217224E+01
  59   59   59     Po   84  --   2.70355713E+02  9.46910253E+01 -2.54073568E-01  1.80215652E+01
  60   60   60     Po   84  --   2.85696509E+02  7.91471305E+01 -3.54243238E-01  1.81047404E+01
------------------------------------------------------------------------------------------------
  Sum                            1.52872612E+04  3.68531466E+03  3.42923867E-09  9.36000003E+02
```

critic2 took 48.6 s, reading the grids included, with 16 threads (AMD EPYC).

| Element | Valence | Mean N | Hirshfeld charge (e) | Bader charge (e) |
| --- | --- | --- | --- | --- |
| K | 9 | 8.887 | +0.113 | +0.787 |
| Po | 18 | 18.046 | -0.046 | -0.237 |
| As | 15 | 14.977 | +0.023 | -0.076 |

The nominal charges are oxidation states that were assumed with the composition, and not calculated, so they need not be this structure's. Against them the mean Bader charges are K +0.79 for +1 (79%), Po -0.24 for -2 (12%) and As -0.08 for +5 (the opposite sign).

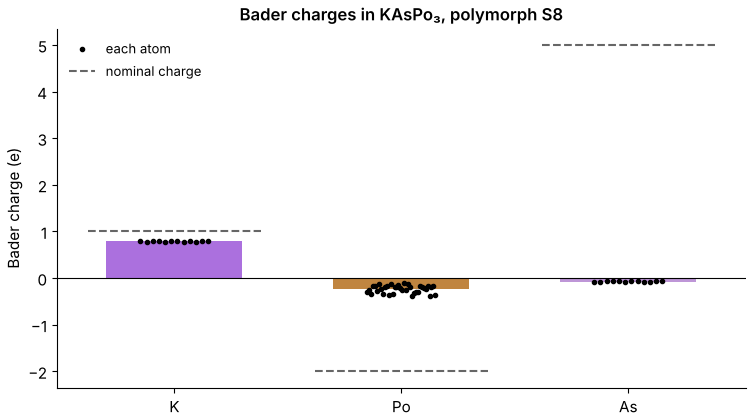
The Bader charge of each atom (dots) and each element's mean (bars), with the assumed nominal charges (dashed).

Neighbours are pairs with no third atom in the sphere that they span, and within 1.2 times either atom's nearest distance, with each distance scaled by the two covalent radii. A contact with under a fifth of the density of the densest one between the same elements is left out, as is one whose line dips twice. Along each pair's straight line the density of all electrons was interpolated, and its least value found. That lies close to the bond critical point of an unbent bond. It is low where closed shells touch, and higher where electrons are shared. Its place divides the distance into two radii.

| Pair | Distance (Å) | In the cell | Least density (e/Å³) | First radius (Å) | Second radius (Å) |
| --- | --- | --- | --- | --- | --- |
| As12–As7 | 2.403 | 1 | 0.614 | 1.20 | 1.20 |
| As8–As9 | 2.444 | 1 | 0.579 | 1.22 | 1.22 |
| As1–As6 | 2.451 | 1 | 0.572 | 1.23 | 1.23 |
| As10–As11 | 2.452 | 1 | 0.572 | 1.23 | 1.23 |
| As2–As3 | 2.461 | 1 | 0.564 | 1.23 | 1.23 |
| As4–As5 | 2.467 | 1 | 0.558 | 1.23 | 1.23 |
| Po1–As1 | 2.667 | 1 | 0.474 | 1.39 | 1.28 |
| Po25–As9 | 2.687 | 1 | 0.459 | 1.40 | 1.29 |
| Po26–As10 | 2.691 | 1 | 0.457 | 1.40 | 1.29 |
| Po7–As3 | 2.695 | 1 | 0.458 | 1.40 | 1.29 |
| Po2–As8 | 2.699 | 1 | 0.453 | 1.40 | 1.30 |
| Po8–As4 | 2.700 | 1 | 0.454 | 1.40 | 1.30 |
| Po14–As6 | 2.700 | 1 | 0.450 | 1.40 | 1.30 |
| Po20–As2 | 2.717 | 1 | 0.444 | 1.41 | 1.30 |
| Po19–As12 | 2.718 | 1 | 0.443 | 1.41 | 1.30 |
| Po13–As11 | 2.721 | 1 | 0.441 | 1.41 | 1.31 |
| Po31–As5 | 2.723 | 1 | 0.437 | 1.42 | 1.31 |
| Po32–As7 | 2.723 | 1 | 0.440 | 1.42 | 1.31 |
| Po16–As5 | 2.732 | 1 | 0.429 | 1.42 | 1.31 |
| Po4–As7 | 2.766 | 1 | 0.411 | 1.44 | 1.33 |
| Po5–As2 | 2.770 | 1 | 0.406 | 1.44 | 1.33 |
| Po17–As12 | 2.773 | 1 | 0.407 | 1.44 | 1.33 |
| Po11–As4 | 2.782 | 1 | 0.398 | 1.45 | 1.34 |
| Po23–As8 | 2.783 | 1 | 0.397 | 1.45 | 1.34 |
| Po22–As1 | 2.786 | 1 | 0.398 | 1.45 | 1.34 |
| Po10–As3 | 2.795 | 1 | 0.390 | 1.45 | 1.34 |
| Po34–As11 | 2.795 | 1 | 0.390 | 1.45 | 1.34 |
| Po35–As6 | 2.795 | 1 | 0.391 | 1.45 | 1.34 |
| Po29–As10 | 2.798 | 1 | 0.390 | 1.45 | 1.34 |
| Po28–As9 | 2.816 | 1 | 0.380 | 1.46 | 1.35 |
| Po22–Po6 | 3.048 | 1 | 0.305 | 1.52 | 1.52 |
| Po10–Po12 | 3.131 | 1 | 0.268 | 1.57 | 1.57 |
| Po13–Po8 | 3.156 | 1 | 0.269 | 1.55 | 1.61 |
| Po15–Po31 | 3.175 | 1 | 0.256 | 1.59 | 1.59 |
| Po2–Po7 | 3.180 | 1 | 0.259 | 1.62 | 1.56 |
| Po18–Po27 | 3.181 | 1 | 0.258 | 1.56 | 1.62 |
| Po34–Po36 | 3.200 | 1 | 0.239 | 1.60 | 1.60 |
| Po20–Po6 | 3.203 | 1 | 0.245 | 1.57 | 1.63 |
| Po11–Po9 | 3.209 | 1 | 0.237 | 1.60 | 1.60 |
| Po20–Po25 | 3.216 | 1 | 0.241 | 1.58 | 1.64 |
| Po17–Po33 | 3.218 | 1 | 0.232 | 1.61 | 1.61 |
| Po3–Po5 | 3.231 | 1 | 0.229 | 1.62 | 1.62 |
| Po36–Po4 | 3.232 | 1 | 0.227 | 1.62 | 1.62 |
| Po19–Po21 | 3.233 | 1 | 0.240 | 1.62 | 1.62 |
| Po24–Po28 | 3.235 | 1 | 0.226 | 1.62 | 1.62 |
| Po30–Po34 | 3.236 | 1 | 0.228 | 1.62 | 1.62 |
| Po3–Po35 | 3.237 | 1 | 0.226 | 1.62 | 1.62 |
| Po17–Po21 | 3.237 | 1 | 0.228 | 1.62 | 1.62 |
| Po23–Po27 | 3.244 | 1 | 0.224 | 1.62 | 1.62 |
| Po32–Po36 | 3.259 | 1 | 0.229 | 1.60 | 1.66 |
| Po21–Po23 | 3.260 | 1 | 0.220 | 1.63 | 1.63 |
| Po5–Po9 | 3.262 | 1 | 0.216 | 1.63 | 1.63 |
| Po7–Po9 | 3.267 | 1 | 0.218 | 1.60 | 1.67 |
| Po24–Po4 | 3.271 | 1 | 0.213 | 1.64 | 1.64 |
| Po16–Po18 | 3.273 | 1 | 0.220 | 1.64 | 1.64 |
| Po27–Po29 | 3.276 | 1 | 0.214 | 1.64 | 1.64 |
| Po29–Po33 | 3.276 | 1 | 0.212 | 1.64 | 1.64 |
| Po28–Po30 | 3.286 | 1 | 0.212 | 1.64 | 1.64 |
| Po11–Po15 | 3.287 | 1 | 0.211 | 1.64 | 1.64 |
| Po15–Po35 | 3.296 | 1 | 0.210 | 1.65 | 1.65 |
| Po1–Po32 | 3.306 | 1 | 0.210 | 1.69 | 1.62 |
| Po26–Po30 | 3.308 | 1 | 0.206 | 1.69 | 1.62 |
| Po13–Po33 | 3.319 | 1 | 0.201 | 1.63 | 1.69 |
| Po3–Po30 | 3.335 | 1 | 0.205 | 1.70 | 1.63 |
| Po12–Po16 | 3.354 | 1 | 0.185 | 1.68 | 1.68 |
| Po10–Po6 | 3.369 | 1 | 0.179 | 1.68 | 1.68 |
| Po18–Po22 | 3.384 | 1 | 0.178 | 1.69 | 1.69 |
| Po14–Po18 | 3.418 | 1 | 0.171 | 1.74 | 1.67 |
| Po12–Po21 | 3.423 | 1 | 0.175 | 1.75 | 1.68 |
| Po15–Po24 | 3.457 | 1 | 0.169 | 1.69 | 1.76 |
| Po28–Po35 | 3.474 | 1 | 0.142 | 1.74 | 1.74 |
| Po22–Po29 | 3.483 | 1 | 0.139 | 1.74 | 1.74 |
| Po10–Po17 | 3.495 | 1 | 0.132 | 1.75 | 1.75 |
| Po11–Po4 | 3.495 | 1 | 0.132 | 1.78 | 1.71 |
| Po34–Po5 | 3.514 | 1 | 0.130 | 1.76 | 1.76 |
| K1–Po1 | 3.454 | 1 | 0.075 | 1.52 | 1.93 |
| K5–Po24 | 3.486 | 1 | 0.079 | 1.50 | 1.99 |
| K6–Po14 | 3.501 | 1 | 0.070 | 1.54 | 1.96 |
| K7–Po25 | 3.503 | 1 | 0.078 | 1.51 | 2.00 |
| K10–Po2 | 3.507 | 1 | 0.077 | 1.51 | 2.00 |
| K2–Po33 | 3.510 | 1 | 0.076 | 1.51 | 2.00 |
| K10–Po26 | 3.525 | 1 | 0.069 | 1.52 | 2.01 |
| K9–Po13 | 3.526 | 1 | 0.074 | 1.52 | 2.01 |
| K4–Po8 | 3.535 | 1 | 0.066 | 1.56 | 1.98 |
| K6–Po8 | 3.540 | 1 | 0.072 | 1.52 | 2.02 |
| K9–Po25 | 3.540 | 1 | 0.066 | 1.56 | 1.98 |
| K2–Po2 | 3.545 | 1 | 0.064 | 1.56 | 1.99 |
| K7–Po19 | 3.546 | 1 | 0.055 | 1.56 | 1.99 |
| K8–Po24 | 3.550 | 1 | 0.071 | 1.53 | 2.02 |
| K1–Po7 | 3.559 | 1 | 0.069 | 1.53 | 2.03 |
| K3–Po31 | 3.559 | 1 | 0.070 | 1.53 | 2.03 |
| K4–Po20 | 3.562 | 1 | 0.069 | 1.53 | 2.03 |
| K3–Po7 | 3.565 | 1 | 0.064 | 1.53 | 2.03 |
| K11–Po1 | 3.565 | 1 | 0.069 | 1.53 | 2.03 |
| K10–Po21 | 3.566 | 1 | 0.067 | 1.53 | 2.03 |
| K5–Po19 | 3.571 | 1 | 0.068 | 1.54 | 2.04 |
| K8–Po14 | 3.575 | 1 | 0.069 | 1.54 | 2.04 |
| K9–Po36 | 3.577 | 1 | 0.067 | 1.54 | 2.04 |
| K8–Po22 | 3.579 | 1 | 0.066 | 1.54 | 2.04 |
| K7–Po23 | 3.581 | 1 | 0.067 | 1.54 | 2.04 |
| K12–Po32 | 3.582 | 1 | 0.051 | 1.58 | 2.01 |
| K11–Po31 | 3.584 | 1 | 0.063 | 1.54 | 2.04 |
| K2–Po32 | 3.586 | 1 | 0.066 | 1.54 | 2.04 |
| K4–Po3 | 3.588 | 1 | 0.066 | 1.54 | 2.05 |
| K3–Po27 | 3.590 | 1 | 0.066 | 1.54 | 2.05 |
| K5–Po13 | 3.597 | 1 | 0.059 | 1.55 | 2.05 |
| K12–Po26 | 3.597 | 1 | 0.066 | 1.55 | 2.05 |
| K1–Po12 | 3.604 | 1 | 0.064 | 1.55 | 2.05 |
| K12–Po27 | 3.606 | 1 | 0.064 | 1.55 | 2.06 |
| K10–Po12 | 3.609 | 1 | 0.064 | 1.55 | 2.06 |
| K11–Po33 | 3.614 | 1 | 0.062 | 1.55 | 2.06 |
| K3–Po11 | 3.620 | 1 | 0.062 | 1.56 | 2.06 |
| K10–Po28 | 3.621 | 1 | 0.062 | 1.56 | 2.06 |
| K2–Po6 | 3.628 | 1 | 0.060 | 1.56 | 2.07 |
| K6–Po9 | 3.628 | 1 | 0.062 | 1.56 | 2.07 |
| K5–Po15 | 3.632 | 1 | 0.060 | 1.56 | 2.07 |
| K11–Po35 | 3.634 | 1 | 0.061 | 1.56 | 2.07 |
| K7–Po30 | 3.644 | 1 | 0.059 | 1.57 | 2.08 |
| K6–Po16 | 3.648 | 1 | 0.059 | 1.57 | 2.08 |
| K12–Po34 | 3.651 | 1 | 0.059 | 1.57 | 2.08 |
| K2–Po22 | 3.652 | 1 | 0.057 | 1.57 | 2.08 |
| K5–Po35 | 3.660 | 1 | 0.056 | 1.57 | 2.09 |
| K3–Po18 | 3.663 | 1 | 0.056 | 1.58 | 2.09 |
| K9–Po29 | 3.671 | 1 | 0.057 | 1.58 | 2.09 |
| K8–Po20 | 3.672 | 1 | 0.053 | 1.58 | 2.09 |
| K12–Po16 | 3.675 | 1 | 0.056 | 1.58 | 2.09 |
| K4–Po10 | 3.676 | 1 | 0.056 | 1.58 | 2.10 |
| K7–Po3 | 3.679 | 1 | 0.057 | 1.58 | 2.10 |
| K4–Po30 | 3.691 | 1 | 0.054 | 1.59 | 2.10 |
| K1–Po21 | 3.694 | 1 | 0.054 | 1.59 | 2.11 |
| K6–Po34 | 3.702 | 1 | 0.052 | 1.59 | 2.11 |
| K8–Po15 | 3.702 | 1 | 0.052 | 1.59 | 2.11 |
| K7–Po5 | 3.704 | 1 | 0.052 | 1.59 | 2.11 |
| K10–Po10 | 3.707 | 1 | 0.052 | 1.59 | 2.11 |
| K11–Po17 | 3.710 | 1 | 0.052 | 1.60 | 2.11 |
| K6–Po36 | 3.716 | 1 | 0.052 | 1.60 | 2.12 |
| K8–Po4 | 3.723 | 1 | 0.051 | 1.60 | 2.12 |
| K9–Po9 | 3.726 | 1 | 0.050 | 1.60 | 2.12 |
| K11–Po6 | 3.728 | 1 | 0.050 | 1.60 | 2.12 |
| K5–Po14 | 3.732 | 1 | 0.050 | 1.60 | 2.13 |
| K12–Po18 | 3.735 | 1 | 0.051 | 1.61 | 2.13 |
| K1–Po5 | 3.750 | 1 | 0.050 | 1.61 | 2.14 |
| K1–Po23 | 3.755 | 1 | 0.048 | 1.61 | 2.14 |
| K3–Po29 | 3.755 | 1 | 0.048 | 1.61 | 2.14 |
| K8–Po19 | 3.759 | 1 | 0.048 | 1.62 | 2.14 |
| K11–Po32 | 3.775 | 1 | 0.047 | 1.62 | 2.15 |
| K2–Po1 | 3.777 | 1 | 0.048 | 1.62 | 2.15 |
| K5–Po17 | 3.779 | 1 | 0.048 | 1.62 | 2.15 |
| K4–Po28 | 3.795 | 1 | 0.045 | 1.63 | 2.16 |
| K9–Po11 | 3.802 | 1 | 0.044 | 1.63 | 2.17 |
| K2–Po4 | 3.806 | 1 | 0.046 | 1.64 | 2.17 |
| K3–Po26 | 3.852 | 1 | 0.041 | 1.66 | 2.20 |
| K4–Po25 | 3.854 | 1 | 0.042 | 1.62 | 2.24 |
| K1–Po2 | 3.910 | 1 | 0.039 | 1.64 | 2.27 |
| K7–Po20 | 3.962 | 1 | 0.035 | 1.70 | 2.26 |
| K12–Po31 | 3.970 | 1 | 0.033 | 1.71 | 2.26 |
| K10–Po7 | 3.984 | 1 | 0.034 | 1.67 | 2.31 |
| K12–Po36 | 3.998 | 1 | 0.033 | 1.72 | 2.28 |
| K7–Po21 | 4.005 | 1 | 0.033 | 1.72 | 2.28 |
| K9–Po8 | 4.035 | 1 | 0.032 | 1.69 | 2.34 |
| K3–Po9 | 4.067 | 1 | 0.031 | 1.71 | 2.36 |
| K6–Po18 | 4.107 | 1 | 0.028 | 1.77 | 2.34 |
| K4–Po12 | 4.113 | 1 | 0.028 | 1.73 | 2.39 |
| K10–Po30 | 4.136 | 1 | 0.027 | 1.78 | 2.36 |
| K6–Po13 | 4.147 | 1 | 0.027 | 1.74 | 2.41 |
| K9–Po27 | 4.158 | 1 | 0.025 | 1.79 | 2.37 |
| K1–Po3 | 4.213 | 1 | 0.025 | 1.77 | 2.44 |
| K8–Po6 | 4.221 | 1 | 0.027 | 1.77 | 2.45 |
| K9–Po4 | 4.278 | 1 | 0.022 | 1.80 | 2.48 |
| K5–Po28 | 4.289 | 1 | 0.023 | 1.80 | 2.49 |
| K2–Po29 | 4.309 | 1 | 0.022 | 1.81 | 2.50 |
| K10–Po17 | 4.315 | 1 | 0.022 | 1.81 | 2.50 |
| K11–Po15 | 4.340 | 1 | 0.024 | 1.82 | 2.52 |
| K6–Po5 | 4.356 | 1 | 0.020 | 1.83 | 2.53 |
| K5–As12 | 3.309 | 1 | 0.066 | 1.52 | 1.79 |
| K2–As7 | 3.314 | 1 | 0.065 | 1.52 | 1.79 |
| K8–As1 | 3.600 | 1 | 0.042 | 1.62 | 1.98 |
| K11–As6 | 3.665 | 1 | 0.038 | 1.65 | 2.02 |
| K3–As4 | 3.682 | 1 | 0.036 | 1.66 | 2.03 |
| K9–As10 | 3.695 | 1 | 0.035 | 1.66 | 2.03 |
| K10–As9 | 3.703 | 1 | 0.035 | 1.67 | 2.04 |
| K7–As8 | 3.720 | 1 | 0.035 | 1.67 | 2.05 |
| K4–As3 | 3.737 | 1 | 0.032 | 1.68 | 2.06 |
| K12–As11 | 3.799 | 1 | 0.030 | 1.71 | 2.09 |
| K6–As5 | 3.837 | 1 | 0.029 | 1.73 | 2.11 |
| K1–As2 | 3.841 | 1 | 0.028 | 1.73 | 2.11 |

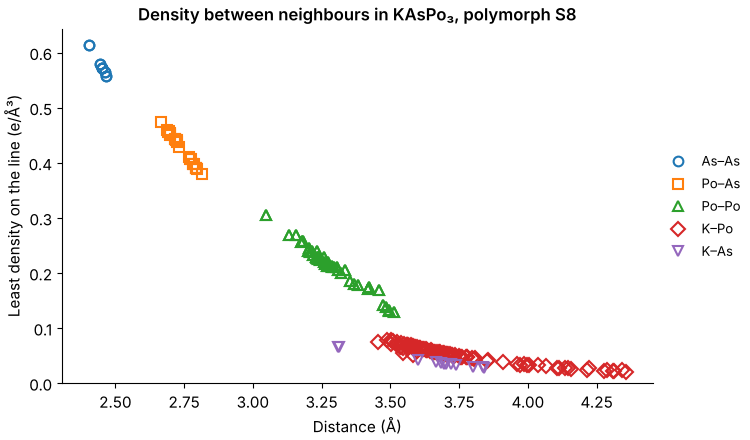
The least electron density on the straight line between each pair of neighbours, against their distance.

This is the density in e/Å³ along the densest contact of each pair of elements, against the share of the way from the first atom to the second.

| Share | As–As, 2.40 Å | Po–As, 2.67 Å | Po–Po, 3.05 Å | K–Po, 3.49 Å | K–As, 3.31 Å |
| --- | --- | --- | --- | --- | --- |
| 0.15 | 27 | 27.4 | 19.1 | 3.6 | 3.86 |
| 0.20 | 7.47 | 11.6 | 6.8 | 1.91 | 2.24 |
| 0.25 | 2.48 | 4.54 | 2.43 | 0.828 | 1.04 |
| 0.30 | 1.23 | 1.93 | 1.08 | 0.339 | 0.449 |
| 0.35 | 0.855 | 1.01 | 0.608 | 0.149 | 0.194 |
| 0.40 | 0.708 | 0.671 | 0.413 | 0.087 | 0.0959 |
| 0.45 | 0.639 | 0.53 | 0.329 | 0.0809 | 0.0669 |
| 0.50 | 0.614 | 0.478 | 0.305 | 0.105 | 0.0726 |
| 0.55 | 0.64 | 0.483 | 0.33 | 0.156 | 0.104 |
| 0.60 | 0.708 | 0.541 | 0.416 | 0.243 | 0.165 |
| 0.65 | 0.855 | 0.647 | 0.612 | 0.393 | 0.27 |
| 0.70 | 1.22 | 0.876 | 1.08 | 0.677 | 0.445 |
| 0.75 | 2.48 | 1.55 | 2.44 | 1.36 | 0.749 |
| 0.80 | 7.47 | 4.41 | 6.8 | 3.71 | 1.62 |
| 0.85 | 27 | 17.7 | 19.1 | 12.4 | 6.39 |

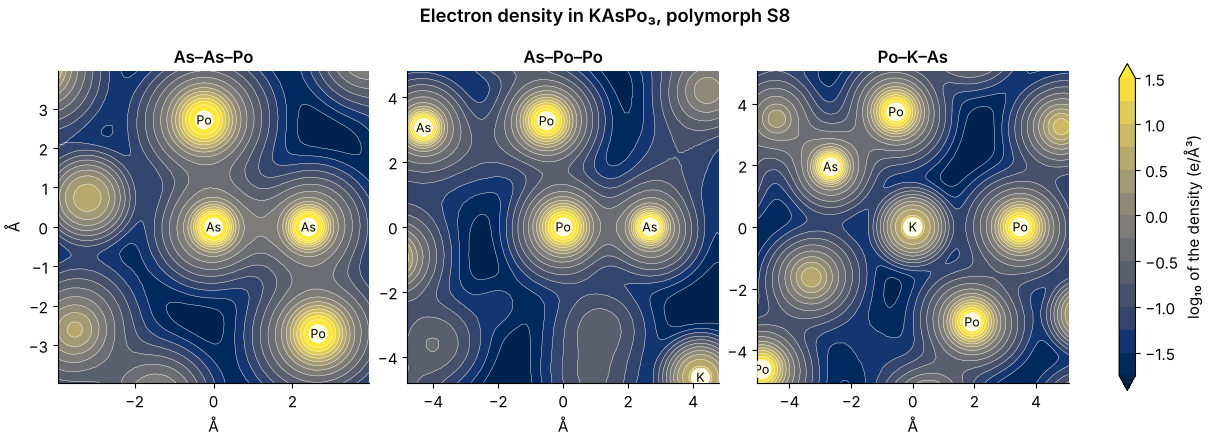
The density of all electrons in planes through As–As–Po, As–Po–Po and Po–K–As, with contours a quarter of a decade apart. Atoms within 0.35 Å of a plane are labelled.

The electron localisation function, ELF, is near 1 where electrons pair, 0.5 in a uniform gas, and near 0 between closed shells. It was found from the smooth valence orbitals on a grid of 72×80×96 points, so it is only qualitative near a nucleus, and means nothing inside the cores. These are its values along the same lines.

| Share | As–As | Po–As | Po–Po | K–Po | K–As |
| --- | --- | --- | --- | --- | --- |
| 0.25 | 0.61 | 0.24 | 0.37 | 0.82 | 0.85 |
| 0.30 | 0.71 | 0.39 | 0.48 | 0.56 | 0.71 |
| 0.35 | 0.75 | 0.46 | 0.45 | 0.17 | 0.34 |
| 0.40 | 0.76 | 0.45 | 0.43 | 0.04 | 0.07 |
| 0.45 | 0.77 | 0.50 | 0.46 | 0.08 | 0.03 |
| 0.50 | 0.78 | 0.61 | 0.47 | 0.34 | 0.07 |
| 0.55 | 0.77 | 0.68 | 0.47 | 0.65 | 0.26 |
| 0.60 | 0.76 | 0.70 | 0.44 | 0.70 | 0.53 |
| 0.65 | 0.75 | 0.71 | 0.46 | 0.63 | 0.65 |
| 0.70 | 0.71 | 0.70 | 0.49 | 0.59 | 0.70 |
| 0.75 | 0.61 | 0.64 | 0.38 | 0.55 | 0.73 |

| Pair | Mean ELF where the density is least |
| --- | --- |
| As–As | 0.78 |
| Po–As | 0.64 |
| Po–Po | 0.38 |
| K–Po | 0.03 |
| K–As | 0.02 |

Its maxima above 0.6 that lie over 0.45 Å from every nucleus mark bonding pairs, lone pairs, or the closed outer shell of an anion or a cation. One this close to a heavy atom can lie inside its core. In a void with almost no density the function is unreliable. Those over 0.5 Å beyond the nearest atom's covalent radius aren't listed. This is the highest beside each site.

| Nearest site | ELF | Fractional position | Distance (Å) | Next nearest | Its distance (Å) |
| --- | --- | --- | --- | --- | --- |
| As1 | 0.88 | 0.625 0.088 0.885 | 1.26 | K8 | 3.03 |
| As4 | 0.88 | 0.069 0.925 0.438 | 1.29 | K3 | 2.93 |
| As7 | 0.88 | 0.625 0.600 0.896 | 1.25 | K2 | 3.17 |
| As6 | 0.88 | 0.417 0.900 0.104 | 1.30 | K11 | 2.96 |
| As8 | 0.88 | 0.736 0.425 0.771 | 1.25 | K7 | 3.03 |
| As12 | 0.88 | 0.417 0.388 0.094 | 1.22 | K5 | 3.03 |
| As11 | 0.88 | 0.306 0.562 0.219 | 1.26 | K12 | 3.17 |
| As10 | 0.88 | 0.069 0.425 0.438 | 1.22 | K9 | 3.08 |
| K12 | 0.88 | 0.472 0.625 0.365 | 0.68 | Po26 | 3.39 |
| K1 | 0.88 | 0.556 0.862 0.635 | 0.70 | Po12 | 3.33 |
| K5 | 0.88 | 0.222 0.338 0.969 | 0.68 | Po24 | 3.22 |
| K6 | 0.88 | 0.486 0.125 0.375 | 0.71 | Po9 | 3.36 |
| K11 | 0.88 | 0.264 0.825 0.969 | 0.68 | Po17 | 3.25 |
| K9 | 0.88 | 0.903 0.350 0.302 | 0.67 | Po13 | 3.24 |
| K10 | 0.88 | 0.125 0.650 0.698 | 0.69 | Po10 | 3.18 |
| K2 | 0.88 | 0.819 0.675 0.021 | 0.67 | Po22 | 3.13 |
| K8 | 0.88 | 0.778 0.150 0.031 | 0.71 | Po14 | 3.31 |
| K3 | 0.88 | 0.958 0.862 0.365 | 0.67 | As4 | 3.03 |
| K4 | 0.88 | 0.139 0.150 0.688 | 0.65 | Po28 | 3.31 |
| K7 | 0.88 | 0.556 0.388 0.635 | 0.65 | Po23 | 3.26 |
| As9 | 0.88 | 0.958 0.575 0.552 | 1.29 | K10 | 3.18 |
| As3 | 0.88 | 0.972 0.062 0.562 | 1.22 | K4 | 3.05 |
| As2 | 0.87 | 0.750 0.925 0.781 | 1.20 | Po1 | 3.19 |
| As5 | 0.87 | 0.292 0.075 0.219 | 1.20 | Po14 | 3.15 |
| Po7 | 0.82 | 0.931 0.800 0.521 | 1.56 | K3 | 2.51 |
| Po20 | 0.82 | 0.764 0.188 0.812 | 1.58 | K8 | 2.62 |
| Po13 | 0.82 | 0.264 0.312 0.177 | 1.53 | K5 | 2.57 |
| Po32 | 0.81 | 0.417 0.650 0.104 | 1.58 | K11 | 2.60 |
| Po8 | 0.81 | 0.097 0.200 0.469 | 1.57 | K4 | 2.67 |
| Po21 | 0.81 | 0.333 0.575 0.688 | 1.46 | K10 | 2.42 |
| Po31 | 0.81 | 0.278 0.812 0.177 | 1.55 | K11 | 2.57 |
| Po17 | 0.81 | 0.319 0.712 0.917 | 1.48 | K11 | 2.51 |
| Po18 | 0.81 | 0.708 0.925 0.302 | 1.52 | K3 | 2.53 |
| Po4 | 0.80 | 0.833 0.450 0.104 | 1.54 | K2 | 2.74 |
| Po19 | 0.80 | 0.625 0.338 0.885 | 1.58 | K8 | 2.54 |
| Po26 | 0.80 | 0.097 0.688 0.479 | 1.51 | K10 | 2.66 |
| Po36 | 0.80 | 0.694 0.425 0.312 | 1.54 | K9 | 2.43 |
| Po30 | 0.80 | 0.375 0.425 0.625 | 1.49 | K7 | 2.48 |
| Po25 | 0.80 | 0.944 0.300 0.521 | 1.52 | K9 | 2.68 |
| Po2 | 0.80 | 0.764 0.688 0.812 | 1.50 | K2 | 2.68 |
| Po35 | 0.80 | 0.236 0.012 0.917 | 1.54 | K11 | 2.33 |
| Po5 | 0.80 | 0.569 0.038 0.583 | 1.48 | K1 | 2.46 |
| Po27 | 0.80 | 0.667 0.575 0.365 | 1.56 | K12 | 2.45 |
| Po22 | 0.80 | 0.806 0.975 0.083 | 1.46 | K8 | 2.42 |
| Po16 | 0.80 | 0.472 0.950 0.427 | 1.54 | K6 | 2.42 |
| Po3 | 0.80 | 0.333 0.075 0.698 | 1.53 | K4 | 2.41 |
| Po28 | 0.79 | 0.139 0.450 0.760 | 1.47 | K10 | 2.42 |
| Po23 | 0.79 | 0.569 0.538 0.573 | 1.53 | K7 | 2.36 |
| Po29 | 0.79 | 0.903 0.550 0.229 | 1.52 | K9 | 2.48 |
| Po15 | 0.79 | 0.972 0.075 0.031 | 1.52 | K8 | 2.46 |
| Po1 | 0.79 | 0.639 0.812 0.854 | 1.55 | K1 | 2.75 |
| Po10 | 0.79 | 0.139 0.950 0.760 | 1.48 | K4 | 2.51 |
| Po34 | 0.79 | 0.458 0.462 0.417 | 1.50 | K12 | 2.36 |
| Po24 | 0.79 | 0.042 0.412 0.969 | 1.55 | K5 | 2.34 |
| Po11 | 0.78 | 0.903 0.038 0.240 | 1.52 | K3 | 2.45 |
| Po12 | 0.78 | 0.361 0.925 0.625 | 1.47 | K1 | 2.52 |
| Po6 | 0.78 | 0.056 0.925 0.969 | 1.48 | K11 | 2.56 |
| Po14 | 0.78 | 0.403 0.175 0.146 | 1.50 | K5 | 2.83 |
| Po33 | 0.78 | 0.000 0.575 0.031 | 1.54 | K2 | 2.29 |
| Po9 | 0.78 | 0.667 0.075 0.375 | 1.54 | K6 | 2.30 |

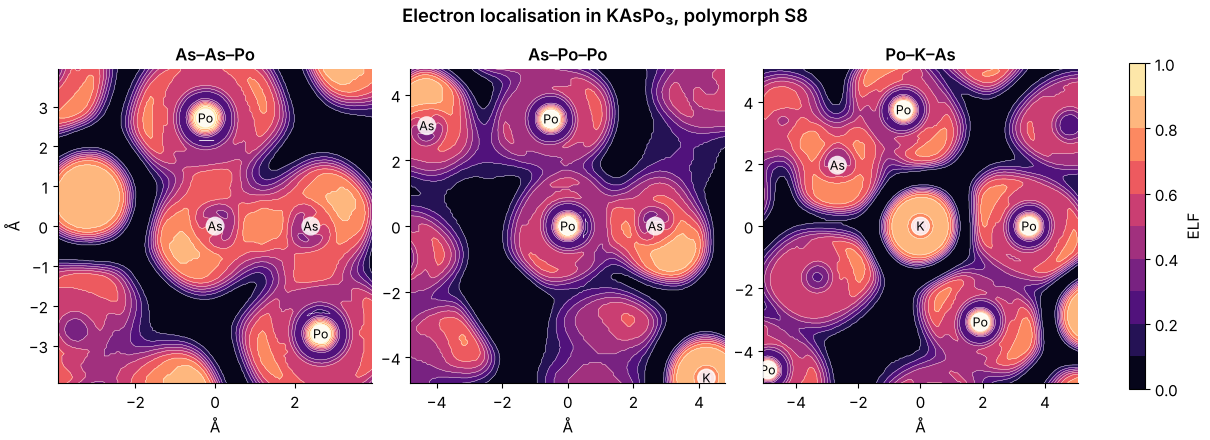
The electron localisation function of the valence electrons in planes through As–As–Po, As–Po–Po and Po–K–As. Atoms within 0.35 Å of a plane are labelled, and values inside their cores mean nothing. Any specks or ragged edges where the density is low are numerical noise.

VASP averages an electron's electrostatic energy in the smooth density over a small sphere round each nucleus. Between atoms of one element, a lower energy tends to bind the core electrons more tightly. It isn't a core level, which also feels exchange and correlation, and the true shape of the atom's own shells inside its sphere. So calculated core levels can split by more or less. These are VASP's values in eV, with the atoms in order of atomic number.

```
 average (electrostatic) potential at core
       1 -85.1278       2 -85.0654       3 -85.0774       4 -85.0905       5 -85.0174
       6 -85.0878       7 -85.1912       8 -84.9921       9 -85.0632      10 -85.0000
      11 -85.0508      12 -85.2719      13 -40.4034      14 -40.4479      15 -40.5045
      16 -40.4752      17 -40.4243      18 -40.3750      19 -40.5309      20 -40.4407
      21 -40.3639      22 -40.3739      23 -40.4533      24 -40.5244      25 -66.5131
      26 -66.5771      27 -66.4036      28 -66.6860      29 -66.7461      30 -66.5484
      31 -66.8779      32 -66.6277      33 -66.3834      34 -66.7653      35 -66.7617
      36 -66.3469      37 -66.8376      38 -66.4002      39 -66.6581      40 -66.7551
      41 -66.7511      42 -66.6749      43 -66.6258      44 -66.9099      45 -66.5420
      46 -66.8206      47 -66.7352      48 -66.2371      49 -66.4716      50 -66.5143
      51 -66.5051      52 -66.7064      53 -66.7038      54 -66.6371      55 -66.6460
      56 -66.8215      57 -66.3115      58 -66.7535      59 -66.6919      60 -66.3136
```

| Site | Energy at the core (eV) | Below the element's mean (eV) | Madelung potential of the Bader charges (V) | Of the nominal charges (V) |
| --- | --- | --- | --- | --- |
| K1 | -85.128 | +0.04 | -4.49 | -9.09 |
| K2 | -85.065 | -0.02 | -4.61 | -7.46 |
| K3 | -85.077 | -0.01 | -4.48 | -8.96 |
| K4 | -85.091 | 0.00 | -4.53 | -9.32 |
| K5 | -85.017 | -0.07 | -4.62 | -7.33 |
| K6 | -85.088 | 0.00 | -4.59 | -9.79 |
| K7 | -85.191 | +0.10 | -4.49 | -9.45 |
| K8 | -84.992 | -0.09 | -4.53 | -7.71 |
| K9 | -85.063 | -0.02 | -4.62 | -9.29 |
| K10 | -85.000 | -0.09 | -4.57 | -9.53 |
| K11 | -85.051 | -0.04 | -4.51 | -8.38 |
| K12 | -85.272 | +0.19 | -4.46 | -9.51 |
| Po1 | -66.513 | -0.11 | +1.96 | +24.87 |
| Po2 | -66.577 | -0.04 | +1.75 | +21.84 |
| Po3 | -66.404 | -0.21 | +1.80 | +4.92 |
| Po4 | -66.686 | +0.07 | +0.57 | +11.14 |
| Po5 | -66.746 | +0.13 | +0.74 | +10.55 |
| Po6 | -66.548 | -0.07 | +1.62 | +4.18 |
| Po7 | -66.878 | +0.26 | +1.00 | +20.41 |
| Po8 | -66.628 | +0.01 | +1.64 | +21.24 |
| Po9 | -66.383 | -0.23 | +1.96 | +6.33 |
| Po10 | -66.765 | +0.15 | +0.93 | +10.11 |
| Po11 | -66.762 | +0.14 | +0.83 | +10.23 |
| Po12 | -66.347 | -0.27 | +2.06 | +5.26 |
| Po13 | -66.838 | +0.22 | +0.85 | +20.55 |
| Po14 | -66.400 | -0.22 | +2.10 | +24.85 |
| Po15 | -66.658 | +0.04 | +0.96 | +3.70 |
| Po16 | -66.755 | +0.14 | +0.86 | +11.59 |
| Po17 | -66.751 | +0.13 | +0.63 | +10.78 |
| Po18 | -66.675 | +0.06 | +1.19 | +4.58 |
| Po19 | -66.626 | +0.01 | +1.64 | +21.10 |
| Po20 | -66.910 | +0.29 | +0.74 | +20.30 |
| Po21 | -66.542 | -0.08 | +1.38 | +3.73 |
| Po22 | -66.821 | +0.20 | +0.58 | +10.25 |
| Po23 | -66.735 | +0.12 | +0.95 | +10.21 |
| Po24 | -66.237 | -0.38 | +2.17 | +5.37 |
| Po25 | -66.472 | -0.15 | +2.09 | +22.08 |
| Po26 | -66.514 | -0.10 | +1.88 | +20.82 |
| Po27 | -66.505 | -0.11 | +1.76 | +4.18 |
| Po28 | -66.706 | +0.09 | +0.70 | +9.93 |
| Po29 | -66.704 | +0.09 | +0.76 | +10.40 |
| Po30 | -66.637 | +0.02 | +1.11 | +4.26 |
| Po31 | -66.646 | +0.03 | +1.55 | +20.09 |
| Po32 | -66.822 | +0.20 | +1.24 | +20.90 |
| Po33 | -66.311 | -0.31 | +2.18 | +6.07 |
| Po34 | -66.754 | +0.14 | +0.83 | +9.81 |
| Po35 | -66.692 | +0.07 | +0.68 | +10.63 |
| Po36 | -66.314 | -0.30 | +1.99 | +5.01 |
| As1 | -40.403 | -0.04 | -0.30 | -15.47 |
| As2 | -40.448 | 0.00 | -0.16 | -16.51 |
| As3 | -40.505 | +0.06 | -0.37 | -17.34 |
| As4 | -40.475 | +0.03 | -0.42 | -17.15 |
| As5 | -40.424 | -0.02 | -0.36 | -16.35 |
| As6 | -40.375 | -0.07 | -0.33 | -15.21 |
| As7 | -40.531 | +0.09 | -0.16 | -15.98 |
| As8 | -40.441 | 0.00 | -0.47 | -17.31 |
| As9 | -40.364 | -0.08 | -0.36 | -16.28 |
| As10 | -40.374 | -0.07 | -0.30 | -16.64 |
| As11 | -40.453 | +0.01 | -0.39 | -18.03 |
| As12 | -40.524 | +0.08 | -0.28 | -16.14 |

The Madelung potentials are Ewald sums over point charges at the other nuclei. A higher one binds electrons more tightly, but it leaves out the atom's own charge and the shapes of its neighbours, so it need not follow small shifts. Their energy, E = ½ Σ qV, is -0.46 eV per atom with the Bader charges and -16.52 with the nominal ones.

## Vibrations at the zone centre, in DFT: polymorph S8 of KAsPo3

### The relaxed cell

Frequencies are curvatures of the energy at its minimum, and a low one moves a lot with a small error in the structure. So the cell and the atoms were relaxed again with the settings that give the forces: r²SCAN+rVV10 in our DFT code, with projector-augmented waves up to 500 eV and a mesh of 3×3×3 k-points through Γ. All the runs here are without spin polarisation or spin–orbit coupling, so what follows holds for the unpolarised crystal only. Our DFT code's steps follow, between which the energy can also shift slightly as the basis follows the cell. The aim was forces under 0.004 eV/Å and stresses under 0.01 GPa.

| Step | Energy above the lowest (meV/atom) | Largest force component (eV/Å) | Pressure (GPa) |
| --- | --- | --- | --- |
| 1 | 4.178 | 0.4222 | 0.006 |
| 2 | 1.141 | 0.1243 | 0.027 |
| 3 | 0.769 | 0.0616 | -0.014 |
| 4 | 0.312 | 0.0308 | 0.011 |
| 5 | 0.350 | 0.0295 | -0.010 |
| 6 | 0.234 | 0.0215 | 0.004 |
| 7 | 0.264 | 0.0126 | -0.009 |
| 8 | 0.233 | 0.0120 | 0.002 |
| 9 | 0.226 | 0.0052 | 0.002 |
| 10 | 0.241 | 0.0048 | 0.000 |
| 11 | 0.240 | 0.0016 | -0.001 |
| 12 | 0.500 | 0.0016 | -0.017 |
| 13 | 0.247 | 0.0128 | -0.008 |
| 14 | 0.044 | 0.0082 | -0.002 |
| 15 | 0.000 | 0.0053 | 0.004 |
| 16 | 0.017 | 0.0022 | -0.001 |
| 17 | 0.327 | 0.0022 | -0.011 |
| 18 | 0.031 | 0.0066 | -0.004 |
| 19 | 0.004 | 0.0042 | 0.002 |
| 20 | 0.015 | 0.0022 | 0.001 |
| 21 | 0.231 | 0.0022 | -0.004 |
| 22 | 0.059 | 0.0044 | 0.000 |
| 23 | 0.047 | 0.0021 | 0.000 |
| 24 | 0.196 | 0.0020 | -0.001 |
| 25 | 0.088 | 0.0018 | 0.000 |
| 26 | 0.184 | 0.0018 | 0.000 |
| 27 | 0.118 | 0.0013 | 0.000 |
| 28 | 0.173 | 0.0013 | 0.000 |
| 29 | 0.135 | 0.0012 | 0.000 |
| 30 | 0.168 | 0.0012 | 0.000 |
| 31 | 0.142 | 0.0009 | 0.000 |
| 32 | 0.166 | 0.0009 | 0.000 |

The volume went from 37.756 to 37.492 Å³ per atom. The total energy at rest is -11422.4548 eV per atom, which compares only with runs of the same build and settings. The space group is P1 and the point group 1. The primitive cell that it returned, averaged over that symmetry, has these vectors, as rows in Å. They fix the Cartesian axes x, y and z of every tensor below:

```
11.9592  -0.0472  -0.1842
 2.5626  13.1737  -0.1309
 0.6726   6.3369  14.2132
```

| Atom | Fractional coordinates in the primitive cell |
| --- | --- |
| K1 | 0.56522 0.85224 0.67228 |
| K2 | 0.81875 0.66668 0.98697 |
| K3 | 0.92363 0.83905 0.34849 |
| K4 | 0.13849 0.13870 0.65623 |
| K5 | 0.23629 0.32097 0.00923 |
| K6 | 0.46942 0.14860 0.33360 |
| K7 | 0.57912 0.35760 0.66262 |
| K8 | 0.76406 0.17303 0.98414 |
| K9 | 0.90326 0.35441 0.33627 |
| K10 | 0.12675 0.63700 0.66917 |
| K11 | 0.26179 0.82023 0.00817 |
| K12 | 0.45763 0.65705 0.31883 |
| As1 | 0.59548 0.99609 0.94504 |
| As2 | 0.77792 0.00864 0.72322 |
| As3 | 0.93003 0.98493 0.61961 |
| As4 | 0.11293 0.00893 0.38224 |
| As5 | 0.26290 0.99385 0.27466 |
| As6 | 0.44100 0.99219 0.05195 |
| As7 | 0.60411 0.54198 0.97474 |
| As8 | 0.77853 0.50657 0.71599 |
| As9 | 0.93179 0.48486 0.61319 |
| As10 | 0.10396 0.50663 0.38539 |
| As11 | 0.25938 0.48958 0.28295 |
| As12 | 0.45080 0.44094 0.01207 |
| Po1 | 0.52874 0.84115 0.89999 |
| Po2 | 0.86093 0.65089 0.76576 |
| Po3 | 0.42103 0.13187 0.73053 |
| Po4 | 0.76783 0.37087 0.09394 |
| Po5 | 0.61862 0.13734 0.57762 |
| Po6 | 0.95661 0.90460 0.93434 |
| Po7 | 0.83001 0.85345 0.56361 |
| Po8 | 0.19560 0.15605 0.42813 |
| Po9 | 0.76616 0.10290 0.40752 |
| Po10 | 0.08862 0.85240 0.76578 |
| Po11 | 0.94110 0.12992 0.24326 |
| Po12 | 0.27873 0.86374 0.60329 |
| Po13 | 0.16915 0.35416 0.22475 |
| Po14 | 0.51381 0.12973 0.11651 |
| Po15 | 0.06950 0.10578 0.06431 |
| Po16 | 0.42164 0.86407 0.42194 |
| Po17 | 0.28234 0.61537 0.90337 |
| Po18 | 0.62467 0.88333 0.26628 |
| Po19 | 0.49049 0.36064 0.87810 |
| Po20 | 0.87958 0.14474 0.77300 |
| Po21 | 0.42154 0.61288 0.71904 |
| Po22 | 0.76669 0.87777 0.08597 |
| Po23 | 0.62068 0.63956 0.56693 |
| Po24 | 0.95030 0.36481 0.93467 |
| Po25 | 0.84571 0.33966 0.56664 |
| Po26 | 0.19905 0.63364 0.44807 |
| Po27 | 0.75495 0.63088 0.38586 |
| Po28 | 0.09310 0.35330 0.75886 |
| Po29 | 0.95257 0.64347 0.23392 |
| Po30 | 0.28712 0.38017 0.60049 |
| Po31 | 0.17162 0.85982 0.21617 |
| Po32 | 0.55509 0.63502 0.10124 |
| Po33 | 0.10691 0.59650 0.06477 |
| Po34 | 0.42759 0.36528 0.42276 |
| Po35 | 0.27208 0.11431 0.91076 |
| Po36 | 0.61189 0.39005 0.26566 |

On the 3×3×3 k-mesh, r²SCAN+rVV10 gives this structure no gap. The levels are filled as a metal's, with a Gaussian smearing of 0.1 eV, and the frequencies can depend on both that width and the mesh. The response to an electric field wasn't calculated, as that is done here only for gaps above 0.3 eV.

### Displaced cells and force constants

Each atom that symmetry doesn't relate to an earlier one was moved by 0.015 Å, in as many directions as its site's symmetry needs, and in both senses unless symmetry turns one into the other. That takes 360 cells, where there would be 360 without symmetry. Our DFT code returned these energies in eV (at zero smearing) and forces along x, y and z in eV/Å, with the shifts in Å:

```
at rest; energy -685347.285288
K1 -0.00033 0.00018 -0.00019
K2 -0.00009 0.00001 -0.00025
K3 -0.00006 0.00009 0.00005
K4 0.00010 -0.00028 0.00006
K5 0.00003 -0.00010 -0.00020
K6 -0.00014 -0.00005 -0.00012
K7 -0.00003 -0.00006 0.00005
K8 0.00031 0.00007 0.00003
K9 0.00022 0.00003 0.00001
K10 0.00014 -0.00025 0.00023
K11 -0.00006 -0.00009 -0.00004
K12 0.00014 0.00022 0.00020
As1 -0.00023 -0.00070 -0.00069
As2 -0.00012 0.00035 -0.00017
As3 0.00026 -0.00013 -0.00003
As4 0.00013 0.00027 0.00053
As5 0.00018 0.00011 0.00024
As6 0.00000 0.00058 0.00028
As7 0.00068 0.00020 0.00037
As8 -0.00012 -0.00002 -0.00005
As9 0.00010 0.00012 0.00011
As10 -0.00005 -0.00011 -0.00037
As11 0.00008 -0.00029 -0.00037
As12 -0.00094 -0.00019 -0.00004
Po1 -0.00007 0.00022 0.00040
Po2 0.00034 0.00005 -0.00010
Po3 -0.00001 0.00032 -0.00011
Po4 -0.00010 -0.00029 -0.00014
Po5 -0.00003 0.00020 -0.00009
Po6 0.00017 0.00029 0.00016
Po7 -0.00032 -0.00077 -0.00023
Po8 0.00031 -0.00006 -0.00068
Po9 0.00000 0.00016 0.00001
Po10 -0.00036 -0.00025 0.00028
Po11 0.00011 -0.00004 0.00015
Po12 -0.00042 -0.00016 -0.00003
Po13 -0.00010 0.00050 0.00038
Po14 0.00012 -0.00028 -0.00060
Po15 0.00016 -0.00027 0.00021
Po16 0.00001 0.00017 0.00009
Po17 0.00024 -0.00003 -0.00003
Po18 0.00009 -0.00007 0.00009
Po19 0.00019 0.00016 -0.00004
Po20 0.00007 0.00040 -0.00024
Po21 0.00004 -0.00012 0.00029
Po22 -0.00005 0.00001 -0.00010
Po23 -0.00014 -0.00007 -0.00002
Po24 -0.00006 0.00019 0.00019
Po25 -0.00022 -0.00006 -0.00015
Po26 -0.00011 -0.00031 -0.00005
Po27 0.00009 0.00013 0.00004
Po28 -0.00023 -0.00026 0.00009
Po29 0.00017 -0.00011 -0.00002
Po30 0.00008 -0.00010 0.00014
Po31 -0.00011 0.00044 0.00006
Po32 0.00005 -0.00026 0.00022
Po33 -0.00003 -0.00014 0.00019
Po34 -0.00019 0.00014 -0.00009
Po35 -0.00004 -0.00011 0.00016
Po36 0.00017 0.00042 -0.00004

K1 moved by 0.01500 -0.00006 -0.00023; energy -685347.285088
K1 -0.02892 -0.00390 0.00475
K2 0.00000 0.00000 0.00014
K3 -0.00003 0.00007 -0.00002
K4 0.00051 -0.00047 0.00003
K5 0.00005 -0.00011 -0.00020
K6 -0.00028 -0.00009 -0.00004
K7 -0.00021 0.00001 0.00009
K8 0.00027 0.00009 0.00015
K9 0.00027 0.00006 -0.00007
K10 0.00047 -0.00031 0.00020
K11 -0.00001 -0.00010 -0.00006
K12 0.00013 0.00025 0.00016
As1 -0.00016 -0.00086 -0.00062
As2 0.00163 0.00201 -0.00006
As3 0.00085 0.00028 0.00070
As4 0.00051 0.00023 0.00108
As5 0.00045 -0.00020 0.00049
As6 0.00002 0.00073 0.00027
As7 0.00071 0.00018 0.00041
As8 -0.00063 -0.00075 -0.00022
As9 0.00016 0.00005 0.00000
As10 -0.00003 -0.00010 -0.00034
As11 0.00005 -0.00034 -0.00036
As12 -0.00087 -0.00025 -0.00014
Po1 -0.00117 -0.00022 -0.00146
Po2 0.00253 -0.00051 0.00109
Po3 -0.00010 0.00051 0.00015
Po4 -0.00015 -0.00031 -0.00014
Po5 0.00034 0.00271 -0.00113
Po6 -0.00005 0.00026 0.00050
Po7 0.01033 -0.00391 -0.00749
Po8 0.00028 -0.00028 -0.00063
Po9 0.00003 0.00031 -0.00028
Po10 -0.00022 -0.00073 -0.00060
Po11 -0.00010 -0.00028 -0.00009
Po12 0.01144 0.00103 0.00296
Po13 -0.00010 0.00031 0.00063
Po14 0.00019 -0.00046 -0.00039
Po15 0.00003 -0.00042 0.00040
Po16 -0.00082 0.00069 0.00082
Po17 0.00047 -0.00005 -0.00029
Po18 0.00011 0.00013 -0.00003
Po19 -0.00014 -0.00005 -0.00002
Po20 -0.00008 -0.00007 0.00015
Po21 0.00300 0.00405 -0.00066
Po22 0.00014 0.00010 0.00005
Po23 -0.00046 0.00061 0.00032
Po24 -0.00023 -0.00009 0.00045
Po25 -0.00037 0.00020 -0.00035
Po26 -0.00022 -0.00020 -0.00007
Po27 0.00028 0.00002 -0.00006
Po28 -0.00033 -0.00029 0.00022
Po29 0.00014 -0.00008 -0.00005
Po30 0.00026 -0.00031 0.00022
Po31 -0.00023 0.00060 -0.00023
Po32 0.00026 -0.00002 -0.00019
Po33 -0.00004 -0.00009 -0.00003
Po34 -0.00029 0.00025 -0.00019
Po35 0.00020 -0.00017 0.00002
Po36 0.00015 0.00027 0.00006

K1 moved by -0.01500 0.00006 0.00023; energy -685347.285058
K1 0.02831 0.00456 -0.00469
K2 -0.00019 0.00002 -0.00063
K3 -0.00008 0.00011 0.00013
K4 -0.00032 -0.00009 0.00009
K5 0.00000 -0.00009 -0.00021
K6 0.00000 -0.00002 -0.00019
K7 0.00015 -0.00013 0.00000
K8 0.00035 0.00005 -0.00008
K9 0.00018 0.00001 0.00009
K10 -0.00018 -0.00019 0.00026
K11 -0.00010 -0.00007 -0.00001
K12 0.00015 0.00018 0.00024
As1 -0.00030 -0.00054 -0.00076
As2 -0.00184 -0.00125 -0.00027
As3 -0.00033 -0.00054 -0.00076
As4 -0.00026 0.00031 -0.00002
As5 -0.00009 0.00041 0.00000
As6 -0.00002 0.00044 0.00030
As7 0.00066 0.00023 0.00033
As8 0.00038 0.00072 0.00011
As9 0.00004 0.00019 0.00022
As10 -0.00008 -0.00012 -0.00042
As11 0.00011 -0.00025 -0.00038
As12 -0.00101 -0.00013 0.00006
Po1 0.00105 0.00063 0.00221
Po2 -0.00175 0.00056 -0.00125
Po3 0.00009 0.00013 -0.00037
Po4 -0.00004 -0.00027 -0.00015
Po5 -0.00040 -0.00229 0.00094
Po6 0.00040 0.00032 -0.00019
Po7 -0.01052 0.00223 0.00673
Po8 0.00034 0.00016 -0.00072
Po9 -0.00003 0.00001 0.00030
Po10 -0.00051 0.00023 0.00116
Po11 0.00031 0.00020 0.00039
Po12 -0.01287 -0.00141 -0.00320
Po13 -0.00010 0.00068 0.00013
Po14 0.00005 -0.00010 -0.00081
Po15 0.00030 -0.00012 0.00002
Po16 0.00084 -0.00035 -0.00066
Po17 0.00002 -0.00001 0.00023
Po18 0.00007 -0.00027 0.00020
Po19 0.00053 0.00037 -0.00006
Po20 0.00021 0.00086 -0.00062
Po21 -0.00299 -0.00440 0.00126
Po22 -0.00024 -0.00007 -0.00026
Po23 0.00018 -0.00072 -0.00034
Po24 0.00011 0.00047 -0.00007
Po25 -0.00008 -0.00033 0.00005
Po26 0.00001 -0.00042 -0.00003
Po27 -0.00011 0.00023 0.00015
Po28 -0.00012 -0.00024 -0.00005
Po29 0.00020 -0.00015 0.00001
Po30 -0.00010 0.00010 0.00006
Po31 0.00000 0.00027 0.00036
Po32 -0.00016 -0.00050 0.00062
Po33 -0.00002 -0.00018 0.00041
Po34 -0.00010 0.00003 0.00001
Po35 -0.00027 -0.00005 0.00029
Po36 0.00019 0.00056 -0.00013

K1 moved by 0.00286 0.01472 -0.00015; energy -685347.285158
K1 -0.01011 -0.01895 -0.00436
K2 -0.00009 -0.00010 -0.00028
K3 -0.00010 0.00012 0.00002
K4 -0.00001 -0.00028 -0.00001
K5 0.00005 -0.00010 -0.00022
K6 -0.00021 -0.00006 -0.00049
K7 -0.00001 0.00022 0.00003
K8 0.00030 0.00015 0.00010
K9 0.00021 0.00004 0.00000
K10 0.00020 -0.00025 0.00028
K11 -0.00006 -0.00009 -0.00001
K12 0.00020 0.00023 0.00023
As1 -0.00040 -0.00060 -0.00030
As2 0.00206 0.00089 0.00062
As3 0.00069 -0.00012 -0.00013
As4 0.00021 0.00012 0.00053
As5 0.00035 0.00000 0.00048
As6 0.00014 0.00068 0.00033
As7 0.00087 0.00006 0.00013
As8 -0.00052 0.00062 -0.00083
As9 -0.00013 0.00016 0.00037
As10 -0.00021 -0.00012 -0.00048
As11 0.00013 -0.00035 -0.00037
As12 -0.00093 -0.00025 0.00002
Po1 -0.00047 0.00110 0.00498
Po2 -0.00030 0.00040 -0.00071
Po3 0.00015 0.00083 0.00063
Po4 -0.00020 -0.00022 -0.00022
Po5 0.00274 0.00744 -0.00419
Po6 0.00000 0.00013 0.00029
Po7 -0.00149 -0.00151 0.00097
Po8 0.00038 0.00010 -0.00072
Po9 0.00047 0.00021 -0.00065
Po10 -0.00014 -0.00030 0.00007
Po11 -0.00003 -0.00009 0.00014
Po12 0.00267 -0.00038 0.00103
Po13 -0.00011 0.00043 0.00053
Po14 0.00014 -0.00036 -0.00047
Po15 0.00008 -0.00022 0.00011
Po16 0.00034 0.00066 0.00077
Po17 0.00053 0.00004 -0.00023
Po18 -0.00002 -0.00006 0.00020
Po19 -0.00017 0.00032 -0.00035
Po20 -0.00034 0.00028 -0.00024
Po21 0.00458 0.00426 -0.00112
Po22 -0.00006 -0.00004 -0.00010
Po23 0.00018 0.00551 0.00305
Po24 0.00000 0.00029 0.00009
Po25 -0.00003 -0.00012 -0.00035
Po26 0.00008 -0.00069 0.00035
Po27 -0.00059 -0.00018 0.00036
Po28 -0.00043 -0.00036 0.00013
Po29 0.00042 -0.00008 -0.00003
Po30 -0.00029 0.00047 -0.00082
Po31 -0.00011 0.00036 0.00006
Po32 0.00006 -0.00081 0.00113
Po33 -0.00003 -0.00015 0.00003
Po34 -0.00045 0.00032 -0.00028
Po35 -0.00034 -0.00032 0.00034
Po36 0.00014 0.00073 -0.00043

K1 moved by -0.00286 -0.01472 0.00015; energy -685347.285108
K1 0.00951 0.01938 0.00415
K2 -0.00010 0.00013 -0.00022
K3 -0.00002 0.00006 0.00009
K4 0.00020 -0.00028 0.00013
K5 0.00001 -0.00010 -0.00019
K6 -0.00007 -0.00005 0.00025
K7 -0.00004 -0.00034 0.00006
K8 0.00032 -0.00001 -0.00003
K9 0.00024 0.00002 0.00003
K10 0.00009 -0.00025 0.00018
K11 -0.00006 -0.00008 -0.00006
K12 0.00008 0.00020 0.00017
As1 -0.00006 -0.00081 -0.00108
As2 -0.00225 -0.00017 -0.00095
As3 -0.00019 -0.00014 0.00007
As4 0.00005 0.00042 0.00052
As5 0.00001 0.00022 0.00001
As6 -0.00014 0.00048 0.00024
As7 0.00048 0.00034 0.00061
As8 0.00027 -0.00066 0.00073
As9 0.00033 0.00008 -0.00016
As10 0.00010 -0.00010 -0.00027
As11 0.00004 -0.00024 -0.00037
As12 -0.00095 -0.00014 -0.00010
Po1 0.00031 -0.00069 -0.00414
Po2 0.00101 -0.00030 0.00052
Po3 -0.00016 -0.00015 -0.00084
Po4 0.00001 -0.00035 -0.00007
Po5 -0.00264 -0.00670 0.00382
Po6 0.00034 0.00044 0.00004
Po7 0.00079 -0.00001 -0.00141
Po8 0.00024 -0.00023 -0.00063
Po9 -0.00046 0.00011 0.00067
Po10 -0.00058 -0.00020 0.00049
Po11 0.00024 0.00001 0.00017
Po12 -0.00349 0.00009 -0.00110
Po13 -0.00009 0.00057 0.00024
Po14 0.00009 -0.00019 -0.00073
Po15 0.00025 -0.00032 0.00031
Po16 -0.00033 -0.00032 -0.00061
Po17 -0.00005 -0.00010 0.00016
Po18 0.00020 -0.00008 -0.00003
Po19 0.00056 0.00000 0.00027
Po20 0.00046 0.00052 -0.00024
Po21 -0.00471 -0.00471 0.00175
Po22 -0.00004 0.00007 -0.00011
Po23 -0.00047 -0.00590 -0.00321
Po24 -0.00012 0.00009 0.00029
Po25 -0.00042 -0.00001 0.00004
Po26 -0.00029 0.00007 -0.00044
Po27 0.00077 0.00043 -0.00027
Po28 -0.00003 -0.00017 0.00005
Po29 -0.00009 -0.00014 -0.00001
Po30 0.00045 -0.00066 0.00109
Po31 -0.00011 0.00051 0.00007
Po32 0.00004 0.00029 -0.00070
Po33 -0.00003 -0.00012 0.00035
Po34 0.00006 -0.00003 0.00010
Po35 0.00026 0.00010 -0.00002
Po36 0.00021 0.00010 0.00036

K1 moved by 0.00065 0.00610 0.01369; energy -685347.285137
K1 0.00067 -0.01259 -0.01980
K2 0.00025 -0.00011 0.00008
K3 -0.00007 0.00013 0.00008
K4 0.00000 -0.00034 -0.00003
K5 -0.00003 -0.00013 -0.00018
K6 -0.00015 -0.00042 0.00054
K7 0.00003 0.00000 -0.00004
K8 0.00044 0.00018 0.00005
K9 0.00025 0.00000 0.00006
K10 0.00008 -0.00019 0.00022
K11 -0.00017 -0.00007 0.00006
K12 0.00012 0.00031 0.00031
As1 0.00009 -0.00006 -0.00039
As2 0.00070 0.00106 -0.00089
As3 0.00034 -0.00047 -0.00028
As4 0.00028 0.00031 0.00041
As5 0.00067 -0.00070 0.00110
As6 -0.00013 0.00085 0.00058
As7 0.00061 -0.00001 0.00038
As8 -0.00089 -0.00013 -0.00081
As9 0.00002 0.00009 0.00015
As10 -0.00016 -0.00014 -0.00042
As11 0.00010 -0.00036 -0.00039
As12 -0.00090 -0.00022 -0.00021
Po1 -0.00157 0.00545 0.01394
Po2 0.00100 0.00029 0.00005
Po3 0.00021 0.00074 0.00000
Po4 0.00011 -0.00032 -0.00027
Po5 0.00027 0.00018 -0.00067
Po6 0.00021 0.00019 0.00023
Po7 -0.00674 0.00122 0.00265
Po8 0.00023 -0.00006 -0.00073
Po9 0.00027 0.00006 0.00022
Po10 -0.00016 -0.00047 0.00019
Po11 -0.00004 -0.00003 0.00007
Po12 0.00388 0.00023 0.00056
Po13 -0.00009 0.00039 0.00057
Po14 0.00015 -0.00064 -0.00090
Po15 -0.00014 -0.00033 0.00017
Po16 0.00015 0.00128 0.00045
Po17 0.00013 0.00009 0.00004
Po18 -0.00013 -0.00009 0.00051
Po19 0.00010 0.00015 -0.00002
Po20 -0.00017 0.00018 0.00007
Po21 0.00131 0.00082 -0.00068
Po22 -0.00022 -0.00012 -0.00025
Po23 0.00014 0.00409 0.00185
Po24 0.00004 0.00009 0.00029
Po25 -0.00022 -0.00010 -0.00017
Po26 0.00005 -0.00057 0.00019
Po27 -0.00040 0.00002 0.00037
Po28 -0.00027 -0.00020 0.00019
Po29 0.00029 -0.00018 -0.00011
Po30 -0.00013 0.00035 -0.00054
Po31 -0.00022 0.00045 -0.00020
Po32 0.00009 -0.00120 0.00179
Po33 -0.00003 0.00001 0.00010
Po34 -0.00020 0.00036 0.00001
Po35 -0.00011 -0.00034 0.00031
Po36 0.00007 0.00101 -0.00079

K1 moved by -0.00065 -0.00610 -0.01369; energy -685347.285098
K1 -0.00134 0.01285 0.01881
K2 -0.00044 0.00014 -0.00057
K3 -0.00005 0.00005 0.00003
K4 0.00019 -0.00022 0.00016
K5 0.00008 -0.00008 -0.00023
K6 -0.00013 0.00032 -0.00078
K7 -0.00008 -0.00011 0.00013
K8 0.00018 -0.00004 0.00002
K9 0.00020 0.00006 -0.00003
K10 0.00020 -0.00031 0.00023
K11 0.00006 -0.00010 -0.00013
K12 0.00016 0.00012 0.00009
As1 -0.00056 -0.00135 -0.00097
As2 -0.00093 -0.00035 0.00054
As3 0.00016 0.00021 0.00023
As4 -0.00002 0.00024 0.00065
As5 -0.00032 0.00092 -0.00062
As6 0.00013 0.00033 -0.00001
As7 0.00075 0.00041 0.00036
As8 0.00065 0.00009 0.00071
As9 0.00018 0.00014 0.00007
As10 0.00005 -0.00008 -0.00033
As11 0.00007 -0.00022 -0.00036
As12 -0.00097 -0.00017 0.00013
Po1 0.00138 -0.00476 -0.01250
Po2 -0.00033 -0.00017 -0.00025
Po3 -0.00022 -0.00008 -0.00022
Po4 -0.00031 -0.00025 -0.00002
Po5 -0.00033 0.00018 0.00050
Po6 0.00013 0.00039 0.00009
Po7 0.00622 -0.00277 -0.00312
Po8 0.00039 -0.00007 -0.00062
Po9 -0.00027 0.00026 -0.00020
Po10 -0.00056 -0.00003 0.00037
Po11 0.00026 -0.00005 0.00024
Po12 -0.00475 -0.00054 -0.00059
Po13 -0.00011 0.00061 0.00020
Po14 0.00008 0.00009 -0.00030
Po15 0.00048 -0.00021 0.00026
Po16 -0.00016 -0.00097 -0.00031
Po17 0.00036 -0.00015 -0.00011
Po18 0.00031 -0.00005 -0.00035
Po19 0.00028 0.00016 -0.00006
Po20 0.00030 0.00062 -0.00055
Po21 -0.00121 -0.00102 0.00126
Po22 0.00013 0.00015 0.00004
Po23 -0.00042 -0.00439 -0.00194
Po24 -0.00017 0.00029 0.00009
Po25 -0.00022 -0.00003 -0.00013
Po26 -0.00026 -0.00005 -0.00028
Po27 0.00057 0.00023 -0.00027
Po28 -0.00019 -0.00033 -0.00002
Po29 0.00004 -0.00004 0.00007
Po30 0.00029 -0.00054 0.00082
Po31 0.00000 0.00041 0.00033
Po32 -0.00001 0.00069 -0.00135
Po33 -0.00004 -0.00028 0.00027
Po34 -0.00019 -0.00008 -0.00019
Po35 0.00004 0.00012 0.00000
Po36 0.00027 -0.00018 0.00072

K2 moved by 0.01500 -0.00006 -0.00023; energy -685347.284988
K1 -0.00024 0.00017 0.00019
K2 -0.03757 -0.00483 0.00028
K3 -0.00007 0.00012 0.00001
K4 0.00013 -0.00028 0.00010
K5 0.00027 -0.00014 -0.00020
K6 -0.00007 -0.00004 -0.00019
K7 -0.00006 -0.00004 0.00014
K8 0.00022 0.00010 0.00011
K9 0.00011 0.00000 -0.00003
K10 0.00019 -0.00026 0.00022
K11 0.00016 -0.00018 -0.00006
K12 0.00023 0.00016 0.00001
As1 -0.00051 -0.00141 -0.00069
As2 -0.00029 0.00035 -0.00026
As3 0.00020 -0.00015 -0.00017
As4 -0.00005 -0.00001 0.00046
As5 0.00018 0.00010 0.00025
As6 0.00017 0.00041 0.00010
As7 0.00856 0.00588 0.00041
As8 -0.00007 -0.00011 0.00011
As9 0.00021 0.00032 0.00013
As10 0.00025 -0.00039 -0.00020
As11 0.00053 -0.00013 0.00030
As12 -0.00226 -0.00085 0.00085
Po1 0.00428 -0.00169 0.00260
Po2 -0.00046 -0.00063 -0.00193
Po3 -0.00015 0.00009 0.00005
Po4 -0.00018 0.00124 -0.00089
Po5 0.00000 0.00017 -0.00010
Po6 0.00354 0.00490 -0.00021
Po7 -0.00011 -0.00050 -0.00061
Po8 0.00046 0.00022 -0.00131
Po9 -0.00002 -0.00005 0.00019
Po10 -0.00019 -0.00044 0.00005
Po11 0.00025 0.00008 0.00024
Po12 -0.00057 -0.00009 -0.00028
Po13 -0.00039 -0.00042 0.00174
Po14 0.00015 -0.00019 -0.00033
Po15 0.00037 -0.00026 0.00026
Po16 -0.00002 0.00019 0.00012
Po17 0.00094 -0.00056 -0.00065
Po18 0.00005 0.00022 -0.00031
Po19 0.00018 0.00027 -0.00022
Po20 -0.00001 0.00086 -0.00138
Po21 -0.00013 -0.00032 0.00091
Po22 -0.00054 0.00072 -0.00006
Po23 0.00007 -0.00010 0.00001
Po24 -0.00021 0.00034 0.00049
Po25 -0.00033 -0.00034 0.00053
Po26 -0.00022 -0.00020 -0.00030
Po27 0.00017 0.00006 0.00024
Po28 -0.00005 -0.00034 -0.00004
Po29 -0.00034 0.00063 0.00090
Po30 -0.00012 -0.00022 0.00030
Po31 -0.00018 0.00048 0.00006
Po32 0.00879 -0.00143 -0.00609
Po33 0.01496 -0.00168 0.00443
Po34 -0.00027 -0.00013 -0.00053
Po35 -0.00009 0.00003 0.00018
Po36 0.00015 0.00031 0.00010

K2 moved by -0.01500 0.00006 0.00023; energy -685347.285025
K1 -0.00043 0.00019 -0.00056
K2 0.03756 0.00488 -0.00117
K3 -0.00005 0.00005 0.00010
K4 0.00007 -0.00028 0.00003
K5 -0.00022 -0.00006 -0.00021
K6 -0.00021 -0.00007 -0.00004
K7 0.00001 -0.00007 -0.00005
K8 0.00040 0.00005 -0.00004
K9 0.00034 0.00006 0.00005
K10 0.00009 -0.00024 0.00024
K11 -0.00028 0.00000 -0.00001
K12 0.00005 0.00028 0.00038
As1 0.00005 0.00001 -0.00070
As2 0.00005 0.00035 -0.00008
As3 0.00031 -0.00010 0.00011
As4 0.00031 0.00056 0.00058
As5 0.00017 0.00011 0.00024
As6 -0.00018 0.00076 0.00046
As7 -0.00751 -0.00570 0.00033
As8 -0.00016 0.00007 -0.00022
As9 -0.00002 -0.00008 0.00009
As10 -0.00035 0.00018 -0.00055
As11 -0.00036 -0.00045 -0.00105
As12 0.00041 0.00049 -0.00093
Po1 -0.00463 0.00224 -0.00188
Po2 0.00111 0.00077 0.00179
Po3 0.00014 0.00055 -0.00027
Po4 0.00000 -0.00181 0.00060
Po5 -0.00005 0.00023 -0.00008
Po6 -0.00313 -0.00417 0.00049
Po7 -0.00053 -0.00106 0.00015
Po8 0.00017 -0.00034 -0.00005
Po9 0.00003 0.00038 -0.00018
Po10 -0.00053 -0.00006 0.00052
Po11 -0.00003 -0.00016 0.00007
Po12 -0.00028 -0.00023 0.00020
Po13 0.00019 0.00142 -0.00096
Po14 0.00009 -0.00037 -0.00087
Po15 -0.00005 -0.00028 0.00016
Po16 0.00003 0.00015 0.00005
Po17 -0.00045 0.00050 0.00059
Po18 0.00013 -0.00036 0.00048
Po19 0.00021 0.00004 0.00014
Po20 0.00015 -0.00005 0.00089
Po21 0.00021 0.00008 -0.00033
Po22 0.00044 -0.00074 -0.00017
Po23 -0.00035 -0.00004 -0.00005
Po24 0.00009 0.00005 -0.00011
Po25 -0.00011 0.00020 -0.00083
Po26 0.00001 -0.00042 0.00021
Po27 0.00000 0.00020 -0.00015
Po28 -0.00041 -0.00019 0.00021
Po29 0.00067 -0.00085 -0.00093
Po30 0.00029 0.00001 -0.00002
Po31 -0.00005 0.00039 0.00007
Po32 -0.00909 0.00095 0.00678
Po33 -0.01439 0.00129 -0.00382
Po34 -0.00012 0.00041 0.00036
Po35 0.00002 -0.00024 0.00013
Po36 0.00020 0.00054 -0.00018

K2 moved by 0.00286 0.01472 -0.00015; energy -685347.285085
K1 -0.00033 0.00007 -0.00020
K2 -0.01215 -0.02180 -0.00460
K3 -0.00003 0.00011 0.00008
K4 0.00011 -0.00030 0.00004
K5 0.00002 0.00002 -0.00021
K6 -0.00014 -0.00004 -0.00013
K7 -0.00002 0.00001 0.00007
K8 0.00034 0.00030 0.00008
K9 0.00016 0.00000 -0.00029
K10 0.00014 -0.00023 0.00027
K11 -0.00005 -0.00013 0.00004
K12 0.00014 0.00023 0.00012
As1 -0.00079 -0.00008 -0.00146
As2 -0.00015 0.00037 -0.00052
As3 0.00014 -0.00015 -0.00001
As4 0.00010 0.00012 0.00048
As5 0.00003 0.00010 0.00018
As6 -0.00012 0.00055 0.00067
As7 0.00802 0.00247 0.00025
As8 -0.00024 0.00025 0.00022
As9 0.00024 0.00028 0.00022
As10 0.00010 -0.00014 -0.00015
As11 0.00012 -0.00041 -0.00063
As12 -0.00194 -0.00041 0.00059
Po1 -0.00158 0.00083 -0.00052
Po2 -0.00006 0.00168 0.00456
Po3 0.00005 0.00047 -0.00026
Po4 0.00114 0.00394 -0.00289
Po5 -0.00006 0.00021 -0.00014
Po6 0.00543 0.00558 -0.00135
Po7 -0.00017 -0.00150 0.00055
Po8 0.00034 -0.00002 -0.00075
Po9 -0.00001 0.00041 -0.00040
Po10 0.00012 -0.00038 -0.00019
Po11 -0.00006 0.00018 0.00009
Po12 -0.00056 -0.00011 -0.00003
Po13 -0.00025 0.00059 0.00048
Po14 0.00031 -0.00059 -0.00062
Po15 -0.00006 0.00034 -0.00035
Po16 0.00020 0.00012 0.00008
Po17 0.00041 -0.00002 0.00023
Po18 -0.00066 -0.00007 0.00022
Po19 0.00023 0.00044 -0.00005
Po20 -0.00016 0.00099 -0.00122
Po21 0.00004 -0.00029 0.00031
Po22 0.00034 0.00831 0.00373
Po23 -0.00015 -0.00013 -0.00002
Po24 0.00011 0.00045 0.00071
Po25 -0.00034 -0.00046 0.00043
Po26 -0.00014 -0.00037 -0.00006
Po27 0.00003 0.00003 0.00018
Po28 -0.00048 -0.00053 0.00018
Po29 0.00080 0.00045 0.00104
Po30 -0.00006 -0.00001 0.00010
Po31 0.00010 0.00021 0.00030
Po32 0.00028 -0.00105 0.00054
Po33 0.00095 -0.00144 0.00040
Po34 -0.00014 0.00000 -0.00009
Po35 -0.00010 -0.00001 0.00014
Po36 0.00051 0.00055 -0.00045

K2 moved by -0.00286 -0.01472 0.00015; energy -685347.285138
K1 -0.00034 0.00029 -0.00017
K2 0.01204 0.02152 0.00404
K3 -0.00009 0.00007 0.00003
K4 0.00009 -0.00026 0.00008
K5 0.00004 -0.00023 -0.00020
K6 -0.00013 -0.00007 -0.00010
K7 -0.00003 -0.00013 0.00002
K8 0.00028 -0.00015 0.00000
K9 0.00029 0.00007 0.00032
K10 0.00015 -0.00027 0.00019
K11 -0.00006 -0.00004 -0.00011
K12 0.00015 0.00021 0.00028
As1 0.00034 -0.00132 0.00007
As2 -0.00009 0.00034 0.00018
As3 0.00037 -0.00011 -0.00006
As4 0.00016 0.00042 0.00057
As5 0.00032 0.00011 0.00030
As6 0.00012 0.00062 -0.00010
As7 -0.00686 -0.00213 0.00049
As8 0.00001 -0.00029 -0.00034
As9 -0.00005 -0.00005 0.00000
As10 -0.00021 -0.00007 -0.00061
As11 0.00004 -0.00017 -0.00012
As12 0.00007 0.00003 -0.00066
Po1 0.00141 -0.00041 0.00132
Po2 0.00074 -0.00157 -0.00482
Po3 -0.00006 0.00017 0.00003
Po4 -0.00144 -0.00473 0.00273
Po5 0.00001 0.00019 -0.00005
Po6 -0.00486 -0.00474 0.00158
Po7 -0.00047 -0.00006 -0.00101
Po8 0.00028 -0.00011 -0.00060
Po9 0.00002 -0.00008 0.00041
Po10 -0.00084 -0.00012 0.00075
Po11 0.00028 -0.00026 0.00022
Po12 -0.00029 -0.00020 -0.00004
Po13 0.00005 0.00041 0.00029
Po14 -0.00008 0.00003 -0.00058
Po15 0.00040 -0.00089 0.00079
Po16 -0.00019 0.00022 0.00009
Po17 0.00008 -0.00003 -0.00029
Po18 0.00083 -0.00008 -0.00005
Po19 0.00016 -0.00013 -0.00003
Po20 0.00030 -0.00019 0.00074
Po21 0.00004 0.00005 0.00026
Po22 -0.00044 -0.00794 -0.00378
Po23 -0.00014 -0.00001 -0.00002
Po24 -0.00024 -0.00008 -0.00034
Po25 -0.00010 0.00033 -0.00073
Po26 -0.00007 -0.00025 -0.00004
Po27 0.00014 0.00022 -0.00009
Po28 0.00003 0.00000 -0.00001
Po29 -0.00046 -0.00068 -0.00107
Po30 0.00022 -0.00019 0.00018
Po31 -0.00033 0.00066 -0.00018
Po32 -0.00012 0.00052 -0.00013
Po33 -0.00108 0.00117 -0.00005
Po34 -0.00025 0.00028 -0.00009
Po35 0.00003 -0.00020 0.00018
Po36 -0.00017 0.00029 0.00037

K2 moved by 0.00065 0.00610 0.01369; energy -685347.285112
K1 0.00002 0.00004 0.00014
K2 -0.00333 -0.01301 -0.01676
K3 -0.00012 0.00018 0.00015
K4 0.00002 -0.00030 0.00009
K5 0.00005 -0.00007 -0.00026
K6 -0.00010 -0.00007 -0.00008
K7 0.00015 0.00003 0.00005
K8 0.00034 0.00010 -0.00005
K9 0.00018 -0.00025 0.00047
K10 0.00004 -0.00021 0.00032
K11 -0.00013 -0.00004 -0.00006
K12 0.00015 0.00027 0.00024
As1 -0.00117 -0.00083 -0.00138
As2 -0.00013 0.00031 -0.00002
As3 0.00027 -0.00015 -0.00005
As4 0.00012 0.00019 0.00051
As5 0.00009 0.00007 0.00026
As6 0.00000 0.00049 0.00028
As7 0.00357 0.00105 -0.00171
As8 0.00047 0.00057 0.00012
As9 -0.00007 0.00028 0.00036
As10 0.00043 -0.00091 0.00052
As11 0.00024 -0.00039 -0.00054
As12 -0.00173 -0.00055 0.00076
Po1 0.00117 0.00012 0.00050
Po2 -0.00126 0.00537 0.01041
Po3 0.00008 0.00032 -0.00005
Po4 0.00007 -0.00024 -0.00037
Po5 0.00015 0.00021 -0.00022
Po6 0.00139 0.00062 -0.00086
Po7 -0.00015 -0.00200 0.00124
Po8 0.00034 -0.00005 -0.00074
Po9 -0.00014 0.00069 -0.00054
Po10 -0.00039 -0.00007 0.00017
Po11 0.00017 0.00020 0.00025
Po12 -0.00047 -0.00003 0.00006
Po13 -0.00020 0.00051 0.00060
Po14 0.00024 -0.00031 -0.00046
Po15 -0.00004 0.00005 -0.00023
Po16 0.00004 0.00010 -0.00002
Po17 0.00035 -0.00011 -0.00036
Po18 -0.00032 -0.00008 0.00034
Po19 0.00034 0.00038 0.00007
Po20 -0.00014 0.00081 -0.00085
Po21 -0.00002 -0.00009 0.00033
Po22 0.00023 0.00624 0.00224
Po23 -0.00024 -0.00022 -0.00018
Po24 0.00021 0.00047 -0.00004
Po25 -0.00010 -0.00058 -0.00001
Po26 -0.00030 -0.00031 -0.00036
Po27 -0.00023 0.00027 0.00046
Po28 -0.00036 -0.00045 0.00019
Po29 0.00083 0.00138 0.00118
Po30 -0.00023 -0.00016 0.00006
Po31 0.00008 0.00032 0.00018
Po32 -0.00506 0.00049 0.00286
Po33 0.00462 -0.00111 0.00053
Po34 -0.00016 0.00011 -0.00017
Po35 -0.00005 0.00001 0.00020
Po36 0.00021 0.00037 0.00023

K2 moved by -0.00065 -0.00610 -0.01369; energy -685347.285153
K1 -0.00069 0.00032 -0.00052
K2 0.00316 0.01311 0.01670
K3 0.00000 0.00000 -0.00004
K4 0.00018 -0.00026 0.00003
K5 0.00000 -0.00014 -0.00015
K6 -0.00017 -0.00004 -0.00015
K7 -0.00021 -0.00014 0.00004
K8 0.00028 0.00004 0.00012
K9 0.00027 0.00032 -0.00044
K10 0.00024 -0.00029 0.00014
K11 0.00001 -0.00014 -0.00001
K12 0.00013 0.00016 0.00016
As1 0.00071 -0.00057 -0.00001
As2 -0.00010 0.00039 -0.00032
As3 0.00025 -0.00010 -0.00001
As4 0.00013 0.00036 0.00054
As5 0.00026 0.00014 0.00023
As6 -0.00001 0.00068 0.00029
As7 -0.00220 -0.00064 0.00248
As8 -0.00069 -0.00060 -0.00026
As9 0.00026 -0.00005 -0.00015
As10 -0.00054 0.00069 -0.00126
As11 -0.00007 -0.00020 -0.00022
As12 -0.00015 0.00016 -0.00084
Po1 -0.00130 0.00030 0.00031
Po2 0.00196 -0.00554 -0.01113
Po3 -0.00009 0.00032 -0.00017
Po4 -0.00026 -0.00032 0.00008
Po5 -0.00020 0.00019 0.00004
Po6 -0.00107 -0.00008 0.00118
Po7 -0.00049 0.00044 -0.00172
Po8 0.00028 -0.00008 -0.00061
Po9 0.00014 -0.00036 0.00056
Po10 -0.00034 -0.00043 0.00040
Po11 0.00005 -0.00028 0.00006
Po12 -0.00037 -0.00029 -0.00012
Po13 0.00001 0.00049 0.00016
Po14 0.00000 -0.00025 -0.00075
Po15 0.00037 -0.00059 0.00066
Po16 -0.00003 0.00024 0.00019
Po17 0.00013 0.00005 0.00030
Po18 0.00051 -0.00005 -0.00017
Po19 0.00005 -0.00006 -0.00015
Po20 0.00027 0.00000 0.00038
Po21 0.00009 -0.00014 0.00025
Po22 -0.00034 -0.00599 -0.00240
Po23 -0.00004 0.00008 0.00013
Po24 -0.00033 -0.00009 0.00043
Po25 -0.00034 0.00045 -0.00030
Po26 0.00008 -0.00030 0.00026
Po27 0.00040 -0.00001 -0.00037
Po28 -0.00010 -0.00007 -0.00002
Po29 -0.00045 -0.00157 -0.00116
Po30 0.00039 -0.00005 0.00022
Po31 -0.00031 0.00056 -0.00006
Po32 0.00507 -0.00102 -0.00242
Po33 -0.00469 0.00081 -0.00019
Po34 -0.00022 0.00017 -0.00001
Po35 -0.00003 -0.00023 0.00011
Po36 0.00014 0.00047 -0.00031

K3 moved by 0.01500 -0.00006 -0.00023; energy -685347.285099
K1 -0.00031 0.00014 -0.00018
K2 -0.00011 0.00005 -0.00033
K3 -0.02856 -0.00389 0.00744
K4 0.00003 -0.00030 0.00022
K5 0.00007 -0.00014 -0.00027
K6 0.00012 -0.00017 -0.00016
K7 0.00003 -0.00007 0.00005
K8 0.00029 0.00003 0.00008
K9 0.00008 0.00007 0.00006
K10 0.00019 -0.00029 0.00065
K11 -0.00005 -0.00004 -0.00007
K12 0.00035 0.00027 0.00016
As1 0.00002 -0.00096 -0.00035
As2 0.00004 0.00042 -0.00021
As3 -0.00019 -0.00017 -0.00005
As4 0.00257 0.00328 0.00064
As5 0.00054 0.00044 0.00076
As6 0.00033 0.00082 0.00078
As7 0.00078 0.00008 0.00047
As8 -0.00014 -0.00001 -0.00013
As9 0.00002 0.00017 -0.00004
As10 -0.00054 -0.00063 -0.00062
As11 0.00020 -0.00042 -0.00042
As12 -0.00098 -0.00026 0.00000
Po1 -0.00008 0.00018 0.00020
Po2 0.00030 0.00021 -0.00002
Po3 -0.00063 0.00108 -0.00065
Po4 -0.00023 -0.00009 -0.00033
Po5 0.00033 0.00012 -0.00035
Po6 0.00023 0.00026 0.00020
Po7 0.00044 -0.00242 -0.00451
Po8 0.00001 -0.00082 -0.00024
Po9 0.00006 -0.00024 0.00057
Po10 -0.00028 -0.00029 0.00048
Po11 0.00003 0.00198 -0.00066
Po12 -0.00070 -0.00010 0.00025
Po13 -0.00026 0.00086 -0.00013
Po14 -0.00029 -0.00049 -0.00063
Po15 -0.00001 0.00056 -0.00072
Po16 0.00044 -0.00023 -0.00072
Po17 0.00024 -0.00006 -0.00009
Po18 0.00818 -0.00006 0.00279
Po19 0.00020 0.00024 -0.00014
Po20 0.00003 0.00059 -0.00022
Po21 0.00002 -0.00036 0.00028
Po22 -0.00065 0.00042 0.00057
Po23 0.00014 -0.00016 -0.00040
Po24 0.00020 -0.00024 0.00038
Po25 -0.00023 0.00000 -0.00025
Po26 0.00381 -0.00195 0.00143
Po27 0.00522 0.00588 -0.00096
Po28 -0.00026 -0.00018 0.00017
Po29 -0.00013 0.00113 0.00047
Po30 0.00033 -0.00164 0.00161
Po31 0.00912 -0.00271 -0.00725
Po32 0.00006 -0.00037 0.00048
Po33 -0.00004 -0.00015 0.00032
Po34 -0.00020 0.00028 -0.00004
Po35 -0.00030 -0.00019 -0.00013
Po36 0.00015 0.00053 -0.00023

K3 moved by -0.01500 0.00006 0.00023; energy -685347.285049
K1 -0.00036 0.00023 -0.00020
K2 -0.00008 -0.00002 -0.00017
K3 0.02844 0.00439 -0.00705
K4 0.00017 -0.00026 -0.00009
K5 -0.00002 -0.00006 -0.00014
K6 -0.00039 0.00006 -0.00007
K7 -0.00008 -0.00005 0.00004
K8 0.00033 0.00012 -0.00001
K9 0.00036 -0.00001 -0.00003
K10 0.00009 -0.00022 -0.00019
K11 -0.00006 -0.00013 0.00000
K12 -0.00007 0.00017 0.00023
As1 -0.00047 -0.00044 -0.00103
As2 -0.00027 0.00028 -0.00013
As3 0.00069 -0.00008 -0.00001
As4 -0.00226 -0.00263 0.00043
As5 -0.00019 -0.00025 -0.00027
As6 -0.00034 0.00034 -0.00021
As7 0.00058 0.00033 0.00027
As8 -0.00010 -0.00003 0.00002
As9 0.00018 0.00006 0.00025
As10 0.00042 0.00042 -0.00013
As11 -0.00003 -0.00017 -0.00033
As12 -0.00090 -0.00013 -0.00007
Po1 -0.00006 0.00025 0.00059
Po2 0.00038 -0.00010 -0.00018
Po3 0.00061 -0.00044 0.00042
Po4 0.00004 -0.00048 0.00005
Po5 -0.00038 0.00027 0.00016
Po6 0.00011 0.00032 0.00013
Po7 -0.00104 0.00087 0.00405
Po8 0.00061 0.00068 -0.00111
Po9 -0.00005 0.00056 -0.00056
Po10 -0.00044 -0.00021 0.00008
Po11 0.00016 -0.00207 0.00097
Po12 -0.00014 -0.00022 -0.00032
Po13 0.00006 0.00014 0.00089
Po14 0.00052 -0.00006 -0.00057
Po15 0.00034 -0.00110 0.00115
Po16 -0.00043 0.00057 0.00090
Po17 0.00024 -0.00001 0.00002
Po18 -0.00840 -0.00009 -0.00275
Po19 0.00019 0.00007 0.00006
Po20 0.00010 0.00022 -0.00026
Po21 0.00006 0.00013 0.00029
Po22 0.00056 -0.00040 -0.00079
Po23 -0.00042 0.00003 0.00036
Po24 -0.00033 0.00062 0.00000
Po25 -0.00021 -0.00013 -0.00005
Po26 -0.00390 0.00123 -0.00145
Po27 -0.00521 -0.00583 0.00109
Po28 -0.00019 -0.00035 0.00001
Po29 0.00048 -0.00131 -0.00049
Po30 -0.00016 0.00143 -0.00132
Po31 -0.00899 0.00348 0.00707
Po32 0.00004 -0.00016 -0.00003
Po33 -0.00003 -0.00012 0.00006
Po34 -0.00018 0.00000 -0.00015
Po35 0.00023 -0.00002 0.00044
Po36 0.00019 0.00030 0.00015

K3 moved by 0.00286 0.01472 -0.00015; energy -685347.285097
K1 -0.00035 0.00021 -0.00016
K2 -0.00006 0.00003 -0.00018
K3 -0.00969 -0.02620 -0.00218
K4 0.00012 -0.00020 0.00017
K5 0.00002 -0.00012 -0.00021
K6 -0.00012 -0.00005 -0.00021
K7 -0.00007 -0.00007 0.00002
K8 0.00027 0.00009 -0.00010
K9 0.00025 0.00031 -0.00005
K10 0.00015 -0.00043 0.00016
K11 -0.00004 -0.00007 -0.00006
K12 0.00015 0.00019 0.00025
As1 -0.00012 -0.00070 -0.00057
As2 -0.00006 0.00042 -0.00017
As3 0.00017 0.00008 0.00043
As4 0.00354 0.00216 0.00136
As5 0.00054 0.00029 0.00009
As6 0.00004 0.00057 0.00023
As7 0.00093 0.00009 0.00058
As8 -0.00023 -0.00012 -0.00005
As9 0.00021 0.00017 -0.00016
As10 -0.00024 0.00069 -0.00113
As11 -0.00016 -0.00020 0.00010
As12 -0.00102 -0.00022 -0.00005
Po1 -0.00016 0.00015 0.00050
Po2 0.00050 0.00007 -0.00033
Po3 0.00026 -0.00005 -0.00004
Po4 -0.00054 -0.00004 -0.00053
Po5 -0.00069 0.00015 0.00055
Po6 0.00005 0.00018 0.00027
Po7 -0.00158 0.00008 0.00475
Po8 -0.00041 -0.00072 -0.00043
Po9 0.00002 0.00201 -0.00006
Po10 -0.00034 -0.00031 0.00024
Po11 0.00224 0.00825 -0.00493
Po12 -0.00057 -0.00012 0.00005
Po13 0.00005 0.00057 -0.00036
Po14 -0.00021 0.00002 -0.00088
Po15 0.00059 -0.00035 -0.00011
Po16 0.00027 0.00011 0.00006
Po17 0.00046 -0.00006 -0.00013
Po18 0.00178 -0.00086 0.00103
Po19 0.00016 0.00024 -0.00009
Po20 0.00002 0.00043 -0.00034
Po21 0.00008 -0.00033 0.00020
Po22 0.00027 0.00014 0.00042
Po23 0.00009 -0.00001 -0.00022
Po24 -0.00008 0.00027 0.00004
Po25 -0.00034 0.00004 -0.00019
Po26 -0.00194 0.00015 -0.00088
Po27 0.00672 0.00615 -0.00168
Po28 -0.00033 -0.00022 0.00005
Po29 0.00122 0.00684 0.00392
Po30 0.00007 0.00048 -0.00041
Po31 -0.00087 -0.00003 0.00064
Po32 0.00009 -0.00022 0.00006
Po33 -0.00087 -0.00030 0.00085
Po34 -0.00034 0.00005 -0.00006
Po35 -0.00006 -0.00014 0.00005
Po36 0.00014 0.00052 -0.00011

K3 moved by -0.00286 -0.01472 0.00015; energy -685347.285064
K1 -0.00032 0.00016 -0.00022
K2 -0.00013 0.00000 -0.00032
K3 0.00975 0.02642 0.00250
K4 0.00008 -0.00036 -0.00005
K5 0.00003 -0.00009 -0.00020
K6 -0.00015 -0.00006 -0.00002
K7 0.00001 -0.00004 0.00007
K8 0.00035 0.00006 0.00017
K9 0.00020 -0.00024 0.00007
K10 0.00014 -0.00007 0.00029
K11 -0.00008 -0.00010 -0.00001
K12 0.00014 0.00025 0.00015
As1 -0.00034 -0.00070 -0.00082
As2 -0.00017 0.00029 -0.00017
As3 0.00034 -0.00033 -0.00049
As4 -0.00319 -0.00155 -0.00028
As5 -0.00019 -0.00008 0.00040
As6 -0.00005 0.00060 0.00034
As7 0.00043 0.00031 0.00016
As8 -0.00002 0.00008 -0.00006
As9 -0.00001 0.00007 0.00038
As10 0.00013 -0.00091 0.00039
As11 0.00033 -0.00038 -0.00085
As12 -0.00085 -0.00017 -0.00002
Po1 0.00001 0.00029 0.00029
Po2 0.00019 0.00004 0.00013
Po3 -0.00026 0.00069 -0.00018
Po4 0.00035 -0.00053 0.00025
Po5 0.00064 0.00025 -0.00072
Po6 0.00029 0.00039 0.00005
Po7 0.00093 -0.00164 -0.00517
Po8 0.00102 0.00059 -0.00092
Po9 -0.00003 -0.00161 0.00009
Po10 -0.00039 -0.00020 0.00033
Po11 -0.00191 -0.00794 0.00501
Po12 -0.00028 -0.00019 -0.00011
Po13 -0.00025 0.00043 0.00112
Po14 0.00044 -0.00058 -0.00032
Po15 -0.00026 -0.00020 0.00055
Po16 -0.00026 0.00022 0.00011
Po17 0.00002 0.00000 0.00007
Po18 -0.00157 0.00073 -0.00085
Po19 0.00023 0.00008 0.00001
Po20 0.00011 0.00038 -0.00014
Po21 0.00000 0.00010 0.00037
Po22 -0.00037 -0.00011 -0.00063
Po23 -0.00037 -0.00013 0.00017
Po24 -0.00005 0.00011 0.00034
Po25 -0.00010 -0.00017 -0.00012
Po26 0.00175 -0.00077 0.00080
Po27 -0.00686 -0.00614 0.00183
Po28 -0.00012 -0.00030 0.00012
Po29 -0.00092 -0.00737 -0.00414
Po30 0.00009 -0.00068 0.00068
Po31 0.00059 0.00091 -0.00048
Po32 0.00001 -0.00031 0.00039
Po33 0.00081 0.00002 -0.00047
Po34 -0.00005 0.00023 -0.00012
Po35 -0.00001 -0.00008 0.00026
Po36 0.00020 0.00032 0.00003

K3 moved by 0.00065 0.00610 0.01369; energy -685347.285135
K1 -0.00041 0.00017 -0.00014
K2 -0.00012 0.00005 -0.00013
K3 0.00332 -0.01427 -0.01848
K4 0.00023 -0.00020 0.00010
K5 0.00001 -0.00014 -0.00017
K6 -0.00021 -0.00011 -0.00022
K7 -0.00010 -0.00005 0.00007
K8 0.00032 -0.00004 0.00028
K9 0.00029 0.00014 -0.00012
K10 0.00059 -0.00048 0.00093
K11 -0.00002 -0.00006 -0.00001
K12 0.00014 0.00027 0.00016
As1 0.00043 -0.00124 -0.00005
As2 -0.00025 0.00048 0.00004
As3 0.00094 0.00044 0.00049
As4 0.00134 0.00143 -0.00033
As5 0.00024 -0.00020 -0.00005
As6 0.00002 0.00060 0.00025
As7 0.00072 0.00017 0.00047
As8 -0.00009 -0.00007 -0.00006
As9 0.00013 0.00016 0.00025
As10 -0.00086 -0.00022 -0.00124
As11 -0.00005 -0.00035 -0.00034
As12 -0.00091 -0.00016 -0.00009
Po1 -0.00032 0.00004 0.00043
Po2 0.00057 -0.00031 -0.00005
Po3 -0.00005 0.00027 -0.00023
Po4 -0.00010 -0.00023 -0.00010
Po5 -0.00036 -0.00002 0.00032
Po6 -0.00010 0.00040 0.00042
Po7 -0.00469 0.00417 0.01137
Po8 0.00002 -0.00041 -0.00023
Po9 0.00030 0.00143 -0.00094
Po10 -0.00048 -0.00027 0.00012
Po11 0.00011 -0.00082 -0.00042
Po12 -0.00051 -0.00023 0.00006
Po13 -0.00008 0.00050 0.00016
Po14 -0.00003 -0.00027 -0.00058
Po15 0.00044 -0.00090 0.00106
Po16 0.00037 -0.00002 -0.00010
Po17 0.00035 -0.00009 -0.00019
Po18 0.00309 -0.00009 0.00065
Po19 0.00018 0.00016 -0.00006
Po20 0.00021 0.00012 -0.00032
Po21 0.00006 -0.00012 0.00034
Po22 0.00008 0.00083 0.00033
Po23 -0.00032 0.00008 0.00005
Po24 -0.00027 0.00049 -0.00009
Po25 -0.00030 0.00008 -0.00035
Po26 0.00078 -0.00040 0.00020
Po27 0.00172 0.00112 -0.00100
Po28 -0.00024 -0.00021 0.00007
Po29 0.00106 0.00570 0.00274
Po30 0.00018 -0.00021 0.00028
Po31 -0.00669 0.00265 0.00383
Po32 0.00007 -0.00015 -0.00014
Po33 -0.00059 -0.00019 0.00077
Po34 -0.00022 0.00030 -0.00003
Po35 -0.00012 -0.00009 0.00009
Po36 0.00019 0.00037 -0.00006

K3 moved by -0.00065 -0.00610 -0.01369; energy -685347.285104
K1 -0.00026 0.00019 -0.00023
K2 -0.00007 -0.00002 -0.00037
K3 -0.00339 0.01442 0.01820
K4 -0.00003 -0.00037 0.00002
K5 0.00004 -0.00007 -0.00024
K6 -0.00007 0.00000 -0.00002
K7 0.00005 -0.00006 0.00003
K8 0.00030 0.00019 -0.00021
K9 0.00016 -0.00008 0.00014
K10 -0.00030 -0.00002 -0.00046
K11 -0.00010 -0.00011 -0.00006
K12 0.00014 0.00017 0.00023
As1 -0.00089 -0.00015 -0.00135
As2 0.00002 0.00023 -0.00038
As3 -0.00045 -0.00069 -0.00054
As4 -0.00108 -0.00087 0.00137
As5 0.00010 0.00040 0.00054
As6 -0.00002 0.00057 0.00032
As7 0.00064 0.00023 0.00027
As8 -0.00015 0.00002 -0.00005
As9 0.00006 0.00007 -0.00003
As10 0.00075 0.00001 0.00049
As11 0.00021 -0.00023 -0.00040
As12 -0.00097 -0.00023 0.00001
Po1 0.00018 0.00039 0.00037
Po2 0.00012 0.00042 -0.00014
Po3 0.00005 0.00037 0.00001
Po4 -0.00009 -0.00034 -0.00018
Po5 0.00031 0.00041 -0.00051
Po6 0.00044 0.00018 -0.00011
Po7 0.00389 -0.00548 -0.01134
Po8 0.00060 0.00028 -0.00112
Po9 -0.00029 -0.00108 0.00095
Po10 -0.00024 -0.00023 0.00044
Po11 0.00010 0.00069 0.00075
Po12 -0.00033 -0.00009 -0.00013
Po13 -0.00012 0.00049 0.00061
Po14 0.00026 -0.00029 -0.00062
Po15 -0.00011 0.00036 -0.00063
Po16 -0.00036 0.00036 0.00026
Po17 0.00014 0.00003 0.00013
Po18 -0.00293 -0.00004 -0.00046
Po19 0.00021 0.00016 -0.00002
Po20 -0.00008 0.00069 -0.00015
Po21 0.00002 -0.00011 0.00023
Po22 -0.00020 -0.00082 -0.00056
Po23 0.00004 -0.00022 -0.00010
Po24 0.00014 -0.00011 0.00047
Po25 -0.00014 -0.00021 0.00005
Po26 -0.00101 -0.00021 -0.00031
Po27 -0.00152 -0.00083 0.00109
Po28 -0.00021 -0.00032 0.00011
Po29 -0.00074 -0.00617 -0.00287
Po30 -0.00002 0.00001 0.00000
Po31 0.00663 -0.00179 -0.00375
Po32 0.00003 -0.00037 0.00059
Po33 0.00051 -0.00008 -0.00039
Po34 -0.00016 -0.00002 -0.00015
Po35 0.00005 -0.00013 0.00021
Po36 0.00015 0.00047 -0.00002

K4 moved by 0.01500 -0.00006 -0.00023; energy -685347.285092
K1 0.00008 -0.00001 -0.00023
K2 -0.00007 0.00002 -0.00034
K3 -0.00013 0.00013 0.00018
K4 -0.02861 -0.00403 0.00531
K5 0.00002 -0.00008 -0.00026
K6 -0.00008 -0.00007 -0.00012
K7 0.00032 -0.00010 0.00003
K8 0.00033 0.00006 -0.00004
K9 0.00028 -0.00002 0.00041
K10 -0.00004 -0.00019 0.00029
K11 -0.00014 -0.00013 0.00003
K12 0.00016 0.00020 0.00020
As1 0.00016 -0.00075 -0.00014
As2 0.00039 0.00076 0.00055
As3 0.00300 0.00250 0.00000
As4 0.00005 0.00016 0.00062
As5 0.00022 0.00022 0.00021
As6 0.00027 0.00027 0.00050
As7 0.00068 0.00013 0.00034
As8 -0.00007 -0.00013 -0.00020
As9 -0.00046 -0.00058 0.00000
As10 -0.00028 -0.00013 -0.00069
As11 0.00012 -0.00031 -0.00039
As12 -0.00090 -0.00027 0.00011
Po1 -0.00008 0.00005 0.00040
Po2 0.00018 0.00036 -0.00033
Po3 0.01205 0.00172 0.00336
Po4 -0.00006 -0.00027 -0.00022
Po5 0.00028 -0.00023 -0.00085
Po6 0.00023 0.00038 -0.00003
Po7 -0.00067 -0.00141 0.00009
Po8 -0.00018 -0.00089 -0.00358
Po9 -0.00018 0.00005 0.00034
Po10 0.00000 0.00204 -0.00069
Po11 0.00024 0.00001 0.00036
Po12 -0.00055 -0.00010 0.00023
Po13 0.00006 0.00085 -0.00012
Po14 -0.00003 -0.00012 -0.00087
Po15 0.00011 -0.00010 0.00000
Po16 0.00030 0.00013 -0.00005
Po17 0.00007 0.00010 -0.00012
Po18 -0.00007 -0.00024 0.00026
Po19 0.00021 0.00032 -0.00013
Po20 0.00936 -0.00302 -0.00743
Po21 0.00021 -0.00032 0.00030
Po22 -0.00018 -0.00022 -0.00040
Po23 -0.00029 -0.00010 0.00017
Po24 0.00010 0.00011 0.00021
Po25 0.00216 -0.00080 0.00116
Po26 -0.00016 -0.00051 -0.00009
Po27 -0.00006 -0.00012 0.00027
Po28 -0.00051 0.00061 0.00034
Po29 0.00020 -0.00007 0.00012
Po30 0.00270 0.00361 -0.00061
Po31 -0.00007 0.00029 0.00031
Po32 -0.00002 -0.00043 0.00051
Po33 -0.00001 -0.00041 0.00039
Po34 0.00005 0.00009 -0.00045
Po35 -0.00078 0.00047 0.00101
Po36 0.00008 0.00053 -0.00020

K4 moved by -0.01500 0.00006 0.00023; energy -685347.285053
K1 -0.00075 0.00037 -0.00015
K2 -0.00012 0.00001 -0.00016
K3 0.00001 0.00005 -0.00008
K4 0.02877 0.00317 -0.00561
K5 0.00003 -0.00013 -0.00015
K6 -0.00019 -0.00004 -0.00012
K7 -0.00038 -0.00001 0.00007
K8 0.00029 0.00008 0.00010
K9 0.00017 0.00009 -0.00039
K10 0.00033 -0.00031 0.00017
K11 0.00003 -0.00004 -0.00010
K12 0.00012 0.00024 0.00019
As1 -0.00061 -0.00065 -0.00125
As2 -0.00063 -0.00005 -0.00089
As3 -0.00256 -0.00285 -0.00008
As4 0.00022 0.00039 0.00043
As5 0.00013 0.00000 0.00028
As6 -0.00027 0.00090 0.00007
As7 0.00068 0.00027 0.00040
As8 -0.00018 0.00009 0.00010
As9 0.00067 0.00081 0.00022
As10 0.00018 -0.00009 -0.00006
As11 0.00005 -0.00027 -0.00035
As12 -0.00098 -0.00012 -0.00019
Po1 -0.00007 0.00038 0.00040
Po2 0.00051 -0.00025 0.00014
Po3 -0.01150 -0.00100 -0.00340
Po4 -0.00013 -0.00031 -0.00007
Po5 -0.00033 0.00063 0.00068
Po6 0.00011 0.00020 0.00034
Po7 0.00003 -0.00013 -0.00056
Po8 0.00075 0.00078 0.00226
Po9 0.00018 0.00028 -0.00033
Po10 -0.00071 -0.00256 0.00125
Po11 -0.00002 -0.00009 -0.00006
Po12 -0.00029 -0.00021 -0.00030
Po13 -0.00026 0.00013 0.00089
Po14 0.00026 -0.00044 -0.00033
Po15 0.00022 -0.00045 0.00042
Po16 -0.00028 0.00021 0.00023
Po17 0.00042 -0.00017 0.00006
Po18 0.00026 0.00009 -0.00009
Po19 0.00018 0.00000 0.00005
Po20 -0.00963 0.00397 0.00724
Po21 -0.00013 0.00010 0.00027
Po22 0.00008 0.00025 0.00020
Po23 0.00001 -0.00003 -0.00021
Po24 -0.00022 0.00027 0.00017
Po25 -0.00271 0.00074 -0.00150
Po26 -0.00005 -0.00011 0.00000
Po27 0.00023 0.00037 -0.00019
Po28 0.00005 -0.00117 -0.00018
Po29 0.00013 -0.00015 -0.00016
Po30 -0.00247 -0.00371 0.00087
Po31 -0.00016 0.00058 -0.00018
Po32 0.00011 -0.00010 -0.00006
Po33 -0.00006 0.00014 -0.00002
Po34 -0.00044 0.00020 0.00027
Po35 0.00070 -0.00068 -0.00069
Po36 0.00026 0.00031 0.00012

K4 moved by 0.00286 0.01472 -0.00015; energy -685347.285154
K1 -0.00044 0.00018 -0.00027
K2 -0.00009 0.00000 -0.00028
K3 -0.00009 0.00018 0.00013
K4 -0.00912 -0.01934 -0.00394
K5 0.00009 -0.00010 -0.00016
K6 -0.00014 -0.00006 -0.00009
K7 0.00001 -0.00003 0.00011
K8 0.00027 0.00011 0.00001
K9 0.00019 -0.00008 -0.00006
K10 0.00015 0.00001 0.00023
K11 -0.00012 -0.00009 -0.00027
K12 0.00016 0.00023 0.00018
As1 -0.00016 -0.00082 -0.00069
As2 0.00012 0.00031 -0.00024
As3 0.00334 0.00125 0.00068
As4 -0.00008 0.00050 0.00089
As5 0.00035 0.00014 0.00027
As6 0.00018 0.00057 0.00046
As7 0.00057 0.00017 0.00031
As8 -0.00035 0.00008 0.00017
As9 -0.00029 0.00076 -0.00059
As10 -0.00012 -0.00004 -0.00079
As11 -0.00005 -0.00036 -0.00042
As12 -0.00084 -0.00029 -0.00005
Po1 -0.00002 0.00038 0.00032
Po2 0.00051 0.00000 -0.00032
Po3 0.00339 0.00013 0.00113
Po4 0.00012 -0.00042 -0.00033
Po5 0.00028 0.00012 -0.00025
Po6 0.00067 0.00030 -0.00046
Po7 -0.00087 -0.00103 -0.00029
Po8 -0.00030 0.00049 0.00330
Po9 -0.00010 0.00002 0.00016
Po10 0.00188 0.00594 -0.00379
Po11 0.00004 -0.00017 0.00020
Po12 -0.00008 0.00089 0.00062
Po13 0.00006 -0.00002 0.00102
Po14 0.00015 -0.00041 -0.00053
Po15 0.00000 -0.00020 0.00026
Po16 -0.00038 -0.00014 0.00036
Po17 -0.00004 0.00020 -0.00012
Po18 0.00002 0.00002 -0.00008
Po19 0.00024 -0.00031 0.00042
Po20 -0.00148 -0.00005 0.00119
Po21 -0.00026 0.00062 -0.00078
Po22 -0.00012 -0.00005 -0.00021
Po23 -0.00036 -0.00020 0.00000
Po24 -0.00064 0.00006 0.00066
Po25 -0.00105 0.00035 -0.00087
Po26 -0.00045 -0.00020 -0.00026
Po27 0.00011 0.00018 -0.00002
Po28 0.00034 0.00567 0.00304
Po29 0.00011 -0.00009 0.00002
Po30 0.00423 0.00356 -0.00090
Po31 -0.00009 0.00035 0.00020
Po32 0.00002 -0.00032 0.00041
Po33 0.00000 0.00016 -0.00020
Po34 0.00015 0.00012 -0.00042
Po35 0.00027 0.00025 0.00102
Po36 0.00010 0.00054 -0.00011

K4 moved by -0.00286 -0.01472 0.00015; energy -685347.285116
K1 -0.00023 0.00018 -0.00011
K2 -0.00009 0.00003 -0.00022
K3 -0.00002 0.00000 -0.00002
K4 0.00929 0.01875 0.00388
K5 -0.00004 -0.00010 -0.00024
K6 -0.00014 -0.00005 -0.00014
K7 -0.00006 -0.00008 -0.00002
K8 0.00035 0.00004 0.00006
K9 0.00026 0.00014 0.00009
K10 0.00014 -0.00051 0.00023
K11 0.00000 -0.00008 0.00020
K12 0.00012 0.00021 0.00022
As1 -0.00030 -0.00058 -0.00070
As2 -0.00035 0.00040 -0.00011
As3 -0.00291 -0.00156 -0.00076
As4 0.00034 0.00005 0.00016
As5 0.00000 0.00007 0.00022
As6 -0.00019 0.00060 0.00011
As7 0.00079 0.00024 0.00043
As8 0.00011 -0.00012 -0.00027
As9 0.00048 -0.00052 0.00080
As10 0.00002 -0.00017 0.00004
As11 0.00021 -0.00023 -0.00033
As12 -0.00103 -0.00009 -0.00003
Po1 -0.00013 0.00006 0.00048
Po2 0.00017 0.00010 0.00013
Po3 -0.00341 0.00048 -0.00136
Po4 -0.00031 -0.00015 0.00004
Po5 -0.00033 0.00028 0.00007
Po6 -0.00033 0.00028 0.00078
Po7 0.00023 -0.00052 -0.00018
Po8 0.00092 -0.00059 -0.00467
Po9 0.00010 0.00031 -0.00015
Po10 -0.00273 -0.00674 0.00455
Po11 0.00018 0.00009 0.00011
Po12 -0.00075 -0.00127 -0.00070
Po13 -0.00025 0.00101 -0.00025
Po14 0.00009 -0.00015 -0.00068
Po15 0.00033 -0.00034 0.00017
Po16 0.00040 0.00048 -0.00019
Po17 0.00052 -0.00026 0.00005
Po18 0.00016 -0.00016 0.00025
Po19 0.00015 0.00064 -0.00051
Po20 0.00167 0.00083 -0.00170
Po21 0.00034 -0.00086 0.00137
Po22 0.00002 0.00008 0.00000
Po23 0.00008 0.00006 -0.00005
Po24 0.00052 0.00033 -0.00028
Po25 0.00058 -0.00048 0.00056
Po26 0.00024 -0.00041 0.00016
Po27 0.00006 0.00007 0.00011
Po28 -0.00079 -0.00593 -0.00274
Po29 0.00022 -0.00013 -0.00006
Po30 -0.00388 -0.00359 0.00113
Po31 -0.00014 0.00052 -0.00008
Po32 0.00008 -0.00021 0.00003
Po33 -0.00007 -0.00043 0.00058
Po34 -0.00054 0.00016 0.00023
Po35 -0.00034 -0.00047 -0.00070
Po36 0.00024 0.00030 0.00004

K4 moved by 0.00065 0.00610 0.01369; energy -685347.285118
K1 -0.00042 0.00013 -0.00029
K2 -0.00006 -0.00002 -0.00022
K3 0.00007 0.00020 0.00008
K4 0.00201 -0.01276 -0.01952
K5 0.00001 -0.00002 -0.00010
K6 -0.00026 -0.00004 -0.00004
K7 -0.00010 0.00001 0.00005
K8 0.00032 0.00011 0.00006
K9 0.00057 -0.00016 0.00042
K10 0.00018 -0.00022 0.00014
K11 -0.00010 -0.00032 0.00035
K12 0.00009 0.00021 0.00022
As1 -0.00015 -0.00070 -0.00082
As2 -0.00018 -0.00004 -0.00029
As3 0.00140 0.00090 -0.00099
As4 0.00074 0.00100 0.00083
As5 0.00003 0.00023 0.00051
As6 0.00071 -0.00018 0.00114
As7 0.00068 0.00020 0.00031
As8 -0.00018 -0.00005 -0.00005
As9 -0.00064 0.00003 -0.00051
As10 -0.00007 -0.00012 -0.00031
As11 0.00005 -0.00034 -0.00057
As12 -0.00094 -0.00029 -0.00010
Po1 -0.00010 0.00024 0.00036
Po2 0.00032 0.00005 -0.00013
Po3 0.00471 0.00072 0.00065
Po4 0.00000 -0.00042 -0.00031
Po5 0.00023 0.00005 -0.00022
Po6 0.00030 0.00009 0.00044
Po7 -0.00062 -0.00104 0.00004
Po8 -0.00251 0.00420 0.01161
Po9 0.00005 0.00004 0.00012
Po10 -0.00026 -0.00078 -0.00004
Po11 -0.00012 -0.00014 0.00003
Po12 -0.00011 0.00051 -0.00001
Po13 0.00012 -0.00070 0.00189
Po14 -0.00002 -0.00037 -0.00079
Po15 -0.00007 -0.00025 0.00060
Po16 -0.00010 -0.00011 0.00024
Po17 0.00024 0.00017 0.00017
Po18 -0.00022 -0.00012 -0.00008
Po19 0.00019 -0.00014 0.00030
Po20 -0.00669 0.00289 0.00303
Po21 -0.00010 0.00047 -0.00054
Po22 -0.00012 0.00005 -0.00011
Po23 -0.00019 0.00001 0.00010
Po24 -0.00049 0.00017 0.00056
Po25 0.00045 0.00002 0.00015
Po26 -0.00017 -0.00027 -0.00003
Po27 0.00016 0.00001 0.00008
Po28 0.00019 0.00415 0.00187
Po29 0.00026 -0.00005 -0.00006
Po30 0.00099 0.00050 -0.00080
Po31 -0.00002 0.00013 -0.00017
Po32 0.00003 -0.00037 0.00041
Po33 -0.00007 0.00044 -0.00051
Po34 -0.00031 0.00027 -0.00005
Po35 0.00016 0.00124 0.00097
Po36 0.00014 0.00058 -0.00006

K4 moved by -0.00065 -0.00610 -0.01369; energy -685347.285111
K1 -0.00024 0.00023 -0.00009
K2 -0.00013 0.00004 -0.00028
K3 -0.00019 -0.00002 0.00003
K4 -0.00184 0.01225 0.02020
K5 0.00004 -0.00018 -0.00031
K6 -0.00002 -0.00006 -0.00019
K7 0.00005 -0.00013 0.00005
K8 0.00030 0.00004 0.00001
K9 -0.00013 0.00023 -0.00040
K10 0.00010 -0.00028 0.00032
K11 -0.00001 0.00015 -0.00042
K12 0.00020 0.00023 0.00017
As1 -0.00031 -0.00070 -0.00058
As2 -0.00005 0.00075 -0.00006
As3 -0.00090 -0.00117 0.00094
As4 -0.00047 -0.00046 0.00020
As5 0.00031 -0.00003 -0.00003
As6 -0.00071 0.00134 -0.00056
As7 0.00068 0.00020 0.00043
As8 -0.00006 0.00001 -0.00005
As9 0.00084 0.00021 0.00073
As10 -0.00003 -0.00009 -0.00044
As11 0.00011 -0.00025 -0.00018
As12 -0.00094 -0.00010 0.00003
Po1 -0.00005 0.00020 0.00043
Po2 0.00037 0.00006 -0.00007
Po3 -0.00468 -0.00009 -0.00090
Po4 -0.00019 -0.00016 0.00003
Po5 -0.00028 0.00035 0.00004
Po6 0.00004 0.00049 -0.00012
Po7 -0.00002 -0.00051 -0.00051
Po8 0.00322 -0.00453 -0.01358
Po9 -0.00004 0.00029 -0.00011
Po10 -0.00045 0.00030 0.00058
Po11 0.00033 0.00006 0.00028
Po12 -0.00073 -0.00085 -0.00006
Po13 -0.00030 0.00168 -0.00112
Po14 0.00025 -0.00018 -0.00042
Po15 0.00040 -0.00029 -0.00017
Po16 0.00011 0.00046 -0.00006
Po17 0.00024 -0.00024 -0.00024
Po18 0.00040 -0.00003 0.00025
Po19 0.00020 0.00046 -0.00039
Po20 0.00667 -0.00207 -0.00348
Po21 0.00018 -0.00070 0.00112
Po22 0.00002 -0.00002 -0.00009
Po23 -0.00009 -0.00015 -0.00014
Po24 0.00036 0.00021 -0.00018
Po25 -0.00088 -0.00016 -0.00045
Po26 -0.00004 -0.00034 -0.00007
Po27 0.00001 0.00025 0.00001
Po28 -0.00065 -0.00451 -0.00164
Po29 0.00007 -0.00017 0.00001
Po30 -0.00084 -0.00072 0.00108
Po31 -0.00020 0.00074 0.00029
Po32 0.00006 -0.00016 0.00003
Po33 0.00001 -0.00071 0.00089
Po34 -0.00008 0.00001 -0.00013
Po35 -0.00020 -0.00143 -0.00061
Po36 0.00020 0.00026 -0.00001

K5 moved by 0.01500 -0.00006 -0.00023; energy -685347.284967
K1 -0.00031 0.00020 -0.00025
K2 0.00015 -0.00005 -0.00020
K3 -0.00001 0.00008 0.00004
K4 0.00009 -0.00021 0.00001
K5 -0.04057 -0.00898 0.00186
K6 -0.00008 -0.00004 0.00019
K7 0.00004 -0.00008 -0.00012
K8 0.00047 0.00002 0.00004
K9 0.00025 -0.00002 0.00002
K10 0.00006 -0.00031 0.00030
K11 -0.00015 -0.00007 0.00005
K12 0.00004 0.00021 0.00028
As1 -0.00007 -0.00077 -0.00074
As2 -0.00012 0.00034 -0.00018
As3 0.00011 -0.00026 -0.00014
As4 0.00011 0.00026 0.00043
As5 -0.00008 0.00009 -0.00010
As6 -0.00034 -0.00007 0.00009
As7 -0.00068 -0.00053 0.00127
As8 0.00026 -0.00011 0.00048
As9 0.00040 -0.00018 0.00030
As10 0.00007 0.00001 -0.00035
As11 -0.00016 -0.00034 -0.00053
As12 0.01041 0.00717 -0.00086
Po1 -0.00014 0.00037 0.00036
Po2 0.00032 -0.00017 0.00000
Po3 0.00013 0.00029 -0.00009
Po4 0.00057 -0.00085 -0.00059
Po5 0.00001 0.00018 -0.00015
Po6 0.00024 0.00047 0.00002
Po7 -0.00036 -0.00092 0.00001
Po8 0.00029 -0.00001 -0.00054
Po9 -0.00003 0.00023 -0.00009
Po10 -0.00030 -0.00011 0.00040
Po11 0.00037 -0.00010 -0.00036
Po12 0.00000 -0.00079 0.00019
Po13 -0.00019 -0.00055 -0.00243
Po14 0.00429 -0.00178 0.00104
Po15 0.00537 0.00562 -0.00137
Po16 0.00005 0.00023 0.00018
Po17 0.00010 0.00152 -0.00096
Po18 0.00048 -0.00171 0.00142
Po19 0.00744 -0.00156 -0.00493
Po20 0.00004 0.00031 -0.00004
Po21 -0.00037 0.00091 -0.00033
Po22 -0.00009 0.00021 -0.00008
Po23 -0.00028 -0.00020 -0.00030
Po24 0.01437 -0.00008 0.00438
Po25 -0.00030 -0.00007 -0.00033
Po26 -0.00009 -0.00043 0.00022
Po27 -0.00051 0.00116 -0.00039
Po28 -0.00092 0.00040 0.00113
Po29 0.00052 -0.00032 -0.00030
Po30 0.00003 0.00017 -0.00001
Po31 -0.00022 0.00018 0.00010
Po32 0.00007 -0.00034 0.00035
Po33 -0.00001 -0.00013 0.00080
Po34 -0.00006 0.00012 0.00009
Po35 -0.00058 0.00103 0.00061
Po36 -0.00012 0.00038 0.00013

K5 moved by -0.01500 0.00006 0.00023; energy -685347.285001
K1 -0.00036 0.00016 -0.00012
K2 -0.00034 0.00007 -0.00029
K3 -0.00010 0.00010 0.00007
K4 0.00010 -0.00035 0.00011
K5 0.04057 0.00877 -0.00193
K6 -0.00019 -0.00006 -0.00042
K7 -0.00009 -0.00003 0.00021
K8 0.00015 0.00013 0.00002
K9 0.00019 0.00008 0.00001
K10 0.00023 -0.00019 0.00016
K11 0.00003 -0.00010 -0.00012
K12 0.00024 0.00022 0.00012
As1 -0.00038 -0.00063 -0.00065
As2 -0.00012 0.00036 -0.00016
As3 0.00040 0.00000 0.00007
As4 0.00015 0.00029 0.00062
As5 0.00044 0.00013 0.00059
As6 0.00033 0.00125 0.00048
As7 0.00202 0.00091 -0.00053
As8 -0.00051 0.00007 -0.00058
As9 -0.00021 0.00042 -0.00008
As10 -0.00018 -0.00022 -0.00040
As11 0.00032 -0.00024 -0.00022
As12 -0.01185 -0.00726 0.00076
Po1 -0.00001 0.00007 0.00044
Po2 0.00037 0.00028 -0.00020
Po3 -0.00014 0.00035 -0.00013
Po4 -0.00076 0.00027 0.00031
Po5 -0.00006 0.00022 -0.00003
Po6 0.00010 0.00011 0.00030
Po7 -0.00028 -0.00063 -0.00048
Po8 0.00033 -0.00012 -0.00081
Po9 0.00003 0.00010 0.00011
Po10 -0.00042 -0.00039 0.00017
Po11 -0.00015 0.00002 0.00067
Po12 -0.00085 0.00047 -0.00025
Po13 0.00003 0.00152 0.00317
Po14 -0.00392 0.00111 -0.00216
Po15 -0.00518 -0.00636 0.00185
Po16 -0.00004 0.00011 -0.00001
Po17 0.00037 -0.00158 0.00090
Po18 -0.00029 0.00156 -0.00124
Po19 -0.00676 0.00185 0.00462
Po20 0.00009 0.00049 -0.00044
Po21 0.00045 -0.00114 0.00090
Po22 -0.00001 -0.00019 -0.00013
Po23 0.00000 0.00007 0.00026
Po24 -0.01518 0.00048 -0.00423
Po25 -0.00014 -0.00005 0.00003
Po26 -0.00012 -0.00018 -0.00032
Po27 0.00068 -0.00090 0.00048
Po28 0.00047 -0.00093 -0.00097
Po29 -0.00019 0.00010 0.00025
Po30 0.00013 -0.00038 0.00030
Po31 -0.00001 0.00070 0.00002
Po32 0.00003 -0.00019 0.00010
Po33 -0.00005 -0.00015 -0.00043
Po34 -0.00033 0.00016 -0.00028
Po35 0.00052 -0.00120 -0.00027
Po36 0.00046 0.00045 -0.00021

K5 moved by 0.00286 0.01472 -0.00015; energy -685347.285065
K1 -0.00034 0.00018 -0.00022
K2 -0.00009 0.00013 -0.00025
K3 -0.00009 0.00008 0.00002
K4 0.00012 -0.00027 0.00014
K5 -0.01665 -0.02555 -0.00450
K6 -0.00009 -0.00022 -0.00011
K7 0.00003 -0.00006 -0.00002
K8 0.00037 0.00003 0.00011
K9 0.00019 0.00007 0.00007
K10 0.00008 -0.00022 -0.00005
K11 -0.00004 0.00018 -0.00002
K12 0.00018 0.00033 0.00021
As1 -0.00036 -0.00075 -0.00025
As2 -0.00018 0.00042 -0.00016
As3 0.00023 -0.00026 -0.00011
As4 0.00001 0.00014 0.00059
As5 0.00032 0.00022 -0.00015
As6 -0.00050 0.00133 -0.00051
As7 -0.00038 -0.00008 0.00085
As8 -0.00006 -0.00015 -0.00012
As9 0.00024 0.00011 0.00021
As10 -0.00001 -0.00005 -0.00033
As11 0.00015 0.00000 0.00000
As12 0.00859 0.00290 -0.00048
Po1 0.00003 0.00007 0.00024
Po2 0.00036 0.00020 -0.00018
Po3 -0.00051 0.00038 0.00026
Po4 0.00016 -0.00045 -0.00008
Po5 0.00023 0.00002 -0.00022
Po6 0.00014 0.00046 0.00025
Po7 -0.00037 -0.00084 -0.00008
Po8 0.00049 -0.00006 -0.00094
Po9 -0.00005 0.00022 0.00009
Po10 -0.00053 -0.00017 0.00026
Po11 0.00043 -0.00008 -0.00029
Po12 -0.00045 -0.00012 -0.00026
Po13 -0.00096 0.00177 0.00566
Po14 -0.00156 0.00003 -0.00139
Po15 0.00687 0.00502 -0.00167
Po16 -0.00015 0.00018 0.00010
Po17 0.00165 0.00451 -0.00341
Po18 0.00013 0.00053 -0.00030
Po19 0.00014 -0.00018 0.00001
Po20 0.00014 0.00050 -0.00049
Po21 0.00038 -0.00006 0.00037
Po22 -0.00013 0.00010 -0.00018
Po23 -0.00003 -0.00020 -0.00024
Po24 0.00196 -0.00076 0.00095
Po25 -0.00031 -0.00014 0.00000
Po26 -0.00009 -0.00048 -0.00004
Po27 0.00021 -0.00002 0.00024
Po28 0.00023 0.00009 0.00111
Po29 -0.00037 -0.00028 0.00034
Po30 -0.00004 -0.00005 0.00023
Po31 -0.00048 0.00049 -0.00005
Po32 0.00007 0.00005 0.00019
Po33 0.00000 0.00156 0.00011
Po34 -0.00026 0.00007 -0.00013
Po35 0.00085 0.00887 0.00463
Po36 0.00011 0.00027 0.00000

K5 moved by -0.00286 -0.01472 0.00015; energy -685347.285088
K1 -0.00033 0.00018 -0.00015
K2 -0.00010 -0.00011 -0.00024
K3 -0.00003 0.00010 0.00009
K4 0.00008 -0.00029 -0.00001
K5 0.01665 0.02557 0.00421
K6 -0.00019 0.00012 -0.00012
K7 -0.00008 -0.00005 0.00011
K8 0.00025 0.00012 -0.00004
K9 0.00026 0.00000 -0.00004
K10 0.00021 -0.00029 0.00051
K11 -0.00008 -0.00035 -0.00006
K12 0.00011 0.00011 0.00019
As1 -0.00009 -0.00066 -0.00114
As2 -0.00005 0.00028 -0.00018
As3 0.00028 0.00000 0.00005
As4 0.00025 0.00041 0.00046
As5 0.00003 -0.00001 0.00063
As6 0.00049 -0.00016 0.00109
As7 0.00173 0.00048 -0.00012
As8 -0.00018 0.00011 0.00002
As9 -0.00005 0.00013 0.00002
As10 -0.00009 -0.00017 -0.00042
As11 0.00001 -0.00059 -0.00074
As12 -0.01022 -0.00322 0.00039
Po1 -0.00017 0.00036 0.00056
Po2 0.00032 -0.00009 -0.00002
Po3 0.00050 0.00025 -0.00049
Po4 -0.00036 -0.00013 -0.00021
Po5 -0.00029 0.00038 0.00004
Po6 0.00020 0.00012 0.00006
Po7 -0.00027 -0.00071 -0.00039
Po8 0.00013 -0.00007 -0.00042
Po9 0.00006 0.00011 -0.00008
Po10 -0.00019 -0.00033 0.00031
Po11 -0.00021 0.00001 0.00060
Po12 -0.00039 -0.00019 0.00019
Po13 0.00075 -0.00077 -0.00481
Po14 0.00181 -0.00058 0.00019
Po15 -0.00681 -0.00577 0.00218
Po16 0.00017 0.00016 0.00008
Po17 -0.00107 -0.00433 0.00321
Po18 0.00005 -0.00067 0.00046
Po19 0.00020 0.00050 -0.00006
Po20 -0.00001 0.00031 0.00001
Po21 -0.00030 -0.00017 0.00020
Po22 0.00003 -0.00008 -0.00003
Po23 -0.00025 0.00006 0.00020
Po24 -0.00202 0.00116 -0.00055
Po25 -0.00013 0.00001 -0.00030
Po26 -0.00012 -0.00014 -0.00006
Po27 -0.00003 0.00027 -0.00015
Po28 -0.00069 -0.00062 -0.00095
Po29 0.00069 0.00006 -0.00038
Po30 0.00021 -0.00016 0.00005
Po31 0.00026 0.00038 0.00018
Po32 0.00003 -0.00057 0.00025
Po33 -0.00006 -0.00176 0.00027
Po34 -0.00013 0.00021 -0.00006
Po35 -0.00095 -0.00950 -0.00452
Po36 0.00023 0.00056 -0.00007

K5 moved by 0.00065 0.00610 0.01369; energy -685347.285124
K1 -0.00033 0.00016 -0.00017
K2 -0.00010 0.00006 -0.00030
K3 -0.00013 0.00009 0.00008
K4 0.00006 -0.00023 0.00018
K5 -0.00389 -0.01488 -0.01598
K6 0.00024 -0.00018 0.00030
K7 0.00000 -0.00002 0.00012
K8 0.00028 0.00011 0.00001
K9 0.00013 0.00004 0.00008
K10 0.00015 -0.00049 0.00069
K11 0.00001 -0.00001 -0.00013
K12 0.00029 0.00031 0.00018
As1 -0.00024 -0.00070 -0.00061
As2 -0.00016 0.00036 -0.00013
As3 0.00031 -0.00018 0.00004
As4 0.00015 0.00023 0.00056
As5 0.00008 0.00007 0.00035
As6 -0.00099 0.00035 -0.00058
As7 -0.00005 -0.00021 0.00098
As8 -0.00007 -0.00005 -0.00019
As9 0.00064 -0.00066 0.00081
As10 -0.00018 -0.00001 -0.00015
As11 0.00080 0.00025 0.00011
As12 0.00233 0.00070 -0.00237
Po1 -0.00005 0.00022 0.00051
Po2 0.00029 0.00010 -0.00009
Po3 -0.00032 0.00043 0.00017
Po4 -0.00001 -0.00032 -0.00037
Po5 0.00002 0.00005 -0.00023
Po6 0.00012 0.00023 0.00022
Po7 -0.00031 -0.00087 -0.00013
Po8 0.00053 -0.00037 -0.00067
Po9 -0.00006 0.00027 0.00003
Po10 -0.00030 -0.00018 0.00024
Po11 -0.00001 0.00011 0.00018
Po12 -0.00075 0.00019 -0.00037
Po13 -0.00276 0.00548 0.01049
Po14 0.00150 -0.00043 -0.00047
Po15 0.00132 0.00029 -0.00111
Po16 0.00001 0.00026 0.00004
Po17 0.00038 -0.00025 -0.00045
Po18 0.00027 -0.00028 0.00036
Po19 -0.00436 0.00127 0.00267
Po20 0.00019 0.00058 -0.00064
Po21 0.00017 -0.00070 0.00116
Po22 -0.00006 0.00022 -0.00011
Po23 -0.00015 -0.00012 -0.00010
Po24 0.00495 -0.00017 0.00080
Po25 -0.00050 -0.00018 -0.00022
Po26 -0.00002 -0.00065 -0.00029
Po27 -0.00005 0.00029 -0.00004
Po28 0.00020 0.00103 0.00123
Po29 -0.00010 -0.00035 0.00022
Po30 -0.00015 -0.00007 0.00056
Po31 -0.00020 0.00048 0.00010
Po32 0.00019 0.00004 0.00029
Po33 0.00023 0.00091 -0.00068
Po34 -0.00034 0.00010 -0.00022
Po35 0.00066 0.00695 0.00311
Po36 0.00013 0.00034 -0.00004

K5 moved by -0.00065 -0.00610 -0.01369; energy -685347.285146
K1 -0.00034 0.00020 -0.00020
K2 -0.00009 -0.00003 -0.00019
K3 0.00001 0.00009 0.00003
K4 0.00014 -0.00033 -0.00006
K5 0.00397 0.01466 0.01528
K6 -0.00051 0.00007 -0.00052
K7 -0.00006 -0.00010 -0.00002
K8 0.00034 0.00004 0.00006
K9 0.00032 0.00002 -0.00006
K10 0.00013 0.00000 -0.00024
K11 -0.00013 -0.00016 0.00006
K12 0.00000 0.00012 0.00022
As1 -0.00022 -0.00070 -0.00078
As2 -0.00008 0.00035 -0.00021
As3 0.00021 -0.00007 -0.00010
As4 0.00010 0.00032 0.00050
As5 0.00028 0.00014 0.00014
As6 0.00098 0.00082 0.00115
As7 0.00142 0.00062 -0.00025
As8 -0.00017 0.00001 0.00009
As9 -0.00045 0.00091 -0.00060
As10 0.00009 -0.00020 -0.00060
As11 -0.00067 -0.00083 -0.00084
As12 -0.00424 -0.00111 0.00227
Po1 -0.00010 0.00022 0.00029
Po2 0.00040 0.00000 -0.00010
Po3 0.00031 0.00020 -0.00040
Po4 -0.00019 -0.00026 0.00008
Po5 -0.00007 0.00035 0.00004
Po6 0.00022 0.00035 0.00010
Po7 -0.00033 -0.00068 -0.00034
Po8 0.00008 0.00025 -0.00068
Po9 0.00006 0.00006 -0.00002
Po10 -0.00042 -0.00032 0.00032
Po11 0.00023 -0.00019 0.00013
Po12 -0.00010 -0.00050 0.00030
Po13 0.00250 -0.00423 -0.00928
Po14 -0.00128 -0.00013 -0.00074
Po15 -0.00096 -0.00079 0.00154
Po16 0.00000 0.00008 0.00013
Po17 0.00010 0.00016 0.00040
Po18 -0.00009 0.00014 -0.00020
Po19 0.00486 -0.00096 -0.00278
Po20 -0.00006 0.00022 0.00016
Po21 -0.00009 0.00047 -0.00058
Po22 -0.00004 -0.00019 -0.00010
Po23 -0.00013 -0.00002 0.00005
Po24 -0.00508 0.00057 -0.00038
Po25 0.00006 0.00006 -0.00008
Po26 -0.00019 0.00004 0.00020
Po27 0.00022 -0.00004 0.00013
Po28 -0.00070 -0.00159 -0.00112
Po29 0.00043 0.00012 -0.00026
Po30 0.00032 -0.00013 -0.00028
Po31 -0.00003 0.00039 0.00003
Po32 -0.00009 -0.00057 0.00015
Po33 -0.00029 -0.00116 0.00105
Po34 -0.00005 0.00018 0.00003
Po35 -0.00074 -0.00744 -0.00287
Po36 0.00021 0.00050 -0.00003

K6 moved by 0.01500 -0.00006 -0.00023; energy -685347.285099
K1 -0.00047 0.00014 -0.00019
K2 -0.00002 -0.00001 -0.00020
K3 0.00020 0.00006 -0.00002
K4 0.00015 -0.00029 -0.00007
K5 0.00008 -0.00006 0.00017
K6 -0.02695 -0.00301 0.00453
K7 -0.00007 -0.00002 0.00000
K8 0.00034 0.00008 0.00004
K9 0.00048 -0.00003 -0.00004
K10 0.00017 -0.00028 0.00019
K11 -0.00015 -0.00010 0.00011
K12 0.00000 0.00025 0.00027
As1 -0.00014 -0.00050 -0.00070
As2 0.00012 -0.00001 -0.00003
As3 0.00075 0.00001 0.00077
As4 0.00077 0.00096 0.00113
As5 0.00185 0.00178 0.00060
As6 -0.00003 0.00041 0.00022
As7 0.00071 0.00013 0.00040
As8 -0.00016 -0.00015 -0.00008
As9 0.00007 0.00010 0.00013
As10 -0.00010 -0.00021 -0.00052
As11 -0.00021 -0.00098 -0.00069
As12 -0.00090 -0.00022 -0.00015
Po1 -0.00017 0.00003 0.00110
Po2 0.00046 0.00022 -0.00049
Po3 0.00018 0.00019 0.00000
Po4 0.00012 -0.00046 -0.00043
Po5 -0.00068 0.00096 0.00074
Po6 -0.00016 0.00035 -0.00003
Po7 -0.00060 -0.00165 0.00080
Po8 0.01064 -0.00344 -0.00642
Po9 0.01095 0.00013 0.00237
Po10 -0.00058 -0.00027 -0.00012
Po11 0.00012 -0.00046 -0.00079
Po12 -0.00013 -0.00009 -0.00030
Po13 0.00196 -0.00035 0.00150
Po14 -0.00077 -0.00094 -0.00264
Po15 0.00014 -0.00063 0.00093
Po16 0.00051 0.00280 -0.00108
Po17 0.00020 0.00004 0.00010
Po18 -0.00006 -0.00033 0.00044
Po19 0.00020 0.00008 0.00022
Po20 0.00003 0.00040 -0.00016
Po21 0.00009 0.00010 -0.00016
Po22 0.00028 -0.00005 -0.00028
Po23 -0.00034 0.00008 -0.00002
Po24 -0.00023 0.00039 -0.00001
Po25 -0.00023 0.00002 -0.00025
Po26 -0.00009 -0.00022 -0.00002
Po27 0.00015 0.00009 -0.00008
Po28 -0.00025 -0.00024 0.00008
Po29 0.00005 -0.00003 0.00013
Po30 0.00002 0.00009 -0.00011
Po31 -0.00044 -0.00002 -0.00005
Po32 -0.00016 0.00011 -0.00088
Po33 -0.00032 -0.00025 0.00044
Po34 -0.00062 0.00116 0.00009
Po35 0.00012 -0.00008 0.00031
Po36 0.00316 0.00416 -0.00080

K6 moved by -0.01500 0.00006 0.00023; energy -685347.285074
K1 -0.00019 0.00022 -0.00019
K2 -0.00017 0.00003 -0.00029
K3 -0.00032 0.00012 0.00013
K4 0.00005 -0.00027 0.00019
K5 -0.00003 -0.00015 -0.00059
K6 0.02673 0.00270 -0.00515
K7 0.00001 -0.00009 0.00009
K8 0.00028 0.00007 0.00003
K9 -0.00003 0.00009 0.00007
K10 0.00012 -0.00022 0.00027
K11 0.00003 -0.00007 -0.00018
K12 0.00028 0.00018 0.00013
As1 -0.00032 -0.00090 -0.00069
As2 -0.00036 0.00071 -0.00032
As3 -0.00024 -0.00027 -0.00084
As4 -0.00052 -0.00041 -0.00008
As5 -0.00152 -0.00162 -0.00013
As6 0.00004 0.00076 0.00034
As7 0.00065 0.00027 0.00034
As8 -0.00008 0.00011 -0.00003
As9 0.00012 0.00014 0.00008
As10 -0.00001 -0.00001 -0.00023
As11 0.00038 0.00039 -0.00004
As12 -0.00097 -0.00017 0.00007
Po1 0.00002 0.00040 -0.00030
Po2 0.00023 -0.00011 0.00029
Po3 -0.00019 0.00045 -0.00023
Po4 -0.00032 -0.00012 0.00015
Po5 0.00062 -0.00056 -0.00091
Po6 0.00050 0.00022 0.00035
Po7 -0.00004 0.00010 -0.00126
Po8 -0.01052 0.00346 0.00532
Po9 -0.01044 0.00017 -0.00220
Po10 -0.00014 -0.00023 0.00069
Po11 0.00010 0.00038 0.00111
Po12 -0.00072 -0.00022 0.00023
Po13 -0.00223 0.00139 -0.00075
Po14 0.00097 0.00041 0.00149
Po15 0.00019 0.00009 -0.00051
Po16 -0.00048 -0.00248 0.00125
Po17 0.00029 -0.00010 -0.00017
Po18 0.00024 0.00020 -0.00027
Po19 0.00019 0.00024 -0.00030
Po20 0.00010 0.00041 -0.00032
Po21 -0.00001 -0.00034 0.00074
Po22 -0.00038 0.00007 0.00008
Po23 0.00005 -0.00022 -0.00002
Po24 0.00011 -0.00001 0.00039
Po25 -0.00021 -0.00015 -0.00005
Po26 -0.00012 -0.00040 -0.00007
Po27 0.00003 0.00017 0.00017
Po28 -0.00021 -0.00029 0.00009
Po29 0.00028 -0.00019 -0.00017
Po30 0.00015 -0.00029 0.00039
Po31 0.00022 0.00090 0.00018
Po32 0.00026 -0.00063 0.00131
Po33 0.00026 -0.00002 -0.00007
Po34 0.00022 -0.00092 -0.00029
Po35 -0.00019 -0.00014 0.00000
Po36 -0.00276 -0.00320 0.00069

K6 moved by 0.00286 0.01472 -0.00015; energy -685347.285113
K1 -0.00040 0.00018 -0.00059
K2 -0.00007 0.00002 -0.00026
K3 -0.00012 0.00011 -0.00003
K4 0.00009 -0.00029 0.00005
K5 0.00004 -0.00027 -0.00019
K6 -0.00832 -0.02538 -0.00567
K7 0.00002 -0.00006 0.00007
K8 0.00033 0.00006 0.00007
K9 0.00022 0.00000 0.00009
K10 0.00011 -0.00023 0.00024
K11 -0.00009 0.00004 0.00003
K12 0.00017 0.00054 0.00020
As1 -0.00013 -0.00052 -0.00060
As2 0.00000 0.00017 0.00001
As3 0.00032 -0.00020 -0.00019
As4 0.00062 0.00028 0.00038
As5 0.00243 0.00067 0.00113
As6 -0.00007 0.00088 0.00067
As7 0.00063 0.00015 0.00046
As8 -0.00004 -0.00008 -0.00001
As9 -0.00001 0.00020 0.00010
As10 -0.00028 -0.00010 -0.00013
As11 -0.00045 0.00036 -0.00119
As12 -0.00084 -0.00028 -0.00022
Po1 -0.00014 -0.00014 0.00101
Po2 0.00039 0.00006 -0.00019
Po3 0.00000 0.00024 0.00012
Po4 0.00021 -0.00034 -0.00031
Po5 0.00048 0.00070 0.00079
Po6 0.00026 0.00020 0.00001
Po7 -0.00045 -0.00074 -0.00009
Po8 -0.00060 -0.00024 -0.00008
Po9 0.00175 -0.00052 0.00048
Po10 -0.00056 -0.00029 0.00030
Po11 0.00021 -0.00002 0.00014
Po12 -0.00017 -0.00014 -0.00048
Po13 -0.00067 0.00038 0.00030
Po14 -0.00042 0.00121 0.00523
Po15 0.00013 -0.00062 0.00052
Po16 0.00296 0.00800 -0.00401
Po17 0.00014 0.00004 -0.00008
Po18 -0.00039 0.00188 0.00042
Po19 0.00014 0.00013 0.00022
Po20 0.00009 0.00056 -0.00039
Po21 0.00016 -0.00020 0.00021
Po22 -0.00060 -0.00019 0.00031
Po23 -0.00049 0.00000 -0.00027
Po24 -0.00010 0.00034 0.00003
Po25 -0.00021 -0.00010 -0.00007
Po26 0.00016 -0.00048 -0.00020
Po27 0.00010 -0.00007 -0.00012
Po28 -0.00012 -0.00024 0.00008
Po29 -0.00002 -0.00022 0.00000
Po30 -0.00063 -0.00018 0.00041
Po31 -0.00063 0.00016 -0.00012
Po32 -0.00016 0.00036 -0.00106
Po33 0.00016 0.00013 0.00004
Po34 0.00058 0.00975 0.00404
Po35 -0.00007 -0.00022 0.00013
Po36 0.00435 0.00457 -0.00172

K6 moved by -0.00286 -0.01472 0.00015; energy -685347.285069
K1 -0.00026 0.00018 0.00021
K2 -0.00012 0.00000 -0.00024
K3 0.00001 0.00007 0.00014
K4 0.00011 -0.00028 0.00008
K5 0.00001 0.00006 -0.00021
K6 0.00800 0.02514 0.00532
K7 -0.00008 -0.00006 0.00002
K8 0.00029 0.00008 0.00000
K9 0.00023 0.00006 -0.00006
K10 0.00017 -0.00027 0.00022
K11 -0.00003 -0.00021 -0.00010
K12 0.00011 -0.00010 0.00020
As1 -0.00033 -0.00088 -0.00078
As2 -0.00024 0.00053 -0.00036
As3 0.00019 -0.00005 0.00012
As4 -0.00036 0.00028 0.00066
As5 -0.00212 -0.00048 -0.00066
As6 0.00008 0.00030 -0.00011
As7 0.00073 0.00026 0.00028
As8 -0.00020 0.00004 -0.00010
As9 0.00020 0.00004 0.00012
As10 0.00017 -0.00012 -0.00061
As11 0.00062 -0.00094 0.00043
As12 -0.00104 -0.00011 0.00014
Po1 -0.00001 0.00057 -0.00021
Po2 0.00030 0.00004 0.00000
Po3 -0.00002 0.00040 -0.00034
Po4 -0.00041 -0.00023 0.00003
Po5 -0.00052 -0.00031 -0.00096
Po6 0.00008 0.00037 0.00032
Po7 -0.00019 -0.00081 -0.00038
Po8 0.00128 0.00009 -0.00129
Po9 -0.00179 0.00083 -0.00048
Po10 -0.00016 -0.00021 0.00026
Po11 0.00001 -0.00006 0.00017
Po12 -0.00068 -0.00018 0.00041
Po13 0.00047 0.00062 0.00046
Po14 0.00066 -0.00178 -0.00652
Po15 0.00020 0.00009 -0.00010
Po16 -0.00311 -0.00805 0.00437
Po17 0.00035 -0.00010 0.00002
Po18 0.00058 -0.00207 -0.00027
Po19 0.00025 0.00019 -0.00030
Po20 0.00004 0.00024 -0.00009
Po21 -0.00008 -0.00003 0.00036
Po22 0.00051 0.00022 -0.00052
Po23 0.00021 -0.00013 0.00023
Po24 -0.00002 0.00004 0.00035
Po25 -0.00024 -0.00003 -0.00024
Po26 -0.00037 -0.00013 0.00010
Po27 0.00008 0.00033 0.00022
Po28 -0.00033 -0.00029 0.00009
Po29 0.00035 0.00000 -0.00004
Po30 0.00079 -0.00002 -0.00013
Po31 0.00041 0.00072 0.00025
Po32 0.00026 -0.00088 0.00150
Po33 -0.00022 -0.00040 0.00034
Po34 -0.00095 -0.00905 -0.00405
Po35 -0.00001 0.00000 0.00018
Po36 -0.00383 -0.00354 0.00155

K6 moved by 0.00065 0.00610 0.01369; energy -685347.285117
K1 -0.00028 -0.00018 0.00046
K2 -0.00015 0.00002 -0.00022
K3 -0.00014 0.00002 -0.00004
K4 0.00010 -0.00026 0.00013
K5 0.00031 -0.00022 0.00020
K6 0.00160 -0.01646 -0.01826
K7 -0.00004 -0.00001 0.00012
K8 0.00028 0.00006 0.00012
K9 0.00018 0.00012 -0.00001
K10 0.00015 -0.00027 0.00026
K11 0.00007 0.00006 0.00000
K12 0.00022 0.00032 0.00010
As1 -0.00033 -0.00057 -0.00047
As2 0.00033 -0.00059 0.00070
As3 0.00036 -0.00015 -0.00016
As4 0.00015 -0.00024 0.00041
As5 0.00121 0.00082 -0.00037
As6 0.00038 0.00113 0.00092
As7 0.00074 0.00022 0.00024
As8 -0.00008 -0.00011 -0.00002
As9 0.00003 0.00015 0.00008
As10 -0.00015 -0.00016 -0.00043
As11 -0.00082 -0.00040 -0.00117
As12 -0.00096 -0.00031 0.00017
Po1 0.00001 -0.00023 0.00031
Po2 0.00038 0.00005 -0.00016
Po3 -0.00023 0.00034 0.00019
Po4 -0.00030 -0.00016 0.00000
Po5 0.00021 0.00150 0.00068
Po6 -0.00007 0.00019 0.00008
Po7 -0.00044 -0.00085 -0.00002
Po8 -0.00528 0.00183 0.00152
Po9 0.00354 -0.00006 0.00023
Po10 -0.00045 -0.00025 0.00018
Po11 0.00033 -0.00017 0.00006
Po12 -0.00047 0.00000 0.00010
Po13 0.00047 0.00091 0.00016
Po14 -0.00150 0.00549 0.01230
Po15 0.00025 -0.00040 0.00045
Po16 0.00034 0.00031 -0.00064
Po17 0.00031 -0.00003 -0.00009
Po18 -0.00040 0.00208 -0.00089
Po19 0.00021 0.00018 0.00005
Po20 0.00001 0.00070 -0.00064
Po21 0.00017 -0.00038 0.00035
Po22 -0.00030 -0.00025 0.00021
Po23 -0.00009 0.00004 -0.00005
Po24 -0.00008 0.00029 0.00012
Po25 -0.00019 -0.00006 -0.00011
Po26 0.00001 -0.00035 -0.00006
Po27 0.00031 -0.00042 0.00017
Po28 -0.00025 -0.00031 0.00002
Po29 0.00005 0.00005 0.00011
Po30 -0.00031 -0.00014 0.00044
Po31 -0.00045 0.00015 0.00026
Po32 -0.00005 -0.00002 -0.00020
Po33 0.00002 -0.00033 0.00056
Po34 0.00040 0.00702 0.00223
Po35 -0.00020 -0.00021 -0.00004
Po36 0.00088 0.00051 -0.00064

K6 moved by -0.00065 -0.00610 -0.01369; energy -685347.285107
K1 -0.00039 0.00053 -0.00083
K2 -0.00004 0.00001 -0.00028
K3 0.00002 0.00016 0.00015
K4 0.00010 -0.00031 0.00000
K5 -0.00026 0.00001 -0.00062
K6 -0.00189 0.01647 0.01859
K7 -0.00001 -0.00011 -0.00003
K8 0.00034 0.00008 -0.00005
K9 0.00027 -0.00005 0.00004
K10 0.00013 -0.00024 0.00020
K11 -0.00019 -0.00023 -0.00007
K12 0.00007 0.00012 0.00029
As1 -0.00014 -0.00084 -0.00091
As2 -0.00056 0.00128 -0.00103
As3 0.00015 -0.00011 0.00009
As4 0.00011 0.00079 0.00064
As5 -0.00087 -0.00062 0.00086
As6 -0.00035 0.00006 -0.00039
As7 0.00062 0.00019 0.00050
As8 -0.00016 0.00007 -0.00008
As9 0.00017 0.00009 0.00014
As10 0.00004 -0.00006 -0.00032
As11 0.00099 -0.00018 0.00043
As12 -0.00092 -0.00008 -0.00025
Po1 -0.00016 0.00066 0.00049
Po2 0.00031 0.00005 -0.00003
Po3 0.00021 0.00030 -0.00041
Po4 0.00010 -0.00041 -0.00028
Po5 -0.00023 -0.00107 -0.00082
Po6 0.00041 0.00039 0.00023
Po7 -0.00020 -0.00069 -0.00045
Po8 0.00581 -0.00196 -0.00289
Po9 -0.00352 0.00038 -0.00024
Po10 -0.00027 -0.00025 0.00039
Po11 -0.00011 0.00010 0.00026
Po12 -0.00037 -0.00031 -0.00018
Po13 -0.00066 0.00008 0.00061
Po14 0.00177 -0.00640 -0.01409
Po15 0.00007 -0.00014 -0.00003
Po16 -0.00031 0.00007 0.00080
Po17 0.00017 -0.00004 0.00002
Po18 0.00058 -0.00226 0.00107
Po19 0.00018 0.00013 -0.00013
Po20 0.00012 0.00011 0.00016
Po21 -0.00009 0.00015 0.00023
Po22 0.00020 0.00028 -0.00041
Po23 -0.00019 -0.00018 0.00000
Po24 -0.00005 0.00009 0.00026
Po25 -0.00025 -0.00006 -0.00020
Po26 -0.00023 -0.00026 -0.00003
Po27 -0.00014 0.00069 -0.00008
Po28 -0.00021 -0.00022 0.00015
Po29 0.00029 -0.00027 -0.00016
Po30 0.00047 -0.00006 -0.00016
Po31 0.00023 0.00073 -0.00014
Po32 0.00015 -0.00050 0.00064
Po33 -0.00008 0.00006 -0.00018
Po34 -0.00079 -0.00650 -0.00237
Po35 0.00013 -0.00001 0.00036
Po36 -0.00056 0.00030 0.00057

K7 moved by 0.01500 -0.00006 -0.00023; energy -685347.285023
K1 -0.00051 0.00023 -0.00014
K2 -0.00013 0.00002 -0.00005
K3 0.00000 0.00004 -0.00001
K4 0.00045 -0.00031 -0.00002
K5 0.00009 -0.00006 -0.00020
K6 -0.00018 0.00000 -0.00016
K7 -0.03278 -0.00370 0.00838
K8 0.00034 0.00007 0.00055
K9 0.00030 0.00005 -0.00010
K10 0.00052 -0.00030 0.00017
K11 -0.00002 -0.00014 -0.00002
K12 0.00006 0.00015 0.00027
As1 -0.00028 -0.00063 -0.00091
As2 -0.00046 -0.00020 -0.00038
As3 0.00023 -0.00026 -0.00005
As4 0.00009 0.00026 0.00060
As5 0.00018 0.00003 0.00025
As6 0.00005 0.00057 0.00026
As7 0.00038 0.00013 0.00054
As8 0.00256 0.00278 0.00071
As9 0.00057 0.00072 0.00068
As10 0.00035 0.00004 0.00016
As11 0.00030 -0.00062 -0.00014
As12 -0.00032 -0.00004 -0.00001
Po1 -0.00016 0.00037 0.00030
Po2 0.00003 -0.00082 0.00024
Po3 0.00377 0.00482 -0.00158
Po4 -0.00005 -0.00027 -0.00014
Po5 -0.00036 0.00133 0.00003
Po6 -0.00019 0.00019 0.00052
Po7 -0.00041 -0.00031 -0.00083
Po8 0.00034 0.00001 -0.00080
Po9 -0.00005 0.00014 0.00013
Po10 -0.00037 -0.00023 0.00026
Po11 0.00017 -0.00012 0.00006
Po12 -0.00049 -0.00008 -0.00005
Po13 -0.00019 0.00047 0.00050
Po14 0.00021 -0.00044 -0.00046
Po15 0.00016 -0.00040 0.00040
Po16 -0.00018 0.00029 0.00005
Po17 0.00066 -0.00013 -0.00021
Po18 0.00003 0.00015 -0.00025
Po19 -0.00071 -0.00131 -0.00392
Po20 0.00193 -0.00044 0.00086
Po21 -0.00021 -0.00099 0.00074
Po22 -0.00003 0.00014 -0.00001
Po23 0.00012 0.00294 -0.00147
Po24 -0.00047 0.00027 0.00052
Po25 0.01263 -0.00499 -0.00773
Po26 -0.00050 -0.00049 -0.00010
Po27 0.00044 0.00018 -0.00029
Po28 0.00014 -0.00085 -0.00090
Po29 0.00003 -0.00021 -0.00038
Po30 0.01255 0.00039 0.00329
Po31 -0.00016 0.00054 0.00001
Po32 0.00023 -0.00002 0.00021
Po33 -0.00028 -0.00001 0.00000
Po34 -0.00090 0.00077 0.00090
Po35 0.00024 -0.00013 -0.00032
Po36 0.00027 0.00041 0.00002

K7 moved by -0.01500 0.00006 0.00023; energy -685347.285061
K1 -0.00016 0.00013 -0.00023
K2 -0.00006 0.00000 -0.00044
K3 -0.00011 0.00014 0.00012
K4 -0.00025 -0.00025 0.00014
K5 -0.00004 -0.00015 -0.00021
K6 -0.00010 -0.00011 -0.00007
K7 0.03273 0.00388 -0.00792
K8 0.00028 0.00008 -0.00048
K9 0.00015 0.00002 0.00013
K10 -0.00024 -0.00020 0.00029
K11 -0.00009 -0.00003 -0.00005
K12 0.00022 0.00028 0.00013
As1 -0.00017 -0.00077 -0.00048
As2 0.00021 0.00090 0.00004
As3 0.00028 0.00001 -0.00002
As4 0.00016 0.00029 0.00045
As5 0.00017 0.00018 0.00023
As6 -0.00006 0.00060 0.00030
As7 0.00098 0.00027 0.00020
As8 -0.00274 -0.00272 -0.00078
As9 -0.00037 -0.00050 -0.00046
As10 -0.00046 -0.00026 -0.00091
As11 -0.00014 0.00004 -0.00061
As12 -0.00157 -0.00035 -0.00006
Po1 0.00001 0.00007 0.00050
Po2 0.00065 0.00092 -0.00043
Po3 -0.00389 -0.00432 0.00141
Po4 -0.00015 -0.00030 -0.00015
Po5 0.00032 -0.00089 -0.00020
Po6 0.00053 0.00039 -0.00020
Po7 -0.00023 -0.00124 0.00035
Po8 0.00028 -0.00014 -0.00056
Po9 0.00005 0.00018 -0.00012
Po10 -0.00035 -0.00027 0.00031
Po11 0.00005 0.00004 0.00024
Po12 -0.00036 -0.00024 -0.00002
Po13 -0.00001 0.00053 0.00027
Po14 0.00003 -0.00012 -0.00074
Po15 0.00017 -0.00014 0.00002
Po16 0.00019 0.00005 0.00012
Po17 -0.00017 0.00007 0.00014
Po18 0.00015 -0.00029 0.00042
Po19 0.00115 0.00163 0.00382
Po20 -0.00173 0.00120 -0.00133
Po21 0.00030 0.00075 -0.00017
Po22 -0.00006 -0.00011 -0.00020
Po23 -0.00043 -0.00307 0.00143
Po24 0.00035 0.00011 -0.00014
Po25 -0.01252 0.00466 0.00711
Po26 0.00030 -0.00013 0.00001
Po27 -0.00026 0.00007 0.00038
Po28 -0.00060 0.00032 0.00107
Po29 0.00031 -0.00002 0.00034
Po30 -0.01299 -0.00062 -0.00315
Po31 -0.00006 0.00033 0.00012
Po32 -0.00013 -0.00051 0.00023
Po33 0.00021 -0.00026 0.00038
Po34 0.00053 -0.00050 -0.00111
Po35 -0.00031 -0.00009 0.00063
Po36 0.00007 0.00043 -0.00010

K7 moved by 0.00286 0.01472 -0.00015; energy -685347.285057
K1 -0.00030 0.00046 -0.00024
K2 -0.00009 0.00008 -0.00015
K3 -0.00006 0.00006 0.00005
K4 0.00012 -0.00026 0.00011
K5 0.00002 -0.00009 -0.00016
K6 -0.00011 -0.00005 -0.00007
K7 -0.01019 -0.02713 -0.00255
K8 0.00029 -0.00013 -0.00003
K9 0.00024 0.00005 -0.00001
K10 0.00011 -0.00026 0.00015
K11 -0.00007 -0.00006 -0.00004
K12 0.00006 0.00023 -0.00007
As1 -0.00026 -0.00062 -0.00104
As2 -0.00056 0.00096 -0.00100
As3 -0.00003 -0.00012 0.00026
As4 0.00003 0.00034 0.00057
As5 0.00025 0.00000 0.00030
As6 -0.00005 0.00054 0.00036
As7 0.00068 0.00034 0.00050
As8 0.00307 0.00140 0.00108
As9 0.00046 0.00010 0.00003
As10 0.00003 -0.00013 -0.00038
As11 0.00030 -0.00049 -0.00008
As12 -0.00086 -0.00004 -0.00012
Po1 -0.00021 0.00040 0.00031
Po2 -0.00029 -0.00051 0.00004
Po3 0.00499 0.00549 -0.00218
Po4 -0.00003 -0.00036 -0.00011
Po5 0.00113 0.00882 0.00329
Po6 0.00034 0.00058 -0.00003
Po7 -0.00002 -0.00058 -0.00087
Po8 0.00030 -0.00014 -0.00058
Po9 -0.00086 0.00002 0.00080
Po10 -0.00054 -0.00039 0.00033
Po11 0.00042 -0.00009 -0.00011
Po12 -0.00042 -0.00031 -0.00047
Po13 -0.00008 0.00066 0.00021
Po14 0.00006 -0.00021 -0.00059
Po15 0.00012 -0.00039 0.00036
Po16 -0.00024 0.00025 -0.00018
Po17 -0.00022 -0.00036 0.00019
Po18 0.00022 -0.00016 0.00005
Po19 -0.00107 0.00010 0.00428
Po20 -0.00050 0.00025 -0.00035
Po21 -0.00083 0.00301 0.00148
Po22 -0.00013 0.00001 -0.00011
Po23 0.00355 0.00932 -0.00581
Po24 -0.00022 0.00022 0.00030
Po25 -0.00212 -0.00013 0.00076
Po26 -0.00033 0.00011 -0.00041
Po27 0.00035 0.00026 -0.00016
Po28 0.00009 -0.00039 -0.00007
Po29 0.00016 -0.00029 -0.00020
Po30 0.00301 -0.00118 0.00148
Po31 -0.00016 0.00052 0.00005
Po32 0.00004 -0.00030 0.00009
Po33 -0.00009 -0.00020 0.00006
Po34 0.00015 0.00059 0.00078
Po35 0.00025 -0.00018 -0.00021
Po36 0.00013 0.00036 0.00012

K7 moved by -0.00286 -0.01472 0.00015; energy -685347.285091
K1 -0.00037 -0.00009 -0.00014
K2 -0.00010 -0.00006 -0.00035
K3 -0.00006 0.00012 0.00006
K4 0.00008 -0.00031 0.00001
K5 0.00004 -0.00011 -0.00025
K6 -0.00017 -0.00006 -0.00016
K7 0.01022 0.02705 0.00284
K8 0.00033 0.00027 0.00010
K9 0.00021 0.00001 0.00004
K10 0.00017 -0.00024 0.00031
K11 -0.00005 -0.00011 -0.00003
K12 0.00022 0.00020 0.00046
As1 -0.00020 -0.00078 -0.00035
As2 0.00032 -0.00026 0.00067
As3 0.00054 -0.00013 -0.00033
As4 0.00023 0.00020 0.00048
As5 0.00010 0.00021 0.00019
As6 0.00004 0.00063 0.00021
As7 0.00068 0.00006 0.00024
As8 -0.00323 -0.00138 -0.00116
As9 -0.00028 0.00013 0.00019
As10 -0.00013 -0.00009 -0.00036
As11 -0.00013 -0.00010 -0.00066
As12 -0.00102 -0.00035 0.00004
Po1 0.00006 0.00004 0.00049
Po2 0.00097 0.00061 -0.00024
Po3 -0.00524 -0.00506 0.00204
Po4 -0.00017 -0.00021 -0.00018
Po5 -0.00120 -0.00884 -0.00364
Po6 0.00000 -0.00001 0.00034
Po7 -0.00062 -0.00097 0.00040
Po8 0.00032 0.00001 -0.00077
Po9 0.00086 0.00031 -0.00079
Po10 -0.00018 -0.00011 0.00023
Po11 -0.00021 0.00001 0.00043
Po12 -0.00043 -0.00001 0.00039
Po13 -0.00011 0.00033 0.00056
Po14 0.00017 -0.00035 -0.00062
Po15 0.00021 -0.00015 0.00006
Po16 0.00026 0.00009 0.00035
Po17 0.00070 0.00029 -0.00025
Po18 -0.00004 0.00001 0.00013
Po19 0.00145 0.00021 -0.00433
Po20 0.00065 0.00056 -0.00013
Po21 0.00088 -0.00315 -0.00087
Po22 0.00004 0.00002 -0.00010
Po23 -0.00365 -0.00902 0.00552
Po24 0.00010 0.00017 0.00008
Po25 0.00162 0.00003 -0.00103
Po26 0.00012 -0.00072 0.00031
Po27 -0.00018 -0.00001 0.00025
Po28 -0.00054 -0.00014 0.00024
Po29 0.00017 0.00007 0.00015
Po30 -0.00281 0.00100 -0.00119
Po31 -0.00007 0.00035 0.00008
Po32 0.00005 -0.00022 0.00035
Po33 0.00003 -0.00007 0.00032
Po34 -0.00054 -0.00030 -0.00097
Po35 -0.00032 -0.00004 0.00052
Po36 0.00021 0.00048 -0.00019

K7 moved by 0.00065 0.00610 0.01369; energy -685347.285126
K1 -0.00027 0.00027 -0.00029
K2 0.00000 0.00005 -0.00022
K3 -0.00006 0.00006 0.00009
K4 0.00008 -0.00020 0.00006
K5 -0.00013 -0.00013 -0.00009
K6 -0.00017 -0.00002 -0.00004
K7 0.00418 -0.01522 -0.01596
K8 0.00069 -0.00013 0.00080
K9 0.00024 0.00006 0.00005
K10 0.00006 -0.00031 0.00014
K11 -0.00012 -0.00006 0.00000
K12 0.00019 -0.00004 0.00076
As1 -0.00012 -0.00069 -0.00054
As2 -0.00091 0.00027 -0.00086
As3 0.00010 -0.00019 -0.00011
As4 0.00010 0.00032 0.00053
As5 0.00021 0.00003 0.00031
As6 0.00008 0.00064 0.00023
As7 0.00112 0.00057 0.00033
As8 0.00142 0.00114 -0.00066
As9 0.00009 -0.00031 0.00006
As10 -0.00005 -0.00009 -0.00050
As11 0.00073 -0.00122 0.00058
As12 -0.00102 -0.00004 0.00036
Po1 -0.00013 0.00029 0.00021
Po2 0.00004 -0.00030 0.00028
Po3 0.00040 0.00058 -0.00082
Po4 0.00001 -0.00046 -0.00012
Po5 0.00068 0.00639 0.00189
Po6 0.00021 0.00010 0.00053
Po7 -0.00034 -0.00077 -0.00048
Po8 0.00030 -0.00008 -0.00066
Po9 -0.00038 0.00011 0.00053
Po10 -0.00037 -0.00012 0.00047
Po11 0.00016 -0.00006 -0.00006
Po12 -0.00012 -0.00071 -0.00003
Po13 -0.00019 0.00076 -0.00001
Po14 0.00006 -0.00029 -0.00044
Po15 0.00015 -0.00028 0.00028
Po16 0.00011 0.00027 0.00002
Po17 0.00008 -0.00042 -0.00010
Po18 0.00019 -0.00032 0.00030
Po19 -0.00290 0.00413 0.01049
Po20 0.00048 0.00084 -0.00061
Po21 -0.00067 0.00292 -0.00025
Po22 -0.00003 0.00001 -0.00019
Po23 0.00014 -0.00043 -0.00111
Po24 -0.00014 0.00016 0.00034
Po25 -0.00743 0.00243 0.00270
Po26 -0.00024 -0.00030 -0.00004
Po27 -0.00004 0.00027 0.00030
Po28 0.00016 -0.00042 -0.00005
Po29 0.00019 -0.00019 -0.00011
Po30 0.00407 -0.00009 0.00033
Po31 -0.00012 0.00045 0.00004
Po32 -0.00008 -0.00074 0.00010
Po33 -0.00039 -0.00017 0.00018
Po34 0.00003 0.00136 0.00064
Po35 -0.00023 -0.00015 0.00020
Po36 -0.00009 0.00048 0.00025

K7 moved by -0.00065 -0.00610 -0.01369; energy -685347.285144
K1 -0.00040 0.00009 -0.00009
K2 -0.00019 -0.00002 -0.00028
K3 -0.00006 0.00012 0.00003
K4 0.00012 -0.00036 0.00007
K5 0.00018 -0.00007 -0.00031
K6 -0.00011 -0.00009 -0.00020
K7 -0.00418 0.01509 0.01561
K8 -0.00007 0.00027 -0.00072
K9 0.00021 0.00001 -0.00002
K10 0.00022 -0.00019 0.00032
K11 0.00000 -0.00011 -0.00007
K12 0.00009 0.00048 -0.00037
As1 -0.00034 -0.00070 -0.00085
As2 0.00067 0.00044 0.00052
As3 0.00041 -0.00006 0.00004
As4 0.00016 0.00023 0.00052
As5 0.00015 0.00018 0.00018
As6 -0.00009 0.00053 0.00034
As7 0.00024 -0.00016 0.00040
As8 -0.00164 -0.00116 0.00054
As9 0.00010 0.00054 0.00016
As10 -0.00006 -0.00012 -0.00024
As11 -0.00057 0.00064 -0.00133
As12 -0.00089 -0.00036 -0.00042
Po1 -0.00002 0.00015 0.00059
Po2 0.00065 0.00041 -0.00047
Po3 -0.00038 0.00009 0.00059
Po4 -0.00020 -0.00011 -0.00016
Po5 -0.00073 -0.00622 -0.00212
Po6 0.00013 0.00047 -0.00021
Po7 -0.00030 -0.00078 0.00001
Po8 0.00032 -0.00005 -0.00069
Po9 0.00038 0.00022 -0.00051
Po10 -0.00035 -0.00038 0.00010
Po11 0.00006 -0.00002 0.00037
Po12 -0.00072 0.00039 -0.00003
Po13 -0.00001 0.00024 0.00078
Po14 0.00017 -0.00027 -0.00077
Po15 0.00018 -0.00026 0.00014
Po16 -0.00009 0.00008 0.00015
Po17 0.00042 0.00035 0.00002
Po18 -0.00001 0.00018 -0.00013
Po19 0.00316 -0.00355 -0.01010
Po20 -0.00036 -0.00003 0.00013
Po21 0.00073 -0.00310 0.00082
Po22 -0.00007 0.00002 -0.00002
Po23 -0.00044 0.00024 0.00109
Po24 0.00002 0.00022 0.00004
Po25 0.00711 -0.00257 -0.00299
Po26 0.00003 -0.00031 -0.00006
Po27 0.00021 -0.00002 -0.00021
Po28 -0.00061 -0.00011 0.00021
Po29 0.00014 -0.00003 0.00006
Po30 -0.00391 -0.00010 0.00000
Po31 -0.00011 0.00042 0.00008
Po32 0.00018 0.00021 0.00034
Po33 0.00032 -0.00010 0.00020
Po34 -0.00046 -0.00111 -0.00087
Po35 0.00016 -0.00007 0.00011
Po36 0.00044 0.00035 -0.00033

K8 moved by 0.01500 -0.00006 -0.00023; energy -685347.285066
K1 -0.00038 0.00018 -0.00005
K2 -0.00019 0.00006 -0.00023
K3 -0.00008 0.00005 0.00008
K4 0.00012 -0.00032 0.00009
K5 0.00018 -0.00007 -0.00025
K6 -0.00010 -0.00004 -0.00016
K7 0.00000 -0.00008 0.00046
K8 -0.03140 -0.00515 0.00542
K9 0.00020 0.00007 -0.00004
K10 0.00018 -0.00027 0.00023
K11 0.00015 -0.00009 -0.00009
K12 0.00018 0.00020 0.00013
As1 0.00219 0.00262 -0.00042
As2 -0.00074 0.00030 -0.00006
As3 0.00049 -0.00007 -0.00011
As4 0.00030 0.00007 0.00083
As5 0.00066 0.00031 0.00068
As6 0.00026 0.00098 0.00094
As7 0.00055 -0.00014 0.00042
As8 -0.00018 0.00007 -0.00035
As9 0.00010 0.00010 0.00009
As10 -0.00006 -0.00023 -0.00032
As11 0.00005 -0.00027 -0.00035
As12 -0.00090 -0.00073 -0.00044
Po1 -0.00038 -0.00045 0.00063
Po2 0.00028 0.00021 -0.00025
Po3 -0.00031 0.00029 0.00021
Po4 0.00000 0.00154 0.00066
Po5 0.00005 0.00018 0.00002
Po6 0.00004 -0.00024 0.00075
Po7 -0.00036 -0.00055 -0.00018
Po8 0.00030 -0.00010 -0.00076
Po9 0.00011 0.00015 0.00004
Po10 -0.00003 -0.00041 -0.00009
Po11 -0.00049 0.00038 0.00096
Po12 -0.00115 0.00085 -0.00046
Po13 -0.00007 0.00036 0.00054
Po14 0.00848 -0.00240 -0.00682
Po15 0.00798 -0.00087 0.00275
Po16 -0.00020 0.00003 -0.00017
Po17 0.00011 0.00012 0.00020
Po18 -0.00024 0.00089 -0.00074
Po19 0.00539 -0.00196 0.00273
Po20 0.00146 -0.00130 -0.00398
Po21 0.00034 -0.00178 0.00111
Po22 -0.00023 0.00161 -0.00081
Po23 -0.00016 0.00003 0.00022
Po24 0.00744 0.00696 -0.00169
Po25 -0.00029 0.00009 -0.00006
Po26 -0.00014 -0.00019 -0.00017
Po27 0.00044 -0.00045 0.00015
Po28 0.00010 -0.00036 -0.00037
Po29 0.00001 0.00015 -0.00001
Po30 0.00009 -0.00032 0.00025
Po31 -0.00055 0.00024 0.00005
Po32 0.00007 -0.00001 -0.00021
Po33 0.00003 -0.00015 -0.00012
Po34 -0.00015 0.00010 -0.00016
Po35 0.00031 -0.00051 -0.00075
Po36 0.00014 0.00033 0.00006

K8 moved by -0.01500 0.00006 0.00023; energy -685347.285034
K1 -0.00029 0.00018 -0.00033
K2 0.00000 -0.00003 -0.00027
K3 -0.00004 0.00012 0.00003
K4 0.00008 -0.00024 0.00003
K5 -0.00013 -0.00014 -0.00015
K6 -0.00017 -0.00007 -0.00008
K7 -0.00006 -0.00003 -0.00037
K8 0.03201 0.00497 -0.00548
K9 0.00024 0.00000 0.00007
K10 0.00010 -0.00023 0.00024
K11 -0.00026 -0.00008 0.00002
K12 0.00010 0.00024 0.00026
As1 -0.00270 -0.00413 -0.00099
As2 0.00051 0.00040 -0.00028
As3 0.00002 -0.00018 0.00005
As4 -0.00004 0.00048 0.00023
As5 -0.00030 -0.00009 -0.00019
As6 -0.00027 0.00021 -0.00037
As7 0.00082 0.00054 0.00032
As8 -0.00006 -0.00011 0.00024
As9 0.00010 0.00013 0.00013
As10 -0.00004 0.00001 -0.00043
As11 0.00011 -0.00031 -0.00040
As12 -0.00098 0.00034 0.00036
Po1 0.00023 0.00090 0.00017
Po2 0.00041 -0.00010 0.00006
Po3 0.00030 0.00035 -0.00044
Po4 -0.00021 -0.00214 -0.00096
Po5 -0.00010 0.00021 -0.00021
Po6 0.00030 0.00081 -0.00043
Po7 -0.00028 -0.00100 -0.00028
Po8 0.00032 -0.00002 -0.00059
Po9 -0.00010 0.00018 -0.00003
Po10 -0.00069 -0.00009 0.00066
Po11 0.00070 -0.00045 -0.00064
Po12 0.00031 -0.00117 0.00040
Po13 -0.00012 0.00064 0.00023
Po14 -0.00860 0.00188 0.00590
Po15 -0.00729 0.00030 -0.00222
Po16 0.00021 0.00031 0.00034
Po17 0.00038 -0.00018 -0.00026
Po18 0.00043 -0.00104 0.00091
Po19 -0.00517 0.00241 -0.00292
Po20 -0.00136 0.00209 0.00347
Po21 -0.00027 0.00156 -0.00055
Po22 0.00015 -0.00155 0.00059
Po23 -0.00012 -0.00017 -0.00026
Po24 -0.00731 -0.00632 0.00199
Po25 -0.00015 -0.00022 -0.00024
Po26 -0.00007 -0.00042 0.00007
Po27 -0.00027 0.00071 -0.00006
Po28 -0.00055 -0.00017 0.00054
Po29 0.00032 -0.00037 -0.00003
Po30 0.00007 0.00012 0.00003
Po31 0.00032 0.00063 0.00008
Po32 0.00003 -0.00052 0.00065
Po33 -0.00009 -0.00013 0.00051
Po34 -0.00023 0.00019 -0.00003
Po35 -0.00038 0.00029 0.00107
Po36 0.00020 0.00051 -0.00013

K8 moved by 0.00286 0.01472 -0.00015; energy -685347.285099
K1 -0.00032 0.00026 -0.00008
K2 -0.00009 0.00024 -0.00031
K3 -0.00011 0.00010 -0.00007
K4 0.00009 -0.00025 0.00009
K5 0.00001 -0.00013 -0.00016
K6 -0.00013 -0.00006 -0.00013
K7 -0.00003 -0.00026 0.00000
K8 -0.01097 -0.02703 0.00019
K9 0.00024 0.00003 0.00010
K10 0.00011 -0.00025 0.00018
K11 -0.00002 -0.00006 -0.00012
K12 0.00014 0.00023 0.00020
As1 0.00370 0.00203 0.00044
As2 -0.00018 0.00062 0.00011
As3 0.00024 -0.00005 -0.00012
As4 0.00027 0.00027 0.00071
As5 0.00021 0.00009 0.00013
As6 0.00033 0.00078 0.00014
As7 0.00032 0.00111 -0.00006
As8 -0.00007 0.00011 -0.00047
As9 -0.00005 0.00004 0.00017
As10 0.00006 -0.00025 -0.00030
As11 -0.00002 -0.00018 -0.00035
As12 -0.00135 0.00013 0.00030
Po1 -0.00092 -0.00051 0.00046
Po2 0.00024 0.00019 -0.00018
Po3 -0.00016 0.00024 0.00000
Po4 0.00183 0.00656 0.00368
Po5 0.00000 0.00014 -0.00005
Po6 0.00021 0.00162 0.00011
Po7 -0.00037 -0.00074 -0.00037
Po8 0.00024 -0.00013 -0.00060
Po9 0.00002 0.00011 0.00019
Po10 -0.00094 -0.00024 0.00101
Po11 0.00037 0.00001 0.00063
Po12 -0.00015 -0.00039 -0.00014
Po13 -0.00004 0.00051 0.00024
Po14 0.00032 -0.00074 -0.00060
Po15 0.00105 -0.00125 0.00087
Po16 -0.00004 0.00017 0.00006
Po17 0.00004 0.00006 -0.00009
Po18 0.00050 -0.00008 -0.00028
Po19 -0.00172 0.00075 -0.00111
Po20 -0.00109 0.00130 0.00340
Po21 -0.00002 0.00034 0.00000
Po22 0.00142 0.00830 -0.00500
Po23 -0.00027 -0.00009 0.00000
Po24 0.00809 0.00635 -0.00194
Po25 -0.00010 -0.00007 -0.00029
Po26 -0.00013 -0.00022 -0.00008
Po27 0.00010 0.00012 -0.00002
Po28 -0.00004 -0.00032 -0.00014
Po29 -0.00023 0.00002 -0.00040
Po30 0.00014 -0.00031 0.00016
Po31 -0.00039 0.00073 -0.00021
Po32 0.00004 -0.00005 -0.00040
Po33 -0.00013 -0.00006 0.00023
Po34 0.00000 0.00013 -0.00016
Po35 0.00018 -0.00018 0.00009
Po36 -0.00041 0.00018 0.00038

K8 moved by -0.00286 -0.01472 0.00015; energy -685347.285046
K1 -0.00034 0.00010 -0.00030
K2 -0.00010 -0.00021 -0.00018
K3 -0.00001 0.00007 0.00018
K4 0.00010 -0.00031 0.00003
K5 0.00005 -0.00007 -0.00025
K6 -0.00015 -0.00004 -0.00010
K7 -0.00002 0.00015 0.00010
K8 0.01139 0.02719 -0.00032
K9 0.00020 0.00004 -0.00007
K10 0.00017 -0.00025 0.00027
K11 -0.00009 -0.00012 0.00005
K12 0.00015 0.00021 0.00020
As1 -0.00428 -0.00354 -0.00186
As2 -0.00005 0.00008 -0.00046
As3 0.00027 -0.00021 0.00005
As4 -0.00001 0.00028 0.00034
As5 0.00014 0.00012 0.00036
As6 -0.00033 0.00040 0.00043
As7 0.00104 -0.00070 0.00079
As8 -0.00017 -0.00015 0.00037
As9 0.00024 0.00019 0.00005
As10 -0.00017 0.00003 -0.00045
As11 0.00018 -0.00040 -0.00040
As12 -0.00053 -0.00052 -0.00038
Po1 0.00078 0.00096 0.00035
Po2 0.00045 -0.00009 -0.00001
Po3 0.00015 0.00040 -0.00022
Po4 -0.00195 -0.00682 -0.00379
Po5 -0.00005 0.00026 -0.00013
Po6 0.00014 -0.00108 0.00021
Po7 -0.00027 -0.00082 -0.00010
Po8 0.00038 0.00001 -0.00075
Po9 -0.00001 0.00022 -0.00017
Po10 0.00023 -0.00027 -0.00045
Po11 -0.00015 -0.00009 -0.00032
Po12 -0.00070 0.00008 0.00008
Po13 -0.00015 0.00049 0.00053
Po14 -0.00004 0.00017 -0.00063
Po15 -0.00076 0.00070 -0.00045
Po16 0.00006 0.00016 0.00012
Po17 0.00044 -0.00012 0.00003
Po18 -0.00032 -0.00006 0.00045
Po19 0.00208 -0.00044 0.00102
Po20 0.00124 -0.00049 -0.00393
Po21 0.00010 -0.00058 0.00057
Po22 -0.00160 -0.00869 0.00502
Po23 -0.00001 -0.00004 -0.00004
Po24 -0.00790 -0.00578 0.00224
Po25 -0.00035 -0.00006 0.00000
Po26 -0.00008 -0.00039 -0.00001
Po27 0.00007 0.00014 0.00011
Po28 -0.00041 -0.00021 0.00031
Po29 0.00056 -0.00025 0.00035
Po30 0.00003 0.00011 0.00013
Po31 0.00017 0.00014 0.00033
Po32 0.00005 -0.00048 0.00085
Po33 0.00006 -0.00022 0.00015
Po34 -0.00038 0.00015 -0.00003
Po35 -0.00026 -0.00004 0.00022
Po36 0.00075 0.00066 -0.00045

K8 moved by 0.00065 0.00610 0.01369; energy -685347.285160
K1 -0.00022 0.00025 -0.00015
K2 -0.00002 0.00013 -0.00038
K3 -0.00004 -0.00003 0.00030
K4 0.00003 -0.00028 0.00010
K5 0.00002 -0.00005 -0.00024
K6 -0.00013 -0.00002 -0.00005
K7 0.00045 -0.00029 0.00081
K8 0.00156 -0.01181 -0.01473
K9 0.00020 0.00006 0.00014
K10 0.00007 -0.00025 0.00024
K11 -0.00013 -0.00013 -0.00011
K12 0.00012 0.00019 0.00024
As1 0.00140 0.00097 -0.00139
As2 0.00067 0.00089 0.00009
As3 0.00010 0.00007 0.00021
As4 0.00082 -0.00031 0.00122
As5 0.00011 0.00010 0.00021
As6 -0.00001 0.00016 -0.00007
As7 0.00010 0.00046 -0.00008
As8 -0.00007 0.00002 0.00015
As9 0.00013 0.00009 0.00008
As10 -0.00001 -0.00017 -0.00029
As11 0.00009 -0.00024 -0.00034
As12 -0.00143 -0.00032 -0.00035
Po1 -0.00045 -0.00009 0.00072
Po2 0.00031 0.00021 -0.00031
Po3 -0.00010 0.00018 0.00002
Po4 0.00156 0.00545 0.00269
Po5 -0.00008 0.00015 -0.00015
Po6 0.00047 0.00116 -0.00079
Po7 -0.00021 -0.00111 -0.00031
Po8 0.00008 -0.00021 -0.00067
Po9 -0.00019 0.00024 0.00020
Po10 -0.00061 -0.00040 0.00070
Po11 0.00010 0.00075 0.00049
Po12 -0.00051 -0.00011 -0.00020
Po13 -0.00003 0.00060 0.00003
Po14 -0.00564 0.00123 0.00268
Po15 0.00246 -0.00056 0.00045
Po16 -0.00005 0.00019 0.00004
Po17 0.00010 0.00023 0.00007
Po18 0.00039 -0.00069 0.00081
Po19 0.00203 -0.00039 0.00107
Po20 -0.00377 0.00403 0.00759
Po21 0.00015 -0.00029 0.00031
Po22 -0.00008 -0.00040 -0.00077
Po23 -0.00020 0.00002 0.00002
Po24 0.00108 0.00077 -0.00080
Po25 -0.00002 -0.00041 -0.00007
Po26 -0.00008 -0.00030 -0.00009
Po27 -0.00008 0.00037 -0.00020
Po28 -0.00046 -0.00016 0.00018
Po29 0.00017 -0.00003 0.00003
Po30 0.00007 -0.00014 0.00016
Po31 -0.00022 0.00045 0.00014
Po32 0.00010 -0.00024 0.00010
Po33 -0.00004 -0.00023 0.00018
Po34 -0.00017 0.00012 -0.00021
Po35 0.00035 -0.00027 0.00002
Po36 -0.00018 0.00036 0.00027

K8 moved by -0.00065 -0.00610 -0.01369; energy -685347.285140
K1 -0.00044 0.00011 -0.00022
K2 -0.00017 -0.00010 -0.00012
K3 -0.00008 0.00021 -0.00019
K4 0.00017 -0.00028 0.00002
K5 0.00003 -0.00016 -0.00017
K6 -0.00015 -0.00008 -0.00018
K7 -0.00051 0.00018 -0.00073
K8 -0.00098 0.01196 0.01505
K9 0.00025 0.00001 -0.00012
K10 0.00022 -0.00025 0.00022
K11 0.00001 -0.00004 0.00004
K12 0.00016 0.00024 0.00016
As1 -0.00188 -0.00240 0.00001
As2 -0.00089 -0.00020 -0.00044
As3 0.00041 -0.00033 -0.00028
As4 -0.00056 0.00085 -0.00015
As5 0.00025 0.00011 0.00026
As6 0.00001 0.00102 0.00064
As7 0.00126 -0.00006 0.00082
As8 -0.00017 -0.00006 -0.00025
As9 0.00007 0.00014 0.00014
As10 -0.00010 -0.00005 -0.00046
As11 0.00007 -0.00034 -0.00041
As12 -0.00045 -0.00007 0.00027
Po1 0.00029 0.00053 0.00007
Po2 0.00037 -0.00010 0.00012
Po3 0.00010 0.00046 -0.00024
Po4 -0.00171 -0.00578 -0.00290
Po5 0.00003 0.00025 -0.00003
Po6 -0.00013 -0.00059 0.00112
Po7 -0.00043 -0.00045 -0.00016
Po8 0.00054 0.00008 -0.00069
Po9 0.00020 0.00009 -0.00018
Po10 -0.00011 -0.00010 -0.00014
Po11 0.00013 -0.00081 -0.00017
Po12 -0.00035 -0.00020 0.00013
Po13 -0.00016 0.00040 0.00074
Po14 0.00575 -0.00180 -0.00385
Po15 -0.00212 0.00001 -0.00005
Po16 0.00007 0.00015 0.00014
Po17 0.00038 -0.00029 -0.00013
Po18 -0.00021 0.00055 -0.00064
Po19 -0.00163 0.00071 -0.00114
Po20 0.00406 -0.00343 -0.00843
Po21 -0.00006 0.00005 0.00027
Po22 0.00000 0.00047 0.00053
Po23 -0.00008 -0.00016 -0.00006
Po24 -0.00124 -0.00042 0.00118
Po25 -0.00042 0.00028 -0.00023
Po26 -0.00013 -0.00031 0.00000
Po27 0.00026 -0.00011 0.00029
Po28 0.00001 -0.00037 -0.00001
Po29 0.00017 -0.00019 -0.00008
Po30 0.00009 -0.00006 0.00013
Po31 0.00000 0.00042 -0.00002
Po32 -0.00001 -0.00029 0.00035
Po33 -0.00003 -0.00004 0.00020
Po34 -0.00022 0.00017 0.00002
Po35 -0.00043 0.00005 0.00030
Po36 0.00052 0.00048 -0.00034

K9 moved by 0.01500 -0.00006 -0.00023; energy -685347.285059
K1 -0.00029 0.00015 -0.00015
K2 -0.00021 -0.00003 -0.00028
K3 -0.00020 0.00014 0.00011
K4 0.00016 -0.00032 0.00046
K5 0.00006 -0.00014 -0.00029
K6 0.00012 -0.00011 -0.00015
K7 0.00004 -0.00005 0.00006
K8 0.00029 0.00010 -0.00001
K9 -0.02821 -0.00220 0.00425
K10 0.00009 -0.00023 0.00037
K11 0.00002 -0.00009 -0.00009
K12 0.00044 0.00014 0.00012
As1 -0.00023 -0.00086 -0.00071
As2 -0.00012 0.00036 -0.00016
As3 0.00011 -0.00017 -0.00019
As4 -0.00047 -0.00047 0.00037
As5 0.00024 0.00000 0.00005
As6 -0.00001 0.00059 0.00036
As7 0.00063 0.00001 0.00018
As8 0.00002 0.00018 -0.00002
As9 -0.00002 0.00002 0.00032
As10 0.00250 0.00252 -0.00001
As11 0.00060 0.00009 0.00052
As12 -0.00081 -0.00012 0.00006
Po1 0.00007 0.00045 -0.00007
Po2 0.00020 -0.00021 0.00058
Po3 -0.00021 0.00051 -0.00033
Po4 -0.00038 0.00051 0.00091
Po5 0.00021 0.00006 -0.00037
Po6 0.00023 0.00007 0.00035
Po7 -0.00040 -0.00027 -0.00139
Po8 0.00302 -0.00092 0.00073
Po9 0.00212 0.00279 -0.00022
Po10 -0.00033 -0.00019 0.00030
Po11 0.00001 0.00092 0.00039
Po12 -0.00061 -0.00042 0.00016
Po13 0.00934 -0.00253 -0.00632
Po14 -0.00001 -0.00012 -0.00071
Po15 0.00011 0.00001 -0.00011
Po16 -0.00010 0.00021 0.00021
Po17 0.00024 -0.00027 -0.00020
Po18 0.00038 -0.00029 0.00023
Po19 0.00019 0.00024 -0.00026
Po20 0.00018 0.00077 -0.00077
Po21 -0.00014 -0.00028 0.00066
Po22 -0.00016 0.00013 -0.00019
Po23 0.00016 -0.00014 -0.00028
Po24 0.00001 0.00008 0.00035
Po25 -0.00053 -0.00090 -0.00274
Po26 -0.00068 -0.00091 -0.00016
Po27 -0.00031 0.00014 0.00030
Po28 -0.00006 -0.00028 0.00020
Po29 0.00045 0.00191 -0.00102
Po30 0.00002 -0.00045 0.00094
Po31 -0.00010 0.00054 0.00014
Po32 -0.00019 -0.00106 0.00119
Po33 -0.00006 0.00000 0.00009
Po34 0.00009 -0.00030 -0.00114
Po35 -0.00005 -0.00010 0.00013
Po36 0.01258 0.00077 0.00330

K9 moved by -0.01500 0.00006 0.00023; energy -685347.285090
K1 -0.00038 0.00021 -0.00023
K2 0.00002 0.00005 -0.00021
K3 0.00008 0.00004 0.00000
K4 0.00004 -0.00024 -0.00033
K5 0.00000 -0.00006 -0.00011
K6 -0.00039 0.00001 -0.00008
K7 -0.00010 -0.00006 0.00004
K8 0.00033 0.00005 0.00007
K9 0.02869 0.00245 -0.00384
K10 0.00020 -0.00027 0.00009
K11 -0.00013 -0.00008 0.00002
K12 -0.00015 0.00029 0.00028
As1 -0.00023 -0.00054 -0.00068
As2 -0.00012 0.00034 -0.00018
As3 0.00040 -0.00008 0.00013
As4 0.00072 0.00102 0.00068
As5 0.00012 0.00022 0.00043
As6 0.00000 0.00058 0.00021
As7 0.00073 0.00039 0.00056
As8 -0.00026 -0.00022 -0.00009
As9 0.00021 0.00022 -0.00010
As10 -0.00255 -0.00264 -0.00072
As11 -0.00043 -0.00069 -0.00126
As12 -0.00107 -0.00026 -0.00013
Po1 -0.00022 -0.00001 0.00088
Po2 0.00048 0.00032 -0.00077
Po3 0.00020 0.00013 0.00011
Po4 0.00019 -0.00109 -0.00121
Po5 -0.00026 0.00033 0.00019
Po6 0.00011 0.00050 -0.00002
Po7 -0.00024 -0.00128 0.00093
Po8 -0.00229 0.00072 -0.00205
Po9 -0.00216 -0.00255 0.00026
Po10 -0.00039 -0.00032 0.00027
Po11 0.00022 -0.00097 -0.00007
Po12 -0.00023 0.00010 -0.00022
Po13 -0.00913 0.00340 0.00682
Po14 0.00024 -0.00044 -0.00050
Po15 0.00022 -0.00056 0.00054
Po16 0.00011 0.00012 -0.00004
Po17 0.00024 0.00021 0.00013
Po18 -0.00020 0.00015 -0.00005
Po19 0.00020 0.00008 0.00018
Po20 -0.00005 0.00005 0.00028
Po21 0.00022 0.00005 -0.00009
Po22 0.00007 -0.00010 -0.00002
Po23 -0.00045 0.00001 0.00023
Po24 -0.00014 0.00031 0.00003
Po25 0.00013 0.00075 0.00241
Po26 0.00046 0.00028 0.00006
Po27 0.00048 0.00011 -0.00021
Po28 -0.00039 -0.00025 -0.00003
Po29 -0.00012 -0.00212 0.00098
Po30 0.00015 0.00024 -0.00065
Po31 -0.00013 0.00033 -0.00002
Po32 0.00029 0.00053 -0.00075
Po33 -0.00001 -0.00028 0.00030
Po34 -0.00048 0.00058 0.00094
Po35 -0.00002 -0.00012 0.00019
Po36 -0.01283 0.00008 -0.00355

K9 moved by 0.00286 0.01472 -0.00015; energy -685347.285130
K1 -0.00030 0.00018 -0.00022
K2 -0.00015 -0.00002 -0.00055
K3 -0.00005 0.00037 0.00006
K4 0.00005 -0.00039 -0.00003
K5 -0.00002 -0.00007 -0.00023
K6 -0.00014 -0.00008 -0.00002
K7 0.00000 -0.00004 0.00007
K8 0.00034 0.00007 0.00006
K9 -0.00766 -0.01796 -0.00278
K10 0.00009 -0.00016 0.00034
K11 -0.00007 -0.00009 -0.00004
K12 0.00009 0.00024 0.00012
As1 -0.00013 -0.00076 -0.00067
As2 -0.00026 0.00034 -0.00020
As3 0.00011 -0.00014 -0.00050
As4 -0.00039 0.00092 -0.00020
As5 -0.00006 0.00007 0.00048
As6 -0.00016 0.00052 0.00021
As7 0.00052 -0.00016 0.00012
As8 0.00007 0.00013 0.00005
As9 -0.00014 0.00032 0.00043
As10 0.00298 0.00145 0.00058
As11 0.00031 -0.00044 -0.00047
As12 -0.00086 -0.00004 -0.00010
Po1 0.00001 0.00028 0.00034
Po2 0.00021 -0.00028 0.00053
Po3 -0.00012 0.00048 -0.00024
Po4 0.00067 0.00048 0.00109
Po5 0.00037 0.00009 -0.00036
Po6 0.00016 0.00058 -0.00023
Po7 -0.00056 -0.00008 -0.00138
Po8 -0.00047 0.00041 -0.00139
Po9 0.00314 0.00300 -0.00090
Po10 -0.00035 -0.00023 0.00029
Po11 0.00092 0.00559 0.00246
Po12 -0.00036 -0.00016 -0.00007
Po13 -0.00120 -0.00006 0.00157
Po14 0.00044 -0.00074 -0.00013
Po15 -0.00057 -0.00019 0.00057
Po16 -0.00013 0.00010 0.00007
Po17 0.00015 -0.00012 -0.00012
Po18 -0.00039 0.00071 -0.00091
Po19 0.00024 0.00006 0.00004
Po20 0.00025 -0.00012 0.00048
Po21 0.00003 0.00006 0.00027
Po22 -0.00039 0.00023 -0.00034
Po23 -0.00045 -0.00044 0.00009
Po24 -0.00012 0.00016 0.00041
Po25 -0.00074 0.00053 0.00324
Po26 -0.00083 -0.00073 -0.00024
Po27 0.00022 0.00143 0.00103
Po28 -0.00025 -0.00039 0.00009
Po29 0.00261 0.00585 -0.00398
Po30 0.00006 -0.00037 0.00052
Po31 0.00024 0.00029 -0.00004
Po32 -0.00001 -0.00033 0.00040
Po33 0.00034 0.00000 -0.00032
Po34 -0.00003 0.00016 -0.00014
Po35 0.00013 -0.00012 0.00019
Po36 0.00264 -0.00038 0.00063

K9 moved by -0.00286 -0.01472 0.00015; energy -685347.285159
K1 -0.00037 0.00018 -0.00016
K2 -0.00004 0.00005 0.00005
K3 -0.00007 -0.00019 0.00005
K4 0.00015 -0.00017 0.00015
K5 0.00007 -0.00014 -0.00018
K6 -0.00013 -0.00002 -0.00021
K7 -0.00006 -0.00007 0.00002
K8 0.00028 0.00008 0.00001
K9 0.00809 0.01807 0.00294
K10 0.00020 -0.00034 0.00012
K11 -0.00005 -0.00008 -0.00003
K12 0.00019 0.00019 0.00028
As1 -0.00033 -0.00064 -0.00072
As2 0.00002 0.00036 -0.00014
As3 0.00040 -0.00011 0.00044
As4 0.00064 -0.00037 0.00126
As5 0.00042 0.00014 0.00000
As6 0.00015 0.00065 0.00036
As7 0.00085 0.00056 0.00062
As8 -0.00030 -0.00017 -0.00016
As9 0.00033 -0.00009 -0.00021
As10 -0.00300 -0.00161 -0.00130
As11 -0.00016 -0.00016 -0.00027
As12 -0.00102 -0.00034 0.00003
Po1 -0.00016 0.00016 0.00045
Po2 0.00048 0.00039 -0.00073
Po3 0.00011 0.00016 0.00001
Po4 -0.00087 -0.00106 -0.00139
Po5 -0.00042 0.00031 0.00017
Po6 0.00017 -0.00001 0.00056
Po7 -0.00008 -0.00147 0.00091
Po8 0.00111 -0.00054 0.00005
Po9 -0.00328 -0.00284 0.00098
Po10 -0.00037 -0.00027 0.00028
Po11 -0.00072 -0.00594 -0.00226
Po12 -0.00048 -0.00015 0.00000
Po13 0.00096 0.00107 -0.00077
Po14 -0.00020 0.00017 -0.00107
Po15 0.00091 -0.00035 -0.00014
Po16 0.00014 0.00024 0.00011
Po17 0.00034 0.00005 0.00006
Po18 0.00057 -0.00084 0.00107
Po19 0.00015 0.00026 -0.00012
Po20 -0.00012 0.00093 -0.00097
Po21 0.00006 -0.00029 0.00030
Po22 0.00030 -0.00021 0.00013
Po23 0.00016 0.00030 -0.00013
Po24 0.00000 0.00023 -0.00003
Po25 0.00029 -0.00068 -0.00352
Po26 0.00061 0.00011 0.00014
Po27 -0.00006 -0.00111 -0.00092
Po28 -0.00020 -0.00014 0.00009
Po29 -0.00215 -0.00578 0.00377
Po30 0.00011 0.00017 -0.00023
Po31 -0.00047 0.00058 0.00017
Po32 0.00010 -0.00020 0.00004
Po33 -0.00041 -0.00028 0.00070
Po34 -0.00036 0.00012 -0.00005
Po35 -0.00021 -0.00010 0.00013
Po36 -0.00226 0.00124 -0.00069

K9 moved by 0.00065 0.00610 0.01369; energy -685347.285130
K1 -0.00039 0.00018 -0.00015
K2 -0.00014 -0.00027 0.00021
K3 -0.00001 0.00014 -0.00005
K4 0.00045 -0.00047 0.00047
K5 0.00001 -0.00004 -0.00016
K6 -0.00020 0.00001 -0.00014
K7 -0.00012 -0.00005 0.00009
K8 0.00028 0.00016 0.00014
K9 0.00145 -0.01087 -0.01743
K10 0.00027 -0.00015 0.00030
K11 0.00000 -0.00014 0.00000
K12 0.00008 0.00014 0.00009
As1 -0.00023 -0.00077 -0.00074
As2 -0.00014 0.00031 -0.00032
As3 0.00033 -0.00017 0.00021
As4 -0.00076 0.00021 -0.00017
As5 0.00016 0.00007 0.00020
As6 -0.00007 0.00052 0.00025
As7 0.00060 -0.00084 0.00051
As8 -0.00026 0.00018 0.00025
As9 0.00073 0.00078 0.00032
As10 0.00130 0.00112 -0.00110
As11 -0.00001 -0.00080 -0.00055
As12 -0.00071 0.00011 -0.00021
Po1 0.00001 0.00027 0.00042
Po2 0.00041 -0.00042 -0.00009
Po3 -0.00006 0.00043 -0.00019
Po4 0.00064 0.00119 0.00131
Po5 -0.00019 0.00036 -0.00007
Po6 -0.00002 0.00088 -0.00049
Po7 -0.00041 -0.00044 -0.00061
Po8 0.00105 0.00004 -0.00038
Po9 0.00060 0.00026 -0.00073
Po10 -0.00029 -0.00026 0.00006
Po11 0.00067 0.00379 0.00141
Po12 -0.00037 -0.00033 0.00012
Po13 -0.00593 0.00259 0.00306
Po14 0.00034 -0.00063 -0.00029
Po15 -0.00025 -0.00023 0.00068
Po16 -0.00001 0.00023 0.00016
Po17 0.00008 -0.00007 0.00001
Po18 -0.00021 0.00050 -0.00063
Po19 0.00017 0.00008 -0.00008
Po20 0.00037 -0.00081 0.00141
Po21 -0.00006 -0.00002 0.00035
Po22 -0.00002 0.00025 0.00004
Po23 -0.00023 -0.00035 0.00005
Po24 -0.00041 0.00030 0.00059
Po25 -0.00285 0.00394 0.01071
Po26 -0.00054 -0.00064 0.00018
Po27 0.00033 0.00086 0.00007
Po28 -0.00035 -0.00044 -0.00008
Po29 0.00032 -0.00032 -0.00042
Po30 0.00011 -0.00022 0.00042
Po31 -0.00003 0.00040 0.00008
Po32 -0.00004 -0.00039 0.00037
Po33 0.00010 -0.00027 0.00041
Po34 0.00005 -0.00006 -0.00028
Po35 0.00003 -0.00011 0.00008
Po36 0.00437 0.00030 0.00036

K9 moved by -0.00065 -0.00610 -0.01369; energy -685347.285145
K1 -0.00028 0.00018 -0.00022
K2 -0.00005 0.00030 -0.00071
K3 -0.00011 0.00004 0.00016
K4 -0.00025 -0.00010 -0.00034
K5 0.00004 -0.00017 -0.00025
K6 -0.00008 -0.00012 -0.00010
K7 0.00007 -0.00006 0.00000
K8 0.00034 -0.00001 -0.00007
K9 -0.00097 0.01089 0.01701
K10 0.00002 -0.00035 0.00015
K11 -0.00012 -0.00003 -0.00007
K12 0.00020 0.00030 0.00030
As1 -0.00023 -0.00063 -0.00065
As2 -0.00009 0.00039 -0.00002
As3 0.00018 -0.00009 -0.00027
As4 0.00102 0.00035 0.00122
As5 0.00020 0.00014 0.00028
As6 0.00006 0.00065 0.00032
As7 0.00076 0.00126 0.00023
As8 0.00002 -0.00021 -0.00035
As9 -0.00055 -0.00054 -0.00008
As10 -0.00139 -0.00132 0.00034
As11 0.00017 0.00021 -0.00019
As12 -0.00117 -0.00051 0.00014
Po1 -0.00016 0.00016 0.00038
Po2 0.00028 0.00053 -0.00009
Po3 0.00005 0.00021 -0.00003
Po4 -0.00089 -0.00182 -0.00168
Po5 0.00014 0.00004 -0.00012
Po6 0.00036 -0.00030 0.00081
Po7 -0.00023 -0.00111 0.00014
Po8 -0.00044 -0.00016 -0.00098
Po9 -0.00058 0.00009 0.00074
Po10 -0.00043 -0.00025 0.00050
Po11 -0.00046 -0.00401 -0.00114
Po12 -0.00047 0.00001 -0.00019
Po13 0.00585 -0.00160 -0.00230
Po14 -0.00010 0.00007 -0.00091
Po15 0.00058 -0.00031 -0.00025
Po16 0.00003 0.00011 0.00001
Po17 0.00041 0.00000 -0.00008
Po18 0.00039 -0.00064 0.00079
Po19 0.00022 0.00023 0.00000
Po20 -0.00025 0.00163 -0.00188
Po21 0.00014 -0.00021 0.00022
Po22 -0.00008 -0.00022 -0.00025
Po23 -0.00005 0.00021 -0.00010
Po24 0.00029 0.00008 -0.00021
Po25 0.00232 -0.00388 -0.01048
Po26 0.00033 0.00002 -0.00028
Po27 -0.00016 -0.00059 0.00002
Po28 -0.00011 -0.00009 0.00025
Po29 0.00000 0.00007 0.00039
Po30 0.00006 0.00001 -0.00013
Po31 -0.00019 0.00047 0.00005
Po32 0.00013 -0.00014 0.00008
Po33 -0.00017 0.00000 -0.00002
Po34 -0.00044 0.00034 0.00009
Po35 -0.00010 -0.00011 0.00023
Po36 -0.00403 0.00055 -0.00040

K10 moved by 0.01500 -0.00006 -0.00023; energy -685347.285005
K1 -0.00001 0.00017 -0.00026
K2 -0.00005 -0.00001 -0.00035
K3 -0.00001 0.00009 0.00053
K4 -0.00008 -0.00024 0.00010
K5 -0.00006 -0.00015 -0.00018
K6 -0.00011 -0.00009 -0.00009
K7 0.00035 -0.00016 -0.00001
K8 0.00035 0.00004 -0.00003
K9 0.00017 -0.00001 0.00017
K10 -0.03474 -0.00493 0.00851
K11 -0.00009 -0.00005 -0.00006
K12 0.00014 0.00024 0.00022
As1 -0.00026 -0.00073 -0.00064
As2 -0.00010 0.00027 -0.00023
As3 -0.00013 -0.00070 -0.00025
As4 0.00007 0.00031 0.00036
As5 0.00014 0.00007 0.00022
As6 -0.00001 0.00049 0.00032
As7 0.00080 0.00031 0.00035
As8 0.00031 0.00051 0.00049
As9 0.00239 0.00270 0.00071
As10 -0.00037 -0.00022 -0.00026
As11 0.00019 -0.00026 -0.00048
As12 -0.00100 -0.00033 -0.00015
Po1 -0.00002 0.00030 0.00026
Po2 0.01330 -0.00456 -0.00761
Po3 -0.00005 0.00038 -0.00019
Po4 -0.00014 -0.00035 -0.00015
Po5 -0.00001 0.00022 -0.00004
Po6 0.00027 0.00032 0.00022
Po7 0.00156 -0.00162 0.00084
Po8 0.00026 0.00012 -0.00097
Po9 -0.00038 0.00001 0.00039
Po10 -0.00065 0.00077 0.00052
Po11 0.00021 0.00018 0.00019
Po12 0.00381 0.00501 -0.00170
Po13 -0.00014 0.00066 0.00051
Po14 0.00007 -0.00010 -0.00072
Po15 0.00008 -0.00009 -0.00012
Po16 0.00027 0.00014 -0.00033
Po17 0.00007 0.00065 0.00120
Po18 0.00011 -0.00028 0.00018
Po19 -0.00001 -0.00013 -0.00030
Po20 -0.00011 0.00082 -0.00083
Po21 0.01381 0.00028 0.00378
Po22 -0.00002 -0.00007 -0.00015
Po23 0.00023 -0.00076 -0.00120
Po24 0.00026 0.00024 -0.00012
Po25 -0.00047 -0.00086 0.00023
Po26 0.00005 -0.00138 -0.00366
Po27 -0.00043 0.00032 0.00062
Po28 -0.00016 0.00269 -0.00118
Po29 0.00043 -0.00018 0.00001
Po30 -0.00002 -0.00055 0.00067
Po31 -0.00001 0.00032 0.00022
Po32 -0.00006 -0.00036 0.00037
Po33 -0.00003 -0.00004 0.00038
Po34 0.00014 0.00002 -0.00034
Po35 -0.00017 0.00002 0.00009
Po36 0.00009 0.00053 -0.00003

K10 moved by -0.01500 0.00006 0.00023; energy -685347.285046
K1 -0.00066 0.00019 -0.00011
K2 -0.00014 0.00003 -0.00015
K3 -0.00011 0.00009 -0.00042
K4 0.00028 -0.00032 0.00003
K5 0.00011 -0.00006 -0.00023
K6 -0.00016 -0.00002 -0.00014
K7 -0.00041 0.00005 0.00010
K8 0.00027 0.00011 0.00010
K9 0.00028 0.00008 -0.00014
K10 0.03498 0.00411 -0.00843
K11 -0.00003 -0.00012 -0.00001
K12 0.00015 0.00019 0.00017
As1 -0.00020 -0.00067 -0.00074
As2 -0.00014 0.00043 -0.00011
As3 0.00065 0.00044 0.00020
As4 0.00018 0.00023 0.00069
As5 0.00022 0.00015 0.00027
As6 0.00001 0.00068 0.00025
As7 0.00056 0.00009 0.00039
As8 -0.00055 -0.00053 -0.00060
As9 -0.00224 -0.00256 -0.00052
As10 0.00027 0.00001 -0.00049
As11 -0.00003 -0.00032 -0.00026
As12 -0.00088 -0.00005 0.00007
Po1 -0.00013 0.00014 0.00054
Po2 -0.01318 0.00486 0.00775
Po3 0.00004 0.00026 -0.00003
Po4 -0.00006 -0.00022 -0.00013
Po5 -0.00004 0.00018 -0.00015
Po6 0.00007 0.00025 0.00010
Po7 -0.00226 0.00011 -0.00133
Po8 0.00035 -0.00024 -0.00039
Po9 0.00039 0.00032 -0.00038
Po10 -0.00008 -0.00131 0.00003
Po11 0.00001 -0.00026 0.00012
Po12 -0.00455 -0.00518 0.00158
Po13 -0.00006 0.00034 0.00026
Po14 0.00016 -0.00046 -0.00049
Po15 0.00025 -0.00045 0.00055
Po16 -0.00025 0.00020 0.00050
Po17 0.00041 -0.00071 -0.00124
Po18 0.00007 0.00014 -0.00001
Po19 0.00039 0.00045 0.00021
Po20 0.00024 -0.00002 0.00036
Po21 -0.01308 -0.00050 -0.00308
Po22 -0.00008 0.00010 -0.00006
Po23 -0.00051 0.00062 0.00117
Po24 -0.00039 0.00015 0.00050
Po25 0.00003 0.00074 -0.00054
Po26 -0.00030 0.00077 0.00358
Po27 0.00060 -0.00006 -0.00053
Po28 -0.00028 -0.00323 0.00135
Po29 -0.00009 -0.00004 -0.00005
Po30 0.00018 0.00036 -0.00039
Po31 -0.00022 0.00055 -0.00009
Po32 0.00015 -0.00017 0.00007
Po33 -0.00003 -0.00024 -0.00001
Po34 -0.00053 0.00026 0.00016
Po35 0.00009 -0.00024 0.00022
Po36 0.00025 0.00030 -0.00005

K10 moved by 0.00286 0.01472 -0.00015; energy -685347.285038
K1 -0.00033 0.00019 -0.00014
K2 -0.00009 0.00003 -0.00024
K3 -0.00009 -0.00008 -0.00003
K4 0.00012 -0.00003 -0.00001
K5 -0.00005 -0.00007 -0.00048
K6 -0.00016 -0.00003 -0.00014
K7 -0.00001 -0.00008 -0.00003
K8 0.00030 0.00007 0.00002
K9 0.00024 0.00011 0.00011
K10 -0.01123 -0.02660 -0.00232
K11 -0.00003 -0.00011 0.00001
K12 0.00015 0.00022 0.00022
As1 -0.00031 -0.00063 -0.00067
As2 -0.00036 0.00033 0.00011
As3 -0.00017 0.00060 -0.00072
As4 0.00013 0.00032 0.00025
As5 0.00011 0.00011 0.00030
As6 0.00013 0.00045 0.00038
As7 0.00074 0.00030 0.00030
As8 0.00027 -0.00008 -0.00016
As9 0.00312 0.00146 0.00118
As10 -0.00015 0.00011 0.00003
As11 0.00016 -0.00020 -0.00037
As12 -0.00103 -0.00050 -0.00021
Po1 -0.00010 0.00018 0.00047
Po2 -0.00122 -0.00043 0.00074
Po3 0.00002 0.00025 -0.00041
Po4 -0.00027 -0.00032 -0.00012
Po5 -0.00022 0.00003 -0.00008
Po6 -0.00082 0.00016 0.00104
Po7 -0.00096 -0.00088 -0.00038
Po8 0.00020 0.00013 -0.00090
Po9 0.00011 0.00039 -0.00018
Po10 0.00091 0.00668 0.00309
Po11 0.00009 0.00008 0.00010
Po12 0.00541 0.00593 -0.00236
Po13 -0.00016 0.00050 0.00038
Po14 0.00007 -0.00015 -0.00067
Po15 0.00030 -0.00039 0.00015
Po16 0.00032 0.00017 -0.00024
Po17 0.00109 0.00077 0.00111
Po18 0.00008 -0.00024 0.00019
Po19 0.00023 0.00044 -0.00038
Po20 0.00036 0.00055 -0.00094
Po21 0.00260 -0.00142 0.00150
Po22 0.00028 -0.00001 -0.00027
Po23 0.00013 -0.00012 -0.00014
Po24 0.00015 0.00021 -0.00018
Po25 -0.00085 -0.00060 0.00006
Po26 -0.00084 0.00043 0.00450
Po27 -0.00010 0.00017 0.00019
Po28 0.00303 0.00941 -0.00516
Po29 0.00019 -0.00022 -0.00012
Po30 -0.00048 0.00209 0.00078
Po31 -0.00016 0.00041 0.00019
Po32 0.00011 -0.00021 0.00012
Po33 -0.00016 -0.00014 0.00035
Po34 -0.00074 -0.00011 0.00036
Po35 -0.00037 0.00004 -0.00013
Po36 0.00032 0.00029 -0.00003

K10 moved by -0.00286 -0.01472 0.00015; energy -685347.285118
K1 -0.00033 0.00017 -0.00023
K2 -0.00010 0.00000 -0.00026
K3 -0.00003 0.00026 0.00014
K4 0.00008 -0.00054 0.00013
K5 0.00010 -0.00014 0.00008
K6 -0.00012 -0.00008 -0.00009
K7 -0.00005 -0.00003 0.00012
K8 0.00032 0.00007 0.00005
K9 0.00021 -0.00005 -0.00008
K10 0.01141 0.02612 0.00263
K11 -0.00009 -0.00006 -0.00008
K12 0.00013 0.00022 0.00018
As1 -0.00015 -0.00077 -0.00072
As2 0.00012 0.00037 -0.00044
As3 0.00068 -0.00085 0.00065
As4 0.00012 0.00023 0.00080
As5 0.00024 0.00010 0.00018
As6 -0.00013 0.00072 0.00018
As7 0.00062 0.00011 0.00044
As8 -0.00050 0.00005 0.00005
As9 -0.00300 -0.00128 -0.00099
As10 0.00005 -0.00032 -0.00079
As11 0.00000 -0.00038 -0.00038
As12 -0.00085 0.00011 0.00013
Po1 -0.00005 0.00026 0.00033
Po2 0.00198 0.00051 -0.00096
Po3 -0.00003 0.00040 0.00020
Po4 0.00008 -0.00026 -0.00017
Po5 0.00017 0.00037 -0.00011
Po6 0.00116 0.00041 -0.00072
Po7 0.00030 -0.00068 -0.00009
Po8 0.00042 -0.00025 -0.00045
Po9 -0.00010 -0.00006 0.00020
Po10 -0.00162 -0.00687 -0.00238
Po11 0.00013 -0.00016 0.00021
Po12 -0.00598 -0.00601 0.00219
Po13 -0.00004 0.00049 0.00039
Po14 0.00016 -0.00041 -0.00053
Po15 0.00003 -0.00015 0.00028
Po16 -0.00031 0.00017 0.00041
Po17 -0.00059 -0.00083 -0.00116
Po18 0.00010 0.00010 -0.00002
Po19 0.00016 -0.00012 0.00029
Po20 -0.00022 0.00025 0.00046
Po21 -0.00257 0.00117 -0.00094
Po22 -0.00037 0.00004 0.00006
Po23 -0.00041 -0.00002 0.00010
Po24 -0.00027 0.00018 0.00056
Po25 0.00042 0.00048 -0.00036
Po26 0.00064 -0.00104 -0.00464
Po27 0.00027 0.00008 -0.00010
Po28 -0.00365 -0.01041 0.00557
Po29 0.00014 -0.00001 0.00007
Po30 0.00067 -0.00235 -0.00052
Po31 -0.00007 0.00046 -0.00006
Po32 -0.00001 -0.00032 0.00032
Po33 0.00009 -0.00013 0.00002
Po34 0.00036 0.00039 -0.00055
Po35 0.00029 -0.00025 0.00044
Po36 0.00001 0.00054 -0.00003

K10 moved by 0.00065 0.00610 0.01369; energy -685347.285100
K1 -0.00037 0.00024 -0.00019
K2 -0.00010 0.00006 -0.00017
K3 0.00032 -0.00011 0.00073
K4 0.00017 -0.00019 -0.00006
K5 0.00007 -0.00036 0.00027
K6 -0.00019 -0.00003 -0.00010
K7 -0.00009 -0.00013 -0.00005
K8 0.00030 0.00003 0.00006
K9 0.00036 0.00015 0.00008
K10 0.00418 -0.01490 -0.01715
K11 -0.00008 -0.00007 0.00005
K12 0.00010 0.00020 0.00025
As1 -0.00028 -0.00066 -0.00072
As2 -0.00022 0.00031 -0.00019
As3 -0.00061 -0.00015 -0.00085
As4 0.00030 0.00028 0.00078
As5 0.00024 0.00014 0.00024
As6 0.00006 0.00051 0.00034
As7 0.00081 0.00051 0.00016
As8 -0.00009 -0.00045 -0.00013
As9 0.00164 0.00131 -0.00053
As10 0.00057 0.00033 0.00009
As11 -0.00006 -0.00002 -0.00007
As12 -0.00098 -0.00116 0.00002
Po1 -0.00009 0.00018 0.00046
Po2 -0.00722 0.00239 0.00272
Po3 0.00023 -0.00005 -0.00002
Po4 -0.00030 -0.00035 -0.00006
Po5 -0.00011 0.00030 0.00002
Po6 -0.00039 0.00024 0.00085
Po7 0.00015 -0.00032 -0.00048
Po8 0.00025 0.00002 -0.00087
Po9 -0.00002 -0.00001 0.00040
Po10 0.00049 0.00469 0.00198
Po11 0.00008 0.00002 -0.00001
Po12 0.00020 0.00016 -0.00084
Po13 -0.00003 0.00010 0.00022
Po14 0.00013 -0.00022 -0.00062
Po15 0.00026 -0.00049 0.00036
Po16 -0.00021 0.00024 0.00017
Po17 0.00144 0.00146 0.00150
Po18 0.00009 -0.00011 0.00016
Po19 0.00011 0.00005 -0.00002
Po20 0.00006 0.00039 -0.00058
Po21 0.00342 -0.00011 0.00024
Po22 0.00007 -0.00002 -0.00027
Po23 0.00021 -0.00024 -0.00022
Po24 -0.00015 0.00027 0.00035
Po25 -0.00056 -0.00046 0.00033
Po26 -0.00324 0.00404 0.01190
Po27 -0.00002 0.00014 0.00022
Po28 0.00014 -0.00030 -0.00109
Po29 0.00011 -0.00025 -0.00026
Po30 -0.00037 0.00221 -0.00079
Po31 -0.00014 0.00027 0.00036
Po32 0.00006 -0.00016 -0.00003
Po33 -0.00045 0.00008 0.00064
Po34 -0.00048 -0.00022 0.00024
Po35 0.00003 -0.00006 0.00011
Po36 0.00020 0.00028 0.00009

K10 moved by -0.00065 -0.00610 -0.01369; energy -685347.285148
K1 -0.00029 0.00012 -0.00018
K2 -0.00009 -0.00004 -0.00033
K3 -0.00044 0.00029 -0.00064
K4 0.00003 -0.00037 0.00018
K5 -0.00002 0.00015 -0.00067
K6 -0.00009 -0.00008 -0.00014
K7 0.00003 0.00001 0.00014
K8 0.00032 0.00011 0.00001
K9 0.00009 -0.00008 -0.00005
K10 -0.00393 0.01447 0.01811
K11 -0.00003 -0.00011 -0.00012
K12 0.00018 0.00024 0.00015
As1 -0.00017 -0.00074 -0.00067
As2 -0.00002 0.00039 -0.00015
As3 0.00112 -0.00011 0.00079
As4 -0.00004 0.00026 0.00027
As5 0.00011 0.00008 0.00025
As6 -0.00007 0.00066 0.00022
As7 0.00055 -0.00010 0.00058
As8 -0.00014 0.00041 0.00002
As9 -0.00146 -0.00110 0.00076
As10 -0.00064 -0.00054 -0.00086
As11 0.00021 -0.00057 -0.00068
As12 -0.00090 0.00077 -0.00009
Po1 -0.00006 0.00025 0.00033
Po2 0.00778 -0.00228 -0.00292
Po3 -0.00024 0.00070 -0.00020
Po4 0.00010 -0.00022 -0.00022
Po5 0.00006 0.00010 -0.00020
Po6 0.00073 0.00033 -0.00054
Po7 -0.00078 -0.00123 0.00001
Po8 0.00037 -0.00014 -0.00048
Po9 0.00002 0.00034 -0.00038
Po10 -0.00121 -0.00500 -0.00136
Po11 0.00014 -0.00010 0.00032
Po12 -0.00108 -0.00051 0.00078
Po13 -0.00017 0.00089 0.00054
Po14 0.00010 -0.00034 -0.00058
Po15 0.00007 -0.00006 0.00007
Po16 0.00023 0.00010 0.00001
Po17 -0.00089 -0.00148 -0.00148
Po18 0.00009 -0.00003 0.00002
Po19 0.00028 0.00027 -0.00006
Po20 0.00007 0.00042 0.00010
Po21 -0.00337 -0.00013 0.00030
Po22 -0.00017 0.00005 0.00006
Po23 -0.00049 0.00010 0.00018
Po24 0.00002 0.00011 0.00002
Po25 0.00012 0.00034 -0.00064
Po26 0.00315 -0.00492 -0.01256
Po27 0.00019 0.00012 -0.00013
Po28 -0.00057 -0.00018 0.00124
Po29 0.00022 0.00003 0.00022
Po30 0.00054 -0.00245 0.00108
Po31 -0.00009 0.00060 -0.00023
Po32 0.00004 -0.00037 0.00047
Po33 0.00038 -0.00035 -0.00026
Po34 0.00009 0.00051 -0.00043
Po35 -0.00011 -0.00016 0.00020
Po36 0.00014 0.00056 -0.00017

K11 moved by 0.01500 -0.00006 -0.00023; energy -685347.285090
K1 -0.00029 0.00017 -0.00031
K2 0.00013 -0.00003 -0.00032
K3 -0.00005 0.00011 0.00009
K4 0.00001 -0.00032 0.00003
K5 -0.00006 -0.00007 -0.00014
K6 -0.00023 -0.00007 0.00004
K7 0.00000 -0.00008 -0.00002
K8 0.00051 0.00007 -0.00005
K9 0.00030 0.00001 0.00008
K10 0.00011 -0.00022 0.00019
K11 -0.02878 -0.00333 0.00533
K12 0.00023 0.00023 0.00077
As1 0.00002 0.00002 -0.00009
As2 0.00029 0.00049 0.00025
As3 0.00049 -0.00041 0.00029
As4 0.00039 0.00049 0.00048
As5 -0.00027 -0.00003 0.00044
As6 0.00226 0.00347 0.00047
As7 0.00051 -0.00066 -0.00017
As8 -0.00019 -0.00007 -0.00006
As9 0.00007 -0.00005 0.00014
As10 -0.00009 -0.00013 -0.00044
As11 -0.00001 -0.00034 -0.00066
As12 -0.00097 -0.00053 -0.00008
Po1 0.01004 -0.00190 -0.00595
Po2 0.00039 0.00020 -0.00027
Po3 0.00026 0.00036 -0.00027
Po4 -0.00016 -0.00015 -0.00020
Po5 -0.00012 0.00018 -0.00032
Po6 0.00837 -0.00067 0.00193
Po7 -0.00040 -0.00086 -0.00002
Po8 0.00013 -0.00026 0.00010
Po9 -0.00024 0.00032 -0.00035
Po10 -0.00087 0.00050 0.00112
Po11 0.00022 -0.00016 -0.00004
Po12 -0.00027 -0.00024 0.00011
Po13 -0.00012 0.00102 -0.00080
Po14 -0.00042 -0.00094 -0.00089
Po15 0.00012 -0.00073 0.00066
Po16 0.00017 0.00017 0.00014
Po17 0.00006 0.00140 0.00056
Po18 0.00006 -0.00049 0.00093
Po19 0.00031 0.00013 0.00009
Po20 -0.00021 -0.00045 0.00099
Po21 -0.00002 0.00013 -0.00005
Po22 0.00014 -0.00042 -0.00107
Po23 -0.00019 -0.00006 0.00005
Po24 -0.00006 0.00022 -0.00002
Po25 -0.00016 0.00011 -0.00074
Po26 -0.00005 -0.00034 0.00002
Po27 -0.00003 0.00030 -0.00023
Po28 -0.00039 -0.00004 0.00005
Po29 0.00031 -0.00024 -0.00020
Po30 0.00010 0.00001 -0.00017
Po31 0.00050 -0.00106 -0.00323
Po32 0.00410 -0.00212 0.00313
Po33 0.00460 0.00493 -0.00062
Po34 -0.00023 0.00032 0.00013
Po35 0.00000 0.00160 -0.00055
Po36 -0.00031 0.00048 -0.00026

K11 moved by -0.01500 0.00006 0.00023; energy -685347.285055
K1 -0.00038 0.00019 -0.00006
K2 -0.00031 0.00006 -0.00018
K3 -0.00006 0.00007 0.00002
K4 0.00019 -0.00024 0.00010
K5 0.00012 -0.00014 -0.00027
K6 -0.00005 -0.00004 -0.00027
K7 -0.00006 -0.00004 0.00011
K8 0.00011 0.00008 0.00012
K9 0.00015 0.00006 -0.00006
K10 0.00018 -0.00029 0.00027
K11 0.02849 0.00335 -0.00515
K12 0.00005 0.00021 -0.00037
As1 -0.00047 -0.00142 -0.00130
As2 -0.00054 0.00021 -0.00059
As3 0.00002 0.00016 -0.00035
As4 -0.00013 0.00006 0.00057
As5 0.00062 0.00024 0.00005
As6 -0.00222 -0.00221 0.00012
As7 0.00086 0.00106 0.00091
As8 -0.00005 0.00003 -0.00005
As9 0.00013 0.00029 0.00008
As10 -0.00001 -0.00009 -0.00031
As11 0.00017 -0.00024 -0.00009
As12 -0.00091 0.00014 0.00000
Po1 -0.00974 0.00226 0.00648
Po2 0.00030 -0.00009 0.00007
Po3 -0.00027 0.00028 0.00005
Po4 -0.00004 -0.00043 -0.00009
Po5 0.00008 0.00022 0.00013
Po6 -0.00842 0.00134 -0.00172
Po7 -0.00024 -0.00069 -0.00044
Po8 0.00049 0.00014 -0.00145
Po9 0.00024 0.00001 0.00036
Po10 0.00015 -0.00101 -0.00057
Po11 -0.00001 0.00008 0.00035
Po12 -0.00058 -0.00008 -0.00017
Po13 -0.00008 -0.00003 0.00157
Po14 0.00065 0.00037 -0.00032
Po15 0.00021 0.00018 -0.00023
Po16 -0.00016 0.00017 0.00004
Po17 0.00044 -0.00142 -0.00061
Po18 0.00013 0.00035 -0.00076
Po19 0.00008 0.00019 -0.00017
Po20 0.00034 0.00126 -0.00148
Po21 0.00009 -0.00036 0.00062
Po22 -0.00024 0.00044 0.00085
Po23 -0.00010 -0.00008 -0.00009
Po24 -0.00006 0.00016 0.00040
Po25 -0.00029 -0.00025 0.00044
Po26 -0.00016 -0.00027 -0.00011
Po27 0.00020 -0.00004 0.00032
Po28 -0.00006 -0.00049 0.00013
Po29 0.00003 0.00001 0.00015
Po30 0.00006 -0.00022 0.00045
Po31 -0.00069 0.00193 0.00335
Po32 -0.00386 0.00150 -0.00263
Po33 -0.00477 -0.00540 0.00106
Po34 -0.00016 -0.00004 -0.00031
Po35 -0.00009 -0.00184 0.00087
Po36 0.00065 0.00035 0.00018

K11 moved by 0.00286 0.01472 -0.00015; energy -685347.285101
K1 -0.00034 0.00018 -0.00019
K2 -0.00014 -0.00002 -0.00019
K3 -0.00001 0.00010 0.00008
K4 0.00004 -0.00028 -0.00020
K5 0.00003 0.00017 -0.00023
K6 -0.00017 0.00007 0.00001
K7 -0.00008 -0.00003 0.00005
K8 0.00034 0.00010 -0.00004
K9 0.00024 0.00002 -0.00003
K10 0.00017 -0.00028 0.00026
K11 -0.00892 -0.02629 -0.00215
K12 0.00010 -0.00002 0.00021
As1 0.00017 -0.00058 -0.00073
As2 -0.00013 0.00027 -0.00035
As3 0.00043 -0.00028 0.00032
As4 0.00021 0.00042 0.00059
As5 0.00013 0.00046 0.00053
As6 0.00361 0.00266 0.00122
As7 0.00045 0.00046 0.00064
As8 -0.00020 0.00007 -0.00004
As9 0.00027 -0.00004 0.00026
As10 -0.00015 -0.00011 -0.00034
As11 -0.00004 -0.00033 -0.00090
As12 -0.00136 0.00044 -0.00035
Po1 -0.00011 -0.00020 0.00055
Po2 0.00034 0.00004 -0.00005
Po3 0.00031 0.00020 -0.00060
Po4 -0.00021 -0.00024 -0.00021
Po5 -0.00017 0.00024 -0.00003
Po6 0.00039 -0.00039 0.00002
Po7 -0.00031 -0.00065 -0.00038
Po8 0.00016 -0.00048 -0.00015
Po9 0.00002 0.00005 -0.00021
Po10 0.00019 0.00010 0.00080
Po11 -0.00030 -0.00014 0.00054
Po12 -0.00042 -0.00023 0.00017
Po13 -0.00018 0.00119 -0.00078
Po14 -0.00077 -0.00091 -0.00093
Po15 -0.00023 0.00105 0.00025
Po16 0.00003 0.00010 0.00011
Po17 0.00152 0.00743 0.00396
Po18 0.00010 -0.00056 0.00040
Po19 0.00019 0.00007 -0.00015
Po20 -0.00006 0.00037 -0.00007
Po21 -0.00052 -0.00026 0.00017
Po22 0.00008 0.00015 0.00007
Po23 -0.00009 0.00002 0.00012
Po24 -0.00003 0.00008 0.00018
Po25 -0.00020 -0.00006 -0.00028
Po26 -0.00011 -0.00040 0.00020
Po27 0.00005 0.00016 -0.00029
Po28 -0.00066 -0.00004 -0.00033
Po29 0.00039 -0.00008 -0.00009
Po30 0.00021 -0.00018 0.00009
Po31 -0.00116 0.00198 0.00467
Po32 -0.00087 -0.00008 -0.00016
Po33 0.00590 0.00495 -0.00137
Po34 -0.00020 0.00016 -0.00004
Po35 0.00192 0.00870 -0.00441
Po36 0.00020 0.00068 -0.00020

K11 moved by -0.00286 -0.01472 0.00015; energy -685347.285063
K1 -0.00033 0.00018 -0.00018
K2 -0.00005 0.00005 -0.00030
K3 -0.00010 0.00008 0.00003
K4 0.00016 -0.00028 0.00033
K5 0.00003 -0.00038 -0.00019
K6 -0.00011 -0.00018 -0.00024
K7 0.00002 -0.00009 0.00005
K8 0.00028 0.00004 0.00011
K9 0.00021 0.00004 0.00006
K10 0.00012 -0.00022 0.00020
K11 0.00895 0.02621 0.00222
K12 0.00018 0.00046 0.00018
As1 -0.00063 -0.00083 -0.00065
As2 -0.00011 0.00043 0.00002
As3 0.00008 0.00002 -0.00038
As4 0.00005 0.00012 0.00046
As5 0.00021 -0.00025 -0.00004
As6 -0.00352 -0.00140 -0.00062
As7 0.00091 -0.00005 0.00010
As8 -0.00004 -0.00011 -0.00006
As9 -0.00007 0.00027 -0.00004
As10 0.00004 -0.00010 -0.00041
As11 0.00021 -0.00026 0.00016
As12 -0.00052 -0.00084 0.00027
Po1 -0.00009 0.00064 0.00028
Po2 0.00035 0.00006 -0.00015
Po3 -0.00032 0.00044 0.00037
Po4 0.00001 -0.00034 -0.00008
Po5 0.00012 0.00016 -0.00016
Po6 -0.00001 0.00096 0.00031
Po7 -0.00033 -0.00090 -0.00009
Po8 0.00046 0.00036 -0.00120
Po9 -0.00002 0.00028 0.00022
Po10 -0.00091 -0.00060 -0.00024
Po11 0.00051 0.00006 -0.00023
Po12 -0.00042 -0.00008 -0.00023
Po13 -0.00002 -0.00020 0.00155
Po14 0.00100 0.00034 -0.00029
Po15 0.00055 -0.00158 0.00019
Po16 -0.00001 0.00024 0.00006
Po17 -0.00107 -0.00783 -0.00420
Po18 0.00009 0.00042 -0.00022
Po19 0.00020 0.00024 0.00007
Po20 0.00019 0.00043 -0.00041
Po21 0.00060 0.00002 0.00040
Po22 -0.00017 -0.00013 -0.00029
Po23 -0.00020 -0.00016 -0.00016
Po24 -0.00009 0.00030 0.00019
Po25 -0.00024 -0.00007 -0.00003
Po26 -0.00010 -0.00021 -0.00030
Po27 0.00012 0.00010 0.00038
Po28 0.00021 -0.00049 0.00051
Po29 -0.00005 -0.00014 0.00004
Po30 -0.00005 -0.00003 0.00019
Po31 0.00092 -0.00110 -0.00446
Po32 0.00098 -0.00045 0.00060
Po33 -0.00621 -0.00546 0.00184
Po34 -0.00019 0.00012 -0.00015
Po35 -0.00189 -0.00851 0.00451
Po36 0.00015 0.00016 0.00012

K11 moved by 0.00065 0.00610 0.01369; energy -685347.285157
K1 -0.00036 0.00021 -0.00010
K2 -0.00014 0.00008 -0.00028
K3 -0.00007 0.00007 0.00010
K4 0.00014 -0.00051 0.00043
K5 0.00011 0.00001 -0.00032
K6 -0.00001 0.00004 -0.00005
K7 -0.00003 -0.00005 0.00009
K8 0.00026 0.00001 -0.00004
K9 0.00018 0.00003 0.00003
K10 0.00013 -0.00022 0.00031
K11 0.00186 -0.01395 -0.01574
K12 0.00066 0.00005 0.00106
As1 -0.00026 -0.00125 -0.00067
As2 -0.00010 0.00027 -0.00028
As3 0.00083 -0.00104 0.00104
As4 -0.00001 0.00041 0.00074
As5 0.00089 0.00064 0.00061
As6 0.00142 0.00188 -0.00046
As7 0.00023 0.00006 0.00015
As8 -0.00017 0.00002 -0.00009
As9 0.00013 0.00002 0.00017
As10 0.00005 -0.00001 -0.00039
As11 0.00018 -0.00026 -0.00015
As12 -0.00155 0.00005 -0.00034
Po1 -0.00548 0.00150 0.00285
Po2 0.00035 0.00007 -0.00009
Po3 -0.00004 0.00032 0.00002
Po4 -0.00018 -0.00011 -0.00006
Po5 -0.00003 0.00018 -0.00016
Po6 0.00241 -0.00034 0.00026
Po7 -0.00036 -0.00049 -0.00061
Po8 0.00040 -0.00049 -0.00063
Po9 -0.00030 0.00007 -0.00016
Po10 -0.00014 0.00093 0.00070
Po11 -0.00011 -0.00023 0.00050
Po12 -0.00063 -0.00007 0.00019
Po13 -0.00018 0.00085 -0.00015
Po14 -0.00033 -0.00068 -0.00046
Po15 -0.00012 0.00131 -0.00114
Po16 -0.00008 0.00008 -0.00003
Po17 0.00144 0.00594 0.00276
Po18 0.00012 -0.00021 0.00034
Po19 0.00032 0.00008 -0.00010
Po20 0.00002 0.00047 -0.00010
Po21 -0.00030 -0.00023 0.00038
Po22 0.00024 -0.00010 -0.00024
Po23 -0.00020 -0.00009 -0.00004
Po24 0.00018 -0.00025 0.00041
Po25 -0.00020 -0.00008 -0.00022
Po26 -0.00009 -0.00052 0.00027
Po27 0.00006 0.00020 -0.00002
Po28 -0.00017 -0.00017 0.00008
Po29 -0.00001 0.00002 -0.00001
Po30 0.00015 -0.00032 0.00028
Po31 -0.00327 0.00533 0.01000
Po32 0.00128 -0.00004 0.00066
Po33 0.00092 0.00013 -0.00085
Po34 -0.00017 0.00021 -0.00016
Po35 0.00004 -0.00021 -0.00034
Po36 0.00010 0.00034 0.00005

K11 moved by -0.00065 -0.00610 -0.01369; energy -685347.285124
K1 -0.00031 0.00015 -0.00027
K2 -0.00005 -0.00005 -0.00022
K3 -0.00004 0.00010 0.00001
K4 0.00006 -0.00005 -0.00031
K5 -0.00005 -0.00022 -0.00009
K6 -0.00026 -0.00014 -0.00018
K7 -0.00002 -0.00006 0.00001
K8 0.00036 0.00013 0.00010
K9 0.00027 0.00003 0.00000
K10 0.00015 -0.00029 0.00015
K11 -0.00192 0.01371 0.01529
K12 -0.00037 0.00039 -0.00065
As1 -0.00021 -0.00016 -0.00071
As2 -0.00014 0.00043 -0.00005
As3 -0.00032 0.00079 -0.00112
As4 0.00028 0.00014 0.00031
As5 -0.00056 -0.00044 -0.00010
As6 -0.00142 -0.00069 0.00102
As7 0.00113 0.00034 0.00059
As8 -0.00007 -0.00006 -0.00002
As9 0.00007 0.00021 0.00004
As10 -0.00015 -0.00020 -0.00035
As11 -0.00002 -0.00032 -0.00060
As12 -0.00033 -0.00044 0.00026
Po1 0.00542 -0.00106 -0.00205
Po2 0.00033 0.00003 -0.00010
Po3 0.00003 0.00032 -0.00024
Po4 -0.00002 -0.00047 -0.00023
Po5 -0.00002 0.00021 -0.00002
Po6 -0.00206 0.00093 0.00008
Po7 -0.00028 -0.00106 0.00014
Po8 0.00022 0.00037 -0.00071
Po9 0.00031 0.00026 0.00018
Po10 -0.00061 -0.00146 -0.00017
Po11 0.00033 0.00015 -0.00019
Po12 -0.00021 -0.00025 -0.00026
Po13 -0.00002 0.00015 0.00092
Po14 0.00056 0.00012 -0.00074
Po15 0.00044 -0.00183 0.00155
Po16 0.00009 0.00026 0.00020
Po17 -0.00097 -0.00623 -0.00290
Po18 0.00006 0.00007 -0.00017
Po19 0.00007 0.00024 0.00002
Po20 0.00011 0.00033 -0.00037
Po21 0.00038 -0.00001 0.00020
Po22 -0.00034 0.00012 0.00003
Po23 -0.00008 -0.00004 0.00000
Po24 -0.00031 0.00063 -0.00002
Po25 -0.00025 -0.00005 -0.00009
Po26 -0.00012 -0.00009 -0.00037
Po27 0.00011 0.00005 0.00011
Po28 -0.00028 -0.00036 0.00009
Po29 0.00034 -0.00025 -0.00003
Po30 0.00001 0.00011 0.00000
Po31 0.00293 -0.00417 -0.00943
Po32 -0.00119 -0.00049 -0.00023
Po33 -0.00096 -0.00037 0.00123
Po34 -0.00021 0.00008 -0.00003
Po35 -0.00013 -0.00005 0.00068
Po36 0.00024 0.00050 -0.00013

K12 moved by 0.01500 -0.00006 -0.00023; energy -685347.285084
K1 -0.00035 0.00024 -0.00024
K2 0.00000 -0.00001 -0.00024
K3 0.00015 0.00005 0.00006
K4 0.00012 -0.00027 -0.00001
K5 -0.00007 -0.00005 -0.00007
K6 -0.00028 0.00000 -0.00005
K7 -0.00011 -0.00012 0.00012
K8 0.00035 0.00006 0.00001
K9 0.00052 -0.00008 -0.00001
K10 0.00014 -0.00024 0.00018
K11 0.00003 -0.00013 0.00053
K12 -0.02396 -0.00355 0.00408
As1 -0.00021 -0.00067 -0.00076
As2 -0.00012 0.00027 -0.00017
As3 0.00020 -0.00012 0.00001
As4 0.00019 0.00021 0.00049
As5 -0.00031 -0.00049 0.00007
As6 -0.00011 0.00048 -0.00006
As7 0.00114 0.00011 0.00036
As8 0.00013 -0.00039 0.00034
As9 0.00036 0.00012 0.00042
As10 0.00024 0.00027 0.00032
As11 0.00233 0.00225 -0.00045
As12 -0.00112 -0.00013 0.00004
Po1 -0.00008 0.00033 0.00048
Po2 0.00031 0.00005 -0.00029
Po3 0.00028 -0.00002 0.00010
Po4 0.00031 -0.00046 -0.00038
Po5 -0.00012 0.00033 -0.00024
Po6 0.00016 0.00038 0.00002
Po7 -0.00034 -0.00091 0.00001
Po8 0.00013 0.00007 -0.00092
Po9 -0.00005 0.00024 -0.00017
Po10 -0.00032 -0.00028 0.00022
Po11 0.00011 0.00010 0.00015
Po12 -0.00031 -0.00033 0.00005
Po13 -0.00044 -0.00022 0.00066
Po14 0.00008 -0.00057 -0.00054
Po15 0.00041 -0.00178 0.00170
Po16 -0.00035 0.00114 0.00045
Po17 0.00031 -0.00003 -0.00004
Po18 0.00339 0.00411 -0.00082
Po19 0.00037 0.00017 0.00020
Po20 0.00004 0.00026 -0.00001
Po21 0.00001 0.00023 0.00021
Po22 0.00021 0.00001 -0.00051
Po23 -0.00088 0.00041 0.00064
Po24 -0.00062 0.00104 -0.00029
Po25 -0.00025 -0.00020 -0.00013
Po26 0.00678 -0.00265 -0.00527
Po27 0.00990 0.00063 0.00265
Po28 -0.00037 -0.00038 -0.00004
Po29 0.00052 -0.00071 -0.00095
Po30 -0.00011 0.00082 -0.00079
Po31 0.00279 -0.00021 0.00099
Po32 -0.00084 -0.00130 -0.00255
Po33 -0.00026 -0.00019 0.00061
Po34 -0.00015 0.00202 -0.00087
Po35 0.00002 -0.00006 0.00026
Po36 0.00014 0.00016 0.00045

K12 moved by -0.01500 0.00006 0.00023; energy -685347.285130
K1 -0.00032 0.00012 -0.00014
K2 -0.00019 0.00004 -0.00026
K3 -0.00027 0.00012 0.00005
K4 0.00008 -0.00030 0.00013
K5 0.00013 -0.00016 -0.00034
K6 0.00001 -0.00011 -0.00018
K7 0.00005 0.00000 -0.00003
K8 0.00027 0.00009 0.00006
K9 -0.00007 0.00014 0.00004
K10 0.00015 -0.00026 0.00027
K11 -0.00014 -0.00004 -0.00060
K12 0.02415 0.00380 -0.00395
As1 -0.00025 -0.00073 -0.00063
As2 -0.00012 0.00043 -0.00018
As3 0.00031 -0.00013 -0.00007
As4 0.00006 0.00033 0.00056
As5 0.00067 0.00069 0.00043
As6 0.00011 0.00069 0.00062
As7 0.00023 0.00029 0.00038
As8 -0.00037 0.00035 -0.00044
As9 -0.00016 0.00012 -0.00021
As10 -0.00034 -0.00047 -0.00107
As11 -0.00221 -0.00293 -0.00031
As12 -0.00075 -0.00026 -0.00012
Po1 -0.00007 0.00010 0.00032
Po2 0.00038 0.00005 0.00010
Po3 -0.00029 0.00067 -0.00032
Po4 -0.00051 -0.00012 0.00009
Po5 0.00007 0.00007 0.00006
Po6 0.00017 0.00020 0.00030
Po7 -0.00030 -0.00063 -0.00049
Po8 0.00049 -0.00020 -0.00042
Po9 0.00006 0.00009 0.00018
Po10 -0.00040 -0.00022 0.00034
Po11 0.00011 -0.00018 0.00016
Po12 -0.00054 0.00001 -0.00012
Po13 0.00024 0.00123 0.00011
Po14 0.00015 0.00000 -0.00067
Po15 -0.00009 0.00125 -0.00128
Po16 0.00035 -0.00084 -0.00029
Po17 0.00018 -0.00004 -0.00003
Po18 -0.00311 -0.00412 0.00096
Po19 0.00002 0.00015 -0.00027
Po20 0.00010 0.00055 -0.00047
Po21 0.00007 -0.00046 0.00036
Po22 -0.00031 0.00002 0.00030
Po23 0.00059 -0.00054 -0.00067
Po24 0.00050 -0.00067 0.00068
Po25 -0.00019 0.00007 -0.00017
Po26 -0.00731 0.00211 0.00542
Po27 -0.00925 -0.00035 -0.00243
Po28 -0.00008 -0.00015 0.00021
Po29 -0.00018 0.00049 0.00091
Po30 0.00027 -0.00102 0.00107
Po31 -0.00312 0.00116 -0.00092
Po32 0.00090 0.00077 0.00300
Po33 0.00019 -0.00008 -0.00023
Po34 -0.00023 -0.00173 0.00068
Po35 -0.00009 -0.00016 0.00005
Po36 0.00021 0.00068 -0.00052

K12 moved by 0.00286 0.01472 -0.00015; energy -685347.285088
K1 -0.00030 0.00020 -0.00010
K2 -0.00013 0.00003 -0.00020
K3 0.00003 0.00004 0.00013
K4 0.00009 -0.00027 0.00004
K5 0.00001 0.00002 -0.00013
K6 -0.00013 0.00027 -0.00013
K7 -0.00011 -0.00004 -0.00023
K8 0.00030 0.00008 0.00000
K9 0.00021 0.00005 -0.00009
K10 0.00016 -0.00025 0.00020
K11 -0.00003 -0.00033 -0.00001
K12 -0.00824 -0.02100 -0.00177
As1 -0.00027 -0.00084 -0.00061
As2 0.00001 0.00027 -0.00009
As3 0.00018 -0.00006 0.00005
As4 -0.00014 0.00030 0.00093
As5 -0.00013 0.00079 -0.00059
As6 0.00007 0.00060 -0.00011
As7 0.00093 0.00034 0.00035
As8 0.00003 -0.00014 0.00022
As9 0.00015 -0.00001 0.00008
As10 0.00027 0.00004 -0.00039
As11 0.00305 0.00106 0.00028
As12 -0.00092 -0.00005 0.00008
Po1 0.00001 0.00027 0.00015
Po2 0.00024 -0.00006 0.00003
Po3 -0.00001 0.00037 -0.00028
Po4 -0.00069 -0.00039 0.00025
Po5 -0.00041 0.00033 -0.00044
Po6 0.00006 0.00032 0.00014
Po7 -0.00023 -0.00070 -0.00045
Po8 0.00039 -0.00017 -0.00092
Po9 -0.00016 0.00023 -0.00013
Po10 0.00001 -0.00038 0.00004
Po11 0.00004 -0.00009 0.00015
Po12 -0.00113 -0.00031 0.00048
Po13 -0.00070 0.00014 0.00029
Po14 -0.00021 -0.00024 -0.00068
Po15 0.00020 0.00041 -0.00029
Po16 0.00087 0.00790 0.00409
Po17 0.00030 -0.00010 0.00002
Po18 0.00459 0.00366 -0.00105
Po19 0.00017 0.00006 -0.00006
Po20 0.00003 0.00027 -0.00006
Po21 -0.00006 -0.00012 0.00044
Po22 0.00028 0.00006 -0.00046
Po23 0.00023 0.00035 0.00051
Po24 0.00004 -0.00015 0.00022
Po25 -0.00019 0.00007 -0.00026
Po26 -0.00059 -0.00048 0.00042
Po27 0.00186 -0.00025 0.00068
Po28 -0.00018 -0.00032 -0.00001
Po29 0.00040 -0.00019 -0.00018
Po30 0.00043 -0.00010 -0.00014
Po31 -0.00131 0.00046 -0.00036
Po32 -0.00111 -0.00030 0.00391
Po33 -0.00017 -0.00034 0.00035
Po34 0.00192 0.00669 -0.00439
Po35 -0.00014 -0.00011 0.00020
Po36 0.00020 0.00207 -0.00009

K12 moved by -0.00286 -0.01472 0.00015; energy -685347.285153
K1 -0.00037 0.00016 -0.00027
K2 -0.00006 -0.00001 -0.00030
K3 -0.00015 0.00014 -0.00002
K4 0.00011 -0.00030 0.00009
K5 0.00005 -0.00023 -0.00028
K6 -0.00014 -0.00038 -0.00009
K7 0.00006 -0.00007 0.00033
K8 0.00032 0.00006 0.00007
K9 0.00024 0.00001 0.00012
K10 0.00012 -0.00025 0.00026
K11 -0.00008 0.00016 -0.00006
K12 0.00847 0.02139 0.00194
As1 -0.00018 -0.00056 -0.00077
As2 -0.00025 0.00043 -0.00025
As3 0.00033 -0.00020 -0.00012
As4 0.00040 0.00024 0.00012
As5 0.00049 -0.00057 0.00107
As6 -0.00007 0.00057 0.00068
As7 0.00044 0.00007 0.00040
As8 -0.00027 0.00010 -0.00033
As9 0.00004 0.00025 0.00013
As10 -0.00037 -0.00025 -0.00036
As11 -0.00297 -0.00170 -0.00105
As12 -0.00096 -0.00034 -0.00015
Po1 -0.00016 0.00016 0.00066
Po2 0.00045 0.00016 -0.00022
Po3 0.00001 0.00027 0.00006
Po4 0.00050 -0.00018 -0.00054
Po5 0.00036 0.00006 0.00025
Po6 0.00028 0.00025 0.00018
Po7 -0.00041 -0.00085 -0.00002
Po8 0.00023 0.00005 -0.00043
Po9 0.00017 0.00009 0.00015
Po10 -0.00072 -0.00013 0.00052
Po11 0.00017 0.00001 0.00016
Po12 0.00028 0.00000 -0.00055
Po13 0.00051 0.00086 0.00049
Po14 0.00044 -0.00032 -0.00052
Po15 0.00013 -0.00096 0.00072
Po16 -0.00084 -0.00722 -0.00374
Po17 0.00019 0.00004 -0.00009
Po18 -0.00422 -0.00364 0.00117
Po19 0.00021 0.00026 -0.00002
Po20 0.00010 0.00053 -0.00042
Po21 0.00014 -0.00012 0.00013
Po22 -0.00038 -0.00003 0.00025
Po23 -0.00051 -0.00049 -0.00054
Po24 -0.00017 0.00053 0.00016
Po25 -0.00025 -0.00019 -0.00004
Po26 0.00042 -0.00015 -0.00054
Po27 -0.00172 0.00049 -0.00060
Po28 -0.00027 -0.00021 0.00018
Po29 -0.00007 -0.00004 0.00014
Po30 -0.00027 -0.00010 0.00042
Po31 0.00106 0.00041 0.00047
Po32 0.00122 -0.00022 -0.00351
Po33 0.00011 0.00007 0.00002
Po34 -0.00242 -0.00675 0.00440
Po35 0.00006 -0.00011 0.00011
Po36 0.00016 -0.00131 0.00000

K12 moved by 0.00065 0.00610 0.01369; energy -685347.285156
K1 -0.00035 0.00023 -0.00005
K2 -0.00028 -0.00002 -0.00016
K3 -0.00006 0.00012 0.00003
K4 0.00010 -0.00030 0.00009
K5 0.00009 -0.00006 -0.00020
K6 -0.00007 0.00006 -0.00022
K7 0.00001 -0.00030 0.00061
K8 0.00025 0.00009 0.00006
K9 0.00013 -0.00002 -0.00010
K10 0.00018 -0.00024 0.00026
K11 0.00048 -0.00027 0.00082
K12 0.00103 -0.01099 -0.01220
As1 -0.00011 -0.00066 -0.00079
As2 -0.00009 0.00030 -0.00009
As3 0.00023 -0.00015 -0.00001
As4 -0.00004 0.00024 0.00058
As5 -0.00063 -0.00005 -0.00060
As6 -0.00004 0.00060 0.00033
As7 0.00096 0.00087 0.00068
As8 0.00040 -0.00075 0.00078
As9 0.00013 0.00012 0.00000
As10 0.00001 -0.00045 -0.00066
As11 0.00102 0.00058 -0.00128
As12 -0.00068 0.00001 -0.00006
Po1 0.00003 -0.00001 0.00053
Po2 0.00010 -0.00011 -0.00012
Po3 -0.00024 0.00055 -0.00035
Po4 -0.00040 -0.00042 0.00008
Po5 0.00001 0.00026 -0.00010
Po6 0.00012 0.00044 0.00017
Po7 -0.00015 -0.00054 -0.00068
Po8 0.00030 -0.00011 -0.00070
Po9 -0.00008 0.00009 0.00001
Po10 -0.00028 -0.00038 0.00007
Po11 0.00023 0.00008 0.00023
Po12 -0.00087 -0.00014 0.00033
Po13 -0.00036 0.00028 0.00063
Po14 0.00011 -0.00024 -0.00054
Po15 0.00026 -0.00030 0.00037
Po16 0.00060 0.00625 0.00272
Po17 0.00033 -0.00017 -0.00003
Po18 0.00098 0.00053 -0.00089
Po19 -0.00001 -0.00013 -0.00022
Po20 0.00010 0.00030 -0.00012
Po21 -0.00019 -0.00018 0.00080
Po22 -0.00022 0.00009 -0.00008
Po23 0.00010 0.00083 0.00021
Po24 -0.00023 0.00018 0.00018
Po25 -0.00027 0.00000 -0.00022
Po26 -0.00503 0.00156 0.00284
Po27 0.00324 0.00025 0.00061
Po28 -0.00026 -0.00031 0.00002
Po29 0.00044 -0.00036 -0.00019
Po30 0.00031 -0.00058 0.00093
Po31 0.00061 0.00051 0.00023
Po32 -0.00224 0.00196 0.00632
Po33 -0.00006 -0.00024 0.00040
Po34 0.00000 -0.00034 -0.00068
Po35 -0.00003 -0.00004 0.00007
Po36 0.00044 0.00146 -0.00061

K12 moved by -0.00065 -0.00610 -0.01369; energy -685347.285181
K1 -0.00032 0.00014 -0.00032
K2 0.00010 0.00004 -0.00034
K3 -0.00006 0.00006 0.00008
K4 0.00010 -0.00026 0.00004
K5 -0.00004 -0.00015 -0.00021
K6 -0.00021 -0.00017 -0.00001
K7 -0.00007 0.00019 -0.00051
K8 0.00037 0.00005 0.00001
K9 0.00032 0.00008 0.00013
K10 0.00011 -0.00026 0.00020
K11 -0.00061 0.00010 -0.00090
K12 -0.00076 0.01136 0.01280
As1 -0.00035 -0.00074 -0.00060
As2 -0.00014 0.00040 -0.00025
As3 0.00028 -0.00011 -0.00005
As4 0.00029 0.00030 0.00047
As5 0.00099 0.00026 0.00109
As6 0.00003 0.00057 0.00024
As7 0.00042 -0.00046 0.00006
As8 -0.00064 0.00070 -0.00087
As9 0.00007 0.00012 0.00021
As10 -0.00011 0.00024 -0.00009
As11 -0.00086 -0.00117 0.00055
As12 -0.00120 -0.00040 -0.00001
Po1 -0.00018 0.00045 0.00027
Po2 0.00059 0.00022 -0.00008
Po3 0.00023 0.00009 0.00013
Po4 0.00020 -0.00015 -0.00036
Po5 -0.00006 0.00013 -0.00008
Po6 0.00022 0.00013 0.00015
Po7 -0.00049 -0.00101 0.00021
Po8 0.00032 -0.00001 -0.00065
Po9 0.00008 0.00023 0.00000
Po10 -0.00044 -0.00013 0.00049
Po11 -0.00001 -0.00016 0.00008
Po12 0.00003 -0.00017 -0.00040
Po13 0.00016 0.00072 0.00014
Po14 0.00012 -0.00032 -0.00067
Po15 0.00007 -0.00024 0.00006
Po16 -0.00058 -0.00567 -0.00248
Po17 0.00016 0.00011 -0.00004
Po18 -0.00081 -0.00070 0.00106
Po19 0.00040 0.00045 0.00015
Po20 0.00004 0.00050 -0.00036
Po21 0.00027 -0.00005 -0.00022
Po22 0.00012 -0.00006 -0.00012
Po23 -0.00036 -0.00094 -0.00023
Po24 0.00010 0.00020 0.00020
Po25 -0.00017 -0.00012 -0.00008
Po26 0.00470 -0.00217 -0.00291
Po27 -0.00305 0.00000 -0.00054
Po28 -0.00019 -0.00022 0.00015
Po29 -0.00010 0.00014 0.00015
Po30 -0.00014 0.00038 -0.00065
Po31 -0.00083 0.00036 -0.00010
Po32 0.00243 -0.00266 -0.00617
Po33 0.00000 -0.00003 -0.00002
Po34 -0.00038 0.00066 0.00047
Po35 -0.00005 -0.00018 0.00024
Po36 -0.00010 -0.00065 0.00054

As1 moved by 0.01500 -0.00006 -0.00023; energy -685347.284345
K1 -0.00026 -0.00001 0.00025
K2 -0.00038 -0.00050 -0.00103
K3 0.00019 0.00015 0.00072
K4 0.00048 -0.00028 0.00013
K5 0.00018 -0.00028 -0.00015
K6 -0.00005 0.00003 -0.00026
K7 -0.00008 -0.00007 0.00017
K8 0.00277 0.00367 0.00014
K9 0.00023 0.00013 -0.00003
K10 0.00011 -0.00032 0.00020
K11 0.00018 0.00027 -0.00023
K12 0.00016 0.00017 0.00035
As1 -0.12272 -0.01490 0.01873
As2 -0.00019 0.00049 -0.00054
As3 0.00044 -0.00040 -0.00012
As4 0.00019 -0.00005 0.00085
As5 0.00036 0.00069 0.00026
As6 0.06598 -0.01169 -0.05168
As7 0.00141 0.00113 -0.00038
As8 0.00001 0.00010 -0.00001
As9 0.00063 0.00049 0.00034
As10 -0.00146 0.00046 -0.00109
As11 0.00060 -0.00053 -0.00082
As12 -0.00136 -0.00054 0.00051
Po1 0.02157 0.03201 0.00685
Po2 0.00048 -0.00017 -0.00020
Po3 0.00033 -0.00085 0.00155
Po4 -0.00008 -0.00115 0.00039
Po5 -0.00046 0.00038 0.00071
Po6 0.00351 -0.00147 -0.00187
Po7 -0.00020 -0.00068 -0.00019
Po8 0.00017 -0.00011 -0.00068
Po9 -0.00014 -0.00018 0.00008
Po10 -0.00035 0.00014 0.00029
Po11 0.00036 0.00013 -0.00035
Po12 -0.00024 -0.00038 -0.00034
Po13 0.00000 0.00061 0.00031
Po14 -0.00346 0.00110 0.00390
Po15 0.00011 0.00026 0.00067
Po16 -0.00010 0.00020 0.00070
Po17 0.00091 0.00049 -0.00047
Po18 -0.00281 0.00222 0.00027
Po19 0.00026 0.00010 0.00047
Po20 0.00001 0.00097 -0.00087
Po21 0.00005 -0.00017 0.00016
Po22 0.02199 -0.00712 0.02051
Po23 -0.00023 -0.00018 0.00004
Po24 -0.00026 0.00020 0.00037
Po25 -0.00019 -0.00050 0.00031
Po26 -0.00009 0.00042 -0.00037
Po27 0.00015 -0.00006 0.00030
Po28 -0.00073 -0.00028 -0.00068
Po29 0.00336 -0.00347 0.00366
Po30 0.00025 -0.00071 0.00074
Po31 0.00089 0.00015 -0.00062
Po32 0.00112 0.00206 -0.00295
Po33 0.00011 -0.00029 0.00032
Po34 -0.00067 0.00005 -0.00010
Po35 0.00692 -0.00201 0.00057
Po36 0.00006 0.00007 0.00024

As1 moved by -0.01500 0.00006 0.00023; energy -685347.284376
K1 -0.00041 0.00037 -0.00061
K2 0.00020 0.00054 0.00053
K3 -0.00031 0.00002 -0.00063
K4 -0.00028 -0.00028 -0.00001
K5 -0.00013 0.00007 -0.00026
K6 -0.00022 -0.00014 0.00003
K7 0.00002 -0.00004 -0.00008
K8 -0.00211 -0.00345 -0.00005
K9 0.00022 -0.00007 0.00006
K10 0.00018 -0.00018 0.00025
K11 -0.00029 -0.00045 0.00016
K12 0.00012 0.00027 0.00005
As1 0.12424 0.01364 -0.02368
As2 -0.00005 0.00021 0.00021
As3 0.00007 0.00015 0.00005
As4 0.00007 0.00059 0.00021
As5 0.00000 -0.00047 0.00023
As6 -0.06843 0.01383 0.05489
As7 -0.00003 -0.00070 0.00110
As8 -0.00026 -0.00014 -0.00009
As9 -0.00045 -0.00027 -0.00013
As10 0.00135 -0.00073 0.00033
As11 -0.00045 -0.00005 0.00008
As12 -0.00052 0.00016 -0.00058
Po1 -0.02200 -0.03255 -0.00621
Po2 0.00021 0.00028 0.00002
Po3 -0.00031 0.00150 -0.00185
Po4 -0.00012 0.00057 -0.00067
Po5 0.00040 0.00002 -0.00089
Po6 -0.00311 0.00201 0.00219
Po7 -0.00044 -0.00087 -0.00028
Po8 0.00045 -0.00001 -0.00068
Po9 0.00015 0.00051 -0.00008
Po10 -0.00037 -0.00063 0.00029
Po11 -0.00015 -0.00021 0.00066
Po12 -0.00059 0.00005 0.00026
Po13 -0.00020 0.00038 0.00046
Po14 0.00370 -0.00164 -0.00510
Po15 0.00020 -0.00078 -0.00025
Po16 0.00010 0.00015 -0.00050
Po17 -0.00044 -0.00057 0.00040
Po18 0.00299 -0.00234 -0.00015
Po19 0.00013 0.00021 -0.00054
Po20 0.00014 -0.00015 0.00037
Po21 0.00003 -0.00005 0.00041
Po22 -0.02128 0.00681 -0.01961
Po23 -0.00005 0.00004 -0.00008
Po24 0.00013 0.00018 0.00002
Po25 -0.00025 0.00037 -0.00061
Po26 -0.00012 -0.00103 0.00027
Po27 0.00003 0.00032 -0.00021
Po28 0.00030 -0.00026 0.00089
Po29 -0.00299 0.00327 -0.00368
Po30 -0.00009 0.00049 -0.00047
Po31 -0.00111 0.00072 0.00074
Po32 -0.00102 -0.00255 0.00334
Po33 -0.00018 0.00002 0.00006
Po34 0.00028 0.00024 -0.00008
Po35 -0.00719 0.00187 -0.00019
Po36 0.00029 0.00075 -0.00031

As1 moved by 0.00286 0.01472 -0.00015; energy -685347.284441
K1 -0.00047 0.00028 0.00053
K2 -0.00085 0.00067 -0.00084
K3 -0.00028 0.00014 -0.00041
K4 0.00012 -0.00039 0.00013
K5 -0.00001 -0.00017 -0.00018
K6 0.00008 0.00010 -0.00007
K7 0.00003 0.00001 0.00004
K8 0.00419 0.00295 0.00077
K9 0.00006 0.00002 -0.00005
K10 0.00010 -0.00019 0.00024
K11 0.00067 -0.00004 -0.00068
K12 0.00017 0.00006 0.00033
As1 -0.03757 -0.10464 -0.00763
As2 -0.00013 -0.00006 0.00000
As3 0.00043 -0.00038 -0.00031
As4 0.00029 0.00051 0.00045
As5 0.00017 0.00010 0.00049
As6 0.00123 0.00494 -0.00122
As7 0.00117 0.00266 -0.00148
As8 0.00007 0.00021 0.00007
As9 0.00010 0.00007 0.00027
As10 0.00013 0.00141 0.00009
As11 0.00076 -0.00070 -0.00063
As12 -0.00190 0.00042 0.00041
Po1 0.03775 0.07457 0.01442
Po2 0.00031 -0.00040 0.00012
Po3 0.00064 -0.00008 0.00043
Po4 0.00023 -0.00080 0.00028
Po5 -0.00005 0.00020 -0.00045
Po6 0.00039 0.00107 0.00113
Po7 -0.00020 -0.00036 -0.00081
Po8 0.00025 -0.00007 -0.00050
Po9 0.00019 -0.00037 0.00055
Po10 -0.00065 -0.00023 0.00019
Po11 -0.00015 0.00018 0.00001
Po12 -0.00043 -0.00042 0.00004
Po13 -0.00003 0.00070 0.00026
Po14 -0.00143 0.00571 0.00522
Po15 0.00055 0.00001 -0.00064
Po16 0.00003 0.00009 -0.00005
Po17 0.00093 0.00010 0.00004
Po18 0.00069 0.00074 0.00027
Po19 0.00061 -0.00019 -0.00033
Po20 -0.00015 0.00076 -0.00032
Po21 -0.00024 -0.00001 -0.00020
Po22 -0.00459 0.00918 -0.00819
Po23 -0.00029 -0.00005 -0.00007
Po24 -0.00009 -0.00002 0.00035
Po25 -0.00008 -0.00011 -0.00016
Po26 -0.00016 -0.00017 -0.00037
Po27 -0.00013 0.00019 -0.00013
Po28 -0.00020 -0.00024 0.00034
Po29 -0.00013 -0.00221 -0.00036
Po30 -0.00046 -0.00023 0.00016
Po31 0.00032 0.00028 -0.00015
Po32 0.00208 0.00347 -0.00268
Po33 0.00013 -0.00017 0.00027
Po34 -0.00034 -0.00019 -0.00062
Po35 -0.00320 0.00109 0.00084
Po36 -0.00066 -0.00002 0.00079

As1 moved by -0.00286 -0.01472 0.00015; energy -685347.284465
K1 -0.00021 0.00008 -0.00091
K2 0.00067 -0.00065 0.00035
K3 0.00016 0.00003 0.00052
K4 0.00008 -0.00017 -0.00001
K5 0.00006 -0.00004 -0.00023
K6 -0.00035 -0.00021 -0.00015
K7 -0.00009 -0.00013 0.00005
K8 -0.00341 -0.00269 -0.00068
K9 0.00039 0.00004 0.00008
K10 0.00018 -0.00031 0.00022
K11 -0.00081 -0.00014 0.00061
K12 0.00011 0.00038 0.00007
As1 0.03916 0.10744 0.00783
As2 -0.00011 0.00075 -0.00033
As3 0.00009 0.00013 0.00024
As4 -0.00003 0.00003 0.00059
As5 0.00018 0.00011 -0.00001
As6 -0.00100 -0.00393 0.00140
As7 0.00019 -0.00226 0.00222
As8 -0.00032 -0.00026 -0.00017
As9 0.00010 0.00017 -0.00006
As10 -0.00020 -0.00165 -0.00081
As11 -0.00061 0.00012 -0.00010
As12 0.00003 -0.00079 -0.00049
Po1 -0.04027 -0.07829 -0.01483
Po2 0.00038 0.00051 -0.00031
Po3 -0.00064 0.00082 -0.00070
Po4 -0.00042 0.00021 -0.00056
Po5 -0.00001 0.00020 0.00028
Po6 -0.00006 -0.00048 -0.00078
Po7 -0.00044 -0.00120 0.00036
Po8 0.00037 -0.00006 -0.00085
Po9 -0.00019 0.00073 -0.00056
Po10 -0.00008 -0.00027 0.00037
Po11 0.00038 -0.00026 0.00030
Po12 -0.00040 0.00009 -0.00011
Po13 -0.00017 0.00029 0.00050
Po14 0.00167 -0.00628 -0.00644
Po15 -0.00022 -0.00057 0.00108
Po16 -0.00003 0.00026 0.00024
Po17 -0.00046 -0.00017 -0.00011
Po18 -0.00044 -0.00092 -0.00007
Po19 -0.00022 0.00051 0.00022
Po20 0.00027 0.00004 -0.00014
Po21 0.00031 -0.00022 0.00077
Po22 0.00444 -0.00910 0.00787
Po23 0.00001 -0.00009 0.00003
Po24 -0.00004 0.00041 0.00003
Po25 -0.00036 -0.00001 -0.00015
Po26 -0.00006 -0.00043 0.00026
Po27 0.00030 0.00009 0.00021
Po28 -0.00027 -0.00029 -0.00018
Po29 0.00044 0.00203 0.00026
Po30 0.00062 -0.00004 0.00014
Po31 -0.00054 0.00061 0.00027
Po32 -0.00204 -0.00409 0.00318
Po33 -0.00019 -0.00010 0.00010
Po34 -0.00005 0.00048 0.00045
Po35 0.00318 -0.00132 -0.00046
Po36 0.00101 0.00086 -0.00087

As1 moved by 0.00065 0.00610 0.01369; energy -685347.284355
K1 -0.00033 0.00057 0.00024
K2 -0.00041 -0.00040 -0.00083
K3 0.00016 0.00017 0.00044
K4 0.00059 -0.00042 -0.00002
K5 -0.00003 0.00030 -0.00030
K6 -0.00005 0.00010 0.00010
K7 -0.00019 -0.00031 0.00033
K8 0.00205 0.00213 -0.00085
K9 0.00014 0.00005 -0.00007
K10 0.00017 -0.00021 0.00020
K11 0.00080 -0.00022 -0.00024
K12 0.00010 0.00024 0.00012
As1 0.00730 -0.05503 -0.10034
As2 -0.00066 0.00029 -0.00035
As3 0.00008 0.00014 -0.00011
As4 0.00037 0.00004 0.00056
As5 -0.00013 -0.00023 0.00022
As6 -0.05072 0.01135 0.05759
As7 0.00079 0.00203 -0.00030
As8 -0.00001 0.00015 0.00002
As9 -0.00040 -0.00003 0.00001
As10 -0.00026 0.00116 -0.00055
As11 0.00074 -0.00039 -0.00073
As12 -0.00128 0.00018 -0.00009
Po1 0.02144 0.04429 0.01591
Po2 0.00031 -0.00020 0.00012
Po3 0.00014 -0.00013 -0.00031
Po4 -0.00023 -0.00068 0.00045
Po5 -0.00066 0.00071 0.00064
Po6 -0.00062 -0.00072 -0.00328
Po7 -0.00027 -0.00068 -0.00067
Po8 0.00028 -0.00009 -0.00074
Po9 0.00016 -0.00040 0.00012
Po10 0.00029 -0.00009 0.00044
Po11 -0.00014 0.00023 0.00015
Po12 -0.00067 0.00003 0.00002
Po13 -0.00007 0.00040 0.00058
Po14 0.00162 0.00456 0.00153
Po15 0.00017 -0.00024 0.00131
Po16 0.00032 0.00019 -0.00028
Po17 0.00017 -0.00017 0.00020
Po18 -0.00037 -0.00003 0.00265
Po19 0.00032 0.00032 -0.00013
Po20 -0.00038 0.00081 -0.00066
Po21 0.00001 -0.00048 0.00043
Po22 0.01630 -0.00482 0.03183
Po23 -0.00016 -0.00003 0.00018
Po24 -0.00033 0.00036 0.00038
Po25 -0.00013 -0.00007 0.00014
Po26 -0.00021 0.00035 -0.00040
Po27 -0.00003 0.00013 0.00014
Po28 0.00079 -0.00079 0.00094
Po29 0.00150 -0.00291 0.00190
Po30 -0.00009 -0.00172 0.00071
Po31 -0.00090 0.00087 0.00026
Po32 -0.00039 0.00126 -0.00353
Po33 0.00011 -0.00050 -0.00003
Po34 -0.00065 -0.00022 -0.00040
Po35 0.00309 -0.00083 -0.00642
Po36 0.00050 -0.00037 0.00082

As1 moved by -0.00065 -0.00610 -0.01369; energy -685347.284543
K1 -0.00035 -0.00022 -0.00059
K2 0.00021 0.00045 0.00034
K3 -0.00029 0.00001 -0.00035
K4 -0.00041 -0.00014 0.00014
K5 0.00009 -0.00050 -0.00011
K6 -0.00022 -0.00020 -0.00032
K7 0.00014 0.00020 -0.00024
K8 -0.00142 -0.00198 0.00090
K9 0.00031 0.00001 0.00009
K10 0.00012 -0.00029 0.00026
K11 -0.00091 0.00004 0.00016
K12 0.00019 0.00020 0.00027
As1 -0.00565 0.05504 0.09641
As2 0.00043 0.00042 0.00004
As3 0.00045 -0.00041 0.00004
As4 -0.00012 0.00051 0.00049
As5 0.00048 0.00045 0.00027
As6 0.04850 -0.00966 -0.05555
As7 0.00057 -0.00161 0.00103
As8 -0.00024 -0.00019 -0.00013
As9 0.00058 0.00026 0.00020
As10 0.00017 -0.00143 -0.00021
As11 -0.00059 -0.00019 0.00000
As12 -0.00060 -0.00056 0.00001
Po1 -0.02246 -0.04538 -0.01518
Po2 0.00037 0.00030 -0.00030
Po3 -0.00009 0.00075 0.00019
Po4 0.00004 0.00009 -0.00073
Po5 0.00062 -0.00032 -0.00083
Po6 0.00099 0.00132 0.00359
Po7 -0.00036 -0.00087 0.00020
Po8 0.00034 -0.00004 -0.00061
Po9 -0.00016 0.00075 -0.00011
Po10 -0.00102 -0.00040 0.00013
Po11 0.00036 -0.00031 0.00016
Po12 -0.00017 -0.00036 -0.00009
Po13 -0.00013 0.00060 0.00019
Po14 -0.00146 -0.00507 -0.00269
Po15 0.00017 -0.00028 -0.00089
Po16 -0.00030 0.00016 0.00044
Po17 0.00030 0.00010 -0.00026
Po18 0.00063 -0.00017 -0.00236
Po19 0.00007 0.00000 0.00004
Po20 0.00052 -0.00002 0.00019
Po21 0.00006 0.00026 0.00015
Po22 -0.01551 0.00435 -0.03107
Po23 -0.00012 -0.00011 -0.00022
Po24 0.00021 0.00002 0.00000
Po25 -0.00031 -0.00005 -0.00046
Po26 0.00000 -0.00097 0.00029
Po27 0.00021 0.00015 -0.00006
Po28 -0.00122 0.00025 -0.00074
Po29 -0.00116 0.00274 -0.00196
Po30 0.00025 0.00155 -0.00044
Po31 0.00067 -0.00002 -0.00010
Po32 0.00050 -0.00177 0.00395
Po33 -0.00018 0.00023 0.00041
Po34 0.00028 0.00051 0.00022
Po35 -0.00319 0.00064 0.00670
Po36 -0.00015 0.00119 -0.00088

As2 moved by 0.01500 -0.00006 -0.00023; energy -685347.284295
K1 0.00138 0.00200 -0.00019
K2 -0.00026 0.00002 -0.00026
K3 0.00009 0.00011 -0.00011
K4 0.00059 -0.00014 -0.00009
K5 0.00002 -0.00017 -0.00022
K6 0.00011 0.00003 0.00032
K7 -0.00037 -0.00044 -0.00062
K8 -0.00030 0.00013 0.00088
K9 0.00023 -0.00010 0.00005
K10 0.00016 -0.00050 0.00023
K11 0.00035 -0.00017 0.00001
K12 0.00014 0.00035 0.00017
As1 -0.00030 -0.00070 -0.00129
As2 -0.12726 -0.00755 0.01218
As3 0.06235 -0.02127 -0.04889
As4 0.00018 0.00041 0.00039
As5 0.00042 0.00004 0.00038
As6 0.00017 0.00035 0.00010
As7 0.00068 0.00033 0.00030
As8 -0.00010 0.00017 -0.00033
As9 0.00224 0.00024 0.00059
As10 0.00033 -0.00024 -0.00084
As11 -0.00158 -0.00015 -0.00086
As12 -0.00067 -0.00039 -0.00004
Po1 0.00026 0.00055 0.00034
Po2 0.00035 -0.00072 0.00090
Po3 0.00263 -0.00055 -0.00211
Po4 -0.00031 -0.00034 0.00011
Po5 0.02160 -0.00723 0.02153
Po6 0.00062 -0.00199 0.00372
Po7 -0.00476 0.00207 0.00322
Po8 0.00049 -0.00006 -0.00110
Po9 -0.00206 0.00170 0.00043
Po10 0.00681 -0.00279 0.00030
Po11 -0.00010 0.00031 0.00093
Po12 -0.00022 -0.00057 0.00109
Po13 0.00010 0.00054 0.00091
Po14 0.00045 -0.00048 -0.00021
Po15 0.00070 -0.00113 -0.00026
Po16 -0.00018 0.00020 -0.00025
Po17 -0.00002 0.00030 -0.00061
Po18 -0.00009 0.00018 -0.00055
Po19 0.00024 0.00012 0.00011
Po20 0.03345 0.03802 0.00411
Po21 -0.00007 0.00026 0.00011
Po22 -0.00051 0.00053 0.00107
Po23 -0.00016 -0.00011 -0.00003
Po24 -0.00037 -0.00013 -0.00019
Po25 -0.00117 0.00010 0.00062
Po26 0.00001 -0.00008 -0.00056
Po27 0.00036 -0.00001 0.00019
Po28 0.00084 0.00105 -0.00085
Po29 -0.00004 -0.00005 -0.00001
Po30 0.00013 -0.00062 0.00073
Po31 -0.00032 0.00047 0.00010
Po32 0.00006 -0.00027 0.00009
Po33 -0.00012 0.00030 -0.00016
Po34 0.00303 -0.00260 0.00377
Po35 -0.00051 0.00032 0.00064
Po36 0.00028 0.00037 0.00004

As2 moved by -0.01500 0.00006 0.00023; energy -685347.284390
K1 -0.00208 -0.00168 -0.00020
K2 0.00007 0.00000 -0.00023
K3 -0.00021 0.00006 0.00022
K4 -0.00040 -0.00042 0.00022
K5 0.00003 -0.00004 -0.00019
K6 -0.00038 -0.00013 -0.00054
K7 0.00031 0.00032 0.00072
K8 0.00092 0.00001 -0.00082
K9 0.00022 0.00017 -0.00002
K10 0.00012 0.00000 0.00022
K11 -0.00047 0.00000 -0.00008
K12 0.00014 0.00009 0.00023
As1 -0.00015 -0.00069 -0.00011
As2 0.12470 0.00787 -0.00985
As3 -0.05986 0.01974 0.04668
As4 0.00007 0.00013 0.00067
As5 -0.00006 0.00018 0.00010
As6 -0.00018 0.00082 0.00047
As7 0.00068 0.00007 0.00044
As8 -0.00014 -0.00021 0.00022
As9 -0.00204 0.00001 -0.00037
As10 -0.00043 0.00002 0.00008
As11 0.00174 -0.00040 0.00012
As12 -0.00119 -0.00001 -0.00003
Po1 -0.00041 -0.00012 0.00047
Po2 0.00033 0.00085 -0.00110
Po3 -0.00269 0.00123 0.00190
Po4 0.00012 -0.00024 -0.00039
Po5 -0.02223 0.00794 -0.02274
Po6 -0.00025 0.00259 -0.00332
Po7 0.00408 -0.00364 -0.00370
Po8 0.00013 -0.00007 -0.00024
Po9 0.00206 -0.00140 -0.00035
Po10 -0.00738 0.00221 0.00023
Po11 0.00033 -0.00039 -0.00064
Po12 -0.00060 0.00022 -0.00117
Po13 -0.00029 0.00045 -0.00015
Po14 -0.00022 -0.00009 -0.00100
Po15 -0.00039 0.00060 0.00070
Po16 0.00019 0.00015 0.00043
Po17 0.00049 -0.00033 0.00052
Po18 0.00028 -0.00032 0.00072
Po19 0.00015 0.00020 -0.00018
Po20 -0.03248 -0.03574 -0.00420
Po21 0.00015 -0.00048 0.00046
Po22 0.00042 -0.00050 -0.00127
Po23 -0.00013 -0.00002 -0.00001
Po24 0.00025 0.00051 0.00057
Po25 0.00074 -0.00027 -0.00088
Po26 -0.00022 -0.00053 0.00046
Po27 -0.00018 0.00027 -0.00010
Po28 -0.00127 -0.00156 0.00101
Po29 0.00036 -0.00017 -0.00004
Po30 0.00003 0.00042 -0.00044
Po31 0.00009 0.00040 0.00004
Po32 0.00004 -0.00026 0.00035
Po33 0.00005 -0.00057 0.00053
Po34 -0.00345 0.00286 -0.00397
Po35 0.00044 -0.00055 -0.00035
Po36 0.00005 0.00046 -0.00011

As2 moved by 0.00286 0.01472 -0.00015; energy -685347.284508
K1 0.00157 0.00074 0.00040
K2 -0.00012 0.00003 -0.00030
K3 0.00004 0.00014 0.00012
K4 0.00058 -0.00038 -0.00036
K5 0.00002 -0.00005 -0.00023
K6 -0.00046 -0.00016 -0.00097
K7 -0.00064 0.00059 -0.00047
K8 0.00016 0.00037 0.00066
K9 0.00024 -0.00001 -0.00001
K10 0.00007 -0.00031 0.00020
K11 0.00015 -0.00021 -0.00007
K12 0.00006 0.00018 0.00017
As1 -0.00010 -0.00113 -0.00069
As2 -0.03374 -0.10253 -0.01223
As3 -0.00820 0.00980 0.00919
As4 -0.00005 0.00009 0.00083
As5 0.00005 0.00031 0.00011
As6 0.00024 0.00046 0.00021
As7 0.00071 0.00022 0.00040
As8 -0.00009 0.00004 0.00005
As9 0.00101 0.00023 0.00048
As10 0.00016 -0.00027 -0.00073
As11 0.00029 0.00039 0.00015
As12 -0.00101 -0.00008 0.00008
Po1 -0.00005 0.00041 0.00060
Po2 -0.00014 0.00041 -0.00101
Po3 -0.00024 0.00102 0.00020
Po4 -0.00020 -0.00024 -0.00014
Po5 -0.00474 0.01323 -0.00966
Po6 -0.00146 -0.00066 -0.00177
Po7 -0.00086 0.00556 0.00483
Po8 0.00034 0.00014 -0.00107
Po9 0.00124 0.00011 0.00002
Po10 -0.00322 0.00193 -0.00026
Po11 -0.00001 -0.00004 -0.00005
Po12 -0.00038 -0.00031 -0.00055
Po13 0.00026 0.00064 0.00087
Po14 0.00010 -0.00030 -0.00045
Po15 0.00026 0.00009 0.00040
Po16 -0.00002 0.00029 0.00042
Po17 0.00041 -0.00002 0.00033
Po18 0.00017 -0.00006 -0.00024
Po19 0.00025 0.00001 -0.00021
Po20 0.04763 0.06819 0.01105
Po21 -0.00001 -0.00018 0.00022
Po22 -0.00062 0.00061 0.00049
Po23 -0.00028 -0.00036 0.00016
Po24 -0.00001 -0.00014 -0.00004
Po25 0.00150 0.00133 0.00014
Po26 0.00002 -0.00028 -0.00019
Po27 0.00006 0.00011 0.00004
Po28 0.00036 0.00115 -0.00070
Po29 0.00020 -0.00013 -0.00007
Po30 0.00001 -0.00017 0.00024
Po31 -0.00007 0.00027 0.00019
Po32 0.00000 -0.00013 -0.00006
Po33 -0.00080 0.00028 -0.00083
Po34 -0.00077 -0.00151 0.00025
Po35 -0.00013 -0.00004 -0.00015
Po36 0.00026 0.00028 0.00001

As2 moved by -0.00286 -0.01472 0.00015; energy -685347.284486
K1 -0.00230 -0.00040 -0.00078
K2 -0.00007 -0.00001 -0.00019
K3 -0.00016 0.00003 -0.00003
K4 -0.00037 -0.00018 0.00048
K5 0.00004 -0.00016 -0.00018
K6 0.00018 0.00005 0.00074
K7 0.00058 -0.00070 0.00055
K8 0.00047 -0.00022 -0.00059
K9 0.00021 0.00008 0.00004
K10 0.00022 -0.00019 0.00026
K11 -0.00027 0.00004 0.00000
K12 0.00022 0.00026 0.00022
As1 -0.00035 -0.00026 -0.00071
As2 0.03093 0.10014 0.01072
As3 0.00877 -0.00987 -0.00913
As4 0.00031 0.00046 0.00023
As5 0.00031 -0.00010 0.00038
As6 -0.00025 0.00071 0.00037
As7 0.00065 0.00018 0.00033
As8 -0.00015 -0.00011 -0.00016
As9 -0.00078 0.00005 -0.00029
As10 -0.00026 0.00005 -0.00004
As11 -0.00016 -0.00096 -0.00092
As12 -0.00087 -0.00031 -0.00015
Po1 -0.00009 0.00003 0.00020
Po2 0.00084 -0.00032 0.00086
Po3 0.00024 -0.00038 -0.00046
Po4 0.00001 -0.00033 -0.00015
Po5 0.00470 -0.01286 0.00951
Po6 0.00183 0.00117 0.00218
Po7 0.00020 -0.00713 -0.00532
Po8 0.00027 -0.00028 -0.00028
Po9 -0.00129 0.00025 0.00000
Po10 0.00245 -0.00240 0.00078
Po11 0.00024 -0.00006 0.00034
Po12 -0.00045 -0.00002 0.00047
Po13 -0.00045 0.00036 -0.00010
Po14 0.00013 -0.00025 -0.00076
Po15 0.00006 -0.00063 0.00003
Po16 0.00003 0.00006 -0.00025
Po17 0.00008 -0.00004 -0.00040
Po18 0.00002 -0.00009 0.00041
Po19 0.00014 0.00030 0.00013
Po20 -0.04502 -0.06444 -0.01052
Po21 0.00009 -0.00005 0.00035
Po22 0.00053 -0.00058 -0.00070
Po23 0.00000 0.00022 -0.00020
Po24 -0.00011 0.00053 0.00042
Po25 -0.00188 -0.00140 -0.00044
Po26 -0.00022 -0.00033 0.00009
Po27 0.00012 0.00014 0.00005
Po28 -0.00083 -0.00168 0.00086
Po29 0.00012 -0.00009 0.00003
Po30 0.00014 -0.00004 0.00006
Po31 -0.00015 0.00060 -0.00007
Po32 0.00009 -0.00040 0.00051
Po33 0.00074 -0.00053 0.00121
Po34 0.00043 0.00173 -0.00037
Po35 0.00006 -0.00018 0.00047
Po36 0.00008 0.00056 -0.00008

As2 moved by 0.00065 0.00610 0.01369; energy -685347.284393
K1 0.00050 0.00107 -0.00097
K2 -0.00018 -0.00029 0.00002
K3 -0.00006 0.00012 0.00030
K4 0.00093 -0.00051 -0.00017
K5 0.00001 -0.00006 -0.00018
K6 -0.00013 0.00006 0.00031
K7 -0.00047 -0.00052 -0.00050
K8 0.00038 0.00044 0.00040
K9 0.00023 -0.00001 -0.00013
K10 0.00006 0.00000 0.00008
K11 0.00041 -0.00039 -0.00007
K12 0.00011 0.00027 0.00024
As1 -0.00052 -0.00066 -0.00096
As2 -0.00159 -0.05504 -0.10125
As3 -0.04751 0.02074 0.05519
As4 -0.00001 0.00009 0.00078
As5 0.00029 0.00009 0.00034
As6 -0.00015 0.00097 0.00035
As7 0.00060 0.00018 0.00027
As8 -0.00062 0.00001 -0.00014
As9 0.00073 0.00063 0.00034
As10 0.00038 -0.00005 -0.00064
As11 -0.00027 0.00034 -0.00066
As12 -0.00147 0.00018 0.00009
Po1 -0.00018 0.00011 0.00040
Po2 0.00031 0.00094 -0.00093
Po3 -0.00010 0.00078 -0.00375
Po4 -0.00005 -0.00025 -0.00009
Po5 0.01822 -0.00569 0.03409
Po6 -0.00014 -0.00178 0.00110
Po7 0.00188 0.00336 0.00207
Po8 0.00019 -0.00003 -0.00077
Po9 -0.00024 0.00023 0.00361
Po10 0.00291 -0.00165 -0.00623
Po11 0.00021 0.00036 -0.00061
Po12 -0.00032 -0.00015 0.00049
Po13 -0.00005 0.00060 0.00089
Po14 0.00009 -0.00077 -0.00036
Po15 0.00022 -0.00027 0.00027
Po16 -0.00029 0.00024 0.00004
Po17 0.00141 -0.00068 0.00052
Po18 0.00004 -0.00002 -0.00064
Po19 0.00028 -0.00041 -0.00027
Po20 0.02642 0.04088 0.01107
Po21 -0.00001 0.00016 0.00044
Po22 -0.00099 0.00123 0.00146
Po23 -0.00016 -0.00048 0.00005
Po24 0.00005 0.00019 0.00035
Po25 -0.00221 -0.00151 0.00051
Po26 -0.00027 -0.00002 -0.00026
Po27 0.00018 0.00002 0.00039
Po28 0.00013 -0.00028 0.00002
Po29 0.00009 -0.00027 -0.00017
Po30 0.00007 -0.00115 0.00071
Po31 -0.00011 0.00036 0.00000
Po32 0.00009 -0.00041 0.00039
Po33 -0.00044 0.00039 -0.00054
Po34 0.00090 -0.00216 0.00216
Po35 0.00007 -0.00006 0.00058
Po36 0.00019 0.00056 -0.00002

As2 moved by -0.00065 -0.00610 -0.01369; energy -685347.284444
K1 -0.00115 -0.00069 0.00061
K2 -0.00001 0.00031 -0.00051
K3 -0.00006 0.00005 -0.00020
K4 -0.00074 -0.00005 0.00030
K5 0.00004 -0.00014 -0.00023
K6 -0.00013 -0.00015 -0.00053
K7 0.00041 0.00040 0.00059
K8 0.00026 -0.00029 -0.00035
K9 0.00021 0.00008 0.00016
K10 0.00023 -0.00050 0.00038
K11 -0.00050 0.00021 0.00000
K12 0.00017 0.00017 0.00016
As1 0.00007 -0.00074 -0.00046
As2 -0.00096 0.05503 0.10364
As3 0.05028 -0.02204 -0.05684
As4 0.00027 0.00046 0.00027
As5 0.00006 0.00013 0.00015
As6 0.00013 0.00022 0.00023
As7 0.00076 0.00021 0.00047
As8 0.00038 -0.00006 0.00004
As9 -0.00051 -0.00037 -0.00011
As10 -0.00047 -0.00017 -0.00012
As11 0.00043 -0.00088 -0.00007
As12 -0.00039 -0.00057 -0.00016
Po1 0.00003 0.00032 0.00041
Po2 0.00038 -0.00083 0.00073
Po3 0.00007 -0.00013 0.00354
Po4 -0.00015 -0.00032 -0.00019
Po5 -0.01916 0.00670 -0.03533
Po6 0.00041 0.00232 -0.00087
Po7 -0.00248 -0.00500 -0.00260
Po8 0.00042 -0.00009 -0.00059
Po9 0.00020 0.00012 -0.00371
Po10 -0.00360 0.00112 0.00683
Po11 0.00001 -0.00044 0.00094
Po12 -0.00055 -0.00017 -0.00057
Po13 -0.00014 0.00039 -0.00010
Po14 0.00014 0.00020 -0.00084
Po15 0.00011 -0.00026 0.00015
Po16 0.00030 0.00011 0.00014
Po17 -0.00094 0.00063 -0.00061
Po18 0.00014 -0.00013 0.00080
Po19 0.00011 0.00074 0.00019
Po20 -0.02529 -0.03880 -0.01153
Po21 0.00009 -0.00039 0.00014
Po22 0.00087 -0.00118 -0.00164
Po23 -0.00012 0.00035 -0.00009
Po24 -0.00017 0.00020 0.00003
Po25 0.00175 0.00134 -0.00074
Po26 0.00006 -0.00058 0.00016
Po27 0.00000 0.00023 -0.00030
Po28 -0.00056 -0.00023 0.00013
Po29 0.00024 0.00005 0.00012
Po30 0.00009 0.00094 -0.00041
Po31 -0.00011 0.00051 0.00013
Po32 0.00001 -0.00011 0.00005
Po33 0.00037 -0.00065 0.00090
Po34 -0.00129 0.00239 -0.00234
Po35 -0.00015 -0.00016 -0.00028
Po36 0.00016 0.00027 -0.00005

As3 moved by 0.01500 -0.00006 -0.00023; energy -685347.284358
K1 0.00025 0.00051 -0.00026
K2 -0.00015 -0.00009 -0.00019
K3 -0.00049 0.00009 0.00083
K4 0.00291 0.00239 0.00004
K5 -0.00012 -0.00010 -0.00015
K6 0.00035 -0.00007 -0.00001
K7 -0.00005 -0.00035 0.00001
K8 0.00054 0.00001 -0.00013
K9 0.00008 -0.00008 0.00015
K10 -0.00025 -0.00060 -0.00053
K11 0.00018 0.00004 0.00050
K12 0.00009 0.00015 0.00020
As1 -0.00004 -0.00056 -0.00098
As2 0.05999 -0.02020 -0.04716
As3 -0.12292 -0.01015 0.01226
As4 -0.00001 0.00047 -0.00003
As5 0.00031 -0.00016 0.00019
As6 0.00013 0.00079 0.00038
As7 0.00122 0.00074 0.00017
As8 0.00215 0.00007 0.00048
As9 0.00013 0.00033 -0.00009
As10 -0.00002 -0.00004 -0.00038
As11 0.00062 0.00002 0.00001
As12 -0.00274 0.00072 -0.00113
Po1 0.00034 0.00043 -0.00040
Po2 -0.00077 0.00017 0.00052
Po3 -0.00015 0.00026 0.00099
Po4 -0.00047 -0.00038 -0.00006
Po5 0.00742 -0.00233 -0.00002
Po6 -0.00180 0.00259 0.00093
Po7 0.03302 0.03660 0.00510
Po8 0.00036 0.00028 -0.00082
Po9 -0.00063 -0.00261 0.00289
Po10 0.01907 -0.00762 0.02033
Po11 -0.00027 0.00052 0.00139
Po12 0.00212 -0.00146 -0.00204
Po13 -0.00009 0.00014 0.00065
Po14 -0.00007 -0.00032 -0.00058
Po15 -0.00013 0.00002 -0.00028
Po16 -0.00035 0.00065 0.00037
Po17 0.00363 -0.00346 0.00293
Po18 0.00049 -0.00074 -0.00024
Po19 0.00039 0.00022 -0.00039
Po20 -0.00411 0.00322 0.00347
Po21 0.00015 -0.00061 0.00077
Po22 -0.00020 0.00031 0.00044
Po23 0.00094 0.00118 -0.00105
Po24 0.00025 -0.00001 0.00036
Po25 -0.00025 -0.00071 0.00075
Po26 0.00001 -0.00044 -0.00006
Po27 -0.00025 0.00002 -0.00011
Po28 -0.00031 -0.00031 0.00017
Po29 0.00021 -0.00030 0.00001
Po30 0.00009 0.00023 -0.00012
Po31 0.00016 0.00016 0.00041
Po32 0.00012 -0.00067 0.00090
Po33 -0.00029 0.00016 0.00008
Po34 -0.00071 0.00011 -0.00090
Po35 0.00002 -0.00021 -0.00035
Po36 -0.00005 0.00096 -0.00025

As3 moved by -0.01500 0.00006 0.00023; energy -685347.284351
K1 -0.00091 -0.00016 -0.00012
K2 -0.00004 0.00012 -0.00031
K3 0.00037 0.00010 -0.00072
K4 -0.00265 -0.00287 0.00010
K5 0.00017 -0.00011 -0.00026
K6 -0.00062 -0.00003 -0.00022
K7 0.00000 0.00023 0.00008
K8 0.00008 0.00013 0.00020
K9 0.00037 0.00015 -0.00013
K10 0.00054 0.00011 0.00098
K11 -0.00030 -0.00022 -0.00059
K12 0.00020 0.00029 0.00020
As1 -0.00041 -0.00084 -0.00043
As2 -0.06221 0.02219 0.04896
As3 0.12571 0.01020 -0.01484
As4 0.00026 0.00007 0.00108
As5 0.00004 0.00037 0.00029
As6 -0.00015 0.00038 0.00019
As7 0.00014 -0.00034 0.00057
As8 -0.00240 -0.00013 -0.00059
As9 0.00007 -0.00009 0.00031
As10 -0.00009 -0.00018 -0.00037
As11 -0.00048 -0.00061 -0.00077
As12 0.00086 -0.00114 0.00107
Po1 -0.00048 0.00001 0.00119
Po2 0.00145 -0.00001 -0.00076
Po3 0.00012 0.00041 -0.00121
Po4 0.00028 -0.00019 -0.00023
Po5 -0.00762 0.00281 -0.00012
Po6 0.00215 -0.00199 -0.00068
Po7 -0.03444 -0.03961 -0.00604
Po8 0.00026 -0.00040 -0.00054
Po9 0.00062 0.00293 -0.00298
Po10 -0.01925 0.00680 -0.01879
Po11 0.00047 -0.00060 -0.00108
Po12 -0.00293 0.00111 0.00195
Po13 -0.00010 0.00085 0.00012
Po14 0.00030 -0.00024 -0.00063
Po15 0.00046 -0.00056 0.00071
Po16 0.00036 -0.00030 -0.00018
Po17 -0.00312 0.00344 -0.00300
Po18 -0.00029 0.00058 0.00040
Po19 0.00000 0.00010 0.00031
Po20 0.00429 -0.00238 -0.00394
Po21 -0.00007 0.00036 -0.00020
Po22 0.00008 -0.00028 -0.00062
Po23 -0.00124 -0.00133 0.00102
Po24 -0.00038 0.00039 0.00002
Po25 -0.00018 0.00056 -0.00105
Po26 -0.00022 -0.00017 -0.00005
Po27 0.00042 0.00024 0.00020
Po28 -0.00015 -0.00022 0.00000
Po29 0.00012 0.00007 -0.00005
Po30 0.00007 -0.00045 0.00042
Po31 -0.00039 0.00071 -0.00028
Po32 -0.00002 0.00014 -0.00046
Po33 0.00024 -0.00043 0.00029
Po34 0.00035 0.00017 0.00075
Po35 -0.00009 -0.00001 0.00066
Po36 0.00040 -0.00014 0.00017

As3 moved by 0.00286 0.01472 -0.00015; energy -685347.284471
K1 0.00016 0.00018 -0.00055
K2 -0.00013 -0.00002 -0.00026
K3 -0.00018 0.00030 0.00071
K4 0.00333 0.00114 0.00066
K5 -0.00013 -0.00021 -0.00020
K6 0.00009 -0.00015 -0.00008
K7 -0.00017 -0.00008 -0.00004
K8 0.00041 0.00014 0.00019
K9 0.00015 0.00001 0.00000
K10 -0.00049 0.00051 -0.00027
K11 -0.00031 -0.00017 -0.00087
K12 0.00013 0.00027 0.00014
As1 -0.00045 -0.00087 -0.00035
As2 -0.00797 0.00995 0.00799
As3 -0.03300 -0.10025 -0.01326
As4 0.00026 0.00003 0.00056
As5 0.00035 -0.00015 0.00022
As6 -0.00011 0.00084 -0.00003
As7 0.00094 0.00079 0.00023
As8 0.00062 -0.00014 0.00054
As9 0.00011 0.00022 0.00022
As10 0.00007 0.00001 -0.00032
As11 -0.00010 -0.00042 -0.00033
As12 -0.00138 -0.00063 -0.00085
Po1 0.00011 0.00056 -0.00023
Po2 0.00190 0.00121 -0.00016
Po3 0.00027 0.00034 -0.00074
Po4 -0.00040 -0.00049 -0.00002
Po5 -0.00366 0.00247 -0.00094
Po6 0.00225 0.00001 -0.00001
Po7 0.04582 0.06398 0.01421
Po8 0.00013 0.00007 -0.00046
Po9 -0.00122 0.00015 -0.00194
Po10 -0.00700 0.01135 -0.01033
Po11 -0.00041 0.00048 0.00056
Po12 -0.00055 0.00050 0.00094
Po13 -0.00004 0.00051 0.00026
Po14 0.00034 -0.00040 -0.00032
Po15 0.00030 -0.00025 0.00002
Po16 -0.00018 0.00014 -0.00041
Po17 0.00087 -0.00022 0.00049
Po18 0.00001 0.00013 0.00040
Po19 0.00033 0.00027 0.00021
Po20 -0.00016 0.00650 0.00483
Po21 0.00014 0.00001 0.00026
Po22 -0.00029 0.00005 -0.00043
Po23 0.00061 0.00134 -0.00093
Po24 -0.00011 0.00017 0.00017
Po25 -0.00080 0.00052 -0.00128
Po26 -0.00012 -0.00046 -0.00017
Po27 0.00000 -0.00013 -0.00010
Po28 -0.00035 -0.00063 0.00034
Po29 0.00014 -0.00015 -0.00006
Po30 0.00004 -0.00020 0.00011
Po31 -0.00005 0.00045 0.00019
Po32 0.00011 -0.00072 0.00111
Po33 -0.00007 -0.00007 0.00023
Po34 0.00025 0.00012 0.00028
Po35 -0.00022 -0.00001 0.00052
Po36 -0.00014 0.00113 -0.00067

As3 moved by -0.00286 -0.01472 0.00015; energy -685347.284511
K1 -0.00084 0.00018 0.00018
K2 -0.00006 0.00005 -0.00024
K3 0.00005 -0.00013 -0.00060
K4 -0.00302 -0.00165 -0.00053
K5 0.00018 0.00000 -0.00020
K6 -0.00036 0.00005 -0.00015
K7 0.00011 -0.00003 0.00013
K8 0.00021 0.00002 -0.00011
K9 0.00029 0.00006 0.00003
K10 0.00078 -0.00102 0.00074
K11 0.00019 -0.00001 0.00079
K12 0.00015 0.00016 0.00025
As1 0.00000 -0.00053 -0.00105
As2 0.00767 -0.00944 -0.00845
As3 0.03600 0.10313 0.01450
As4 0.00000 0.00051 0.00050
As5 0.00000 0.00037 0.00026
As6 0.00010 0.00033 0.00060
As7 0.00041 -0.00040 0.00051
As8 -0.00090 0.00005 -0.00063
As9 0.00008 0.00004 0.00000
As10 -0.00017 -0.00023 -0.00044
As11 0.00027 -0.00016 -0.00042
As12 -0.00047 0.00020 0.00080
Po1 -0.00026 -0.00011 0.00102
Po2 -0.00127 -0.00117 -0.00004
Po3 -0.00030 0.00031 0.00053
Po4 0.00021 -0.00008 -0.00027
Po5 0.00366 -0.00210 0.00081
Po6 -0.00185 0.00053 0.00033
Po7 -0.04893 -0.06850 -0.01586
Po8 0.00049 -0.00020 -0.00088
Po9 0.00123 0.00027 0.00187
Po10 0.00629 -0.01183 0.01089
Po11 0.00063 -0.00056 -0.00025
Po12 -0.00029 -0.00083 -0.00099
Po13 -0.00016 0.00049 0.00050
Po14 -0.00010 -0.00016 -0.00088
Po15 0.00003 -0.00028 0.00041
Po16 0.00019 0.00021 0.00058
Po17 -0.00044 0.00025 -0.00062
Po18 0.00017 -0.00027 -0.00025
Po19 0.00006 0.00005 -0.00028
Po20 0.00033 -0.00571 -0.00530
Po21 -0.00005 -0.00024 0.00030
Po22 0.00017 0.00000 0.00024
Po23 -0.00087 -0.00147 0.00090
Po24 -0.00002 0.00022 0.00020
Po25 0.00034 -0.00063 0.00094
Po26 -0.00009 -0.00015 0.00007
Po27 0.00017 0.00038 0.00020
Po28 -0.00010 0.00010 -0.00017
Po29 0.00019 -0.00008 0.00001
Po30 0.00012 -0.00001 0.00018
Po31 -0.00018 0.00042 -0.00006
Po32 -0.00001 0.00019 -0.00067
Po33 0.00000 -0.00020 0.00015
Po34 -0.00065 0.00016 -0.00047
Po35 0.00014 -0.00021 -0.00021
Po36 0.00049 -0.00033 0.00062

As3 moved by 0.00065 0.00610 0.01369; energy -685347.284368
K1 0.00052 -0.00006 -0.00052
K2 -0.00023 0.00005 -0.00029
K3 -0.00011 0.00061 0.00063
K4 0.00133 0.00085 -0.00096
K5 -0.00012 -0.00020 -0.00011
K6 0.00066 -0.00038 -0.00014
K7 -0.00010 0.00022 -0.00019
K8 0.00027 0.00004 0.00038
K9 0.00006 -0.00037 0.00043
K10 -0.00032 -0.00052 -0.00049
K11 0.00013 0.00015 0.00054
K12 0.00018 0.00032 0.00016
As1 -0.00041 -0.00102 -0.00051
As2 -0.04962 0.02306 0.05627
As3 0.00261 -0.05741 -0.09926
As4 -0.00029 0.00049 0.00014
As5 0.00023 0.00023 0.00043
As6 0.00020 0.00055 0.00040
As7 0.00116 0.00085 0.00018
As8 0.00053 0.00056 0.00026
As9 -0.00046 0.00017 -0.00003
As10 -0.00006 -0.00009 -0.00042
As11 -0.00071 -0.00067 -0.00082
As12 -0.00169 0.00066 -0.00161
Po1 -0.00029 0.00053 0.00003
Po2 -0.00187 -0.00142 0.00052
Po3 -0.00027 0.00052 0.00062
Po4 -0.00055 -0.00055 0.00021
Po5 0.00365 -0.00154 -0.00740
Po6 -0.00043 -0.00005 0.00373
Po7 0.02673 0.04131 0.01213
Po8 0.00034 0.00017 -0.00102
Po9 -0.00174 -0.00336 -0.00004
Po10 0.01688 -0.00607 0.03091
Po11 -0.00110 0.00133 0.00248
Po12 -0.00139 -0.00025 -0.00281
Po13 0.00000 0.00021 0.00097
Po14 0.00027 -0.00053 -0.00041
Po15 0.00026 -0.00031 -0.00086
Po16 0.00022 0.00032 0.00023
Po17 0.00146 -0.00266 0.00198
Po18 0.00006 -0.00023 -0.00004
Po19 0.00030 0.00065 0.00002
Po20 0.00261 0.00429 0.00160
Po21 0.00014 -0.00099 0.00073
Po22 -0.00001 0.00058 -0.00047
Po23 0.00031 0.00005 -0.00016
Po24 0.00000 -0.00011 0.00055
Po25 -0.00027 0.00082 -0.00095
Po26 -0.00002 -0.00055 -0.00016
Po27 0.00005 -0.00002 0.00017
Po28 -0.00027 -0.00077 0.00026
Po29 0.00014 -0.00013 0.00011
Po30 0.00013 0.00025 0.00032
Po31 0.00000 -0.00004 0.00047
Po32 -0.00009 -0.00064 0.00120
Po33 0.00017 0.00026 0.00048
Po34 0.00131 -0.00026 0.00072
Po35 -0.00046 -0.00009 0.00000
Po36 -0.00002 0.00117 -0.00059

As3 moved by -0.00065 -0.00610 -0.01369; energy -685347.284518
K1 -0.00119 0.00042 0.00014
K2 0.00004 -0.00002 -0.00021
K3 -0.00002 -0.00044 -0.00051
K4 -0.00114 -0.00143 0.00107
K5 0.00018 -0.00001 -0.00030
K6 -0.00096 0.00028 -0.00010
K7 0.00004 -0.00033 0.00028
K8 0.00034 0.00011 -0.00031
K9 0.00039 0.00045 -0.00041
K10 0.00061 0.00004 0.00095
K11 -0.00026 -0.00033 -0.00063
K12 0.00011 0.00012 0.00024
As1 -0.00005 -0.00038 -0.00088
As2 0.04711 -0.02131 -0.05501
As3 0.00037 0.05808 0.09646
As4 0.00056 0.00006 0.00095
As5 0.00013 -0.00002 0.00004
As6 -0.00021 0.00061 0.00017
As7 0.00018 -0.00047 0.00056
As8 -0.00080 -0.00063 -0.00039
As9 0.00065 0.00007 0.00025
As10 -0.00005 -0.00013 -0.00034
As11 0.00086 0.00008 0.00006
As12 -0.00018 -0.00109 0.00156
Po1 0.00014 -0.00010 0.00080
Po2 0.00258 0.00159 -0.00080
Po3 0.00027 0.00012 -0.00082
Po4 0.00036 -0.00002 -0.00050
Po5 -0.00373 0.00195 0.00718
Po6 0.00083 0.00061 -0.00330
Po7 -0.02852 -0.04437 -0.01268
Po8 0.00028 -0.00030 -0.00033
Po9 0.00185 0.00376 0.00018
Po10 -0.01675 0.00496 -0.02925
Po11 0.00135 -0.00144 -0.00221
Po12 0.00056 -0.00007 0.00273
Po13 -0.00019 0.00080 -0.00021
Po14 -0.00004 -0.00003 -0.00080
Po15 0.00006 -0.00023 0.00131
Po16 -0.00020 0.00002 -0.00005
Po17 -0.00099 0.00269 -0.00206
Po18 0.00012 0.00009 0.00021
Po19 0.00009 -0.00035 -0.00011
Po20 -0.00250 -0.00341 -0.00201
Po21 -0.00005 0.00076 -0.00017
Po22 -0.00009 -0.00055 0.00023
Po23 -0.00062 -0.00020 0.00014
Po24 -0.00013 0.00050 -0.00018
Po25 -0.00018 -0.00096 0.00064
Po26 -0.00018 -0.00007 0.00006
Po27 0.00012 0.00027 -0.00008
Po28 -0.00019 0.00024 -0.00009
Po29 0.00019 -0.00009 -0.00016
Po30 0.00003 -0.00045 -0.00005
Po31 -0.00022 0.00092 -0.00035
Po32 0.00019 0.00013 -0.00080
Po33 -0.00023 -0.00053 -0.00010
Po34 -0.00168 0.00054 -0.00088
Po35 0.00039 -0.00013 0.00030
Po36 0.00037 -0.00037 0.00055

As4 moved by 0.01500 -0.00006 -0.00023; energy -685347.284290
K1 0.00005 0.00019 -0.00004
K2 -0.00027 0.00002 -0.00024
K3 0.00233 0.00299 -0.00004
K4 0.00003 -0.00048 0.00081
K5 0.00001 -0.00022 -0.00012
K6 0.00050 0.00033 -0.00029
K7 -0.00006 -0.00015 0.00006
K8 0.00049 0.00019 0.00073
K9 -0.00038 -0.00037 -0.00074
K10 0.00009 -0.00023 0.00040
K11 0.00020 -0.00006 -0.00022
K12 0.00020 -0.00008 0.00014
As1 -0.00017 -0.00054 -0.00050
As2 -0.00006 0.00015 -0.00024
As3 0.00012 0.00003 -0.00056
As4 -0.12426 -0.01034 0.01857
As5 0.06207 -0.01938 -0.05021
As6 0.00015 0.00106 0.00032
As7 -0.00118 0.00159 -0.00099
As8 0.00057 0.00044 0.00056
As9 0.00019 0.00031 0.00009
As10 0.00008 -0.00002 -0.00081
As11 0.00200 0.00004 -0.00025
As12 -0.00031 0.00035 0.00001
Po1 -0.00003 0.00002 0.00056
Po2 0.00029 -0.00047 0.00037
Po3 0.00029 0.00021 -0.00060
Po4 0.00293 -0.00427 0.00369
Po5 -0.00027 0.00069 0.00013
Po6 0.00019 0.00000 0.00043
Po7 -0.00037 0.00001 -0.00108
Po8 0.02835 0.03577 0.00453
Po9 0.00342 -0.00171 -0.00224
Po10 -0.00039 -0.00011 0.00092
Po11 0.02306 -0.00720 0.02079
Po12 -0.00109 -0.00136 0.00201
Po13 0.00002 0.00217 -0.00095
Po14 0.00143 -0.00024 -0.00134
Po15 -0.00226 0.00236 0.00052
Po16 0.00675 -0.00218 0.00045
Po17 -0.00025 -0.00038 -0.00013
Po18 0.00036 0.00013 -0.00001
Po19 0.00023 0.00058 -0.00064
Po20 0.00015 0.00048 -0.00037
Po21 0.00014 -0.00085 0.00123
Po22 0.00004 0.00003 -0.00049
Po23 -0.00077 -0.00004 -0.00110
Po24 0.00000 -0.00008 0.00044
Po25 -0.00003 -0.00029 -0.00017
Po26 -0.00025 -0.00074 0.00067
Po27 -0.00002 0.00015 0.00018
Po28 -0.00032 -0.00050 0.00011
Po29 0.00000 -0.00021 0.00013
Po30 0.00004 -0.00033 0.00012
Po31 -0.00431 0.00257 0.00477
Po32 0.00010 -0.00047 -0.00012
Po33 -0.00027 -0.00060 0.00095
Po34 0.00050 0.00087 -0.00086
Po35 -0.00035 -0.00008 0.00070
Po36 0.00029 0.00024 -0.00003

As4 moved by -0.01500 0.00006 0.00023; energy -685347.284429
K1 -0.00072 0.00017 -0.00033
K2 0.00008 0.00001 -0.00025
K3 -0.00249 -0.00289 0.00014
K4 0.00018 -0.00008 -0.00069
K5 0.00005 0.00001 -0.00029
K6 -0.00078 -0.00043 0.00006
K7 0.00001 0.00004 0.00004
K8 0.00013 -0.00004 -0.00065
K9 0.00083 0.00043 0.00077
K10 0.00019 -0.00027 0.00006
K11 -0.00032 -0.00011 0.00015
K12 0.00008 0.00051 0.00025
As1 -0.00029 -0.00085 -0.00089
As2 -0.00017 0.00055 -0.00009
As3 0.00039 -0.00028 0.00049
As4 0.12294 0.01061 -0.01441
As5 -0.05980 0.01842 0.04843
As6 -0.00015 0.00011 0.00025
As7 0.00255 -0.00116 0.00171
As8 -0.00079 -0.00047 -0.00065
As9 0.00000 -0.00008 0.00013
As10 -0.00018 -0.00020 0.00006
As11 -0.00183 -0.00060 -0.00049
As12 -0.00156 -0.00074 -0.00008
Po1 -0.00012 0.00041 0.00025
Po2 0.00039 0.00058 -0.00058
Po3 -0.00032 0.00044 0.00039
Po4 -0.00317 0.00366 -0.00399
Po5 0.00023 -0.00030 -0.00033
Po6 0.00014 0.00058 -0.00010
Po7 -0.00028 -0.00158 0.00063
Po8 -0.02725 -0.03466 -0.00563
Po9 -0.00346 0.00207 0.00227
Po10 -0.00031 -0.00040 -0.00036
Po11 -0.02370 0.00751 -0.02169
Po12 0.00022 0.00103 -0.00199
Po13 -0.00020 -0.00122 0.00178
Po14 -0.00122 -0.00033 0.00014
Po15 0.00258 -0.00292 -0.00003
Po16 -0.00659 0.00244 -0.00031
Po17 0.00073 0.00031 0.00006
Po18 -0.00015 -0.00030 0.00018
Po19 0.00016 -0.00027 0.00057
Po20 -0.00002 0.00033 -0.00011
Po21 -0.00006 0.00065 -0.00064
Po22 -0.00013 0.00000 0.00028
Po23 0.00046 -0.00008 0.00101
Po24 -0.00014 0.00046 -0.00006
Po25 -0.00042 0.00017 -0.00013
Po26 0.00003 0.00013 -0.00077
Po27 0.00021 0.00011 -0.00009
Po28 -0.00013 -0.00003 0.00006
Po29 0.00033 -0.00002 -0.00017
Po30 0.00013 0.00012 0.00017
Po31 0.00406 -0.00173 -0.00466
Po32 -0.00001 -0.00005 0.00055
Po33 0.00021 0.00034 -0.00058
Po34 -0.00088 -0.00058 0.00067
Po35 0.00029 -0.00014 -0.00041
Po36 0.00005 0.00059 -0.00004

As4 moved by 0.00286 0.01472 -0.00015; energy -685347.284489
K1 -0.00030 0.00004 -0.00005
K2 -0.00041 -0.00008 -0.00028
K3 0.00325 0.00190 0.00056
K4 -0.00001 -0.00007 0.00089
K5 0.00001 -0.00026 -0.00018
K6 0.00066 -0.00011 -0.00067
K7 -0.00005 0.00000 0.00007
K8 0.00013 0.00012 -0.00046
K9 -0.00063 0.00075 -0.00052
K10 0.00018 -0.00020 0.00025
K11 0.00021 0.00002 0.00001
K12 0.00010 0.00020 0.00014
As1 -0.00054 -0.00037 -0.00103
As2 0.00003 0.00010 -0.00029
As3 0.00043 -0.00037 0.00021
As4 -0.03575 -0.10449 -0.01226
As5 -0.00488 0.00787 0.00676
As6 -0.00003 0.00044 0.00047
As7 0.00005 0.00079 -0.00070
As8 -0.00025 -0.00017 0.00008
As9 0.00030 0.00036 0.00021
As10 0.00021 -0.00007 -0.00057
As11 0.00059 0.00030 -0.00002
As12 -0.00043 0.00021 0.00004
Po1 0.00028 0.00041 0.00089
Po2 0.00047 0.00003 -0.00022
Po3 -0.00026 0.00026 0.00005
Po4 0.00034 -0.00213 0.00098
Po5 -0.00024 0.00011 -0.00041
Po6 0.00047 -0.00019 0.00059
Po7 -0.00041 -0.00052 -0.00020
Po8 0.04465 0.07442 0.01246
Po9 0.00005 0.00098 0.00047
Po10 -0.00062 -0.00017 -0.00002
Po11 -0.00584 0.00923 -0.00865
Po12 0.00024 -0.00076 0.00013
Po13 0.00236 0.00368 -0.00237
Po14 0.00040 -0.00022 -0.00065
Po15 0.00087 0.00049 0.00020
Po16 -0.00396 0.00196 -0.00008
Po17 0.00017 -0.00060 -0.00049
Po18 0.00052 0.00015 -0.00061
Po19 0.00022 0.00021 -0.00023
Po20 0.00009 0.00078 -0.00095
Po21 -0.00023 0.00021 0.00067
Po22 -0.00017 0.00015 0.00014
Po23 0.00032 -0.00011 0.00029
Po24 -0.00021 0.00015 -0.00001
Po25 -0.00020 -0.00048 0.00014
Po26 -0.00037 -0.00020 -0.00054
Po27 -0.00008 0.00002 0.00020
Po28 -0.00037 -0.00017 0.00009
Po29 -0.00004 -0.00035 0.00021
Po30 -0.00003 -0.00011 -0.00003
Po31 -0.00099 0.00619 0.00493
Po32 0.00017 -0.00033 -0.00003
Po33 -0.00063 -0.00090 0.00145
Po34 -0.00011 0.00076 -0.00065
Po35 0.00008 -0.00015 -0.00018
Po36 0.00026 0.00031 -0.00018

As4 moved by -0.00286 -0.01472 0.00015; energy -685347.284474
K1 -0.00036 0.00032 -0.00032
K2 0.00021 0.00011 -0.00022
K3 -0.00350 -0.00180 -0.00046
K4 0.00022 -0.00049 -0.00076
K5 0.00004 0.00005 -0.00023
K6 -0.00091 0.00001 0.00043
K7 0.00000 -0.00011 0.00003
K8 0.00049 0.00003 0.00053
K9 0.00107 -0.00067 0.00054
K10 0.00011 -0.00030 0.00021
K11 -0.00032 -0.00020 -0.00010
K12 0.00019 0.00024 0.00026
As1 0.00008 -0.00103 -0.00036
As2 -0.00027 0.00060 -0.00005
As3 0.00007 0.00012 -0.00028
As4 0.03359 0.10130 0.01200
As5 0.00521 -0.00749 -0.00610
As6 0.00003 0.00073 0.00010
As7 0.00129 -0.00035 0.00141
As8 0.00000 0.00013 -0.00019
As9 -0.00010 -0.00013 0.00001
As10 -0.00031 -0.00016 -0.00018
As11 -0.00038 -0.00082 -0.00074
As12 -0.00143 -0.00060 -0.00012
Po1 -0.00043 0.00003 -0.00008
Po2 0.00022 0.00008 0.00004
Po3 0.00024 0.00039 -0.00027
Po4 -0.00052 0.00148 -0.00121
Po5 0.00019 0.00029 0.00023
Po6 -0.00012 0.00075 -0.00025
Po7 -0.00022 -0.00102 -0.00028
Po8 -0.04154 -0.07091 -0.01269
Po9 -0.00004 -0.00066 -0.00048
Po10 -0.00010 -0.00033 0.00058
Po11 0.00609 -0.00934 0.00901
Po12 -0.00109 0.00036 -0.00015
Po13 -0.00249 -0.00261 0.00310
Po14 -0.00018 -0.00035 -0.00053
Po15 -0.00061 -0.00099 0.00020
Po16 0.00393 -0.00161 0.00019
Po17 0.00032 0.00053 0.00041
Po18 -0.00033 -0.00029 0.00077
Po19 0.00017 0.00010 0.00016
Po20 0.00004 0.00004 0.00045
Po21 0.00030 -0.00038 -0.00010
Po22 0.00007 -0.00011 -0.00035
Po23 -0.00059 -0.00003 -0.00033
Po24 0.00009 0.00021 0.00041
Po25 -0.00024 0.00035 -0.00043
Po26 0.00017 -0.00042 0.00047
Po27 0.00026 0.00023 -0.00010
Po28 -0.00008 -0.00036 0.00009
Po29 0.00037 0.00013 -0.00025
Po30 0.00020 -0.00009 0.00032
Po31 0.00077 -0.00531 -0.00481
Po32 -0.00007 -0.00020 0.00047
Po33 0.00055 0.00062 -0.00104
Po34 -0.00030 -0.00048 0.00045
Po35 -0.00014 -0.00008 0.00049
Po36 0.00008 0.00052 0.00011

As4 moved by 0.00065 0.00610 0.01369; energy -685347.284436
K1 0.00017 0.00003 -0.00024
K2 -0.00028 -0.00006 -0.00026
K3 0.00133 0.00149 -0.00091
K4 0.00015 0.00014 0.00054
K5 -0.00007 -0.00008 -0.00020
K6 0.00072 -0.00033 -0.00037
K7 0.00003 0.00000 0.00004
K8 0.00052 0.00021 0.00043
K9 -0.00025 -0.00032 -0.00058
K10 0.00001 -0.00047 0.00060
K11 0.00001 0.00003 0.00018
K12 0.00008 0.00060 0.00006
As1 -0.00007 -0.00068 -0.00076
As2 -0.00019 0.00057 -0.00009
As3 -0.00018 -0.00011 -0.00036
As4 0.00271 -0.05727 -0.09636
As5 -0.04678 0.01849 0.05702
As6 -0.00018 0.00011 0.00031
As7 -0.00015 0.00147 -0.00126
As8 -0.00072 -0.00024 -0.00036
As9 0.00018 0.00032 0.00016
As10 -0.00028 0.00021 -0.00068
As11 0.00033 -0.00007 0.00005
As12 -0.00050 0.00045 0.00023
Po1 0.00007 -0.00007 0.00063
Po2 0.00043 0.00003 0.00012
Po3 -0.00019 0.00062 -0.00002
Po4 0.00118 -0.00304 0.00267
Po5 0.00040 0.00023 0.00004
Po6 0.00041 -0.00011 0.00012
Po7 -0.00043 -0.00037 -0.00065
Po8 0.02421 0.04265 0.01479
Po9 -0.00153 -0.00025 -0.00253
Po10 -0.00106 0.00041 0.00127
Po11 0.01738 -0.00428 0.02886
Po12 -0.00092 -0.00060 -0.00047
Po13 -0.00115 0.00113 -0.00381
Po14 -0.00125 0.00016 -0.00033
Po15 -0.00045 -0.00023 0.00327
Po16 0.00288 -0.00118 -0.00672
Po17 -0.00009 -0.00075 -0.00028
Po18 0.00010 -0.00051 0.00133
Po19 0.00036 0.00058 -0.00062
Po20 0.00005 0.00047 -0.00063
Po21 -0.00024 -0.00154 0.00129
Po22 -0.00032 0.00014 -0.00023
Po23 0.00116 -0.00047 0.00066
Po24 -0.00010 0.00021 0.00048
Po25 -0.00018 -0.00031 0.00009
Po26 0.00007 0.00004 -0.00041
Po27 -0.00015 0.00059 0.00025
Po28 -0.00029 -0.00035 0.00024
Po29 -0.00005 -0.00044 0.00016
Po30 0.00009 -0.00018 0.00036
Po31 0.00251 0.00414 0.00138
Po32 0.00003 -0.00037 0.00012
Po33 -0.00042 -0.00074 0.00181
Po34 0.00014 0.00008 0.00010
Po35 0.00036 -0.00008 -0.00038
Po36 0.00040 -0.00009 -0.00015

As4 moved by -0.00065 -0.00610 -0.01369; energy -685347.284449
K1 -0.00083 0.00033 -0.00014
K2 0.00008 0.00008 -0.00024
K3 -0.00145 -0.00131 0.00103
K4 0.00006 -0.00070 -0.00043
K5 0.00012 -0.00012 -0.00021
K6 -0.00099 0.00023 0.00015
K7 -0.00008 -0.00011 0.00005
K8 0.00011 -0.00006 -0.00035
K9 0.00071 0.00038 0.00060
K10 0.00027 -0.00004 -0.00014
K11 -0.00012 -0.00020 -0.00026
K12 0.00020 -0.00017 0.00034
As1 -0.00039 -0.00070 -0.00062
As2 -0.00005 0.00015 -0.00024
As3 0.00069 -0.00014 0.00027
As4 -0.00473 0.05700 0.10019
As5 0.04945 -0.01926 -0.05825
As6 0.00018 0.00106 0.00026
As7 0.00150 -0.00101 0.00197
As8 0.00050 0.00020 0.00027
As9 0.00002 -0.00008 0.00006
As10 0.00018 -0.00043 -0.00007
As11 -0.00014 -0.00049 -0.00078
As12 -0.00136 -0.00082 -0.00029
Po1 -0.00021 0.00050 0.00017
Po2 0.00025 0.00008 -0.00030
Po3 0.00017 0.00003 -0.00021
Po4 -0.00137 0.00237 -0.00293
Po5 -0.00045 0.00017 -0.00023
Po6 -0.00007 0.00068 0.00020
Po7 -0.00021 -0.00117 0.00018
Po8 -0.02269 -0.04141 -0.01609
Po9 0.00152 0.00056 0.00257
Po10 0.00033 -0.00090 -0.00069
Po11 -0.01804 0.00472 -0.02953
Po12 0.00001 0.00031 0.00029
Po13 0.00095 -0.00018 0.00462
Po14 0.00146 -0.00070 -0.00090
Po15 0.00070 -0.00027 -0.00298
Po16 -0.00283 0.00149 0.00693
Po17 0.00056 0.00068 0.00021
Po18 0.00008 0.00035 -0.00115
Po19 0.00003 -0.00025 0.00054
Po20 0.00008 0.00033 0.00015
Po21 0.00032 0.00126 -0.00071
Po22 0.00022 -0.00011 0.00003
Po23 -0.00146 0.00035 -0.00074
Po24 -0.00003 0.00015 -0.00009
Po25 -0.00027 0.00018 -0.00039
Po26 -0.00028 -0.00066 0.00032
Po27 0.00032 -0.00033 -0.00015
Po28 -0.00016 -0.00018 -0.00007
Po29 0.00038 0.00021 -0.00021
Po30 0.00008 -0.00002 -0.00007
Po31 -0.00268 -0.00332 -0.00132
Po32 0.00005 -0.00015 0.00032
Po33 0.00034 0.00048 -0.00143
Po34 -0.00053 0.00021 -0.00030
Po35 -0.00043 -0.00014 0.00071
Po36 -0.00006 0.00093 0.00008

As5 moved by 0.01500 -0.00006 -0.00023; energy -685347.284316
K1 -0.00006 0.00030 0.00027
K2 -0.00009 -0.00014 -0.00027
K3 0.00030 0.00039 -0.00002
K4 0.00014 -0.00012 -0.00017
K5 -0.00023 0.00011 -0.00040
K6 0.00156 0.00194 0.00008
K7 -0.00002 0.00002 0.00005
K8 0.00079 0.00002 -0.00004
K9 0.00029 -0.00023 0.00011
K10 0.00010 -0.00031 0.00033
K11 -0.00050 -0.00004 0.00076
K12 -0.00035 0.00001 -0.00055
As1 -0.00005 -0.00074 -0.00102
As2 0.00012 0.00017 0.00002
As3 0.00040 0.00002 -0.00006
As4 0.06012 -0.01677 -0.04715
As5 -0.12373 -0.00768 0.01243
As6 -0.00027 -0.00009 -0.00065
As7 0.00080 0.00025 0.00044
As8 -0.00155 0.00027 -0.00039
As9 0.00053 -0.00012 -0.00044
As10 0.00120 -0.00009 0.00022
As11 0.00007 -0.00018 -0.00099
As12 -0.00092 0.00007 -0.00011
Po1 -0.00003 0.00037 0.00067
Po2 0.00050 0.00046 -0.00058
Po3 0.00023 0.00004 0.00003
Po4 -0.00001 -0.00034 -0.00059
Po5 -0.00006 0.00013 -0.00064
Po6 0.00023 0.00011 -0.00045
Po7 -0.00023 -0.00148 0.00042
Po8 -0.00315 0.00298 0.00289
Po9 0.00075 0.00034 0.00060
Po10 -0.00044 0.00005 0.00072
Po11 0.00707 -0.00176 -0.00096
Po12 -0.00306 0.00099 0.00080
Po13 -0.00029 -0.00040 0.00153
Po14 0.00103 0.00062 -0.00105
Po15 0.00209 -0.00466 0.00487
Po16 0.02141 -0.00797 0.02120
Po17 -0.00001 -0.00018 0.00024
Po18 0.00332 -0.00173 -0.00097
Po19 0.00029 -0.00014 0.00007
Po20 0.00001 0.00013 0.00014
Po21 0.00009 -0.00002 0.00035
Po22 -0.00011 0.00046 -0.00005
Po23 0.00332 -0.00289 0.00334
Po24 -0.00089 0.00207 -0.00050
Po25 -0.00016 0.00002 -0.00034
Po26 -0.00058 -0.00045 0.00052
Po27 -0.00018 0.00057 0.00017
Po28 -0.00079 -0.00023 0.00029
Po29 0.00147 0.00131 -0.00088
Po30 -0.00011 0.00055 -0.00030
Po31 0.03013 0.03422 0.00504
Po32 0.00004 -0.00030 -0.00002
Po33 0.00010 -0.00039 -0.00002
Po34 -0.00033 -0.00001 0.00002
Po35 -0.00044 0.00010 0.00097
Po36 0.00018 0.00038 0.00005

As5 moved by -0.01500 0.00006 0.00023; energy -685347.284384
K1 -0.00061 0.00005 -0.00066
K2 -0.00010 0.00016 -0.00022
K3 -0.00041 -0.00022 0.00012
K4 0.00005 -0.00044 0.00030
K5 0.00028 -0.00031 -0.00002
K6 -0.00181 -0.00200 -0.00029
K7 -0.00003 -0.00013 0.00005
K8 -0.00016 0.00013 0.00011
K9 0.00016 0.00030 -0.00008
K10 0.00018 -0.00020 0.00013
K11 0.00037 -0.00013 -0.00082
K12 0.00064 0.00044 0.00095
As1 -0.00040 -0.00065 -0.00038
As2 -0.00036 0.00053 -0.00036
As3 0.00012 -0.00028 -0.00001
As4 -0.06177 0.01846 0.05046
As5 0.12615 0.00822 -0.01472
As6 0.00025 0.00124 0.00121
As7 0.00055 0.00015 0.00029
As8 0.00130 -0.00035 0.00028
As9 -0.00035 0.00036 0.00067
As10 -0.00131 -0.00014 -0.00098
As11 0.00010 -0.00040 0.00025
As12 -0.00096 -0.00046 0.00003
Po1 -0.00012 0.00007 0.00013
Po2 0.00019 -0.00035 0.00039
Po3 -0.00025 0.00060 -0.00024
Po4 -0.00018 -0.00025 0.00033
Po5 0.00001 0.00026 0.00044
Po6 0.00012 0.00047 0.00076
Po7 -0.00041 -0.00007 -0.00088
Po8 0.00378 -0.00306 -0.00424
Po9 -0.00076 0.00001 -0.00058
Po10 -0.00029 -0.00055 -0.00015
Po11 -0.00702 0.00177 0.00132
Po12 0.00222 -0.00129 -0.00090
Po13 0.00010 0.00138 -0.00074
Po14 -0.00079 -0.00115 -0.00017
Po15 -0.00179 0.00411 -0.00452
Po16 -0.02084 0.00799 -0.02002
Po17 0.00049 0.00011 -0.00031
Po18 -0.00306 0.00152 0.00116
Po19 0.00011 0.00045 -0.00014
Po20 0.00013 0.00068 -0.00062
Po21 -0.00001 -0.00020 0.00021
Po22 0.00000 -0.00042 -0.00014
Po23 -0.00358 0.00279 -0.00337
Po24 0.00077 -0.00170 0.00087
Po25 -0.00028 -0.00015 0.00004
Po26 0.00037 -0.00015 -0.00064
Po27 0.00035 -0.00030 -0.00010
Po28 0.00034 -0.00029 -0.00011
Po29 -0.00115 -0.00155 0.00084
Po30 0.00027 -0.00076 0.00058
Po31 -0.03097 -0.03463 -0.00536
Po32 0.00005 -0.00023 0.00046
Po33 -0.00016 0.00012 0.00040
Po34 -0.00006 0.00030 -0.00020
Po35 0.00037 -0.00032 -0.00066
Po36 0.00016 0.00046 -0.00012

As5 moved by 0.00286 0.01472 -0.00015; energy -685347.284485
K1 -0.00060 0.00014 -0.00094
K2 -0.00010 -0.00002 -0.00029
K3 0.00033 0.00026 -0.00034
K4 0.00022 -0.00024 0.00015
K5 -0.00004 0.00006 -0.00034
K6 0.00190 0.00059 0.00051
K7 -0.00010 -0.00014 0.00001
K8 0.00059 0.00001 0.00003
K9 0.00013 -0.00003 0.00000
K10 0.00010 -0.00025 0.00028
K11 -0.00027 0.00030 0.00053
K12 -0.00053 0.00097 -0.00043
As1 0.00037 -0.00083 -0.00110
As2 -0.00014 0.00054 -0.00025
As3 0.00003 -0.00031 0.00020
As4 -0.00616 0.00811 0.00682
As5 -0.03108 -0.09620 -0.01203
As6 -0.00038 -0.00008 0.00047
As7 0.00065 0.00039 0.00050
As8 0.00028 0.00081 0.00094
As9 0.00041 -0.00012 -0.00042
As10 0.00046 -0.00043 0.00061
As11 0.00012 -0.00020 -0.00028
As12 -0.00092 -0.00002 0.00005
Po1 -0.00021 0.00036 0.00042
Po2 0.00051 0.00002 -0.00030
Po3 0.00059 -0.00030 0.00023
Po4 0.00028 -0.00053 -0.00005
Po5 -0.00010 0.00040 0.00021
Po6 0.00023 0.00076 0.00012
Po7 -0.00038 -0.00102 -0.00012
Po8 -0.00027 0.00590 0.00440
Po9 0.00021 0.00027 -0.00087
Po10 -0.00027 -0.00049 0.00002
Po11 -0.00276 0.00192 -0.00017
Po12 0.00013 0.00064 -0.00045
Po13 -0.00052 0.00128 -0.00107
Po14 0.00022 0.00007 -0.00072
Po15 -0.00006 -0.00500 0.00181
Po16 -0.00493 0.01249 -0.01041
Po17 0.00005 -0.00005 0.00005
Po18 0.00031 -0.00008 0.00055
Po19 0.00019 0.00045 -0.00051
Po20 0.00000 0.00010 0.00028
Po21 0.00004 -0.00064 0.00028
Po22 -0.00032 0.00014 -0.00040
Po23 -0.00015 -0.00179 -0.00005
Po24 -0.00112 0.00285 -0.00107
Po25 -0.00014 0.00012 -0.00041
Po26 0.00034 -0.00059 -0.00024
Po27 0.00005 0.00057 0.00004
Po28 -0.00051 -0.00039 0.00023
Po29 0.00142 0.00125 -0.00088
Po30 -0.00043 0.00069 -0.00059
Po31 0.04304 0.06782 0.01415
Po32 0.00005 -0.00028 -0.00006
Po33 -0.00004 -0.00052 0.00035
Po34 -0.00037 -0.00009 0.00011
Po35 -0.00054 0.00022 0.00032
Po36 0.00022 0.00012 0.00010

As5 moved by -0.00286 -0.01472 0.00015; energy -685347.284561
K1 -0.00007 0.00021 0.00056
K2 -0.00009 0.00005 -0.00020
K3 -0.00046 -0.00009 0.00046
K4 -0.00002 -0.00032 -0.00001
K5 0.00010 -0.00027 -0.00008
K6 -0.00211 -0.00067 -0.00074
K7 0.00004 0.00002 0.00008
K8 0.00002 0.00014 0.00004
K9 0.00032 0.00010 0.00002
K10 0.00019 -0.00026 0.00018
K11 0.00014 -0.00047 -0.00060
K12 0.00082 -0.00053 0.00083
As1 -0.00083 -0.00057 -0.00029
As2 -0.00009 0.00016 -0.00009
As3 0.00049 0.00005 -0.00026
As4 0.00645 -0.00774 -0.00594
As5 0.03374 0.09952 0.01397
As6 0.00038 0.00125 0.00012
As7 0.00072 0.00001 0.00024
As8 -0.00050 -0.00088 -0.00101
As9 -0.00022 0.00036 0.00065
As10 -0.00058 0.00018 -0.00136
As11 0.00004 -0.00037 -0.00046
As12 -0.00096 -0.00037 -0.00012
Po1 0.00006 0.00008 0.00038
Po2 0.00016 0.00007 0.00013
Po3 -0.00061 0.00095 -0.00046
Po4 -0.00049 -0.00003 -0.00023
Po5 0.00005 -0.00001 -0.00040
Po6 0.00012 -0.00019 0.00020
Po7 -0.00026 -0.00051 -0.00038
Po8 0.00091 -0.00603 -0.00574
Po9 -0.00022 0.00006 0.00091
Po10 -0.00046 0.00000 0.00055
Po11 0.00303 -0.00203 0.00052
Po12 -0.00092 -0.00098 0.00037
Po13 0.00031 -0.00023 0.00178
Po14 0.00001 -0.00065 -0.00048
Po15 0.00035 0.00464 -0.00152
Po16 0.00493 -0.01211 0.01062
Po17 0.00044 -0.00002 -0.00012
Po18 -0.00013 -0.00006 -0.00036
Po19 0.00020 -0.00012 0.00042
Po20 0.00014 0.00070 -0.00076
Po21 0.00004 0.00041 0.00030
Po22 0.00021 -0.00011 0.00019
Po23 -0.00018 0.00173 -0.00007
Po24 0.00101 -0.00254 0.00146
Po25 -0.00030 -0.00026 0.00010
Po26 -0.00057 -0.00005 0.00014
Po27 0.00012 -0.00031 0.00004
Po28 0.00007 -0.00014 -0.00007
Po29 -0.00108 -0.00147 0.00084
Po30 0.00060 -0.00090 0.00088
Po31 -0.04560 -0.07006 -0.01530
Po32 0.00005 -0.00024 0.00050
Po33 -0.00003 0.00024 0.00004
Po34 -0.00002 0.00037 -0.00029
Po35 0.00047 -0.00044 -0.00001
Po36 0.00012 0.00071 -0.00017

As5 moved by 0.00065 0.00610 0.01369; energy -685347.284353
K1 -0.00022 0.00034 0.00025
K2 -0.00009 -0.00005 -0.00023
K3 0.00056 -0.00009 -0.00032
K4 0.00012 -0.00024 0.00037
K5 -0.00030 -0.00034 0.00000
K6 0.00096 0.00089 -0.00084
K7 -0.00005 -0.00004 0.00007
K8 0.00080 -0.00013 0.00007
K9 0.00001 0.00027 -0.00014
K10 0.00010 -0.00019 0.00022
K11 0.00005 0.00030 0.00042
K12 -0.00030 -0.00020 -0.00055
As1 0.00003 -0.00053 -0.00098
As2 -0.00001 0.00029 -0.00006
As3 0.00011 -0.00021 0.00027
As4 -0.05012 0.01983 0.05898
As5 0.00336 -0.05487 -0.10477
As6 -0.00078 0.00079 0.00074
As7 0.00019 0.00035 0.00052
As8 -0.00021 0.00088 0.00005
As9 0.00060 0.00004 -0.00045
As10 0.00037 0.00031 -0.00047
As11 -0.00023 -0.00030 -0.00055
As12 -0.00092 -0.00001 -0.00016
Po1 -0.00024 0.00017 0.00028
Po2 0.00056 0.00014 -0.00050
Po3 0.00043 -0.00017 -0.00015
Po4 0.00113 -0.00091 0.00027
Po5 -0.00025 0.00023 -0.00022
Po6 -0.00001 0.00034 0.00043
Po7 -0.00047 -0.00134 0.00059
Po8 0.00208 0.00365 0.00152
Po9 0.00033 0.00076 0.00008
Po10 0.00009 -0.00034 -0.00077
Po11 0.00258 -0.00084 -0.00643
Po12 -0.00135 -0.00012 0.00246
Po13 -0.00012 0.00168 -0.00134
Po14 -0.00068 -0.00082 0.00018
Po15 0.00142 -0.00506 0.00322
Po16 0.01707 -0.00588 0.03354
Po17 0.00022 -0.00012 0.00000
Po18 0.00051 0.00013 -0.00359
Po19 0.00019 0.00019 -0.00030
Po20 0.00010 0.00022 -0.00004
Po21 0.00019 -0.00036 0.00080
Po22 0.00019 0.00012 -0.00002
Po23 0.00126 -0.00291 0.00201
Po24 -0.00123 0.00292 -0.00126
Po25 -0.00017 -0.00008 -0.00019
Po26 -0.00065 -0.00080 0.00026
Po27 0.00012 -0.00017 0.00029
Po28 -0.00080 -0.00040 0.00025
Po29 0.00047 0.00006 -0.00018
Po30 -0.00034 0.00045 -0.00015
Po31 0.02416 0.04247 0.01449
Po32 0.00003 -0.00040 -0.00001
Po33 -0.00001 -0.00054 0.00071
Po34 -0.00016 -0.00014 0.00004
Po35 -0.00085 0.00046 0.00113
Po36 0.00020 0.00033 0.00019

As5 moved by -0.00065 -0.00610 -0.01369; energy -685347.284467
K1 -0.00046 0.00001 -0.00064
K2 -0.00010 0.00008 -0.00027
K3 -0.00068 0.00027 0.00043
K4 0.00008 -0.00032 -0.00023
K5 0.00036 0.00014 -0.00041
K6 -0.00123 -0.00101 0.00060
K7 -0.00001 -0.00007 0.00002
K8 -0.00020 0.00028 -0.00001
K9 0.00044 -0.00020 0.00016
K10 0.00019 -0.00031 0.00024
K11 -0.00018 -0.00048 -0.00048
K12 0.00058 0.00065 0.00094
As1 -0.00048 -0.00088 -0.00041
As2 -0.00023 0.00042 -0.00028
As3 0.00040 -0.00004 -0.00033
As4 0.04809 -0.01830 -0.05621
As5 -0.00053 0.05606 0.10263
As6 0.00078 0.00038 -0.00016
As7 0.00115 0.00006 0.00021
As8 -0.00002 -0.00097 -0.00016
As9 -0.00042 0.00020 0.00069
As10 -0.00049 -0.00054 -0.00030
As11 0.00039 -0.00028 -0.00019
As12 -0.00095 -0.00038 0.00008
Po1 0.00009 0.00027 0.00051
Po2 0.00012 -0.00004 0.00031
Po3 -0.00045 0.00082 -0.00007
Po4 -0.00131 0.00032 -0.00053
Po5 0.00019 0.00016 0.00003
Po6 0.00035 0.00023 -0.00010
Po7 -0.00017 -0.00020 -0.00106
Po8 -0.00149 -0.00370 -0.00279
Po9 -0.00031 -0.00042 -0.00006
Po10 -0.00081 -0.00016 0.00131
Po11 -0.00238 0.00077 0.00669
Po12 0.00055 -0.00023 -0.00244
Po13 -0.00010 -0.00067 0.00209
Po14 0.00092 0.00026 -0.00139
Po15 -0.00104 0.00457 -0.00275
Po16 -0.01620 0.00567 -0.03229
Po17 0.00027 0.00006 -0.00008
Po18 -0.00031 -0.00027 0.00375
Po19 0.00020 0.00012 0.00023
Po20 0.00003 0.00059 -0.00045
Po21 -0.00011 0.00015 -0.00023
Po22 -0.00029 -0.00010 -0.00019
Po23 -0.00155 0.00284 -0.00206
Po24 0.00110 -0.00258 0.00165
Po25 -0.00027 -0.00005 -0.00011
Po26 0.00044 0.00023 -0.00040
Po27 0.00006 0.00042 -0.00021
Po28 0.00036 -0.00013 -0.00008
Po29 -0.00015 -0.00030 0.00016
Po30 0.00051 -0.00068 0.00045
Po31 -0.02547 -0.04311 -0.01460
Po32 0.00007 -0.00013 0.00046
Po33 -0.00006 0.00025 -0.00033
Po34 -0.00023 0.00043 -0.00023
Po35 0.00079 -0.00069 -0.00083
Po36 0.00013 0.00051 -0.00027

As6 moved by 0.01500 -0.00006 -0.00023; energy -685347.284289
K1 -0.00032 0.00032 -0.00040
K2 0.00009 -0.00015 -0.00018
K3 0.00026 0.00007 0.00007
K4 0.00038 -0.00014 0.00076
K5 -0.00032 -0.00055 -0.00105
K6 -0.00016 -0.00013 0.00030
K7 0.00003 -0.00011 0.00016
K8 0.00056 0.00036 -0.00011
K9 0.00021 -0.00012 0.00001
K10 0.00013 -0.00012 0.00024
K11 0.00216 0.00305 -0.00001
K12 0.00004 0.00031 0.00012
As1 0.06819 -0.01364 -0.05500
As2 0.00006 0.00057 -0.00042
As3 0.00040 -0.00025 0.00023
As4 0.00027 0.00021 0.00036
As5 -0.00007 -0.00023 -0.00046
As6 -0.12780 -0.01124 0.01873
As7 0.00033 -0.00007 0.00050
As8 0.00029 -0.00028 -0.00064
As9 -0.00140 0.00072 -0.00038
As10 0.00045 0.00030 0.00011
As11 0.00020 -0.00022 -0.00052
As12 -0.00082 0.00051 -0.00088
Po1 -0.00292 0.00275 0.00331
Po2 0.00041 0.00017 -0.00022
Po3 -0.00304 0.00173 0.00121
Po4 0.00065 0.00034 -0.00042
Po5 0.00030 0.00028 0.00024
Po6 0.00057 0.00068 0.00071
Po7 -0.00042 -0.00097 -0.00005
Po8 0.00038 0.00000 -0.00056
Po9 0.00010 -0.00006 -0.00048
Po10 -0.00047 -0.00025 -0.00027
Po11 -0.00013 0.00030 0.00035
Po12 -0.00029 -0.00057 0.00001
Po13 0.00000 0.00036 0.00030
Po14 0.02449 0.03220 0.00614
Po15 0.00282 -0.00140 -0.00147
Po16 -0.00029 0.00044 0.00076
Po17 0.00054 -0.00054 0.00024
Po18 0.00237 -0.00389 0.00520
Po19 0.00065 0.00066 -0.00048
Po20 0.00034 -0.00022 0.00014
Po21 -0.00009 0.00027 0.00015
Po22 0.00728 -0.00155 -0.00032
Po23 -0.00074 0.00005 0.00019
Po24 -0.00025 0.00019 0.00024
Po25 -0.00005 0.00034 -0.00046
Po26 -0.00017 -0.00043 -0.00017
Po27 -0.00077 0.00186 -0.00055
Po28 0.00263 -0.00364 0.00396
Po29 -0.00018 -0.00022 -0.00089
Po30 0.00007 -0.00045 0.00033
Po31 0.00043 0.00094 -0.00005
Po32 -0.00014 -0.00051 0.00132
Po33 -0.00008 -0.00008 0.00031
Po34 -0.00038 -0.00002 0.00009
Po35 0.02296 -0.00818 0.01997
Po36 0.00022 0.00027 -0.00033

As6 moved by -0.01500 0.00006 0.00023; energy -685347.284384
K1 -0.00035 0.00004 0.00003
K2 -0.00028 0.00018 -0.00032
K3 -0.00039 0.00011 0.00004
K4 -0.00018 -0.00041 -0.00062
K5 0.00037 0.00033 0.00065
K6 -0.00010 0.00002 -0.00054
K7 -0.00008 0.00000 -0.00007
K8 0.00005 -0.00021 0.00018
K9 0.00023 0.00019 0.00002
K10 0.00015 -0.00039 0.00022
K11 -0.00231 -0.00330 -0.00009
K12 0.00025 0.00012 0.00028
As1 -0.06623 0.01130 0.05098
As2 -0.00030 0.00014 0.00010
As3 0.00012 0.00000 -0.00030
As4 -0.00002 0.00034 0.00071
As5 0.00044 0.00046 0.00095
As6 0.12569 0.01219 -0.01477
As7 0.00103 0.00048 0.00023
As8 -0.00052 0.00024 0.00053
As9 0.00160 -0.00044 0.00060
As10 -0.00054 -0.00051 -0.00085
As11 -0.00004 -0.00036 -0.00023
As12 -0.00107 -0.00091 0.00082
Po1 0.00278 -0.00237 -0.00253
Po2 0.00028 -0.00006 0.00002
Po3 0.00304 -0.00110 -0.00142
Po4 -0.00084 -0.00090 0.00013
Po5 -0.00034 0.00011 -0.00044
Po6 -0.00020 -0.00014 -0.00039
Po7 -0.00022 -0.00058 -0.00042
Po8 0.00024 -0.00013 -0.00080
Po9 -0.00011 0.00039 0.00051
Po10 -0.00025 -0.00025 0.00084
Po11 0.00036 -0.00038 -0.00006
Po12 -0.00055 0.00026 -0.00009
Po13 -0.00020 0.00064 0.00047
Po14 -0.02392 -0.03179 -0.00699
Po15 -0.00256 0.00091 0.00188
Po16 0.00031 -0.00010 -0.00058
Po17 -0.00006 0.00048 -0.00031
Po18 -0.00220 0.00378 -0.00496
Po19 -0.00028 -0.00037 0.00042
Po20 -0.00021 0.00103 -0.00063
Po21 0.00017 -0.00050 0.00043
Po22 -0.00717 0.00149 0.00007
Po23 0.00045 -0.00019 -0.00023
Po24 0.00013 0.00018 0.00014
Po25 -0.00038 -0.00046 0.00016
Po26 -0.00005 -0.00018 0.00006
Po27 0.00094 -0.00160 0.00065
Po28 -0.00313 0.00309 -0.00381
Po29 0.00049 0.00001 0.00081
Po30 0.00008 0.00023 -0.00003
Po31 -0.00066 -0.00008 0.00019
Po32 0.00023 0.00001 -0.00087
Po33 0.00002 -0.00018 0.00006
Po34 0.00000 0.00030 -0.00028
Po35 -0.02382 0.00832 -0.02076
Po36 0.00012 0.00056 0.00025

As6 moved by 0.00286 0.01472 -0.00015; energy -685347.284486
K1 -0.00018 0.00028 0.00000
K2 -0.00023 -0.00002 -0.00032
K3 0.00024 0.00003 0.00009
K4 -0.00017 -0.00022 -0.00062
K5 -0.00070 0.00068 -0.00097
K6 -0.00030 0.00025 0.00039
K7 -0.00003 -0.00011 0.00015
K8 0.00073 0.00024 -0.00052
K9 0.00023 -0.00006 -0.00003
K10 0.00005 -0.00034 0.00020
K11 0.00311 0.00196 0.00056
K12 0.00002 0.00027 0.00019
As1 0.00049 0.00388 -0.00223
As2 -0.00031 0.00032 0.00023
As3 0.00048 0.00006 -0.00012
As4 0.00062 0.00002 0.00007
As5 -0.00051 -0.00049 0.00059
As6 -0.03741 -0.10242 -0.01143
As7 -0.00008 0.00066 0.00066
As8 0.00038 -0.00027 -0.00059
As9 0.00034 0.00166 0.00033
As10 -0.00003 -0.00015 -0.00010
As11 0.00017 -0.00010 -0.00034
As12 -0.00106 0.00128 -0.00096
Po1 -0.00096 0.00663 0.00564
Po2 0.00032 0.00021 -0.00025
Po3 0.00000 0.00117 -0.00038
Po4 0.00055 0.00007 -0.00004
Po5 -0.00004 0.00010 -0.00001
Po6 0.00071 0.00035 -0.00058
Po7 -0.00036 -0.00097 0.00012
Po8 0.00032 0.00006 -0.00062
Po9 -0.00008 0.00027 -0.00015
Po10 -0.00061 0.00001 0.00029
Po11 -0.00013 0.00006 -0.00003
Po12 0.00023 -0.00110 0.00021
Po13 -0.00011 0.00043 0.00009
Po14 0.04227 0.07492 0.01959
Po15 0.00081 -0.00015 0.00063
Po16 -0.00041 0.00054 0.00035
Po17 0.00047 -0.00023 0.00002
Po18 0.00037 -0.00471 0.00156
Po19 0.00075 0.00048 -0.00032
Po20 0.00016 0.00024 -0.00035
Po21 -0.00064 0.00081 -0.00013
Po22 -0.00257 0.00157 -0.00020
Po23 -0.00063 0.00000 0.00008
Po24 -0.00016 0.00050 0.00009
Po25 0.00005 -0.00007 -0.00016
Po26 -0.00008 0.00015 -0.00055
Po27 -0.00106 0.00304 -0.00104
Po28 -0.00067 -0.00285 0.00013
Po29 0.00060 -0.00049 -0.00006
Po30 -0.00011 -0.00067 0.00047
Po31 -0.00044 0.00077 0.00030
Po32 0.00011 0.00030 -0.00103
Po33 -0.00011 -0.00035 0.00039
Po34 -0.00032 0.00010 -0.00004
Po35 -0.00432 0.01157 -0.00944
Po36 0.00025 -0.00016 0.00020

As6 moved by -0.00286 -0.01472 0.00015; energy -685347.284497
K1 -0.00049 0.00008 -0.00039
K2 0.00005 0.00005 -0.00016
K3 -0.00035 0.00015 0.00002
K4 0.00037 -0.00034 0.00075
K5 0.00074 -0.00089 0.00056
K6 0.00004 -0.00036 -0.00064
K7 -0.00003 -0.00001 -0.00005
K8 -0.00010 -0.00009 0.00059
K9 0.00022 0.00013 0.00005
K10 0.00024 -0.00016 0.00026
K11 -0.00336 -0.00222 -0.00065
K12 0.00026 0.00017 0.00021
As1 -0.00115 -0.00509 0.00121
As2 0.00006 0.00039 -0.00057
As3 0.00003 -0.00032 0.00006
As4 -0.00036 0.00053 0.00098
As5 0.00087 0.00071 -0.00012
As6 0.03550 0.10003 0.00998
As7 0.00145 -0.00028 0.00009
As8 -0.00062 0.00022 0.00047
As9 -0.00018 -0.00140 -0.00014
As10 -0.00008 -0.00007 -0.00065
As11 -0.00001 -0.00048 -0.00040
As12 -0.00083 -0.00169 0.00089
Po1 0.00075 -0.00616 -0.00479
Po2 0.00036 -0.00010 0.00006
Po3 -0.00006 -0.00050 0.00016
Po4 -0.00073 -0.00064 -0.00025
Po5 0.00000 0.00029 -0.00018
Po6 -0.00035 0.00023 0.00088
Po7 -0.00029 -0.00059 -0.00059
Po8 0.00029 -0.00018 -0.00073
Po9 0.00008 0.00006 0.00016
Po10 -0.00011 -0.00051 0.00027
Po11 0.00035 -0.00013 0.00034
Po12 -0.00106 0.00077 -0.00028
Po13 -0.00008 0.00056 0.00068
Po14 -0.03981 -0.07190 -0.01919
Po15 -0.00048 -0.00040 -0.00023
Po16 0.00042 -0.00019 -0.00018
Po17 0.00001 0.00018 -0.00009
Po18 -0.00016 0.00440 -0.00130
Po19 -0.00035 -0.00013 0.00021
Po20 -0.00002 0.00055 -0.00011
Po21 0.00072 -0.00102 0.00069
Po22 0.00241 -0.00152 -0.00007
Po23 0.00033 -0.00013 -0.00012
Po24 0.00003 -0.00012 0.00030
Po25 -0.00048 -0.00004 -0.00016
Po26 -0.00012 -0.00076 0.00046
Po27 0.00123 -0.00272 0.00112
Po28 0.00026 0.00225 0.00011
Po29 -0.00026 0.00025 0.00002
Po30 0.00027 0.00047 -0.00019
Po31 0.00023 0.00011 -0.00019
Po32 -0.00001 -0.00088 0.00154
Po33 0.00004 0.00009 -0.00001
Po34 -0.00007 0.00019 -0.00014
Po35 0.00427 -0.01185 0.00978
Po36 0.00009 0.00102 -0.00029

As6 moved by 0.00065 0.00610 0.01369; energy -685347.284369
K1 -0.00028 0.00026 0.00017
K2 -0.00032 0.00040 -0.00045
K3 0.00051 -0.00008 0.00007
K4 0.00019 -0.00012 0.00054
K5 -0.00045 -0.00049 -0.00103
K6 -0.00024 0.00046 0.00056
K7 -0.00005 0.00000 -0.00001
K8 0.00107 -0.00012 -0.00046
K9 0.00030 -0.00009 -0.00001
K10 0.00013 -0.00021 0.00024
K11 0.00134 0.00149 -0.00089
K12 -0.00022 -0.00007 0.00040
As1 -0.04910 0.01000 0.05495
As2 -0.00037 0.00029 0.00009
As3 0.00044 -0.00035 0.00017
As4 0.00036 0.00034 0.00029
As5 -0.00095 0.00020 0.00075
As6 0.00194 -0.05549 -0.10389
As7 0.00012 0.00041 0.00052
As8 0.00031 -0.00005 -0.00044
As9 0.00009 0.00111 -0.00026
As10 -0.00046 -0.00052 -0.00057
As11 -0.00004 -0.00007 -0.00051
As12 -0.00086 0.00115 -0.00095
Po1 0.00096 0.00476 0.00281
Po2 0.00037 -0.00004 -0.00009
Po3 -0.00083 0.00064 0.00296
Po4 -0.00039 -0.00076 0.00007
Po5 0.00063 -0.00011 -0.00116
Po6 0.00055 0.00114 0.00047
Po7 -0.00030 -0.00093 -0.00005
Po8 0.00026 -0.00018 -0.00063
Po9 -0.00043 0.00017 0.00025
Po10 -0.00066 -0.00012 0.00010
Po11 0.00055 0.00023 0.00023
Po12 -0.00004 -0.00095 -0.00018
Po13 -0.00006 0.00041 0.00018
Po14 0.02449 0.04847 0.01727
Po15 0.00094 -0.00084 -0.00368
Po16 -0.00070 0.00087 0.00132
Po17 0.00037 -0.00052 -0.00004
Po18 0.00285 -0.00558 0.00431
Po19 0.00024 0.00001 -0.00006
Po20 -0.00001 -0.00015 0.00082
Po21 -0.00014 0.00057 0.00019
Po22 0.00245 -0.00035 -0.00716
Po23 -0.00089 -0.00016 0.00022
Po24 -0.00009 0.00013 0.00023
Po25 -0.00002 0.00008 -0.00064
Po26 -0.00007 0.00002 -0.00032
Po27 -0.00133 0.00341 -0.00149
Po28 0.00065 -0.00308 0.00187
Po29 0.00154 -0.00088 0.00052
Po30 0.00031 -0.00009 0.00087
Po31 -0.00081 0.00020 0.00070
Po32 0.00032 0.00058 -0.00130
Po33 -0.00021 -0.00008 0.00060
Po34 -0.00026 -0.00007 0.00010
Po35 0.01609 -0.00516 0.03096
Po36 0.00021 -0.00008 0.00049

As6 moved by -0.00065 -0.00610 -0.01369; energy -685347.284432
K1 -0.00039 0.00010 -0.00056
K2 0.00014 -0.00037 -0.00003
K3 -0.00061 0.00025 0.00004
K4 0.00002 -0.00043 -0.00040
K5 0.00050 0.00026 0.00062
K6 -0.00002 -0.00056 -0.00082
K7 -0.00001 -0.00012 0.00010
K8 -0.00045 0.00027 0.00053
K9 0.00015 0.00015 0.00003
K10 0.00015 -0.00029 0.00022
K11 -0.00147 -0.00166 0.00083
K12 0.00049 0.00050 0.00000
As1 0.05091 -0.01192 -0.05783
As2 0.00013 0.00042 -0.00043
As3 0.00008 0.00010 -0.00023
As4 -0.00010 0.00021 0.00076
As5 0.00130 0.00001 -0.00028
As6 -0.00446 0.05484 0.10656
As7 0.00124 -0.00002 0.00021
As8 -0.00054 0.00000 0.00032
As9 0.00009 -0.00083 0.00047
As10 0.00036 0.00030 -0.00017
As11 0.00020 -0.00051 -0.00024
As12 -0.00103 -0.00154 0.00088
Po1 -0.00108 -0.00438 -0.00208
Po2 0.00032 0.00016 -0.00011
Po3 0.00079 0.00004 -0.00329
Po4 0.00021 0.00020 -0.00036
Po5 -0.00069 0.00051 0.00100
Po6 -0.00022 -0.00057 -0.00015
Po7 -0.00034 -0.00063 -0.00041
Po8 0.00036 0.00005 -0.00071
Po9 0.00043 0.00016 -0.00025
Po10 -0.00007 -0.00038 0.00046
Po11 -0.00034 -0.00030 0.00007
Po12 -0.00080 0.00062 0.00012
Po13 -0.00014 0.00059 0.00058
Po14 -0.02308 -0.04710 -0.01806
Po15 -0.00064 0.00030 0.00411
Po16 0.00070 -0.00052 -0.00114
Po17 0.00012 0.00046 -0.00003
Po18 -0.00270 0.00538 -0.00419
Po19 0.00014 0.00028 0.00002
Po20 0.00014 0.00095 -0.00129
Po21 0.00022 -0.00078 0.00037
Po22 -0.00253 0.00036 0.00698
Po23 0.00059 0.00003 -0.00025
Po24 -0.00003 0.00026 0.00015
Po25 -0.00042 -0.00021 0.00034
Po26 -0.00014 -0.00063 0.00022
Po27 0.00151 -0.00311 0.00158
Po28 -0.00110 0.00249 -0.00168
Po29 -0.00122 0.00066 -0.00058
Po30 -0.00016 -0.00014 -0.00058
Po31 0.00058 0.00067 -0.00057
Po32 -0.00020 -0.00112 0.00179
Po33 0.00014 -0.00019 -0.00022
Po34 -0.00013 0.00036 -0.00028
Po35 -0.01703 0.00543 -0.03158
Po36 0.00014 0.00094 -0.00058

As7 moved by 0.01500 -0.00006 -0.00023; energy -685347.284302
K1 -0.00031 0.00038 -0.00036
K2 0.00810 0.00615 -0.00011
K3 0.00004 0.00032 -0.00001
K4 0.00010 -0.00039 0.00011
K5 -0.00134 -0.00092 -0.00059
K6 -0.00011 -0.00011 -0.00003
K7 -0.00032 0.00000 0.00051
K8 0.00017 -0.00027 -0.00044
K9 0.00018 -0.00012 -0.00001
K10 0.00026 -0.00021 0.00034
K11 -0.00022 -0.00029 -0.00042
K12 0.00060 0.00038 0.00038
As1 0.00050 -0.00033 -0.00078
As2 -0.00012 0.00038 -0.00027
As3 0.00079 0.00004 0.00039
As4 -0.00174 -0.00001 -0.00015
As5 0.00029 0.00004 -0.00026
As6 -0.00036 -0.00014 0.00001
As7 -0.13413 -0.02269 0.02081
As8 -0.00032 -0.00003 -0.00008
As9 0.00006 0.00014 0.00008
As10 0.00011 -0.00016 -0.00033
As11 -0.00008 -0.00004 -0.00043
As12 0.09174 0.04538 -0.03899
Po1 -0.00045 0.00027 0.00162
Po2 0.00060 0.00026 0.00011
Po3 -0.00036 0.00026 -0.00015
Po4 0.02110 -0.01475 0.02036
Po5 0.00002 0.00011 0.00005
Po6 0.00034 0.00049 0.00025
Po7 -0.00038 -0.00066 -0.00065
Po8 0.00045 0.00018 -0.00061
Po9 0.00001 -0.00010 -0.00009
Po10 -0.00138 0.00018 -0.00048
Po11 0.00404 -0.00377 0.00503
Po12 -0.00058 0.00053 -0.00050
Po13 0.00014 0.00027 0.00017
Po14 0.00031 0.00096 -0.00126
Po15 0.00004 -0.00061 0.00079
Po16 -0.00026 0.00024 0.00022
Po17 0.00669 -0.00453 0.00322
Po18 0.00027 -0.00033 0.00024
Po19 -0.00257 0.00117 0.00167
Po20 0.00005 0.00040 -0.00022
Po21 0.00084 -0.00108 0.00262
Po22 -0.00001 0.00040 -0.00054
Po23 -0.00022 0.00004 0.00013
Po24 0.00158 -0.00040 -0.00160
Po25 -0.00024 -0.00002 -0.00021
Po26 -0.00017 -0.00019 -0.00011
Po27 0.00017 0.00011 -0.00012
Po28 -0.00061 0.00008 0.00058
Po29 -0.00002 -0.00001 -0.00012
Po30 0.00061 -0.00065 -0.00014
Po31 0.00017 0.00020 -0.00027
Po32 0.00664 -0.00670 -0.01027
Po33 -0.00018 -0.00017 0.00015
Po34 -0.00025 0.00067 0.00010
Po35 0.00019 -0.00037 0.00017
Po36 -0.00042 0.00001 0.00050

As7 moved by -0.01500 0.00006 0.00023; energy -685347.284218
K1 -0.00036 -0.00002 -0.00002
K2 -0.00797 -0.00587 -0.00037
K3 -0.00015 -0.00014 0.00013
K4 0.00010 -0.00017 0.00001
K5 0.00139 0.00071 0.00019
K6 -0.00017 0.00000 -0.00020
K7 0.00027 -0.00012 -0.00042
K8 0.00045 0.00041 0.00051
K9 0.00027 0.00018 0.00003
K10 0.00002 -0.00029 0.00010
K11 0.00011 0.00013 0.00035
K12 -0.00031 0.00006 0.00000
As1 -0.00097 -0.00109 -0.00062
As2 -0.00012 0.00033 -0.00007
As3 -0.00030 -0.00029 -0.00048
As4 0.00198 0.00051 0.00120
As5 0.00006 0.00017 0.00076
As6 0.00035 0.00130 0.00057
As7 0.13950 0.02672 -0.02243
As8 0.00007 -0.00001 -0.00003
As9 0.00013 0.00010 0.00013
As10 -0.00021 -0.00006 -0.00042
As11 0.00025 -0.00054 -0.00032
As12 -0.09834 -0.04878 0.04052
Po1 0.00030 0.00016 -0.00077
Po2 0.00009 -0.00015 -0.00030
Po3 0.00035 0.00039 -0.00008
Po4 -0.02077 0.01345 -0.01986
Po5 -0.00007 0.00028 -0.00024
Po6 0.00000 0.00008 0.00008
Po7 -0.00026 -0.00090 0.00018
Po8 0.00017 -0.00029 -0.00075
Po9 0.00001 0.00043 0.00010
Po10 0.00069 -0.00071 0.00107
Po11 -0.00377 0.00373 -0.00468
Po12 -0.00025 -0.00085 0.00044
Po13 -0.00034 0.00072 0.00062
Po14 -0.00006 -0.00150 0.00006
Po15 0.00029 0.00007 -0.00037
Po16 0.00028 0.00010 -0.00005
Po17 -0.00640 0.00452 -0.00331
Po18 -0.00009 0.00020 -0.00007
Po19 0.00290 -0.00089 -0.00178
Po20 0.00009 0.00040 -0.00026
Po21 -0.00076 0.00083 -0.00206
Po22 -0.00010 -0.00038 0.00034
Po23 -0.00006 -0.00018 -0.00017
Po24 -0.00170 0.00077 0.00201
Po25 -0.00020 -0.00011 -0.00010
Po26 -0.00005 -0.00042 0.00000
Po27 0.00002 0.00014 0.00021
Po28 0.00015 -0.00061 -0.00040
Po29 0.00034 -0.00021 0.00008
Po30 -0.00044 0.00044 0.00042
Po31 -0.00039 0.00067 0.00040
Po32 -0.00650 0.00608 0.01068
Po33 0.00011 -0.00008 0.00023
Po34 -0.00013 -0.00039 -0.00027
Po35 -0.00027 0.00015 0.00015
Po36 0.00078 0.00084 -0.00064

As7 moved by 0.00286 0.01472 -0.00015; energy -685347.284436
K1 -0.00036 0.00008 -0.00039
K2 0.00723 0.00238 -0.00009
K3 -0.00016 0.00004 0.00005
K4 0.00003 -0.00032 0.00008
K5 -0.00096 -0.00040 -0.00062
K6 -0.00020 -0.00011 -0.00006
K7 -0.00015 0.00011 0.00046
K8 -0.00004 0.00098 -0.00018
K9 0.00001 -0.00033 -0.00096
K10 0.00028 -0.00016 0.00054
K11 -0.00093 0.00029 -0.00040
K12 0.00016 0.00040 0.00087
As1 0.00087 0.00172 0.00020
As2 0.00001 0.00035 -0.00021
As3 0.00090 0.00040 0.00051
As4 0.00116 0.00052 0.00154
As5 0.00024 0.00028 0.00023
As6 -0.00033 0.00098 0.00025
As7 -0.04905 -0.10889 0.00662
As8 -0.00039 -0.00028 0.00021
As9 0.00039 -0.00017 0.00026
As10 -0.00008 0.00003 -0.00059
As11 -0.00011 -0.00053 -0.00046
As12 0.06361 0.03629 -0.02949
Po1 -0.00103 0.00279 -0.00357
Po2 0.00037 0.00041 -0.00024
Po3 0.00030 -0.00014 0.00035
Po4 -0.01050 0.02031 -0.01775
Po5 -0.00007 0.00015 -0.00019
Po6 0.00022 0.00001 -0.00001
Po7 -0.00057 -0.00093 0.00009
Po8 0.00037 -0.00030 -0.00052
Po9 -0.00012 0.00005 -0.00014
Po10 -0.00129 0.00016 -0.00084
Po11 -0.00164 0.00015 -0.00148
Po12 -0.00122 0.00051 -0.00060
Po13 -0.00002 0.00079 -0.00004
Po14 0.00036 0.00025 -0.00149
Po15 -0.00016 0.00024 -0.00014
Po16 0.00008 0.00012 0.00019
Po17 -0.00085 -0.00320 0.00306
Po18 -0.00016 -0.00048 0.00011
Po19 -0.00087 0.00515 0.00282
Po20 0.00000 0.00038 -0.00016
Po21 0.00084 -0.00153 0.00195
Po22 -0.00004 0.00022 -0.00042
Po23 -0.00047 0.00010 -0.00001
Po24 -0.00046 0.00081 0.00266
Po25 -0.00024 0.00000 -0.00021
Po26 0.00019 -0.00077 0.00043
Po27 0.00024 0.00012 -0.00002
Po28 -0.00020 -0.00033 -0.00065
Po29 0.00012 -0.00006 0.00016
Po30 -0.00045 0.00039 -0.00027
Po31 -0.00001 0.00009 0.00015
Po32 -0.00583 0.04151 0.04072
Po33 -0.00018 -0.00027 -0.00053
Po34 -0.00066 0.00049 0.00035
Po35 -0.00027 -0.00052 0.00027
Po36 0.00210 -0.00035 -0.00236

As7 moved by -0.00286 -0.01472 0.00015; energy -685347.284393
K1 -0.00031 0.00028 0.00000
K2 -0.00723 -0.00230 -0.00039
K3 0.00004 0.00014 0.00006
K4 0.00017 -0.00024 0.00004
K5 0.00100 0.00020 0.00023
K6 -0.00008 0.00000 -0.00017
K7 0.00010 -0.00023 -0.00038
K8 0.00067 -0.00083 0.00026
K9 0.00044 0.00039 0.00099
K10 0.00001 -0.00033 -0.00008
K11 0.00082 -0.00046 0.00034
K12 0.00014 0.00003 -0.00051
As1 -0.00127 -0.00303 -0.00156
As2 -0.00024 0.00035 -0.00013
As3 -0.00040 -0.00065 -0.00058
As4 -0.00089 -0.00003 -0.00048
As5 0.00010 -0.00006 0.00028
As6 0.00034 0.00020 0.00034
As7 0.05269 0.10829 -0.00927
As8 0.00015 0.00024 -0.00032
As9 -0.00020 0.00041 -0.00005
As10 -0.00003 -0.00025 -0.00016
As11 0.00027 -0.00006 -0.00030
As12 -0.06804 -0.03738 0.03029
Po1 0.00082 -0.00234 0.00428
Po2 0.00031 -0.00030 0.00004
Po3 -0.00028 0.00076 -0.00055
Po4 0.01076 -0.02127 0.01803
Po5 0.00002 0.00024 0.00000
Po6 0.00012 0.00056 0.00033
Po7 -0.00007 -0.00062 -0.00055
Po8 0.00025 0.00018 -0.00084
Po9 0.00013 0.00028 0.00015
Po10 0.00059 -0.00067 0.00142
Po11 0.00185 -0.00013 0.00176
Po12 0.00040 -0.00086 0.00055
Po13 -0.00018 0.00021 0.00081
Po14 -0.00012 -0.00080 0.00032
Po15 0.00049 -0.00077 0.00056
Po16 -0.00005 0.00022 -0.00003
Po17 0.00131 0.00318 -0.00317
Po18 0.00035 0.00034 0.00005
Po19 0.00131 -0.00485 -0.00290
Po20 0.00014 0.00042 -0.00032
Po21 -0.00081 0.00136 -0.00140
Po22 -0.00007 -0.00020 0.00021
Po23 0.00019 -0.00025 -0.00004
Po24 0.00032 -0.00043 -0.00224
Po25 -0.00020 -0.00013 -0.00009
Po26 -0.00040 0.00015 -0.00053
Po27 -0.00006 0.00014 0.00012
Po28 -0.00025 -0.00020 0.00082
Po29 0.00020 -0.00017 -0.00020
Po30 0.00060 -0.00058 0.00053
Po31 -0.00022 0.00078 -0.00001
Po32 0.00545 -0.04023 -0.03816
Po33 0.00011 -0.00001 0.00091
Po34 0.00027 -0.00020 -0.00052
Po35 0.00020 0.00031 0.00004
Po36 -0.00171 0.00120 0.00215

As7 moved by 0.00065 0.00610 0.01369; energy -685347.284534
K1 -0.00031 -0.00009 -0.00016
K2 0.00260 0.00062 -0.00225
K3 -0.00002 0.00024 0.00007
K4 0.00004 -0.00034 0.00003
K5 0.00050 0.00010 0.00009
K6 -0.00014 0.00000 -0.00026
K7 0.00009 0.00009 0.00011
K8 0.00020 0.00006 -0.00031
K9 -0.00003 -0.00031 -0.00016
K10 0.00017 -0.00028 0.00018
K11 -0.00091 0.00043 -0.00052
K12 0.00013 0.00027 0.00079
As1 -0.00050 -0.00129 -0.00026
As2 -0.00013 0.00040 -0.00030
As3 0.00032 -0.00001 0.00004
As4 -0.00062 -0.00036 -0.00026
As5 0.00027 0.00029 0.00036
As6 0.00000 0.00100 0.00032
As7 0.00272 -0.04282 -0.09550
As8 -0.00017 0.00017 0.00004
As9 0.00001 0.00009 0.00016
As10 0.00002 -0.00017 -0.00048
As11 0.00001 -0.00061 -0.00015
As12 -0.01339 -0.00629 0.00728
Po1 -0.00051 -0.00004 -0.00147
Po2 0.00039 0.00003 -0.00051
Po3 0.00037 0.00015 0.00030
Po4 0.01155 -0.00931 0.02198
Po5 0.00003 0.00014 -0.00012
Po6 0.00020 -0.00005 -0.00001
Po7 -0.00028 -0.00119 0.00027
Po8 0.00028 0.00003 -0.00080
Po9 -0.00006 0.00054 -0.00052
Po10 -0.00026 -0.00039 0.00026
Po11 0.00225 -0.00113 0.00282
Po12 -0.00052 0.00030 -0.00019
Po13 -0.00031 0.00051 0.00059
Po14 -0.00001 -0.00028 -0.00056
Po15 -0.00017 -0.00045 0.00065
Po16 -0.00005 0.00011 0.00019
Po17 0.00427 -0.00019 0.00023
Po18 -0.00019 0.00025 -0.00020
Po19 0.00243 0.00678 0.00197
Po20 0.00003 0.00048 -0.00038
Po21 0.00048 -0.00125 0.00132
Po22 0.00025 -0.00010 0.00023
Po23 -0.00043 0.00012 0.00040
Po24 0.00024 0.00048 -0.00218
Po25 -0.00019 -0.00015 -0.00011
Po26 0.00003 -0.00058 0.00025
Po27 0.00020 -0.00030 0.00013
Po28 -0.00019 -0.00008 0.00049
Po29 -0.00007 -0.00003 -0.00014
Po30 -0.00037 0.00036 -0.00017
Po31 0.00009 0.00014 -0.00006
Po32 -0.01052 0.05548 0.05898
Po33 0.00003 0.00004 0.00011
Po34 0.00092 0.00032 -0.00122
Po35 -0.00015 -0.00048 0.00022
Po36 -0.00060 -0.00145 0.00844

As7 moved by -0.00065 -0.00610 -0.01369; energy -685347.284499
K1 -0.00036 0.00046 -0.00022
K2 -0.00282 -0.00062 0.00173
K3 -0.00010 -0.00007 0.00004
K4 0.00015 -0.00022 0.00009
K5 -0.00046 -0.00030 -0.00048
K6 -0.00014 -0.00011 0.00003
K7 -0.00014 -0.00022 -0.00003
K8 0.00041 0.00010 0.00038
K9 0.00048 0.00037 0.00018
K10 0.00011 -0.00022 0.00029
K11 0.00080 -0.00060 0.00045
K12 0.00016 0.00016 -0.00041
As1 0.00004 -0.00005 -0.00115
As2 -0.00011 0.00031 -0.00004
As3 0.00019 -0.00024 -0.00009
As4 0.00091 0.00089 0.00132
As5 0.00007 -0.00007 0.00013
As6 0.00000 0.00015 0.00025
As7 -0.00160 0.03966 0.09336
As8 -0.00006 -0.00022 -0.00014
As9 0.00018 0.00014 0.00005
As10 -0.00013 -0.00005 -0.00027
As11 0.00016 0.00003 -0.00059
As12 0.01201 0.00630 -0.00757
Po1 0.00040 0.00044 0.00230
Po2 0.00028 0.00007 0.00034
Po3 -0.00037 0.00047 -0.00051
Po4 -0.01151 0.00843 -0.02217
Po5 -0.00008 0.00025 -0.00006
Po6 0.00014 0.00062 0.00033
Po7 -0.00036 -0.00035 -0.00075
Po8 0.00034 -0.00016 -0.00055
Po9 0.00006 -0.00020 0.00053
Po10 -0.00048 -0.00011 0.00029
Po11 -0.00208 0.00111 -0.00256
Po12 -0.00032 -0.00065 0.00014
Po13 0.00012 0.00049 0.00016
Po14 0.00024 -0.00027 -0.00064
Po15 0.00050 -0.00008 -0.00023
Po16 0.00007 0.00023 -0.00002
Po17 -0.00379 0.00010 -0.00022
Po18 0.00038 -0.00039 0.00038
Po19 -0.00192 -0.00646 -0.00206
Po20 0.00010 0.00032 -0.00010
Po21 -0.00041 0.00109 -0.00079
Po22 -0.00036 0.00012 -0.00044
Po23 0.00016 -0.00027 -0.00046
Po24 -0.00035 -0.00010 0.00257
Po25 -0.00026 0.00003 -0.00020
Po26 -0.00024 -0.00003 -0.00036
Po27 -0.00003 0.00057 -0.00003
Po28 -0.00026 -0.00045 -0.00032
Po29 0.00040 -0.00019 0.00010
Po30 0.00053 -0.00055 0.00047
Po31 -0.00032 0.00073 0.00020
Po32 0.01006 -0.05261 -0.05567
Po33 -0.00010 -0.00032 0.00027
Po34 -0.00129 -0.00007 0.00104
Po35 0.00008 0.00028 0.00009
Po36 0.00088 0.00233 -0.00837

As8 moved by 0.01500 -0.00006 -0.00023; energy -685347.284384
K1 -0.00085 -0.00012 -0.00086
K2 -0.00004 -0.00013 0.00044
K3 -0.00008 -0.00001 0.00013
K4 0.00016 -0.00053 0.00011
K5 0.00040 -0.00012 -0.00016
K6 -0.00018 0.00004 -0.00011
K7 0.00259 0.00258 0.00040
K8 0.00026 0.00014 0.00006
K9 0.00036 0.00019 -0.00022
K10 0.00056 0.00006 0.00011
K11 -0.00013 -0.00016 -0.00006
K12 0.00039 0.00033 0.00070
As1 -0.00009 -0.00053 -0.00065
As2 -0.00010 0.00037 -0.00073
As3 0.00253 0.00021 0.00044
As4 0.00080 0.00000 -0.00005
As5 -0.00125 0.00078 -0.00009
As6 0.00042 0.00103 0.00055
As7 0.00049 -0.00003 0.00042
As8 -0.12554 -0.00954 0.01833
As9 0.06579 -0.02124 -0.05040
As10 0.00010 0.00015 -0.00041
As11 0.00020 -0.00031 -0.00017
As12 -0.00107 -0.00032 -0.00009
Po1 0.00014 -0.00005 0.00043
Po2 0.02901 0.03613 0.00529
Po3 -0.00003 0.00033 -0.00018
Po4 -0.00033 -0.00017 0.00032
Po5 -0.00034 0.00023 0.00015
Po6 0.00026 0.00011 -0.00016
Po7 -0.00025 0.00045 -0.00093
Po8 0.00040 0.00006 -0.00089
Po9 -0.00014 -0.00013 0.00041
Po10 0.00061 0.00126 -0.00066
Po11 -0.00054 -0.00027 0.00006
Po12 -0.00061 -0.00007 0.00013
Po13 -0.00016 0.00027 0.00067
Po14 0.00008 -0.00039 -0.00067
Po15 0.00025 -0.00094 0.00081
Po16 0.00309 -0.00268 0.00334
Po17 -0.00007 0.00045 0.00039
Po18 0.00011 -0.00048 0.00032
Po19 0.00028 0.00066 -0.00022
Po20 -0.00010 -0.00034 0.00103
Po21 0.00363 -0.00175 -0.00149
Po22 -0.00020 -0.00009 -0.00001
Po23 0.01814 -0.00702 0.01863
Po24 0.00004 -0.00096 0.00202
Po25 -0.00391 0.00315 0.00344
Po26 0.00041 -0.00053 -0.00040
Po27 -0.00253 0.00145 0.00088
Po28 0.00662 -0.00263 0.00025
Po29 0.00040 0.00007 0.00029
Po30 0.00057 -0.00019 0.00074
Po31 -0.00021 0.00128 -0.00043
Po32 0.00022 -0.00011 0.00013
Po33 0.00011 -0.00029 -0.00040
Po34 -0.00018 0.00013 -0.00051
Po35 -0.00066 -0.00001 -0.00058
Po36 0.00017 0.00024 0.00014

As8 moved by -0.01500 0.00006 0.00023; energy -685347.284322
K1 0.00018 0.00047 0.00048
K2 -0.00014 0.00015 -0.00094
K3 -0.00004 0.00019 -0.00002
K4 0.00004 -0.00003 0.00001
K5 -0.00035 -0.00009 -0.00024
K6 -0.00010 -0.00015 -0.00012
K7 -0.00270 -0.00277 -0.00034
K8 0.00037 0.00001 0.00002
K9 0.00009 -0.00012 0.00025
K10 -0.00028 -0.00056 0.00035
K11 0.00001 -0.00001 -0.00001
K12 -0.00011 0.00012 -0.00029
As1 -0.00036 -0.00087 -0.00074
As2 -0.00014 0.00033 0.00039
As3 -0.00202 -0.00044 -0.00050
As4 -0.00052 0.00053 0.00109
As5 0.00160 -0.00052 0.00058
As6 -0.00041 0.00015 0.00004
As7 0.00088 0.00044 0.00032
As8 0.12331 0.00949 -0.01563
As9 -0.06357 0.02017 0.04837
As10 -0.00021 -0.00036 -0.00033
As11 -0.00003 -0.00028 -0.00058
As12 -0.00081 -0.00007 0.00001
Po1 -0.00029 0.00048 0.00037
Po2 -0.02789 -0.03480 -0.00517
Po3 0.00003 0.00031 -0.00005
Po4 0.00015 -0.00041 -0.00060
Po5 0.00029 0.00017 -0.00034
Po6 0.00009 0.00046 0.00048
Po7 -0.00037 -0.00204 0.00051
Po8 0.00022 -0.00018 -0.00046
Po9 0.00014 0.00047 -0.00040
Po10 -0.00132 -0.00176 0.00122
Po11 0.00075 0.00019 0.00024
Po12 -0.00024 -0.00025 -0.00018
Po13 -0.00004 0.00072 0.00011
Po14 0.00015 -0.00017 -0.00055
Po15 0.00007 0.00041 -0.00038
Po16 -0.00311 0.00298 -0.00319
Po17 0.00055 -0.00052 -0.00047
Po18 0.00007 0.00033 -0.00014
Po19 0.00011 -0.00036 0.00016
Po20 0.00023 0.00115 -0.00152
Po21 -0.00360 0.00157 0.00205
Po22 0.00010 0.00012 -0.00020
Po23 -0.01895 0.00719 -0.01958
Po24 -0.00017 0.00133 -0.00156
Po25 0.00345 -0.00332 -0.00375
Po26 -0.00063 -0.00008 0.00030
Po27 0.00269 -0.00120 -0.00076
Po28 -0.00692 0.00202 -0.00011
Po29 -0.00006 -0.00030 -0.00035
Po30 -0.00038 -0.00003 -0.00046
Po31 -0.00001 -0.00042 0.00057
Po32 -0.00012 -0.00042 0.00031
Po33 -0.00018 0.00003 0.00079
Po34 -0.00021 0.00015 0.00033
Po35 0.00056 -0.00019 0.00086
Po36 0.00018 0.00060 -0.00021

As8 moved by 0.00286 0.01472 -0.00015; energy -685347.284484
K1 -0.00116 0.00091 -0.00075
K2 -0.00016 0.00028 0.00039
K3 -0.00006 -0.00003 0.00007
K4 0.00001 -0.00021 -0.00001
K5 0.00001 -0.00022 -0.00017
K6 -0.00028 -0.00007 -0.00019
K7 0.00313 0.00129 0.00084
K8 0.00039 0.00020 0.00003
K9 0.00045 0.00017 0.00011
K10 0.00073 -0.00035 -0.00021
K11 -0.00012 0.00000 -0.00003
K12 -0.00018 0.00019 -0.00045
As1 -0.00008 -0.00045 -0.00060
As2 0.00008 0.00038 -0.00027
As3 0.00082 -0.00015 0.00074
As4 0.00070 -0.00002 0.00026
As5 0.00020 0.00103 0.00079
As6 -0.00018 0.00047 0.00041
As7 0.00064 -0.00010 0.00070
As8 -0.03525 -0.10655 -0.01466
As9 -0.00666 0.00891 0.00708
As10 -0.00023 -0.00024 0.00011
As11 0.00007 -0.00015 -0.00059
As12 -0.00070 -0.00047 -0.00036
Po1 -0.00009 -0.00023 0.00081
Po2 0.04530 0.07418 0.01510
Po3 -0.00007 0.00021 -0.00004
Po4 -0.00013 -0.00035 -0.00039
Po5 -0.00034 -0.00004 0.00018
Po6 0.00014 -0.00008 0.00032
Po7 0.00227 0.00248 -0.00285
Po8 0.00041 0.00007 -0.00083
Po9 -0.00064 -0.00050 0.00074
Po10 0.00019 0.00081 -0.00053
Po11 -0.00008 -0.00042 -0.00050
Po12 -0.00047 0.00007 -0.00014
Po13 -0.00010 0.00039 0.00068
Po14 0.00013 0.00017 -0.00107
Po15 -0.00037 -0.00012 0.00019
Po16 -0.00012 -0.00155 0.00022
Po17 -0.00001 -0.00006 -0.00021
Po18 0.00016 -0.00061 -0.00001
Po19 -0.00016 0.00034 0.00013
Po20 -0.00049 0.00154 -0.00174
Po21 0.00048 0.00025 0.00071
Po22 -0.00025 -0.00001 -0.00005
Po23 -0.00582 0.01053 -0.00879
Po24 0.00064 -0.00036 0.00107
Po25 -0.00054 0.00560 0.00479
Po26 0.00015 -0.00037 -0.00014
Po27 0.00106 0.00104 -0.00032
Po28 -0.00425 0.00179 -0.00025
Po29 0.00011 -0.00033 -0.00034
Po30 0.00033 0.00000 -0.00061
Po31 -0.00010 0.00054 -0.00016
Po32 0.00032 0.00010 -0.00069
Po33 -0.00013 0.00008 0.00025
Po34 -0.00027 0.00033 0.00022
Po35 0.00028 -0.00017 0.00063
Po36 0.00032 -0.00017 0.00039

As8 moved by -0.00286 -0.01472 0.00015; energy -685347.284456
K1 0.00048 -0.00054 0.00037
K2 -0.00002 -0.00024 -0.00089
K3 -0.00006 0.00021 0.00004
K4 0.00020 -0.00035 0.00014
K5 0.00005 0.00001 -0.00024
K6 0.00000 -0.00003 -0.00004
K7 -0.00330 -0.00145 -0.00077
K8 0.00023 -0.00006 0.00005
K9 0.00000 -0.00011 -0.00010
K10 -0.00043 -0.00014 0.00066
K11 0.00001 -0.00018 -0.00004
K12 0.00047 0.00025 0.00085
As1 -0.00037 -0.00094 -0.00079
As2 -0.00030 0.00030 -0.00008
As3 -0.00026 -0.00005 -0.00081
As4 -0.00043 0.00055 0.00078
As5 0.00012 -0.00079 -0.00033
As6 0.00016 0.00069 0.00016
As7 0.00073 0.00050 0.00004
As8 0.03260 0.10281 0.01325
As9 0.00688 -0.00851 -0.00673
As10 0.00013 0.00002 -0.00086
As11 0.00010 -0.00044 -0.00015
As12 -0.00117 0.00009 0.00028
Po1 -0.00006 0.00066 0.00000
Po2 -0.04217 -0.07046 -0.01406
Po3 0.00006 0.00042 -0.00018
Po4 -0.00006 -0.00023 0.00010
Po5 0.00028 0.00045 -0.00036
Po6 0.00020 0.00067 -0.00002
Po7 -0.00284 -0.00397 0.00236
Po8 0.00021 -0.00018 -0.00052
Po9 0.00063 0.00082 -0.00071
Po10 -0.00093 -0.00132 0.00108
Po11 0.00029 0.00033 0.00079
Po12 -0.00038 -0.00039 0.00008
Po13 -0.00010 0.00060 0.00009
Po14 0.00011 -0.00074 -0.00014
Po15 0.00070 -0.00036 0.00022
Po16 0.00017 0.00182 0.00001
Po17 0.00049 0.00000 0.00014
Po18 0.00002 0.00047 0.00018
Po19 0.00055 -0.00002 -0.00022
Po20 0.00064 -0.00079 0.00133
Po21 -0.00039 -0.00048 -0.00017
Po22 0.00015 0.00004 -0.00015
Po23 0.00552 -0.01069 0.00874
Po24 -0.00077 0.00065 -0.00062
Po25 0.00007 -0.00571 -0.00511
Po26 -0.00036 -0.00025 0.00005
Po27 -0.00093 -0.00076 0.00041
Po28 0.00377 -0.00230 0.00037
Po29 0.00023 0.00010 0.00030
Po30 -0.00016 -0.00020 0.00088
Po31 -0.00012 0.00032 0.00030
Po32 -0.00022 -0.00062 0.00110
Po33 0.00006 -0.00034 0.00013
Po34 -0.00013 -0.00004 -0.00040
Po35 -0.00034 -0.00005 -0.00031
Po36 0.00003 0.00098 -0.00045

As8 moved by 0.00065 0.00610 0.01369; energy -685347.284506
K1 -0.00082 -0.00022 -0.00084
K2 0.00003 0.00036 0.00006
K3 -0.00013 0.00006 0.00005
K4 -0.00008 -0.00001 -0.00007
K5 0.00050 -0.00031 -0.00028
K6 -0.00022 -0.00002 -0.00014
K7 0.00187 0.00133 -0.00067
K8 0.00008 -0.00022 0.00040
K9 0.00034 0.00018 0.00031
K10 0.00087 -0.00050 0.00005
K11 -0.00009 -0.00004 -0.00007
K12 0.00037 0.00040 0.00064
As1 -0.00013 -0.00050 -0.00063
As2 -0.00030 0.00051 -0.00033
As3 0.00090 0.00030 0.00038
As4 0.00090 0.00017 0.00008
As5 -0.00007 0.00146 0.00019
As6 -0.00062 0.00013 0.00015
As7 0.00065 0.00034 0.00048
As8 0.00321 -0.06018 -0.09616
As9 -0.04844 0.02037 0.05505
As10 -0.00033 -0.00032 -0.00031
As11 0.00014 -0.00041 -0.00037
As12 -0.00095 -0.00029 -0.00002
Po1 -0.00013 -0.00007 0.00082
Po2 0.02551 0.04462 0.01635
Po3 -0.00012 0.00039 -0.00005
Po4 -0.00089 0.00010 0.00070
Po5 -0.00031 0.00005 0.00025
Po6 0.00016 -0.00014 0.00057
Po7 -0.00164 -0.00003 -0.00411
Po8 0.00042 -0.00015 -0.00069
Po9 -0.00031 -0.00057 0.00112
Po10 -0.00010 -0.00017 0.00026
Po11 -0.00054 -0.00052 -0.00012
Po12 -0.00040 -0.00031 0.00003
Po13 -0.00007 0.00037 0.00054
Po14 0.00021 -0.00013 -0.00069
Po15 -0.00023 -0.00178 0.00077
Po16 0.00126 -0.00271 0.00212
Po17 0.00024 0.00018 0.00029
Po18 0.00033 -0.00032 0.00050
Po19 0.00027 0.00005 0.00015
Po20 0.00015 0.00150 -0.00190
Po21 0.00059 -0.00014 -0.00389
Po22 -0.00010 -0.00007 -0.00001
Po23 0.01402 -0.00471 0.03175
Po24 -0.00065 -0.00030 -0.00047
Po25 0.00186 0.00299 0.00162
Po26 -0.00052 0.00009 -0.00013
Po27 -0.00082 0.00002 0.00186
Po28 0.00273 -0.00120 -0.00657
Po29 0.00052 -0.00007 -0.00060
Po30 0.00004 -0.00047 0.00129
Po31 -0.00029 0.00120 -0.00039
Po32 0.00033 0.00005 -0.00054
Po33 -0.00016 -0.00006 0.00031
Po34 -0.00050 0.00032 0.00002
Po35 0.00123 -0.00038 0.00107
Po36 0.00025 -0.00020 -0.00019

As8 moved by -0.00065 -0.00610 -0.01369; energy -685347.284375
K1 0.00015 0.00056 0.00046
K2 -0.00021 -0.00033 -0.00058
K3 0.00001 0.00012 0.00006
K4 0.00028 -0.00055 0.00020
K5 -0.00043 0.00011 -0.00013
K6 -0.00006 -0.00009 -0.00010
K7 -0.00194 -0.00143 0.00077
K8 0.00053 0.00035 -0.00032
K9 0.00010 -0.00012 -0.00030
K10 -0.00058 0.00000 0.00042
K11 -0.00003 -0.00014 0.00000
K12 -0.00008 0.00005 -0.00023
As1 -0.00032 -0.00090 -0.00075
As2 0.00006 0.00018 -0.00001
As3 -0.00037 -0.00054 -0.00043
As4 -0.00062 0.00036 0.00095
As5 0.00041 -0.00119 0.00031
As6 0.00063 0.00104 0.00043
As7 0.00072 0.00007 0.00025
As8 -0.00581 0.05918 0.09866
As9 0.05090 -0.02114 -0.05636
As10 0.00022 0.00010 -0.00044
As11 0.00003 -0.00018 -0.00038
As12 -0.00093 -0.00010 -0.00005
Po1 -0.00002 0.00051 -0.00002
Po2 -0.02387 -0.04302 -0.01643
Po3 0.00011 0.00025 -0.00017
Po4 0.00068 -0.00067 -0.00097
Po5 0.00026 0.00035 -0.00043
Po6 0.00018 0.00072 -0.00027
Po7 0.00100 -0.00157 0.00368
Po8 0.00020 0.00004 -0.00067
Po9 0.00031 0.00091 -0.00111
Po10 -0.00060 -0.00032 0.00029
Po11 0.00074 0.00044 0.00042
Po12 -0.00044 0.00000 -0.00010
Po13 -0.00013 0.00062 0.00024
Po14 0.00003 -0.00042 -0.00053
Po15 0.00055 0.00121 -0.00034
Po16 -0.00124 0.00299 -0.00195
Po17 0.00024 -0.00024 -0.00036
Po18 -0.00015 0.00016 -0.00032
Po19 0.00012 0.00027 -0.00023
Po20 0.00000 -0.00071 0.00144
Po21 -0.00052 -0.00010 0.00445
Po22 0.00000 0.00010 -0.00019
Po23 -0.01510 0.00512 -0.03285
Po24 0.00047 0.00070 0.00074
Po25 -0.00228 -0.00317 -0.00200
Po26 0.00031 -0.00069 0.00001
Po27 0.00094 0.00027 -0.00185
Po28 -0.00316 0.00065 0.00680
Po29 -0.00019 -0.00015 0.00058
Po30 0.00012 0.00025 -0.00100
Po31 0.00007 -0.00032 0.00053
Po32 -0.00023 -0.00057 0.00098
Po33 0.00010 -0.00022 0.00005
Po34 0.00011 -0.00003 -0.00020
Po35 -0.00133 0.00018 -0.00078
Po36 0.00010 0.00101 0.00012

As9 moved by 0.01500 -0.00006 -0.00023; energy -685347.284376
K1 -0.00028 -0.00007 -0.00016
K2 0.00001 0.00014 -0.00050
K3 -0.00014 0.00022 0.00003
K4 -0.00047 -0.00056 -0.00059
K5 0.00034 -0.00002 0.00032
K6 -0.00016 -0.00016 -0.00014
K7 0.00043 0.00023 -0.00011
K8 0.00031 -0.00008 0.00013
K9 0.00011 -0.00019 0.00081
K10 0.00247 0.00243 0.00066
K11 -0.00008 0.00009 -0.00008
K12 0.00040 0.00023 0.00022
As1 0.00029 -0.00080 -0.00120
As2 0.00202 0.00084 0.00018
As3 0.00028 -0.00012 -0.00064
As4 0.00022 0.00045 0.00052
As5 0.00062 0.00035 0.00067
As6 -0.00150 0.00111 0.00012
As7 0.00064 0.00051 0.00014
As8 0.06354 -0.01949 -0.04847
As9 -0.12600 -0.00820 0.01464
As10 -0.00005 -0.00016 -0.00105
As11 0.00019 -0.00055 -0.00061
As12 -0.00084 -0.00018 0.00016
Po1 0.00006 0.00022 0.00024
Po2 -0.00345 0.00321 0.00364
Po3 -0.00029 0.00038 0.00012
Po4 0.00001 -0.00042 0.00019
Po5 0.00104 0.00161 -0.00112
Po6 0.00002 -0.00023 0.00083
Po7 -0.00057 -0.00165 0.00093
Po8 0.00048 -0.00028 -0.00066
Po9 0.00011 -0.00014 -0.00021
Po10 -0.00060 -0.00020 0.00057
Po11 -0.00010 -0.00014 0.00034
Po12 -0.00042 -0.00017 -0.00007
Po13 -0.00001 0.00067 0.00026
Po14 0.00000 0.00049 -0.00103
Po15 0.00018 -0.00072 0.00030
Po16 -0.00060 0.00034 -0.00069
Po17 0.00014 0.00003 -0.00014
Po18 0.00028 -0.00062 0.00055
Po19 0.00065 -0.00014 -0.00030
Po20 -0.00007 0.00207 -0.00153
Po21 0.00073 -0.00024 0.00038
Po22 -0.00046 -0.00030 -0.00016
Po23 0.00619 -0.00221 0.00085
Po24 -0.00258 0.00170 0.00097
Po25 0.02873 0.03397 0.00511
Po26 0.00034 0.00026 -0.00023
Po27 0.00026 -0.00104 0.00175
Po28 0.02166 -0.00798 0.02103
Po29 -0.00015 0.00017 0.00057
Po30 0.00332 -0.00159 -0.00145
Po31 -0.00012 0.00025 0.00006
Po32 0.00000 -0.00047 0.00035
Po33 0.00019 -0.00056 0.00026
Po34 -0.00044 0.00064 0.00015
Po35 0.00266 -0.00332 0.00357
Po36 0.00042 0.00035 -0.00047

As9 moved by -0.01500 0.00006 0.00023; energy -685347.284290
K1 -0.00039 0.00043 -0.00021
K2 -0.00020 -0.00011 0.00000
K3 0.00001 -0.00004 0.00007
K4 0.00067 0.00000 0.00071
K5 -0.00029 -0.00020 -0.00075
K6 -0.00011 0.00005 -0.00009
K7 -0.00048 -0.00035 0.00020
K8 0.00031 0.00022 -0.00006
K9 0.00032 0.00026 -0.00078
K10 -0.00214 -0.00286 -0.00017
K11 -0.00003 -0.00026 0.00001
K12 -0.00011 0.00021 0.00017
As1 -0.00076 -0.00059 -0.00018
As2 -0.00227 -0.00016 -0.00052
As3 0.00023 -0.00013 0.00058
As4 0.00003 0.00009 0.00053
As5 -0.00029 -0.00014 -0.00020
As6 0.00149 0.00002 0.00045
As7 0.00071 -0.00010 0.00060
As8 -0.06581 0.02075 0.05062
As9 0.12821 0.00857 -0.01733
As10 -0.00006 -0.00007 0.00030
As11 -0.00003 -0.00004 -0.00015
As12 -0.00104 -0.00021 -0.00024
Po1 -0.00021 0.00020 0.00056
Po2 0.00415 -0.00306 -0.00384
Po3 0.00027 0.00027 -0.00035
Po4 -0.00021 -0.00015 -0.00046
Po5 -0.00110 -0.00122 0.00094
Po6 0.00032 0.00079 -0.00050
Po7 -0.00006 0.00009 -0.00139
Po8 0.00014 0.00015 -0.00069
Po9 -0.00011 0.00047 0.00023
Po10 -0.00012 -0.00031 -0.00001
Po11 0.00031 0.00006 -0.00003
Po12 -0.00044 -0.00015 0.00001
Po13 -0.00019 0.00033 0.00051
Po14 0.00023 -0.00104 -0.00018
Po15 0.00016 0.00019 0.00011
Po16 0.00064 -0.00002 0.00090
Po17 0.00034 -0.00009 0.00007
Po18 -0.00010 0.00046 -0.00039
Po19 -0.00026 0.00046 0.00022
Po20 0.00019 -0.00123 0.00099
Po21 -0.00067 0.00004 0.00020
Po22 0.00037 0.00033 -0.00005
Po23 -0.00664 0.00215 -0.00088
Po24 0.00247 -0.00131 -0.00062
Po25 -0.02972 -0.03538 -0.00569
Po26 -0.00054 -0.00085 0.00011
Po27 -0.00008 0.00131 -0.00173
Po28 -0.02150 0.00713 -0.01986
Po29 0.00047 -0.00039 -0.00061
Po30 -0.00310 0.00134 0.00176
Po31 -0.00010 0.00061 0.00008
Po32 0.00009 -0.00005 0.00008
Po33 -0.00025 0.00029 0.00012
Po34 0.00004 -0.00035 -0.00032
Po35 -0.00270 0.00312 -0.00323
Po36 -0.00007 0.00047 0.00038

As9 moved by 0.00286 0.01472 -0.00015; energy -685347.284487
K1 -0.00039 0.00018 -0.00023
K2 0.00013 0.00017 -0.00018
K3 -0.00002 0.00016 0.00008
K4 -0.00069 0.00044 -0.00046
K5 -0.00023 -0.00005 -0.00096
K6 -0.00016 0.00001 -0.00012
K7 0.00064 -0.00014 -0.00041
K8 0.00030 -0.00003 0.00006
K9 0.00011 0.00022 0.00077
K10 0.00323 0.00115 0.00111
K11 -0.00023 -0.00018 -0.00008
K12 0.00019 0.00009 0.00026
As1 0.00024 -0.00084 -0.00090
As2 0.00039 0.00049 0.00040
As3 0.00047 -0.00007 -0.00012
As4 0.00034 0.00051 0.00064
As5 0.00004 -0.00003 0.00034
As6 0.00031 0.00210 0.00065
As7 0.00069 -0.00004 0.00043
As8 -0.00746 0.00872 0.00762
As9 -0.03194 -0.10217 -0.01040
As10 -0.00009 -0.00040 -0.00043
As11 0.00038 -0.00055 -0.00057
As12 -0.00092 -0.00016 -0.00017
Po1 0.00003 0.00041 0.00026
Po2 -0.00014 0.00590 0.00478
Po3 -0.00010 0.00066 -0.00023
Po4 -0.00027 -0.00022 -0.00024
Po5 0.00051 0.00130 -0.00083
Po6 -0.00024 -0.00047 0.00129
Po7 -0.00077 -0.00009 -0.00137
Po8 0.00029 -0.00045 -0.00043
Po9 0.00001 -0.00019 0.00000
Po10 -0.00074 -0.00040 0.00054
Po11 -0.00014 0.00002 0.00023
Po12 -0.00049 -0.00027 0.00005
Po13 -0.00007 0.00086 -0.00025
Po14 0.00007 -0.00009 -0.00077
Po15 0.00013 -0.00071 0.00025
Po16 0.00033 0.00012 0.00046
Po17 0.00019 0.00014 0.00029
Po18 -0.00041 -0.00020 0.00016
Po19 0.00047 0.00005 -0.00005
Po20 0.00261 0.00387 -0.00328
Po21 0.00017 -0.00008 -0.00026
Po22 -0.00012 -0.00051 -0.00059
Po23 -0.00372 0.00167 -0.00029
Po24 0.00080 0.00084 -0.00021
Po25 0.04199 0.06929 0.01170
Po26 -0.00008 0.00008 -0.00004
Po27 0.00057 -0.00029 0.00033
Po28 -0.00526 0.01093 -0.00921
Po29 0.00005 -0.00010 -0.00036
Po30 0.00026 0.00020 0.00057
Po31 0.00002 0.00081 -0.00037
Po32 0.00010 -0.00040 0.00045
Po33 0.00016 -0.00071 0.00062
Po34 -0.00045 0.00019 -0.00030
Po35 -0.00105 -0.00226 -0.00005
Po36 0.00001 0.00051 -0.00014

As9 moved by -0.00286 -0.01472 0.00015; energy -685347.284463
K1 -0.00028 0.00018 -0.00015
K2 -0.00031 -0.00014 -0.00030
K3 -0.00010 0.00002 0.00003
K4 0.00090 -0.00101 0.00059
K5 0.00028 -0.00017 0.00054
K6 -0.00011 -0.00012 -0.00011
K7 -0.00072 0.00002 0.00050
K8 0.00032 0.00018 0.00001
K9 0.00033 -0.00016 -0.00075
K10 -0.00284 -0.00160 -0.00063
K11 0.00012 0.00000 0.00001
K12 0.00009 0.00035 0.00014
As1 -0.00071 -0.00055 -0.00047
As2 -0.00066 0.00016 -0.00073
As3 0.00004 -0.00016 0.00007
As4 -0.00008 0.00003 0.00041
As5 0.00032 0.00026 0.00014
As6 -0.00029 -0.00096 -0.00006
As7 0.00067 0.00044 0.00031
As8 0.00721 -0.00893 -0.00786
As9 0.03459 0.10601 0.01180
As10 -0.00002 0.00017 -0.00031
As11 -0.00021 -0.00003 -0.00018
As12 -0.00095 -0.00023 0.00009
Po1 -0.00018 0.00002 0.00054
Po2 0.00083 -0.00581 -0.00495
Po3 0.00010 -0.00001 0.00000
Po4 0.00007 -0.00035 -0.00003
Po5 -0.00054 -0.00089 0.00066
Po6 0.00058 0.00106 -0.00100
Po7 0.00011 -0.00141 0.00084
Po8 0.00033 0.00033 -0.00092
Po9 -0.00001 0.00050 0.00003
Po10 0.00003 -0.00011 0.00001
Po11 0.00036 -0.00010 0.00008
Po12 -0.00036 -0.00004 -0.00013
Po13 -0.00013 0.00013 0.00104
Po14 0.00016 -0.00047 -0.00044
Po15 0.00020 0.00017 0.00017
Po16 -0.00033 0.00022 -0.00029
Po17 0.00029 -0.00020 -0.00036
Po18 0.00059 0.00001 0.00002
Po19 -0.00008 0.00027 -0.00003
Po20 -0.00254 -0.00313 0.00285
Po21 -0.00010 -0.00015 0.00085
Po22 0.00002 0.00055 0.00039
Po23 0.00347 -0.00182 0.00030
Po24 -0.00088 -0.00048 0.00058
Po25 -0.04492 -0.07293 -0.01312
Po26 -0.00014 -0.00070 -0.00005
Po27 -0.00040 0.00062 -0.00029
Po28 0.00482 -0.01142 0.00939
Po29 0.00029 -0.00013 0.00032
Po30 -0.00010 -0.00040 -0.00025
Po31 -0.00024 0.00006 0.00049
Po32 0.00000 -0.00013 -0.00002
Po33 -0.00023 0.00045 -0.00026
Po34 0.00006 0.00009 0.00012
Po35 0.00095 0.00211 0.00032
Po36 0.00034 0.00032 0.00006

As9 moved by 0.00065 0.00610 0.01369; energy -685347.284451
K1 -0.00046 0.00046 -0.00028
K2 0.00002 0.00018 0.00000
K3 -0.00017 -0.00011 0.00031
K4 -0.00032 -0.00060 -0.00047
K5 0.00009 -0.00003 0.00013
K6 -0.00012 -0.00004 -0.00014
K7 0.00076 -0.00028 -0.00014
K8 0.00029 0.00010 -0.00002
K9 0.00037 0.00038 0.00038
K10 0.00187 0.00112 -0.00051
K11 -0.00010 0.00000 -0.00005
K12 0.00043 0.00008 0.00014
As1 0.00016 -0.00065 -0.00091
As2 0.00046 0.00067 0.00013
As3 0.00015 0.00004 -0.00024
As4 0.00020 0.00046 0.00058
As5 -0.00042 -0.00036 -0.00011
As6 -0.00027 0.00148 -0.00005
As7 0.00066 0.00024 0.00040
As8 -0.05101 0.02046 0.05676
As9 0.00518 -0.05616 -0.10155
As10 -0.00061 -0.00012 -0.00020
As11 0.00011 -0.00002 -0.00047
As12 -0.00091 -0.00041 -0.00011
Po1 0.00008 0.00008 0.00045
Po2 0.00227 0.00328 0.00179
Po3 -0.00021 0.00011 0.00018
Po4 0.00030 -0.00059 -0.00112
Po5 0.00026 0.00031 -0.00002
Po6 -0.00007 -0.00027 0.00143
Po7 -0.00024 0.00016 -0.00150
Po8 0.00027 -0.00031 -0.00042
Po9 0.00013 -0.00007 0.00028
Po10 -0.00069 -0.00031 0.00064
Po11 0.00002 -0.00018 0.00031
Po12 -0.00051 -0.00002 0.00005
Po13 -0.00010 0.00055 -0.00010
Po14 -0.00009 0.00038 -0.00104
Po15 0.00039 -0.00029 0.00047
Po16 0.00122 0.00002 0.00098
Po17 0.00000 0.00000 0.00002
Po18 -0.00007 -0.00108 0.00054
Po19 -0.00034 0.00036 -0.00002
Po20 -0.00129 0.00088 -0.00396
Po21 0.00020 -0.00029 0.00133
Po22 -0.00031 -0.00060 -0.00042
Po23 0.00233 -0.00129 -0.00640
Po24 -0.00059 0.00039 0.00343
Po25 0.02351 0.04085 0.01519
Po26 -0.00036 -0.00051 0.00037
Po27 0.00005 -0.00038 0.00026
Po28 0.01638 -0.00640 0.03364
Po29 -0.00031 0.00036 0.00063
Po30 0.00037 0.00010 -0.00364
Po31 -0.00002 0.00058 -0.00003
Po32 0.00009 -0.00034 0.00022
Po33 0.00013 -0.00068 0.00031
Po34 -0.00003 0.00035 0.00006
Po35 0.00091 -0.00258 0.00225
Po36 -0.00001 0.00055 0.00028

As9 moved by -0.00065 -0.00610 -0.01369; energy -685347.284407
K1 -0.00021 -0.00009 -0.00010
K2 -0.00020 -0.00015 -0.00049
K3 0.00005 0.00029 -0.00020
K4 0.00051 0.00005 0.00060
K5 -0.00005 -0.00019 -0.00055
K6 -0.00015 -0.00007 -0.00009
K7 -0.00081 0.00016 0.00023
K8 0.00033 0.00005 0.00008
K9 0.00006 -0.00032 -0.00034
K10 -0.00157 -0.00162 0.00095
K11 -0.00002 -0.00018 -0.00002
K12 -0.00016 0.00035 0.00026
As1 -0.00063 -0.00075 -0.00047
As2 -0.00071 0.00002 -0.00048
As3 0.00035 -0.00028 0.00018
As4 0.00006 0.00008 0.00047
As5 0.00076 0.00058 0.00058
As6 0.00028 -0.00035 0.00061
As7 0.00070 0.00016 0.00035
As8 0.04850 -0.01948 -0.05535
As9 -0.00266 0.05718 0.09923
As10 0.00052 -0.00009 -0.00052
As11 0.00007 -0.00058 -0.00028
As12 -0.00096 0.00002 0.00003
Po1 -0.00023 0.00035 0.00035
Po2 -0.00162 -0.00312 -0.00190
Po3 0.00020 0.00053 -0.00040
Po4 -0.00049 0.00001 0.00082
Po5 -0.00033 0.00007 -0.00014
Po6 0.00042 0.00084 -0.00111
Po7 -0.00042 -0.00170 0.00101
Po8 0.00036 0.00018 -0.00093
Po9 -0.00013 0.00038 -0.00025
Po10 -0.00003 -0.00020 -0.00007
Po11 0.00020 0.00010 -0.00001
Po12 -0.00034 -0.00030 -0.00012
Po13 -0.00009 0.00045 0.00087
Po14 0.00032 -0.00095 -0.00017
Po15 -0.00005 -0.00023 -0.00005
Po16 -0.00119 0.00030 -0.00079
Po17 0.00049 -0.00006 -0.00010
Po18 0.00025 0.00095 -0.00037
Po19 0.00073 -0.00005 -0.00004
Po20 0.00143 -0.00003 0.00344
Po21 -0.00011 0.00007 -0.00076
Po22 0.00023 0.00063 0.00022
Po23 -0.00263 0.00117 0.00631
Po24 0.00050 -0.00003 -0.00295
Po25 -0.02486 -0.04231 -0.01556
Po26 0.00015 -0.00010 -0.00047
Po27 0.00015 0.00064 -0.00010
Po28 -0.01602 0.00533 -0.03249
Po29 0.00065 -0.00060 -0.00069
Po30 -0.00018 -0.00029 0.00392
Po31 -0.00020 0.00029 0.00016
Po32 0.00000 -0.00018 0.00022
Po33 -0.00019 0.00042 0.00006
Po34 -0.00036 -0.00006 -0.00024
Po35 -0.00099 0.00242 -0.00194
Po36 0.00035 0.00028 -0.00034

As10 moved by 0.01500 -0.00006 -0.00023; energy -685347.284356
K1 -0.00031 0.00002 -0.00023
K2 0.00021 0.00012 0.00022
K3 -0.00055 -0.00001 -0.00075
K4 -0.00013 -0.00030 0.00006
K5 0.00015 -0.00009 -0.00036
K6 -0.00018 -0.00027 -0.00012
K7 0.00037 -0.00005 0.00003
K8 0.00030 0.00019 0.00003
K9 0.00272 0.00253 0.00024
K10 -0.00016 -0.00029 0.00092
K11 -0.00009 -0.00018 0.00012
K12 0.00042 0.00049 0.00014
As1 -0.00163 -0.00026 -0.00106
As2 0.00028 0.00050 0.00022
As3 0.00029 -0.00001 -0.00009
As4 0.00026 0.00051 0.00016
As5 0.00143 0.00038 0.00054
As6 0.00048 0.00050 -0.00015
As7 0.00084 0.00015 0.00047
As8 0.00003 -0.00024 -0.00026
As9 0.00011 0.00008 -0.00049
As10 -0.12957 -0.01202 0.01476
As11 0.06724 -0.01962 -0.05133
As12 -0.00095 -0.00002 -0.00010
Po1 0.00007 0.00059 0.00000
Po2 0.00040 0.00002 0.00007
Po3 -0.00086 0.00233 -0.00091
Po4 -0.00004 -0.00031 -0.00045
Po5 -0.00030 0.00018 -0.00077
Po6 0.00010 0.00029 0.00007
Po7 -0.00022 -0.00073 -0.00054
Po8 0.00032 -0.00084 0.00028
Po9 0.00017 0.00013 -0.00003
Po10 -0.00046 -0.00028 0.00042
Po11 -0.00013 -0.00015 0.00032
Po12 -0.00066 -0.00049 -0.00037
Po13 -0.00405 0.00325 0.00382
Po14 0.00008 0.00006 -0.00100
Po15 -0.00015 0.00028 -0.00031
Po16 0.00077 0.00118 -0.00055
Po17 0.00000 0.00015 0.00076
Po18 0.00024 -0.00063 0.00048
Po19 0.00018 0.00020 -0.00015
Po20 0.00008 0.00022 -0.00014
Po21 0.00052 -0.00072 -0.00011
Po22 0.00289 -0.00323 0.00349
Po23 -0.00050 0.00044 0.00043
Po24 0.00025 -0.00035 0.00030
Po25 0.00003 0.00034 -0.00029
Po26 0.03456 0.03860 0.00851
Po27 0.00307 -0.00128 -0.00164
Po28 -0.00068 0.00001 0.00092
Po29 0.01691 -0.00640 0.01775
Po30 0.00179 -0.00479 0.00458
Po31 -0.00026 0.00039 0.00076
Po32 0.00002 -0.00095 0.00067
Po33 -0.00215 0.00127 -0.00006
Po34 0.00621 -0.00128 -0.00024
Po35 -0.00068 -0.00006 0.00043
Po36 0.00096 0.00044 0.00059

As10 moved by -0.01500 0.00006 0.00023; energy -685347.284294
K1 -0.00036 0.00034 -0.00014
K2 -0.00040 -0.00008 -0.00070
K3 0.00043 0.00018 0.00086
K4 0.00033 -0.00026 0.00007
K5 -0.00010 -0.00011 -0.00004
K6 -0.00010 0.00017 -0.00012
K7 -0.00042 -0.00006 0.00006
K8 0.00032 -0.00005 0.00004
K9 -0.00232 -0.00254 -0.00023
K10 0.00046 -0.00021 -0.00046
K11 -0.00002 0.00000 -0.00019
K12 -0.00014 -0.00005 0.00026
As1 0.00117 -0.00110 -0.00033
As2 -0.00051 0.00020 -0.00055
As3 0.00022 -0.00024 0.00003
As4 0.00000 0.00003 0.00089
As5 -0.00108 -0.00017 -0.00004
As6 -0.00048 0.00066 0.00071
As7 0.00052 0.00026 0.00027
As8 -0.00027 0.00020 0.00016
As9 0.00009 0.00016 0.00071
As10 0.12687 0.01161 -0.01297
As11 -0.06483 0.01778 0.04828
As12 -0.00093 -0.00037 0.00003
Po1 -0.00021 -0.00015 0.00080
Po2 0.00028 0.00008 -0.00026
Po3 0.00084 -0.00167 0.00069
Po4 -0.00016 -0.00026 0.00018
Po5 0.00024 0.00023 0.00056
Po6 0.00023 0.00028 0.00026
Po7 -0.00042 -0.00082 0.00007
Po8 0.00029 0.00073 -0.00164
Po9 -0.00016 0.00021 0.00004
Po10 -0.00026 -0.00023 0.00014
Po11 0.00035 0.00006 -0.00001
Po12 -0.00019 0.00017 0.00031
Po13 0.00382 -0.00229 -0.00306
Po14 0.00016 -0.00063 -0.00021
Po15 0.00049 -0.00082 0.00073
Po16 -0.00074 -0.00083 0.00071
Po17 0.00050 -0.00022 -0.00085
Po18 -0.00006 0.00049 -0.00030
Po19 0.00020 0.00011 0.00008
Po20 0.00005 0.00058 -0.00035
Po21 -0.00045 0.00050 0.00069
Po22 -0.00301 0.00323 -0.00371
Po23 0.00021 -0.00059 -0.00049
Po24 -0.00037 0.00073 0.00008
Po25 -0.00048 -0.00048 -0.00001
Po26 -0.03407 -0.03784 -0.00807
Po27 -0.00293 0.00157 0.00173
Po28 0.00023 -0.00054 -0.00074
Po29 -0.01697 0.00641 -0.01862
Po30 -0.00161 0.00457 -0.00422
Po31 0.00004 0.00046 -0.00061
Po32 0.00008 0.00042 -0.00024
Po33 0.00208 -0.00156 0.00050
Po34 -0.00643 0.00149 0.00001
Po35 0.00060 -0.00016 -0.00011
Po36 -0.00060 0.00037 -0.00066

As10 moved by 0.00286 0.01472 -0.00015; energy -685347.284513
K1 -0.00032 0.00013 -0.00022
K2 -0.00033 0.00005 -0.00102
K3 -0.00067 0.00098 -0.00059
K4 0.00004 -0.00021 0.00001
K5 0.00016 -0.00007 -0.00016
K6 -0.00024 -0.00007 -0.00017
K7 0.00020 -0.00010 0.00008
K8 0.00019 -0.00002 0.00003
K9 0.00320 0.00153 0.00078
K10 -0.00002 -0.00002 0.00072
K11 -0.00008 -0.00010 0.00010
K12 0.00055 0.00034 -0.00023
As1 0.00009 0.00082 -0.00005
As2 -0.00017 0.00025 0.00004
As3 0.00033 0.00000 -0.00007
As4 0.00025 0.00034 0.00078
As5 0.00045 -0.00014 0.00089
As6 0.00049 0.00044 -0.00021
As7 0.00066 0.00034 0.00026
As8 0.00015 -0.00025 -0.00024
As9 0.00006 -0.00016 0.00010
As10 -0.03807 -0.10418 -0.01592
As11 -0.00537 0.00794 0.00464
As12 -0.00095 -0.00044 0.00006
Po1 0.00024 0.00026 0.00038
Po2 0.00030 0.00024 -0.00014
Po3 -0.00142 0.00296 -0.00179
Po4 -0.00019 -0.00012 0.00026
Po5 0.00034 0.00008 0.00005
Po6 0.00026 0.00030 0.00033
Po7 -0.00026 -0.00078 -0.00043
Po8 -0.00021 0.00033 -0.00167
Po9 0.00002 -0.00007 0.00008
Po10 -0.00059 -0.00025 0.00037
Po11 -0.00005 -0.00017 0.00027
Po12 -0.00022 -0.00022 -0.00016
Po13 -0.00100 0.00631 0.00589
Po14 0.00017 -0.00006 -0.00067
Po15 -0.00034 0.00034 -0.00041
Po16 0.00050 0.00109 -0.00047
Po17 -0.00002 0.00013 -0.00023
Po18 0.00012 0.00010 0.00028
Po19 0.00024 0.00010 0.00009
Po20 0.00010 0.00051 -0.00050
Po21 0.00001 0.00014 0.00032
Po22 -0.00111 -0.00252 -0.00042
Po23 -0.00043 -0.00013 -0.00031
Po24 0.00036 -0.00056 0.00062
Po25 -0.00018 0.00015 0.00010
Po26 0.04932 0.07148 0.01980
Po27 0.00007 0.00080 0.00055
Po28 -0.00060 -0.00003 0.00032
Po29 -0.00475 0.01396 -0.01284
Po30 0.00009 -0.00409 0.00173
Po31 0.00080 0.00076 -0.00039
Po32 0.00005 -0.00068 0.00035
Po33 0.00135 -0.00034 0.00036
Po34 -0.00359 0.00221 -0.00062
Po35 -0.00037 -0.00015 0.00018
Po36 0.00038 0.00049 -0.00084

As10 moved by -0.00286 -0.01472 0.00015; energy -685347.284449
K1 -0.00035 0.00022 -0.00015
K2 0.00015 -0.00002 0.00052
K3 0.00055 -0.00079 0.00069
K4 0.00016 -0.00035 0.00011
K5 -0.00011 -0.00015 -0.00026
K6 -0.00003 -0.00004 -0.00006
K7 -0.00025 -0.00001 0.00002
K8 0.00043 0.00017 0.00004
K9 -0.00286 -0.00151 -0.00077
K10 0.00032 -0.00048 -0.00027
K11 -0.00003 -0.00007 -0.00017
K12 -0.00026 0.00010 0.00062
As1 -0.00059 -0.00219 -0.00137
As2 -0.00007 0.00045 -0.00038
As3 0.00018 -0.00025 0.00001
As4 0.00001 0.00019 0.00026
As5 -0.00008 0.00038 -0.00041
As6 -0.00048 0.00072 0.00077
As7 0.00070 0.00006 0.00048
As8 -0.00040 0.00020 0.00014
As9 0.00014 0.00041 0.00011
As10 0.03569 0.10091 0.01368
As11 0.00545 -0.00835 -0.00519
As12 -0.00092 0.00005 -0.00014
Po1 -0.00038 0.00020 0.00040
Po2 0.00038 -0.00013 -0.00006
Po3 0.00140 -0.00225 0.00155
Po4 -0.00001 -0.00044 -0.00054
Po5 -0.00039 0.00031 -0.00024
Po6 0.00008 0.00027 -0.00001
Po7 -0.00038 -0.00078 -0.00004
Po8 0.00084 -0.00047 0.00036
Po9 -0.00002 0.00040 -0.00007
Po10 -0.00013 -0.00025 0.00020
Po11 0.00027 0.00009 0.00004
Po12 -0.00063 -0.00008 0.00010
Po13 0.00079 -0.00534 -0.00517
Po14 0.00007 -0.00050 -0.00054
Po15 0.00067 -0.00087 0.00083
Po16 -0.00050 -0.00076 0.00064
Po17 0.00052 -0.00021 0.00014
Po18 0.00006 -0.00025 -0.00009
Po19 0.00014 0.00022 -0.00017
Po20 0.00003 0.00029 0.00003
Po21 0.00006 -0.00037 0.00027
Po22 0.00107 0.00246 0.00027
Po23 0.00015 -0.00002 0.00027
Po24 -0.00048 0.00093 -0.00024
Po25 -0.00025 -0.00028 -0.00042
Po26 -0.04705 -0.06905 -0.01848
Po27 0.00011 -0.00054 -0.00049
Po28 0.00015 -0.00050 -0.00014
Po29 0.00503 -0.01421 0.01271
Po30 0.00009 0.00370 -0.00133
Po31 -0.00100 0.00015 0.00052
Po32 0.00004 0.00014 0.00012
Po33 -0.00146 0.00008 0.00002
Po34 0.00316 -0.00190 0.00038
Po35 0.00027 -0.00007 0.00014
Po36 -0.00002 0.00035 0.00075

As10 moved by 0.00065 0.00610 0.01369; energy -685347.284468
K1 -0.00029 0.00007 -0.00020
K2 -0.00002 0.00022 0.00023
K3 -0.00053 -0.00022 -0.00074
K4 -0.00021 -0.00059 0.00027
K5 0.00010 -0.00005 0.00002
K6 -0.00031 0.00019 -0.00030
K7 0.00055 -0.00018 -0.00005
K8 0.00031 0.00009 0.00009
K9 0.00170 0.00138 -0.00076
K10 0.00021 0.00022 0.00071
K11 -0.00013 -0.00005 -0.00002
K12 0.00093 0.00012 -0.00023
As1 -0.00070 0.00048 -0.00079
As2 -0.00057 0.00006 -0.00023
As3 0.00029 -0.00002 -0.00011
As4 -0.00022 0.00019 0.00040
As5 0.00080 0.00081 0.00004
As6 0.00062 0.00070 -0.00020
As7 0.00070 0.00006 0.00031
As8 -0.00005 0.00036 -0.00026
As9 -0.00054 0.00006 0.00028
As10 -0.00089 -0.05970 -0.10322
As11 -0.04895 0.01800 0.05316
As12 -0.00094 -0.00019 0.00006
Po1 0.00024 0.00041 0.00002
Po2 0.00022 -0.00008 0.00000
Po3 -0.00134 0.00318 -0.00178
Po4 -0.00038 -0.00027 -0.00023
Po5 0.00119 -0.00017 0.00052
Po6 0.00027 0.00042 0.00027
Po7 -0.00032 -0.00072 -0.00054
Po8 0.00015 0.00073 -0.00140
Po9 0.00011 0.00006 0.00020
Po10 -0.00054 -0.00021 0.00048
Po11 0.00004 -0.00032 0.00034
Po12 -0.00022 -0.00019 0.00010
Po13 0.00160 0.00437 0.00297
Po14 0.00001 0.00022 -0.00096
Po15 -0.00046 0.00047 -0.00021
Po16 0.00011 0.00011 -0.00003
Po17 0.00020 0.00028 -0.00030
Po18 -0.00001 -0.00107 0.00067
Po19 0.00020 0.00003 -0.00002
Po20 0.00016 0.00023 0.00003
Po21 0.00030 -0.00015 0.00001
Po22 0.00109 -0.00336 0.00193
Po23 -0.00018 0.00027 0.00050
Po24 0.00051 -0.00063 0.00020
Po25 -0.00042 -0.00003 -0.00013
Po26 0.02938 0.04651 0.01729
Po27 0.00023 0.00017 -0.00386
Po28 -0.00095 0.00051 0.00140
Po29 0.01488 -0.00603 0.03233
Po30 0.00146 -0.00569 0.00357
Po31 -0.00063 -0.00040 0.00085
Po32 -0.00029 -0.00083 0.00098
Po33 -0.00035 -0.00016 0.00276
Po34 0.00194 -0.00040 -0.00679
Po35 -0.00073 -0.00021 0.00037
Po36 0.00068 0.00093 0.00005

As10 moved by -0.00065 -0.00610 -0.01369; energy -685347.284326
K1 -0.00038 0.00029 -0.00017
K2 -0.00015 -0.00018 -0.00070
K3 0.00041 0.00038 0.00085
K4 0.00040 0.00001 -0.00014
K5 -0.00005 -0.00017 -0.00044
K6 0.00004 -0.00030 0.00007
K7 -0.00059 0.00007 0.00014
K8 0.00030 0.00006 -0.00002
K9 -0.00126 -0.00131 0.00080
K10 0.00009 -0.00071 -0.00026
K11 0.00001 -0.00013 -0.00005
K12 -0.00065 0.00032 0.00063
As1 0.00023 -0.00183 -0.00059
As2 0.00035 0.00064 -0.00010
As3 0.00023 -0.00023 0.00005
As4 0.00048 0.00035 0.00065
As5 -0.00043 -0.00058 0.00046
As6 -0.00061 0.00047 0.00076
As7 0.00065 0.00035 0.00043
As8 -0.00020 -0.00039 0.00016
As9 0.00073 0.00017 -0.00008
As10 -0.00183 0.05829 0.10485
As11 0.05132 -0.01946 -0.05538
As12 -0.00094 -0.00020 -0.00014
Po1 -0.00038 0.00003 0.00078
Po2 0.00046 0.00018 -0.00019
Po3 0.00132 -0.00248 0.00155
Po4 0.00018 -0.00030 -0.00004
Po5 -0.00126 0.00057 -0.00072
Po6 0.00007 0.00015 0.00006
Po7 -0.00032 -0.00082 0.00006
Po8 0.00048 -0.00086 0.00004
Po9 -0.00010 0.00026 -0.00018
Po10 -0.00018 -0.00029 0.00009
Po11 0.00018 0.00024 -0.00003
Po12 -0.00062 -0.00012 -0.00017
Po13 -0.00175 -0.00347 -0.00229
Po14 0.00022 -0.00076 -0.00025
Po15 0.00078 -0.00098 0.00062
Po16 -0.00009 0.00024 0.00019
Po17 0.00029 -0.00034 0.00025
Po18 0.00019 0.00091 -0.00050
Po19 0.00019 0.00028 -0.00006
Po20 -0.00002 0.00057 -0.00051
Po21 -0.00022 -0.00008 0.00056
Po22 -0.00120 0.00332 -0.00214
Po23 -0.00011 -0.00041 -0.00054
Po24 -0.00062 0.00100 0.00019
Po25 -0.00002 -0.00010 -0.00017
Po26 -0.02832 -0.04551 -0.01708
Po27 -0.00008 0.00009 0.00395
Po28 0.00048 -0.00102 -0.00121
Po29 -0.01535 0.00640 -0.03349
Po30 -0.00133 0.00540 -0.00331
Po31 0.00039 0.00122 -0.00067
Po32 0.00039 0.00030 -0.00055
Po33 0.00024 -0.00011 -0.00246
Po34 -0.00232 0.00068 0.00665
Po35 0.00064 -0.00001 -0.00005
Po36 -0.00035 -0.00010 -0.00013

As11 moved by 0.01500 -0.00006 -0.00023; energy -685347.284364
K1 -0.00036 0.00024 -0.00019
K2 0.00034 -0.00003 -0.00008
K3 0.00005 -0.00019 0.00003
K4 0.00013 -0.00042 0.00009
K5 -0.00021 0.00002 0.00055
K6 -0.00044 -0.00053 -0.00087
K7 0.00020 0.00012 0.00065
K8 0.00028 -0.00003 0.00009
K9 0.00072 0.00018 -0.00017
K10 0.00025 -0.00019 0.00004
K11 -0.00014 -0.00019 0.00011
K12 0.00243 0.00286 -0.00002
As1 0.00031 -0.00010 -0.00026
As2 -0.00178 0.00086 -0.00071
As3 0.00078 -0.00042 -0.00077
As4 0.00204 0.00038 0.00063
As5 0.00016 0.00014 -0.00010
As6 0.00011 0.00065 0.00012
As7 0.00051 0.00004 0.00036
As8 -0.00001 -0.00005 0.00002
As9 0.00021 0.00040 0.00000
As10 0.06484 -0.01844 -0.04980
As11 -0.12748 -0.00898 0.01006
As12 -0.00110 -0.00012 -0.00013
Po1 -0.00006 -0.00003 0.00098
Po2 0.00024 -0.00002 -0.00003
Po3 0.00003 0.00010 0.00010
Po4 -0.00035 0.00021 0.00018
Po5 0.00329 -0.00279 0.00372
Po6 -0.00029 0.00065 -0.00006
Po7 -0.00025 -0.00076 -0.00035
Po8 -0.00057 0.00033 0.00010
Po9 0.00024 0.00001 -0.00003
Po10 -0.00078 -0.00020 0.00016
Po11 0.00041 0.00046 -0.00049
Po12 -0.00004 -0.00021 0.00022
Po13 0.02894 0.03556 0.00502
Po14 0.00032 -0.00061 -0.00034
Po15 0.00013 -0.00039 0.00025
Po16 -0.00014 -0.00001 0.00027
Po17 0.00011 0.00037 0.00104
Po18 0.00003 0.00041 -0.00038
Po19 0.00026 0.00005 0.00030
Po20 0.00043 0.00052 0.00029
Po21 0.00020 0.00011 -0.00054
Po22 -0.00083 0.00004 -0.00101
Po23 -0.00037 0.00012 -0.00015
Po24 0.00019 -0.00015 -0.00039
Po25 -0.00001 -0.00007 -0.00081
Po26 -0.00400 0.00229 0.00444
Po27 0.00073 -0.00059 0.00071
Po28 -0.00038 -0.00002 0.00074
Po29 0.00715 -0.00263 0.00095
Po30 -0.00227 0.00190 0.00031
Po31 -0.00017 -0.00004 0.00076
Po32 0.00001 0.00060 -0.00109
Po33 -0.00049 -0.00221 0.00441
Po34 0.02282 -0.00735 0.02301
Po35 -0.00016 -0.00026 0.00019
Po36 0.00375 -0.00158 -0.00213

As11 moved by -0.01500 0.00006 0.00023; energy -685347.284281
K1 -0.00030 0.00013 -0.00018
K2 -0.00053 0.00005 -0.00042
K3 -0.00017 0.00037 0.00008
K4 0.00006 -0.00015 0.00003
K5 0.00025 -0.00022 -0.00095
K6 0.00016 0.00044 0.00063
K7 -0.00025 -0.00024 -0.00057
K8 0.00034 0.00017 -0.00002
K9 -0.00027 -0.00011 0.00019
K10 0.00003 -0.00031 0.00042
K11 0.00002 0.00001 -0.00019
K12 -0.00210 -0.00235 0.00043
As1 -0.00078 -0.00131 -0.00114
As2 0.00154 -0.00020 0.00037
As3 -0.00028 0.00018 0.00072
As4 -0.00179 0.00014 0.00041
As5 0.00019 0.00007 0.00059
As6 -0.00012 0.00052 0.00045
As7 0.00085 0.00036 0.00038
As8 -0.00024 0.00001 -0.00012
As9 -0.00001 -0.00016 0.00021
As10 -0.06720 0.01951 0.05141
As11 0.12977 0.00862 -0.01379
As12 -0.00078 -0.00027 0.00006
Po1 -0.00009 0.00046 -0.00016
Po2 0.00044 0.00013 -0.00017
Po3 -0.00003 0.00055 -0.00032
Po4 0.00016 -0.00078 -0.00045
Po5 -0.00331 0.00323 -0.00388
Po6 0.00064 -0.00008 0.00037
Po7 -0.00039 -0.00080 -0.00012
Po8 0.00118 -0.00042 -0.00150
Po9 -0.00023 0.00031 0.00003
Po10 0.00006 -0.00030 0.00041
Po11 -0.00021 -0.00055 0.00081
Po12 -0.00080 -0.00010 -0.00028
Po13 -0.02972 -0.03584 -0.00466
Po14 -0.00008 0.00005 -0.00087
Po15 0.00019 -0.00015 0.00017
Po16 0.00015 0.00035 -0.00010
Po17 0.00035 -0.00042 -0.00109
Po18 0.00014 -0.00056 0.00057
Po19 0.00014 0.00027 -0.00038
Po20 -0.00031 0.00028 -0.00077
Po21 -0.00012 -0.00034 0.00111
Po22 0.00077 -0.00002 0.00084
Po23 0.00009 -0.00026 0.00010
Po24 -0.00031 0.00052 0.00076
Po25 -0.00043 -0.00006 0.00050
Po26 0.00381 -0.00289 -0.00451
Po27 -0.00058 0.00088 -0.00061
Po28 -0.00009 -0.00051 -0.00054
Po29 -0.00698 0.00249 -0.00098
Po30 0.00244 -0.00208 -0.00009
Po31 -0.00005 0.00090 -0.00063
Po32 0.00010 -0.00111 0.00150
Po33 0.00044 0.00190 -0.00413
Po34 -0.02245 0.00726 -0.02205
Po35 0.00009 0.00005 0.00012
Po36 -0.00336 0.00237 0.00205

As11 moved by 0.00286 0.01472 -0.00015; energy -685347.284498
K1 -0.00039 0.00014 -0.00024
K2 0.00014 -0.00014 -0.00026
K3 -0.00016 0.00014 -0.00006
K4 0.00009 -0.00037 0.00005
K5 -0.00006 0.00022 0.00039
K6 -0.00087 0.00064 -0.00069
K7 -0.00032 -0.00016 -0.00077
K8 0.00033 0.00016 0.00005
K9 0.00068 -0.00016 -0.00048
K10 0.00020 -0.00015 0.00046
K11 -0.00012 -0.00012 0.00004
K12 0.00318 0.00162 0.00059
As1 -0.00036 -0.00094 -0.00054
As2 -0.00028 0.00109 0.00011
As3 0.00065 -0.00037 -0.00049
As4 0.00079 0.00076 0.00055
As5 0.00028 0.00019 0.00014
As6 0.00009 0.00078 0.00041
As7 0.00089 -0.00011 0.00014
As8 -0.00012 0.00012 -0.00023
As9 -0.00012 -0.00004 0.00049
As10 -0.00516 0.00788 0.00521
As11 -0.03269 -0.09924 -0.01131
As12 -0.00095 -0.00030 0.00006
Po1 0.00001 0.00028 0.00023
Po2 0.00035 0.00007 0.00006
Po3 -0.00017 0.00054 -0.00048
Po4 -0.00031 -0.00035 -0.00048
Po5 0.00019 -0.00171 0.00018
Po6 -0.00070 0.00075 -0.00061
Po7 -0.00021 -0.00085 -0.00039
Po8 0.00191 0.00132 -0.00033
Po9 0.00012 0.00007 -0.00002
Po10 -0.00049 -0.00026 -0.00010
Po11 -0.00004 0.00041 -0.00046
Po12 -0.00052 -0.00015 0.00009
Po13 0.04367 0.06733 0.01487
Po14 0.00013 -0.00057 -0.00057
Po15 -0.00013 -0.00013 -0.00008
Po16 -0.00004 -0.00011 0.00021
Po17 -0.00030 0.00034 0.00072
Po18 -0.00012 -0.00001 -0.00004
Po19 0.00026 0.00018 0.00006
Po20 0.00058 0.00051 0.00044
Po21 0.00022 -0.00013 -0.00016
Po22 0.00027 0.00013 0.00038
Po23 -0.00016 0.00010 0.00022
Po24 -0.00002 0.00003 0.00046
Po25 -0.00023 0.00017 -0.00068
Po26 -0.00087 0.00530 0.00399
Po27 0.00011 0.00002 -0.00030
Po28 -0.00024 -0.00031 -0.00005
Po29 -0.00299 0.00218 -0.00048
Po30 0.00093 0.00007 0.00066
Po31 -0.00023 0.00055 -0.00067
Po32 -0.00019 -0.00021 0.00049
Po33 -0.00120 -0.00033 -0.00224
Po34 -0.00566 0.01206 -0.00924
Po35 -0.00021 -0.00007 0.00023
Po36 0.00060 0.00111 0.00048

As11 moved by -0.00286 -0.01472 0.00015; energy -685347.284500
K1 -0.00028 0.00022 -0.00013
K2 -0.00033 0.00017 -0.00024
K3 0.00004 0.00004 0.00016
K4 0.00011 -0.00020 0.00008
K5 0.00010 -0.00043 -0.00078
K6 0.00060 -0.00075 0.00046
K7 0.00027 0.00005 0.00086
K8 0.00029 -0.00001 0.00002
K9 -0.00024 0.00022 0.00051
K10 0.00008 -0.00035 0.00002
K11 0.00001 -0.00005 -0.00011
K12 -0.00279 -0.00114 -0.00019
As1 -0.00010 -0.00045 -0.00085
As2 0.00008 -0.00041 -0.00042
As3 -0.00015 0.00013 0.00044
As4 -0.00058 -0.00027 0.00053
As5 0.00006 0.00005 0.00035
As6 -0.00010 0.00039 0.00016
As7 0.00047 0.00051 0.00060
As8 -0.00012 -0.00016 0.00012
As9 0.00032 0.00027 -0.00028
As10 0.00510 -0.00832 -0.00620
As11 0.03515 0.10212 0.01220
As12 -0.00093 -0.00009 -0.00013
Po1 -0.00016 0.00016 0.00056
Po2 0.00034 0.00004 -0.00025
Po3 0.00015 0.00012 0.00024
Po4 0.00013 -0.00023 0.00019
Po5 -0.00029 0.00216 -0.00043
Po6 0.00104 -0.00020 0.00093
Po7 -0.00043 -0.00070 -0.00009
Po8 -0.00135 -0.00151 -0.00105
Po9 -0.00011 0.00025 0.00002
Po10 -0.00022 -0.00025 0.00066
Po11 0.00027 -0.00049 0.00078
Po12 -0.00033 -0.00017 -0.00016
Po13 -0.04625 -0.06957 -0.01536
Po14 0.00011 0.00001 -0.00064
Po15 0.00044 -0.00042 0.00050
Po16 0.00005 0.00045 -0.00004
Po17 0.00078 -0.00039 -0.00079
Po18 0.00030 -0.00013 0.00021
Po19 0.00013 0.00014 -0.00013
Po20 -0.00045 0.00028 -0.00091
Po21 -0.00014 -0.00010 0.00074
Po22 -0.00037 -0.00010 -0.00060
Po23 -0.00012 -0.00024 -0.00026
Po24 -0.00010 0.00034 -0.00009
Po25 -0.00021 -0.00029 0.00036
Po26 0.00069 -0.00595 -0.00415
Po27 0.00005 0.00024 0.00040
Po28 -0.00022 -0.00020 0.00024
Po29 0.00338 -0.00242 0.00049
Po30 -0.00070 -0.00034 -0.00034
Po31 0.00000 0.00033 0.00076
Po32 0.00028 -0.00032 -0.00003
Po33 0.00115 0.00013 0.00254
Po34 0.00526 -0.01176 0.00898
Po35 0.00013 -0.00015 0.00008
Po36 -0.00026 -0.00026 -0.00053

As11 moved by 0.00065 0.00610 0.01369; energy -685347.284459
K1 -0.00034 0.00016 -0.00022
K2 0.00059 -0.00040 -0.00029
K3 -0.00015 0.00057 -0.00016
K4 0.00007 -0.00035 -0.00012
K5 -0.00014 0.00040 0.00034
K6 -0.00074 -0.00044 -0.00080
K7 0.00007 0.00012 0.00052
K8 0.00034 0.00013 0.00007
K9 0.00121 -0.00030 -0.00029
K10 0.00007 -0.00018 0.00063
K11 -0.00033 -0.00053 0.00042
K12 0.00121 0.00131 -0.00083
As1 -0.00073 -0.00099 -0.00092
As2 -0.00058 0.00120 -0.00058
As3 0.00074 -0.00025 -0.00063
As4 0.00045 0.00078 0.00079
As5 -0.00035 0.00033 -0.00003
As6 -0.00011 0.00072 0.00019
As7 0.00073 0.00001 0.00052
As8 0.00006 -0.00020 -0.00003
As9 -0.00021 -0.00010 0.00025
As10 -0.05046 0.01816 0.05498
As11 0.00131 -0.05478 -0.10169
As12 -0.00101 0.00005 -0.00026
Po1 -0.00008 0.00027 0.00070
Po2 0.00035 -0.00003 -0.00016
Po3 -0.00004 0.00041 -0.00009
Po4 -0.00007 -0.00021 0.00008
Po5 0.00121 -0.00226 0.00209
Po6 -0.00042 0.00072 -0.00048
Po7 -0.00037 -0.00089 -0.00005
Po8 -0.00180 -0.00154 -0.00038
Po9 0.00042 -0.00031 -0.00029
Po10 -0.00067 -0.00044 0.00013
Po11 0.00011 -0.00033 0.00038
Po12 -0.00018 -0.00042 0.00052
Po13 0.02612 0.04430 0.01362
Po14 0.00032 -0.00080 -0.00041
Po15 0.00004 -0.00042 0.00045
Po16 0.00003 -0.00019 0.00019
Po17 -0.00093 0.00088 0.00228
Po18 -0.00006 0.00033 0.00015
Po19 0.00031 -0.00001 0.00022
Po20 0.00021 0.00059 0.00041
Po21 0.00019 -0.00021 -0.00126
Po22 0.00131 -0.00032 0.00084
Po23 -0.00054 0.00020 0.00005
Po24 -0.00005 0.00021 0.00015
Po25 -0.00041 0.00009 -0.00023
Po26 0.00179 0.00374 0.00138
Po27 0.00012 0.00001 0.00097
Po28 -0.00020 0.00000 -0.00029
Po29 0.00333 -0.00107 -0.00679
Po30 -0.00002 -0.00042 0.00388
Po31 0.00019 0.00094 -0.00051
Po32 0.00023 0.00001 -0.00043
Po33 -0.00007 -0.00297 0.00178
Po34 0.01888 -0.00559 0.03193
Po35 -0.00016 -0.00010 0.00046
Po36 -0.00076 0.00038 -0.00312

As11 moved by -0.00065 -0.00610 -0.01369; energy -685347.284410
K1 -0.00032 0.00020 -0.00015
K2 -0.00080 0.00044 -0.00021
K3 0.00003 -0.00039 0.00026
K4 0.00013 -0.00021 0.00025
K5 0.00018 -0.00061 -0.00072
K6 0.00046 0.00035 0.00057
K7 -0.00013 -0.00025 -0.00045
K8 0.00028 0.00001 0.00000
K9 -0.00076 0.00036 0.00032
K10 0.00022 -0.00031 -0.00016
K11 0.00022 0.00038 -0.00051
K12 -0.00094 -0.00089 0.00122
As1 0.00026 -0.00041 -0.00048
As2 0.00036 -0.00055 0.00023
As3 -0.00026 0.00000 0.00059
As4 -0.00022 -0.00026 0.00025
As5 0.00070 -0.00011 0.00051
As6 0.00010 0.00045 0.00038
As7 0.00063 0.00039 0.00021
As8 -0.00031 0.00016 -0.00008
As9 0.00041 0.00034 -0.00003
As10 0.04813 -0.01752 -0.05427
As11 0.00133 0.05548 0.09857
As12 -0.00087 -0.00046 0.00020
Po1 -0.00006 0.00017 0.00009
Po2 0.00033 0.00014 -0.00003
Po3 0.00002 0.00026 -0.00015
Po4 -0.00012 -0.00037 -0.00035
Po5 -0.00126 0.00273 -0.00229
Po6 0.00077 -0.00016 0.00081
Po7 -0.00027 -0.00067 -0.00043
Po8 0.00244 0.00147 -0.00107
Po9 -0.00042 0.00063 0.00030
Po10 -0.00004 -0.00007 0.00045
Po11 0.00010 0.00023 -0.00005
Po12 -0.00067 0.00011 -0.00060
Po13 -0.02748 -0.04499 -0.01300
Po14 -0.00008 0.00024 -0.00080
Po15 0.00028 -0.00012 -0.00003
Po16 -0.00002 0.00053 -0.00002
Po17 0.00146 -0.00096 -0.00240
Po18 0.00024 -0.00048 0.00002
Po19 0.00007 0.00033 -0.00030
Po20 -0.00009 0.00021 -0.00091
Po21 -0.00011 -0.00002 0.00185
Po22 -0.00139 0.00033 -0.00103
Po23 0.00026 -0.00034 -0.00010
Po24 -0.00007 0.00017 0.00024
Po25 -0.00003 -0.00022 -0.00007
Po26 -0.00204 -0.00429 -0.00145
Po27 0.00008 0.00024 -0.00088
Po28 -0.00026 -0.00052 0.00045
Po29 -0.00304 0.00088 0.00672
Po30 0.00025 0.00015 -0.00345
Po31 -0.00042 -0.00007 0.00064
Po32 -0.00014 -0.00055 0.00089
Po33 0.00007 0.00276 -0.00129
Po34 -0.01841 0.00530 -0.03116
Po35 0.00008 -0.00012 -0.00015
Po36 0.00112 0.00048 0.00304

As12 moved by 0.01500 -0.00006 -0.00023; energy -685347.284235
K1 -0.00026 0.00018 -0.00015
K2 -0.00146 -0.00076 -0.00072
K3 -0.00010 0.00001 0.00013
K4 0.00014 -0.00019 0.00002
K5 0.01095 0.00715 -0.00040
K6 -0.00010 0.00005 -0.00019
K7 0.00059 -0.00010 -0.00005
K8 0.00035 -0.00037 -0.00031
K9 0.00036 0.00009 0.00025
K10 0.00008 -0.00032 0.00023
K11 -0.00010 -0.00051 -0.00051
K12 -0.00004 0.00027 0.00047
As1 -0.00065 -0.00160 -0.00064
As2 0.00014 0.00022 -0.00073
As3 -0.00153 -0.00021 -0.00069
As4 0.00077 0.00066 0.00079
As5 0.00020 0.00012 0.00025
As6 0.00013 0.00046 0.00045
As7 0.09808 0.05023 -0.04060
As8 -0.00025 0.00025 -0.00018
As9 0.00019 0.00012 0.00013
As10 -0.00006 -0.00012 -0.00037
As11 -0.00007 -0.00027 -0.00045
As12 -0.14316 -0.02957 0.02113
Po1 -0.00026 0.00175 -0.00028
Po2 0.00074 0.00018 -0.00084
Po3 0.00030 0.00036 -0.00009
Po4 0.00561 -0.00581 0.00427
Po5 -0.00028 0.00027 -0.00012
Po6 0.00014 0.00005 0.00040
Po7 0.00008 -0.00066 0.00024
Po8 0.00026 -0.00053 -0.00026
Po9 -0.00007 0.00060 -0.00032
Po10 0.00344 -0.00351 0.00392
Po11 -0.00106 0.00047 -0.00083
Po12 -0.00020 -0.00031 -0.00002
Po13 -0.00025 0.00106 -0.00009
Po14 -0.00015 -0.00040 -0.00047
Po15 0.00026 -0.00025 0.00034
Po16 0.00009 0.00002 0.00008
Po17 0.02103 -0.01590 0.02037
Po18 -0.00006 0.00013 0.00013
Po19 0.00724 -0.00494 -0.00739
Po20 0.00033 0.00019 -0.00054
Po21 -0.00104 0.00003 0.00039
Po22 0.00010 -0.00022 0.00003
Po23 -0.00023 0.00017 0.00014
Po24 -0.00030 0.00016 0.00003
Po25 -0.00018 -0.00019 0.00004
Po26 -0.00014 -0.00028 -0.00007
Po27 0.00029 -0.00011 -0.00020
Po28 -0.00040 -0.00012 0.00013
Po29 0.00000 0.00011 0.00004
Po30 0.00017 -0.00015 -0.00005
Po31 -0.00016 0.00061 0.00005
Po32 -0.00175 0.00139 0.00277
Po33 0.00197 -0.00111 -0.00128
Po34 -0.00028 0.00031 -0.00008
Po35 -0.00002 0.00026 0.00012
Po36 0.00062 0.00055 0.00159

As12 moved by -0.01500 0.00006 0.00023; energy -685347.284233
K1 -0.00040 0.00019 -0.00023
K2 0.00126 0.00079 0.00021
K3 -0.00002 0.00016 -0.00001
K4 0.00006 -0.00037 0.00010
K5 -0.01134 -0.00767 -0.00001
K6 -0.00017 -0.00015 -0.00004
K7 -0.00065 -0.00002 0.00014
K8 0.00026 0.00050 0.00037
K9 0.00010 -0.00002 -0.00020
K10 0.00020 -0.00017 0.00023
K11 -0.00002 0.00033 0.00044
K12 0.00032 0.00017 -0.00007
As1 0.00020 0.00022 -0.00075
As2 -0.00036 0.00047 0.00037
As3 0.00206 0.00001 0.00065
As4 -0.00049 -0.00011 0.00028
As5 0.00016 0.00009 0.00023
As6 -0.00013 0.00072 0.00013
As7 -0.09201 -0.04681 0.03968
As8 0.00000 -0.00029 0.00008
As9 0.00000 0.00012 0.00008
As10 -0.00005 -0.00010 -0.00038
As11 0.00024 -0.00031 -0.00030
As12 0.13762 0.02540 -0.01889
Po1 0.00009 -0.00134 0.00107
Po2 -0.00006 -0.00007 0.00064
Po3 -0.00031 0.00027 -0.00013
Po4 -0.00567 0.00516 -0.00452
Po5 0.00022 0.00012 -0.00007
Po6 0.00021 0.00051 -0.00007
Po7 -0.00071 -0.00089 -0.00070
Po8 0.00035 0.00040 -0.00109
Po9 0.00005 -0.00026 0.00032
Po10 -0.00421 0.00296 -0.00339
Po11 0.00125 -0.00052 0.00110
Po12 -0.00066 0.00001 -0.00006
Po13 0.00006 -0.00007 0.00087
Po14 0.00038 -0.00017 -0.00077
Po15 0.00008 -0.00029 0.00007
Po16 -0.00008 0.00032 0.00009
Po17 -0.02117 0.01672 -0.02122
Po18 0.00023 -0.00027 0.00003
Po19 -0.00688 0.00545 0.00739
Po20 -0.00020 0.00061 0.00005
Po21 0.00110 -0.00031 0.00027
Po22 -0.00021 0.00024 -0.00024
Po23 -0.00006 -0.00031 -0.00019
Po24 0.00017 0.00020 0.00035
Po25 -0.00026 0.00006 -0.00034
Po26 -0.00007 -0.00033 -0.00003
Po27 -0.00011 0.00036 0.00030
Po28 -0.00004 -0.00041 0.00004
Po29 0.00032 -0.00033 -0.00008
Po30 -0.00002 -0.00006 0.00034
Po31 -0.00006 0.00026 0.00008
Po32 0.00188 -0.00186 -0.00226
Po33 -0.00204 0.00084 0.00162
Po34 -0.00010 -0.00003 -0.00011
Po35 -0.00005 -0.00047 0.00019
Po36 -0.00028 0.00032 -0.00166

As12 moved by 0.00286 0.01472 -0.00015; energy -685347.284373
K1 -0.00038 0.00013 -0.00018
K2 -0.00103 -0.00024 -0.00066
K3 -0.00013 0.00006 0.00011
K4 0.00003 -0.00035 0.00000
K5 0.00912 0.00297 -0.00034
K6 -0.00015 -0.00011 -0.00022
K7 0.00023 0.00006 0.00015
K8 -0.00021 0.00042 -0.00033
K9 0.00032 0.00018 0.00033
K10 -0.00002 -0.00054 -0.00068
K11 -0.00040 0.00054 -0.00016
K12 0.00017 0.00037 0.00042
As1 -0.00067 -0.00020 -0.00057
As2 -0.00025 0.00048 0.00006
As3 0.00085 -0.00071 0.00102
As4 0.00080 0.00065 0.00110
As5 0.00044 0.00023 0.00038
As6 0.00073 0.00190 0.00112
As7 0.06638 0.03768 -0.02916
As8 -0.00027 -0.00022 -0.00006
As9 0.00013 0.00015 -0.00013
As10 0.00012 -0.00038 -0.00025
As11 0.00013 -0.00041 -0.00006
As12 -0.05626 -0.11382 0.00608
Po1 0.00039 0.00092 0.00014
Po2 0.00062 0.00030 -0.00060
Po3 0.00015 0.00055 -0.00002
Po4 -0.00157 -0.00402 0.00316
Po5 0.00021 0.00003 -0.00016
Po6 0.00015 0.00028 0.00031
Po7 -0.00012 -0.00080 -0.00005
Po8 0.00040 0.00026 -0.00135
Po9 -0.00055 0.00029 -0.00026
Po10 -0.00078 0.00032 -0.00164
Po11 -0.00093 0.00068 -0.00096
Po12 -0.00124 0.00141 -0.00083
Po13 -0.00022 0.00001 0.00128
Po14 -0.00013 0.00007 -0.00291
Po15 0.00022 -0.00062 0.00006
Po16 -0.00029 0.00009 0.00012
Po17 -0.01335 0.02287 -0.02044
Po18 -0.00050 0.00133 -0.00097
Po19 -0.00353 0.04355 0.04162
Po20 0.00015 0.00050 -0.00072
Po21 0.00113 -0.00303 0.00027
Po22 -0.00033 -0.00033 -0.00009
Po23 -0.00017 -0.00011 0.00006
Po24 -0.00009 0.00023 -0.00046
Po25 -0.00022 -0.00016 0.00017
Po26 -0.00012 -0.00023 -0.00013
Po27 0.00031 -0.00062 0.00069
Po28 -0.00026 -0.00023 0.00011
Po29 0.00013 -0.00017 -0.00071
Po30 0.00018 -0.00015 -0.00002
Po31 -0.00029 0.00052 0.00003
Po32 0.00090 0.00583 0.00311
Po33 0.00002 0.00100 0.00240
Po34 -0.00058 0.00031 -0.00029
Po35 -0.00024 -0.00007 0.00012
Po36 0.00087 0.00033 0.00103

As12 moved by -0.00286 -0.01472 0.00015; energy -685347.284370
K1 -0.00029 0.00023 -0.00020
K2 0.00083 0.00025 0.00015
K3 0.00001 0.00011 0.00000
K4 0.00016 -0.00021 0.00013
K5 -0.00933 -0.00323 -0.00007
K6 -0.00012 0.00001 -0.00001
K7 -0.00030 -0.00018 -0.00003
K8 0.00083 -0.00027 0.00039
K9 0.00013 -0.00012 -0.00030
K10 0.00030 0.00005 0.00114
K11 0.00027 -0.00072 0.00008
K12 0.00011 0.00007 -0.00001
As1 0.00019 -0.00120 -0.00082
As2 0.00002 0.00021 -0.00042
As3 -0.00035 0.00050 -0.00107
As4 -0.00053 -0.00010 -0.00004
As5 -0.00009 -0.00002 0.00011
As6 -0.00076 -0.00077 -0.00058
As7 -0.06248 -0.03656 0.02907
As8 0.00002 0.00018 -0.00004
As9 0.00007 0.00009 0.00035
As10 -0.00022 0.00017 -0.00049
As11 0.00003 -0.00017 -0.00069
As12 0.05242 0.11378 -0.00294
Po1 -0.00055 -0.00047 0.00062
Po2 0.00006 -0.00020 0.00040
Po3 -0.00017 0.00007 -0.00021
Po4 0.00140 0.00342 -0.00338
Po5 -0.00027 0.00037 -0.00003
Po6 0.00019 0.00029 0.00000
Po7 -0.00051 -0.00075 -0.00041
Po8 0.00021 -0.00040 0.00002
Po9 0.00054 0.00004 0.00025
Po10 0.00007 -0.00091 0.00223
Po11 0.00112 -0.00074 0.00126
Po12 0.00039 -0.00174 0.00075
Po13 0.00002 0.00100 -0.00054
Po14 0.00040 -0.00061 0.00177
Po15 0.00011 0.00008 0.00036
Po16 0.00031 0.00025 0.00005
Po17 0.01321 -0.02240 0.01977
Po18 0.00069 -0.00150 0.00117
Po19 0.00422 -0.04471 -0.04366
Po20 -0.00002 0.00030 0.00025
Po21 -0.00107 0.00282 0.00037
Po22 0.00024 0.00035 -0.00010
Po23 -0.00011 -0.00003 -0.00010
Po24 -0.00003 0.00016 0.00085
Po25 -0.00022 0.00004 -0.00049
Po26 -0.00009 -0.00038 0.00003
Po27 -0.00013 0.00088 -0.00060
Po28 -0.00018 -0.00030 0.00007
Po29 0.00019 -0.00006 0.00067
Po30 -0.00001 -0.00006 0.00031
Po31 0.00007 0.00034 0.00009
Po32 -0.00077 -0.00630 -0.00259
Po33 -0.00008 -0.00129 -0.00205
Po34 0.00019 -0.00003 0.00011
Po35 0.00018 -0.00014 0.00019
Po36 -0.00049 0.00049 -0.00110

As12 moved by 0.00065 0.00610 0.01369; energy -685347.284517
K1 -0.00045 0.00024 -0.00039
K2 0.00040 0.00036 0.00017
K3 -0.00006 0.00006 0.00003
K4 0.00021 -0.00035 -0.00002
K5 0.00270 0.00066 -0.00241
K6 -0.00024 -0.00023 0.00013
K7 0.00009 -0.00008 0.00051
K8 -0.00028 0.00061 -0.00057
K9 0.00035 0.00001 -0.00001
K10 -0.00002 -0.00051 -0.00002
K11 -0.00024 -0.00010 -0.00025
K12 0.00023 0.00037 0.00021
As1 0.00011 -0.00013 -0.00086
As2 -0.00018 0.00052 0.00002
As3 -0.00048 -0.00094 -0.00086
As4 0.00042 0.00048 0.00098
As5 0.00022 0.00024 0.00015
As6 -0.00050 0.00042 0.00008
As7 -0.01248 -0.00698 0.00826
As8 -0.00023 -0.00040 0.00009
As9 0.00029 -0.00003 0.00000
As10 -0.00004 -0.00012 -0.00027
As11 0.00001 -0.00023 -0.00052
As12 -0.00154 -0.04463 -0.09695
Po1 -0.00042 0.00025 0.00108
Po2 0.00009 0.00009 0.00013
Po3 0.00015 0.00050 0.00003
Po4 0.00412 -0.00054 -0.00027
Po5 -0.00004 0.00016 0.00004
Po6 -0.00005 0.00017 0.00041
Po7 -0.00047 -0.00060 -0.00015
Po8 0.00051 0.00003 -0.00089
Po9 0.00021 0.00021 0.00011
Po10 0.00237 -0.00095 0.00171
Po11 0.00021 -0.00035 -0.00004
Po12 -0.00190 0.00185 -0.00217
Po13 -0.00008 -0.00001 0.00068
Po14 0.00056 -0.00012 -0.00144
Po15 0.00013 -0.00041 0.00021
Po16 -0.00017 0.00027 0.00036
Po17 0.00988 -0.00944 0.01999
Po18 0.00001 0.00007 0.00006
Po19 -0.00775 0.05644 0.06203
Po20 0.00028 -0.00006 -0.00012
Po21 0.00148 -0.00529 0.01016
Po22 -0.00005 0.00001 -0.00012
Po23 0.00034 0.00025 -0.00037
Po24 0.00000 0.00029 0.00020
Po25 -0.00029 -0.00003 -0.00028
Po26 -0.00006 -0.00038 -0.00001
Po27 0.00026 -0.00018 0.00003
Po28 -0.00041 -0.00020 -0.00006
Po29 0.00005 0.00007 0.00023
Po30 0.00008 -0.00016 0.00000
Po31 -0.00012 0.00042 -0.00002
Po32 0.00387 0.00777 0.00140
Po33 -0.00023 0.00061 -0.00185
Po34 -0.00065 0.00047 0.00047
Po35 0.00000 -0.00035 0.00039
Po36 -0.00019 -0.00015 0.00058

As12 moved by -0.00065 -0.00610 -0.01369; energy -685347.284428
K1 -0.00022 0.00013 0.00001
K2 -0.00059 -0.00034 -0.00067
K3 -0.00006 0.00012 0.00008
K4 -0.00001 -0.00021 0.00015
K5 -0.00260 -0.00083 0.00203
K6 -0.00003 0.00011 -0.00035
K7 -0.00015 -0.00003 -0.00042
K8 0.00090 -0.00047 0.00064
K9 0.00011 0.00005 0.00004
K10 0.00031 0.00001 0.00049
K11 0.00012 -0.00008 0.00017
K12 0.00005 0.00007 0.00019
As1 -0.00057 -0.00125 -0.00053
As2 -0.00004 0.00018 -0.00037
As3 0.00096 0.00072 0.00079
As4 -0.00017 0.00006 0.00006
As5 0.00013 -0.00003 0.00034
As6 0.00048 0.00073 0.00051
As7 0.01338 0.00707 -0.00727
As8 -0.00003 0.00036 -0.00020
As9 -0.00010 0.00026 0.00022
As10 -0.00006 -0.00010 -0.00048
As11 0.00015 -0.00034 -0.00023
As12 -0.00019 0.04785 0.10013
Po1 0.00027 0.00017 -0.00027
Po2 0.00059 0.00002 -0.00032
Po3 -0.00016 0.00013 -0.00026
Po4 -0.00429 0.00000 -0.00009
Po5 -0.00002 0.00024 -0.00022
Po6 0.00039 0.00040 -0.00009
Po7 -0.00016 -0.00095 -0.00031
Po8 0.00010 -0.00017 -0.00043
Po9 -0.00021 0.00013 -0.00011
Po10 -0.00306 0.00039 -0.00110
Po11 0.00002 0.00026 0.00036
Po12 0.00108 -0.00221 0.00212
Po13 -0.00011 0.00102 0.00006
Po14 -0.00031 -0.00046 0.00027
Po15 0.00020 -0.00013 0.00022
Po16 0.00019 0.00007 -0.00020
Po17 -0.00951 0.00961 -0.02004
Po18 0.00015 -0.00017 0.00007
Po19 0.00858 -0.05967 -0.06549
Po20 -0.00015 0.00087 -0.00037
Po21 -0.00139 0.00511 -0.00974
Po22 -0.00005 0.00000 -0.00008
Po23 -0.00063 -0.00038 0.00032
Po24 -0.00013 0.00009 0.00019
Po25 -0.00015 -0.00011 -0.00002
Po26 -0.00014 -0.00024 -0.00008
Po27 -0.00008 0.00041 0.00007
Po28 -0.00004 -0.00033 0.00023
Po29 0.00029 -0.00029 -0.00028
Po30 0.00008 -0.00005 0.00028
Po31 -0.00010 0.00045 0.00014
Po32 -0.00379 -0.00824 -0.00099
Po33 0.00014 -0.00089 0.00222
Po34 0.00025 -0.00018 -0.00064
Po35 -0.00007 0.00014 -0.00008
Po36 0.00050 0.00094 -0.00065

Po1 moved by 0.01500 -0.00006 -0.00023; energy -685347.285034
K1 -0.00146 -0.00008 -0.00183
K2 0.00446 -0.00241 0.00200
K3 -0.00007 0.00000 -0.00018
K4 0.00010 -0.00022 0.00001
K5 -0.00004 0.00001 -0.00023
K6 -0.00024 -0.00010 0.00000
K7 -0.00011 -0.00018 0.00005
K8 0.00000 -0.00073 0.00000
K9 0.00038 0.00009 0.00008
K10 0.00020 -0.00029 0.00022
K11 0.00962 -0.00204 -0.00550
K12 0.00013 0.00031 0.00027
As1 0.02163 0.03472 0.00637
As2 0.00022 0.00030 -0.00029
As3 0.00068 -0.00002 -0.00034
As4 0.00017 0.00062 0.00052
As5 0.00021 -0.00004 0.00013
As6 -0.00291 0.00016 0.00166
As7 0.00029 -0.00060 0.00029
As8 0.00009 -0.00009 -0.00010
As9 0.00024 0.00020 0.00024
As10 0.00010 0.00018 -0.00016
As11 0.00009 -0.00020 -0.00043
As12 -0.00110 0.00032 -0.00064
Po1 -0.03843 -0.02915 -0.00662
Po2 0.00004 0.00037 -0.00095
Po3 0.00000 0.00101 -0.00110
Po4 0.00023 0.00050 -0.00111
Po5 -0.00003 0.00028 -0.00008
Po6 -0.00030 0.00070 0.00072
Po7 -0.00051 -0.00133 0.00080
Po8 0.00037 -0.00014 -0.00061
Po9 0.00004 0.00047 -0.00031
Po10 -0.00066 -0.00040 0.00035
Po11 -0.00014 -0.00038 -0.00018
Po12 -0.00048 -0.00021 -0.00008
Po13 -0.00008 0.00048 0.00020
Po14 0.00001 -0.00156 -0.00163
Po15 0.00009 -0.00053 0.00097
Po16 0.00010 -0.00003 -0.00026
Po17 -0.00050 -0.00074 0.00037
Po18 0.00053 -0.00011 0.00080
Po19 0.00029 0.00020 0.00016
Po20 0.00038 0.00074 -0.00041
Po21 -0.00002 0.00007 0.00039
Po22 0.00518 0.00205 0.00405
Po23 -0.00013 -0.00004 -0.00003
Po24 -0.00010 0.00039 -0.00012
Po25 -0.00019 -0.00016 -0.00011
Po26 -0.00038 -0.00008 -0.00028
Po27 0.00002 0.00022 -0.00024
Po28 -0.00061 -0.00014 -0.00043
Po29 -0.00007 -0.00019 -0.00044
Po30 0.00064 -0.00119 0.00112
Po31 -0.00040 0.00091 -0.00044
Po32 0.00311 -0.00102 0.00410
Po33 -0.00004 -0.00019 0.00021
Po34 -0.00030 0.00005 0.00015
Po35 0.00166 -0.00282 0.00015
Po36 -0.00197 0.00205 -0.00121

Po1 moved by -0.01500 0.00006 0.00023; energy -685347.284967
K1 0.00075 0.00047 0.00153
K2 -0.00444 0.00230 -0.00238
K3 -0.00005 0.00018 0.00029
K4 0.00011 -0.00034 0.00012
K5 0.00009 -0.00022 -0.00018
K6 -0.00004 -0.00001 -0.00024
K7 0.00005 0.00006 0.00004
K8 0.00062 0.00088 0.00007
K9 0.00007 -0.00002 -0.00005
K10 0.00009 -0.00021 0.00023
K11 -0.01018 0.00195 0.00571
K12 0.00015 0.00013 0.00012
As1 -0.02198 -0.03530 -0.00754
As2 -0.00044 0.00040 -0.00007
As3 -0.00016 -0.00024 0.00026
As4 0.00008 -0.00007 0.00053
As5 0.00014 0.00025 0.00036
As6 0.00286 0.00097 -0.00109
As7 0.00108 0.00103 0.00046
As8 -0.00034 0.00004 0.00000
As9 -0.00004 0.00003 -0.00002
As10 -0.00020 -0.00040 -0.00058
As11 0.00007 -0.00038 -0.00032
As12 -0.00074 -0.00070 0.00057
Po1 0.03852 0.02859 0.00693
Po2 0.00064 -0.00025 0.00076
Po3 -0.00002 -0.00033 0.00084
Po4 -0.00044 -0.00106 0.00081
Po5 -0.00003 0.00011 -0.00010
Po6 0.00064 -0.00012 -0.00039
Po7 -0.00013 -0.00023 -0.00126
Po8 0.00025 0.00002 -0.00074
Po9 -0.00003 -0.00012 0.00031
Po10 -0.00006 -0.00011 0.00022
Po11 0.00037 0.00030 0.00050
Po12 -0.00036 -0.00011 0.00002
Po13 -0.00012 0.00052 0.00057
Po14 0.00023 0.00100 0.00042
Po15 0.00025 -0.00002 -0.00054
Po16 -0.00009 0.00037 0.00043
Po17 0.00099 0.00071 -0.00045
Po18 -0.00034 -0.00003 -0.00063
Po19 0.00009 0.00012 -0.00024
Po20 -0.00025 0.00006 -0.00006
Po21 0.00009 -0.00032 0.00018
Po22 -0.00528 -0.00195 -0.00422
Po23 -0.00016 -0.00010 -0.00001
Po24 -0.00003 0.00000 0.00049
Po25 -0.00025 0.00004 -0.00020
Po26 0.00017 -0.00053 0.00017
Po27 0.00016 0.00004 0.00033
Po28 0.00017 -0.00039 0.00061
Po29 0.00041 -0.00004 0.00040
Po30 -0.00047 0.00096 -0.00081
Po31 0.00018 -0.00003 0.00056
Po32 -0.00308 0.00054 -0.00381
Po33 -0.00002 -0.00008 0.00017
Po34 -0.00010 0.00024 -0.00033
Po35 -0.00175 0.00260 0.00017
Po36 0.00232 -0.00121 0.00112

Po1 moved by 0.00286 0.01472 -0.00015; energy -685347.284436
K1 -0.00086 0.00112 0.00445
K2 -0.00118 0.00057 -0.00028
K3 -0.00010 0.00000 -0.00015
K4 -0.00007 -0.00008 0.00000
K5 0.00016 -0.00025 -0.00014
K6 -0.00035 -0.00039 -0.00042
K7 0.00011 0.00007 0.00005
K8 -0.00043 -0.00069 -0.00001
K9 0.00048 0.00006 0.00007
K10 0.00024 -0.00031 0.00021
K11 -0.00012 -0.00050 0.00035
K12 0.00025 0.00027 -0.00005
As1 0.03738 0.07840 0.01667
As2 0.00028 0.00047 -0.00038
As3 0.00055 0.00020 0.00011
As4 -0.00006 0.00056 0.00013
As5 0.00033 0.00019 0.00011
As6 0.00204 0.00648 0.00273
As7 0.00063 0.00261 -0.00104
As8 -0.00034 -0.00043 -0.00019
As9 0.00013 0.00033 -0.00010
As10 0.00035 -0.00010 -0.00012
As11 -0.00017 -0.00016 -0.00037
As12 0.00051 0.00030 -0.00037
Po1 -0.03760 -0.10474 -0.01593
Po2 0.00050 0.00053 -0.00030
Po3 -0.00144 0.00189 -0.00217
Po4 -0.00043 0.00136 -0.00236
Po5 0.00003 -0.00002 -0.00026
Po6 -0.00035 0.00045 0.00073
Po7 -0.00044 -0.00177 0.00111
Po8 0.00027 -0.00017 -0.00063
Po9 -0.00058 0.00259 -0.00182
Po10 -0.00051 -0.00030 0.00035
Po11 0.00030 -0.00060 0.00016
Po12 -0.00047 0.00013 -0.00002
Po13 -0.00011 0.00052 0.00025
Po14 -0.00108 0.00149 0.00261
Po15 0.00073 -0.00090 0.00095
Po16 0.00021 -0.00006 -0.00022
Po17 0.00029 0.00031 -0.00057
Po18 -0.00004 0.00063 -0.00026
Po19 0.00003 0.00034 0.00045
Po20 0.00033 0.00054 -0.00060
Po21 -0.00007 -0.00046 0.00045
Po22 0.00481 -0.00120 0.00447
Po23 -0.00010 0.00000 -0.00009
Po24 -0.00046 0.00105 -0.00047
Po25 -0.00020 0.00005 0.00003
Po26 -0.00026 0.00111 -0.00212
Po27 0.00029 -0.00013 0.00012
Po28 -0.00019 -0.00050 0.00009
Po29 -0.00042 0.00034 -0.00060
Po30 0.00010 -0.00168 0.00135
Po31 -0.00055 0.00064 0.00042
Po32 0.00058 0.00515 -0.00655
Po33 -0.00028 -0.00006 0.00039
Po34 -0.00048 0.00064 0.00058
Po35 -0.00192 0.00302 0.00038
Po36 -0.00026 0.00107 -0.00118

Po1 moved by -0.00286 -0.01472 0.00015; energy -685347.284523
K1 0.00020 -0.00074 -0.00486
K2 0.00102 -0.00054 -0.00021
K3 -0.00002 0.00017 0.00025
K4 0.00026 -0.00048 0.00013
K5 -0.00011 0.00004 -0.00027
K6 0.00007 0.00028 0.00019
K7 -0.00016 -0.00018 0.00004
K8 0.00102 0.00082 0.00008
K9 -0.00003 0.00001 -0.00004
K10 0.00005 -0.00019 0.00025
K11 0.00005 0.00031 -0.00044
K12 0.00003 0.00017 0.00045
As1 -0.03536 -0.07553 -0.01663
As2 -0.00050 0.00023 0.00003
As3 -0.00004 -0.00045 -0.00017
As4 0.00033 -0.00002 0.00093
As5 0.00003 0.00003 0.00037
As6 -0.00196 -0.00515 -0.00211
As7 0.00071 -0.00222 0.00178
As8 0.00010 0.00038 0.00008
As9 0.00006 -0.00009 0.00032
As10 -0.00045 -0.00012 -0.00062
As11 0.00032 -0.00042 -0.00038
As12 -0.00246 -0.00069 0.00028
Po1 0.03497 0.10072 0.01490
Po2 0.00019 -0.00043 0.00012
Po3 0.00138 -0.00115 0.00185
Po4 0.00031 -0.00201 0.00213
Po5 -0.00008 0.00041 0.00006
Po6 0.00068 0.00013 -0.00039
Po7 -0.00020 0.00021 -0.00156
Po8 0.00035 0.00004 -0.00073
Po9 0.00057 -0.00221 0.00180
Po10 -0.00020 -0.00021 0.00021
Po11 -0.00010 0.00053 0.00012
Po12 -0.00038 -0.00044 -0.00005
Po13 -0.00009 0.00048 0.00052
Po14 0.00129 -0.00198 -0.00372
Po15 -0.00039 0.00035 -0.00051
Po16 -0.00020 0.00040 0.00039
Po17 0.00018 -0.00040 0.00052
Po18 0.00023 -0.00075 0.00042
Po19 0.00036 -0.00003 -0.00053
Po20 -0.00019 0.00027 0.00012
Po21 0.00016 0.00022 0.00012
Po22 -0.00488 0.00122 -0.00466
Po23 -0.00019 -0.00014 0.00005
Po24 0.00033 -0.00064 0.00084
Po25 -0.00025 -0.00018 -0.00033
Po26 0.00005 -0.00168 0.00196
Po27 -0.00011 0.00039 -0.00003
Po28 -0.00027 -0.00003 0.00008
Po29 0.00075 -0.00056 0.00055
Po30 0.00006 0.00141 -0.00104
Po31 0.00031 0.00023 -0.00028
Po32 -0.00052 -0.00577 0.00728
Po33 0.00022 -0.00021 -0.00001
Po34 0.00008 -0.00035 -0.00076
Po35 0.00179 -0.00317 -0.00005
Po36 0.00065 -0.00026 0.00115

Po1 moved by 0.00065 0.00610 0.01369; energy -685347.284709
K1 -0.00197 0.00511 0.01275
K2 0.00134 -0.00093 0.00021
K3 -0.00025 0.00019 -0.00004
K4 0.00003 -0.00028 0.00004
K5 0.00005 -0.00031 0.00000
K6 0.00042 0.00025 -0.00057
K7 -0.00006 -0.00007 -0.00011
K8 0.00024 -0.00020 0.00033
K9 -0.00011 0.00008 0.00006
K10 0.00005 -0.00019 0.00025
K11 -0.00614 0.00106 0.00249
K12 0.00027 -0.00001 0.00033
As1 0.02069 0.04319 0.01573
As2 -0.00004 0.00060 -0.00034
As3 -0.00037 -0.00044 -0.00012
As4 0.00019 0.00080 0.00040
As5 0.00048 0.00012 0.00008
As6 0.00364 0.00742 0.00164
As7 0.00177 -0.00261 -0.00047
As8 -0.00019 0.00019 0.00014
As9 -0.00004 0.00010 0.00012
As10 -0.00026 -0.00005 -0.00067
As11 0.00051 -0.00050 0.00003
As12 -0.00094 -0.00010 0.00061
Po1 -0.02139 -0.05542 -0.06367
Po2 0.00004 -0.00003 0.00197
Po3 0.00087 -0.00007 0.00131
Po4 -0.00086 0.00108 -0.00042
Po5 -0.00029 0.00003 -0.00045
Po6 -0.00006 0.00016 0.00049
Po7 0.00011 0.00110 -0.00333
Po8 0.00028 -0.00016 -0.00060
Po9 0.00033 -0.00200 0.00208
Po10 -0.00052 -0.00033 0.00075
Po11 -0.00044 -0.00023 -0.00003
Po12 -0.00051 -0.00014 -0.00015
Po13 -0.00008 0.00065 0.00030
Po14 -0.00083 0.00316 0.00383
Po15 -0.00035 0.00078 -0.00056
Po16 0.00011 -0.00004 -0.00013
Po17 0.00093 0.00055 -0.00031
Po18 -0.00040 0.00107 -0.00075
Po19 0.00061 0.00046 0.00039
Po20 -0.00015 0.00031 -0.00014
Po21 -0.00012 -0.00019 -0.00008
Po22 0.00471 0.00231 0.00375
Po23 -0.00012 -0.00007 -0.00040
Po24 0.00070 -0.00094 0.00051
Po25 -0.00035 -0.00002 -0.00022
Po26 0.00027 -0.00203 0.00218
Po27 0.00021 -0.00022 0.00023
Po28 -0.00035 0.00004 0.00063
Po29 -0.00016 -0.00032 -0.00033
Po30 -0.00056 0.00191 -0.00206
Po31 0.00033 -0.00012 0.00013
Po32 0.00072 -0.00152 0.01797
Po33 -0.00016 0.00016 0.00053
Po34 0.00059 -0.00087 -0.00131
Po35 -0.00118 0.00124 -0.00031
Po36 -0.00125 -0.00371 0.00537

Po1 moved by -0.00065 -0.00610 -0.01369; energy -685347.284640
K1 0.00137 -0.00500 -0.01375
K2 -0.00154 0.00095 -0.00072
K3 0.00014 -0.00001 0.00015
K4 0.00017 -0.00029 0.00009
K5 0.00001 0.00011 -0.00040
K6 -0.00069 -0.00036 0.00033
K7 0.00001 -0.00004 0.00020
K8 0.00039 0.00035 -0.00026
K9 0.00056 -0.00001 -0.00003
K10 0.00023 -0.00031 0.00021
K11 0.00595 -0.00125 -0.00259
K12 0.00002 0.00045 0.00007
As1 -0.02023 -0.04312 -0.01701
As2 -0.00021 0.00010 0.00000
As3 0.00088 0.00019 0.00005
As4 0.00006 -0.00026 0.00066
As5 -0.00013 0.00010 0.00041
As6 -0.00362 -0.00612 -0.00104
As7 -0.00037 0.00307 0.00112
As8 -0.00005 -0.00023 -0.00025
As9 0.00024 0.00014 0.00010
As10 0.00016 -0.00016 -0.00007
As11 -0.00034 -0.00009 -0.00077
As12 -0.00096 -0.00028 -0.00067
Po1 0.02021 0.05473 0.06421
Po2 0.00065 0.00012 -0.00216
Po3 -0.00088 0.00068 -0.00154
Po4 0.00068 -0.00168 0.00014
Po5 0.00024 0.00037 0.00027
Po6 0.00039 0.00042 -0.00017
Po7 -0.00074 -0.00266 0.00288
Po8 0.00033 0.00003 -0.00075
Po9 -0.00034 0.00239 -0.00211
Po10 -0.00020 -0.00018 -0.00019
Po11 0.00066 0.00016 0.00034
Po12 -0.00033 -0.00018 0.00008
Po13 -0.00012 0.00035 0.00046
Po14 0.00107 -0.00362 -0.00496
Po15 0.00069 -0.00132 0.00099
Po16 -0.00010 0.00038 0.00031
Po17 -0.00048 -0.00063 0.00025
Po18 0.00057 -0.00121 0.00090
Po19 -0.00021 -0.00014 -0.00047
Po20 0.00029 0.00050 -0.00034
Po21 0.00020 -0.00003 0.00065
Po22 -0.00472 -0.00221 -0.00392
Po23 -0.00017 -0.00007 0.00036
Po24 -0.00083 0.00135 -0.00014
Po25 -0.00009 -0.00011 -0.00008
Po26 -0.00048 0.00144 -0.00232
Po27 -0.00003 0.00047 -0.00014
Po28 -0.00010 -0.00057 -0.00046
Po29 0.00049 0.00009 0.00029
Po30 0.00072 -0.00213 0.00237
Po31 -0.00056 0.00099 0.00000
Po32 -0.00062 0.00062 -0.01674
Po33 0.00010 -0.00044 -0.00016
Po34 -0.00098 0.00115 0.00114
Po35 0.00108 -0.00147 0.00061
Po36 0.00159 0.00447 -0.00540

Po2 moved by 0.01500 -0.00006 -0.00023; energy -685347.284948
K1 0.00175 -0.00085 0.00088
K2 -0.00085 -0.00036 -0.00205
K3 -0.00010 0.00026 0.00023
K4 -0.00006 -0.00007 -0.00006
K5 0.00000 -0.00008 -0.00028
K6 -0.00002 -0.00003 -0.00009
K7 -0.00033 -0.00063 -0.00002
K8 0.00025 -0.00002 0.00004
K9 0.00008 -0.00008 0.00015
K10 0.01369 -0.00464 -0.00694
K11 -0.00001 -0.00010 -0.00002
K12 0.00010 0.00011 -0.00002
As1 -0.00009 -0.00077 -0.00070
As2 -0.00012 -0.00014 0.00001
As3 -0.00090 0.00171 -0.00325
As4 0.00008 0.00041 0.00056
As5 0.00034 0.00026 0.00041
As6 0.00006 0.00055 0.00032
As7 0.00093 0.00018 0.00044
As8 0.02825 0.03798 0.00783
As9 -0.00372 0.00030 0.00230
As10 0.00001 -0.00016 -0.00048
As11 -0.00002 -0.00027 -0.00036
As12 -0.00054 0.00001 -0.00043
Po1 -0.00037 0.00042 -0.00005
Po2 -0.04443 -0.02992 -0.00652
Po3 -0.00021 0.00055 -0.00025
Po4 -0.00010 -0.00032 -0.00006
Po5 0.00027 0.00033 -0.00036
Po6 0.00014 0.00073 0.00051
Po7 0.00338 -0.00327 0.00458
Po8 0.00035 -0.00009 -0.00077
Po9 -0.00110 0.00157 -0.00009
Po10 -0.00145 -0.00123 0.00130
Po11 0.00008 0.00009 0.00037
Po12 -0.00044 -0.00031 -0.00016
Po13 -0.00002 0.00048 0.00033
Po14 0.00008 -0.00031 -0.00063
Po15 0.00052 -0.00138 0.00113
Po16 -0.00024 0.00018 -0.00017
Po17 0.00035 -0.00011 -0.00001
Po18 0.00017 -0.00002 0.00006
Po19 0.00021 0.00003 -0.00007
Po20 0.00033 0.00069 -0.00079
Po21 -0.00023 0.00015 0.00065
Po22 0.00002 -0.00002 -0.00023
Po23 0.00378 0.00082 0.00406
Po24 0.00026 0.00093 -0.00094
Po25 -0.00011 -0.00156 -0.00062
Po26 -0.00030 -0.00011 -0.00033
Po27 0.00039 0.00035 0.00039
Po28 0.00058 -0.00241 0.00018
Po29 0.00017 -0.00038 -0.00026
Po30 -0.00011 -0.00017 0.00082
Po31 -0.00037 0.00079 -0.00033
Po32 -0.00006 -0.00076 0.00048
Po33 -0.00011 -0.00016 0.00014
Po34 -0.00005 0.00000 -0.00018
Po35 -0.00026 -0.00008 -0.00026
Po36 0.00014 0.00088 -0.00039

Po2 moved by -0.01500 0.00006 0.00023; energy -685347.284963
K1 -0.00252 0.00128 -0.00132
K2 0.00071 0.00035 0.00149
K3 -0.00002 -0.00008 -0.00012
K4 0.00026 -0.00048 0.00017
K5 0.00005 -0.00013 -0.00013
K6 -0.00026 -0.00008 -0.00014
K7 0.00029 0.00053 0.00011
K8 0.00037 0.00016 0.00002
K9 0.00037 0.00015 -0.00012
K10 -0.01282 0.00394 0.00705
K11 -0.00010 -0.00007 -0.00005
K12 0.00018 0.00033 0.00042
As1 -0.00037 -0.00063 -0.00068
As2 -0.00011 0.00083 -0.00036
As3 0.00142 -0.00190 0.00314
As4 0.00018 0.00013 0.00049
As5 0.00001 -0.00004 0.00007
As6 -0.00007 0.00062 0.00025
As7 0.00043 0.00022 0.00031
As8 -0.02877 -0.03912 -0.00827
As9 0.00395 -0.00005 -0.00208
As10 -0.00011 -0.00005 -0.00026
As11 0.00018 -0.00031 -0.00038
As12 -0.00135 -0.00041 0.00035
Po1 0.00023 0.00000 0.00085
Po2 0.04479 0.03146 0.00696
Po3 0.00021 0.00008 0.00004
Po4 -0.00009 -0.00026 -0.00023
Po5 -0.00033 0.00007 0.00018
Po6 0.00019 -0.00014 -0.00018
Po7 -0.00392 0.00169 -0.00488
Po8 0.00027 -0.00003 -0.00058
Po9 0.00109 -0.00126 0.00014
Po10 0.00069 0.00067 -0.00072
Po11 0.00014 -0.00018 -0.00007
Po12 -0.00040 -0.00001 0.00009
Po13 -0.00017 0.00052 0.00044
Po14 0.00015 -0.00025 -0.00058
Po15 -0.00021 0.00089 -0.00073
Po16 0.00025 0.00017 0.00033
Po17 0.00014 0.00004 -0.00005
Po18 0.00001 -0.00012 0.00012
Po19 0.00018 0.00029 -0.00001
Po20 -0.00020 0.00011 0.00031
Po21 0.00031 -0.00039 -0.00009
Po22 -0.00012 0.00005 0.00002
Po23 -0.00408 -0.00103 -0.00414
Po24 -0.00036 -0.00060 0.00136
Po25 -0.00032 0.00141 0.00031
Po26 0.00009 -0.00052 0.00025
Po27 -0.00024 -0.00010 -0.00030
Po28 -0.00103 0.00188 -0.00001
Po29 0.00017 0.00016 0.00022
Po30 0.00026 -0.00002 -0.00055
Po31 0.00016 0.00006 0.00047
Po32 0.00016 0.00024 -0.00005
Po33 0.00004 -0.00011 0.00024
Po34 -0.00034 0.00028 0.00000
Po35 0.00019 -0.00015 0.00057
Po36 0.00021 -0.00006 0.00032

Po2 moved by 0.00286 0.01472 -0.00015; energy -685347.284567
K1 -0.00047 0.00044 0.00008
K2 -0.00084 0.00171 0.00448
K3 0.00008 0.00011 -0.00031
K4 0.00037 -0.00035 0.00007
K5 -0.00020 0.00008 -0.00023
K6 0.00005 -0.00007 -0.00011
K7 -0.00094 -0.00056 -0.00014
K8 0.00045 0.00016 0.00015
K9 -0.00007 -0.00028 -0.00033
K10 -0.00189 -0.00061 0.00142
K11 0.00010 -0.00013 0.00000
K12 0.00013 0.00009 0.00003
As1 -0.00042 -0.00112 -0.00077
As2 -0.00089 0.00080 0.00063
As3 0.00010 0.00142 -0.00283
As4 -0.00040 0.00038 0.00049
As5 0.00061 0.00004 0.00039
As6 0.00012 0.00071 0.00012
As7 0.00093 0.00051 0.00021
As8 0.03935 0.07109 0.01693
As9 0.00241 0.00531 0.00145
As10 -0.00008 0.00007 -0.00061
As11 -0.00001 -0.00026 -0.00047
As12 -0.00074 0.00007 -0.00019
Po1 0.00017 0.00068 0.00001
Po2 -0.03758 -0.09323 -0.01580
Po3 -0.00055 0.00105 -0.00058
Po4 0.00010 -0.00055 -0.00043
Po5 0.00069 -0.00016 -0.00056
Po6 -0.00018 0.00059 0.00011
Po7 -0.00095 0.00519 -0.00664
Po8 0.00030 0.00006 -0.00065
Po9 0.00193 0.00012 -0.00208
Po10 0.00008 0.00047 0.00024
Po11 0.00007 0.00087 0.00072
Po12 -0.00052 -0.00037 0.00002
Po13 -0.00015 0.00058 0.00029
Po14 0.00013 -0.00027 -0.00035
Po15 0.00026 -0.00145 0.00123
Po16 -0.00053 0.00067 -0.00044
Po17 0.00034 0.00005 0.00001
Po18 0.00002 0.00015 -0.00020
Po19 0.00034 -0.00007 -0.00032
Po20 0.00030 -0.00039 0.00085
Po21 -0.00035 0.00006 0.00053
Po22 -0.00005 0.00016 -0.00020
Po23 0.00249 -0.00245 0.00351
Po24 -0.00093 0.00227 -0.00191
Po25 -0.00172 0.00221 0.00196
Po26 -0.00049 -0.00031 0.00057
Po27 0.00029 0.00038 0.00029
Po28 -0.00100 0.00220 0.00061
Po29 0.00030 -0.00036 -0.00013
Po30 0.00044 -0.00057 0.00080
Po31 -0.00049 0.00181 -0.00197
Po32 -0.00035 -0.00121 0.00163
Po33 -0.00001 -0.00013 0.00025
Po34 -0.00001 -0.00016 -0.00027
Po35 0.00003 -0.00025 -0.00001
Po36 -0.00015 0.00275 -0.00155

Po2 moved by -0.00286 -0.01472 0.00015; energy -685347.284495
K1 -0.00022 -0.00007 -0.00047
K2 0.00064 -0.00168 -0.00491
K3 -0.00019 0.00007 0.00042
K4 -0.00017 -0.00021 0.00005
K5 0.00025 -0.00030 -0.00017
K6 -0.00033 -0.00004 -0.00012
K7 0.00090 0.00045 0.00023
K8 0.00017 -0.00002 -0.00008
K9 0.00052 0.00035 0.00036
K10 0.00211 0.00015 -0.00094
K11 -0.00021 -0.00004 -0.00007
K12 0.00015 0.00035 0.00037
As1 -0.00003 -0.00027 -0.00061
As2 0.00064 -0.00008 -0.00095
As3 0.00044 -0.00159 0.00268
As4 0.00066 0.00017 0.00056
As5 -0.00026 0.00018 0.00008
As6 -0.00013 0.00046 0.00045
As7 0.00043 -0.00011 0.00053
As8 -0.04220 -0.07477 -0.01848
As9 -0.00231 -0.00523 -0.00128
As10 -0.00003 -0.00029 -0.00013
As11 0.00018 -0.00032 -0.00027
As12 -0.00114 -0.00047 0.00011
Po1 -0.00033 -0.00023 0.00079
Po2 0.04088 0.09716 0.01728
Po3 0.00055 -0.00042 0.00037
Po4 -0.00030 -0.00002 0.00016
Po5 -0.00075 0.00055 0.00039
Po6 0.00051 -0.00001 0.00022
Po7 0.00038 -0.00671 0.00596
Po8 0.00032 -0.00018 -0.00070
Po9 -0.00195 0.00023 0.00205
Po10 -0.00076 -0.00095 0.00032
Po11 0.00014 -0.00095 -0.00042
Po12 -0.00033 0.00005 -0.00009
Po13 -0.00004 0.00041 0.00048
Po14 0.00011 -0.00029 -0.00086
Po15 0.00008 0.00096 -0.00083
Po16 0.00056 -0.00035 0.00062
Po17 0.00014 -0.00011 -0.00008
Po18 0.00016 -0.00029 0.00038
Po19 0.00006 0.00039 0.00024
Po20 -0.00017 0.00121 -0.00135
Po21 0.00043 -0.00029 0.00004
Po22 -0.00004 -0.00013 -0.00001
Po23 -0.00281 0.00232 -0.00359
Po24 0.00084 -0.00203 0.00242
Po25 0.00130 -0.00241 -0.00232
Po26 0.00029 -0.00030 -0.00068
Po27 -0.00013 -0.00012 -0.00019
Po28 0.00058 -0.00281 -0.00046
Po29 0.00003 0.00014 0.00009
Po30 -0.00029 0.00037 -0.00053
Po31 0.00027 -0.00098 0.00215
Po32 0.00046 0.00070 -0.00121
Po33 -0.00006 -0.00014 0.00013
Po34 -0.00038 0.00045 0.00010
Po35 -0.00011 0.00003 0.00032
Po36 0.00051 -0.00196 0.00150

Po2 moved by 0.00065 0.00610 0.01369; energy -685347.284621
K1 0.00062 -0.00045 0.00034
K2 -0.00196 0.00563 0.01078
K3 0.00007 -0.00013 0.00004
K4 0.00000 -0.00048 0.00012
K5 0.00003 -0.00012 -0.00017
K6 -0.00042 -0.00008 -0.00016
K7 -0.00009 -0.00017 0.00030
K8 0.00022 0.00006 -0.00010
K9 0.00072 0.00038 -0.00037
K10 -0.00810 0.00192 0.00318
K11 -0.00015 -0.00003 -0.00004
K12 -0.00004 0.00032 0.00006
As1 -0.00041 -0.00065 -0.00061
As2 0.00046 -0.00051 -0.00025
As3 0.00085 0.00028 -0.00032
As4 0.00035 0.00011 0.00079
As5 -0.00010 -0.00004 -0.00004
As6 -0.00006 0.00052 0.00028
As7 0.00096 0.00016 -0.00006
As8 0.02025 0.04082 0.01744
As9 0.00461 0.00610 0.00056
As10 0.00008 -0.00010 -0.00036
As11 0.00011 -0.00014 -0.00054
As12 -0.00155 -0.00043 0.00033
Po1 -0.00071 0.00038 0.00238
Po2 -0.02092 -0.05244 -0.06669
Po3 0.00081 -0.00064 0.00044
Po4 -0.00033 -0.00025 -0.00045
Po5 -0.00069 0.00065 0.00058
Po6 0.00018 0.00060 -0.00030
Po7 0.00245 -0.00269 0.02247
Po8 0.00028 0.00009 -0.00074
Po9 -0.00062 -0.00406 0.00293
Po10 -0.00046 0.00064 -0.00028
Po11 0.00064 -0.00083 -0.00084
Po12 -0.00054 -0.00004 0.00020
Po13 -0.00007 0.00043 0.00044
Po14 0.00010 -0.00030 -0.00053
Po15 -0.00075 0.00197 -0.00219
Po16 -0.00009 0.00007 -0.00010
Po17 0.00029 -0.00001 0.00007
Po18 -0.00003 0.00005 -0.00004
Po19 0.00031 0.00026 0.00002
Po20 -0.00017 0.00005 0.00103
Po21 -0.00010 0.00000 0.00030
Po22 0.00000 0.00000 -0.00027
Po23 0.00454 0.00133 0.00422
Po24 0.00057 -0.00029 0.00175
Po25 -0.00134 0.00301 0.00245
Po26 0.00024 -0.00074 -0.00016
Po27 0.00013 0.00051 0.00012
Po28 -0.00055 0.00088 -0.00023
Po29 0.00021 -0.00029 -0.00013
Po30 -0.00062 0.00063 -0.00055
Po31 0.00064 -0.00145 0.00266
Po32 0.00043 0.00130 -0.00230
Po33 -0.00014 -0.00018 -0.00010
Po34 -0.00041 0.00026 0.00013
Po35 -0.00014 0.00022 0.00050
Po36 0.00042 -0.00209 0.00204

Po2 moved by -0.00065 -0.00610 -0.01369; energy -685347.284700
K1 -0.00128 0.00082 -0.00070
K2 0.00171 -0.00533 -0.01077
K3 -0.00019 0.00031 0.00007
K4 0.00020 -0.00008 0.00000
K5 0.00003 -0.00009 -0.00023
K6 0.00014 -0.00003 -0.00008
K7 0.00003 0.00005 -0.00021
K8 0.00040 0.00008 0.00017
K9 -0.00027 -0.00031 0.00040
K10 0.00850 -0.00241 -0.00269
K11 0.00003 -0.00015 -0.00003
K12 0.00032 0.00012 0.00034
As1 -0.00004 -0.00075 -0.00078
As2 -0.00071 0.00120 -0.00008
As3 -0.00029 -0.00051 0.00032
As4 -0.00009 0.00044 0.00026
As5 0.00045 0.00025 0.00052
As6 0.00006 0.00065 0.00028
As7 0.00041 0.00024 0.00080
As8 -0.02149 -0.04228 -0.01772
As9 -0.00450 -0.00599 -0.00035
As10 -0.00019 -0.00012 -0.00039
As11 0.00005 -0.00044 -0.00021
As12 -0.00034 0.00003 -0.00039
Po1 0.00055 0.00008 -0.00157
Po2 0.02270 0.05349 0.06705
Po3 -0.00081 0.00127 -0.00065
Po4 0.00013 -0.00032 0.00016
Po5 0.00063 -0.00025 -0.00076
Po6 0.00015 -0.00003 0.00063
Po7 -0.00312 0.00153 -0.02386
Po8 0.00034 -0.00022 -0.00061
Po9 0.00059 0.00446 -0.00293
Po10 -0.00024 -0.00112 0.00082
Po11 -0.00042 0.00074 0.00114
Po12 -0.00030 -0.00027 -0.00026
Po13 -0.00013 0.00057 0.00033
Po14 0.00013 -0.00026 -0.00067
Po15 0.00107 -0.00248 0.00258
Po16 0.00011 0.00027 0.00027
Po17 0.00020 -0.00005 -0.00014
Po18 0.00021 -0.00019 0.00021
Po19 0.00009 0.00005 -0.00010
Po20 0.00031 0.00077 -0.00153
Po21 0.00018 -0.00023 0.00028
Po22 -0.00010 0.00002 0.00006
Po23 -0.00490 -0.00152 -0.00430
Po24 -0.00070 0.00068 -0.00136
Po25 0.00090 -0.00324 -0.00281
Po26 -0.00044 0.00013 0.00006
Po27 0.00004 -0.00025 -0.00001
Po28 0.00011 -0.00141 0.00041
Po29 0.00013 0.00006 0.00008
Po30 0.00078 -0.00083 0.00083
Po31 -0.00086 0.00229 -0.00248
Po32 -0.00033 -0.00181 0.00273
Po33 0.00007 -0.00009 0.00048
Po34 0.00002 0.00003 -0.00030
Po35 0.00006 -0.00044 -0.00018
Po36 -0.00007 0.00288 -0.00208

Po3 moved by 0.01500 -0.00006 -0.00023; energy -685347.284940
K1 -0.00042 0.00034 -0.00002
K2 -0.00024 0.00010 -0.00019
K3 -0.00068 0.00047 -0.00014
K4 0.01159 0.00089 0.00400
K5 0.00016 -0.00065 -0.00031
K6 0.00004 -0.00008 -0.00036
K7 0.00386 0.00449 -0.00173
K8 0.00000 -0.00003 -0.00002
K9 0.00002 -0.00004 0.00000
K10 0.00010 -0.00021 0.00047
K11 0.00020 0.00019 -0.00021
K12 0.00042 0.00015 -0.00004
As1 0.00006 -0.00012 -0.00082
As2 0.00260 -0.00043 0.00000
As3 0.00011 0.00019 -0.00047
As4 0.00044 -0.00005 0.00046
As5 0.00043 0.00067 0.00047
As6 -0.00306 0.00120 -0.00077
As7 0.00033 0.00056 0.00063
As8 -0.00016 -0.00008 -0.00016
As9 -0.00019 0.00008 -0.00008
As10 -0.00092 -0.00138 -0.00123
As11 0.00011 -0.00046 -0.00034
As12 -0.00064 -0.00009 0.00007
Po1 -0.00004 -0.00121 0.00199
Po2 0.00015 -0.00045 0.00103
Po3 -0.04015 0.00898 0.00600
Po4 -0.00055 0.00010 0.00065
Po5 0.00731 -0.00042 -0.00606
Po6 -0.00023 0.00026 0.00018
Po7 -0.00037 0.00021 -0.00193
Po8 0.00022 -0.00006 -0.00068
Po9 0.00148 -0.00267 -0.00171
Po10 0.00005 -0.00045 0.00083
Po11 -0.00021 -0.00043 -0.00106
Po12 -0.00074 0.00016 0.00025
Po13 -0.00015 0.00070 0.00035
Po14 0.00013 -0.00039 -0.00057
Po15 0.00178 0.00177 -0.00138
Po16 0.00039 -0.00004 -0.00026
Po17 0.00020 0.00014 0.00010
Po18 0.00030 0.00019 0.00019
Po19 -0.00015 -0.00036 -0.00024
Po20 -0.00003 0.00033 -0.00019
Po21 0.00020 -0.00058 0.00035
Po22 0.00140 -0.00092 0.00274
Po23 -0.00009 0.00033 -0.00006
Po24 0.00023 -0.00072 0.00086
Po25 -0.00026 -0.00018 -0.00041
Po26 0.00065 -0.00295 0.00195
Po27 0.00012 -0.00015 -0.00006
Po28 0.00113 -0.00147 0.00052
Po29 0.00036 0.00067 0.00025
Po30 0.00527 -0.00225 0.00075
Po31 0.00009 -0.00108 0.00177
Po32 0.00044 0.00133 -0.00234
Po33 -0.00004 -0.00029 0.00012
Po34 -0.00066 0.00052 0.00009
Po35 0.00692 -0.00323 -0.00424
Po36 0.00073 -0.00109 0.00101

Po3 moved by -0.01500 0.00006 0.00023; energy -685347.285029
K1 -0.00023 0.00001 -0.00035
K2 0.00005 -0.00007 -0.00031
K3 0.00055 -0.00029 0.00025
K4 -0.01198 -0.00151 -0.00408
K5 -0.00010 0.00045 -0.00009
K6 -0.00031 -0.00002 0.00012
K7 -0.00379 -0.00443 0.00174
K8 0.00062 0.00017 0.00008
K9 0.00043 0.00011 0.00003
K10 0.00018 -0.00029 -0.00001
K11 -0.00032 -0.00037 0.00014
K12 -0.00014 0.00028 0.00044
As1 -0.00053 -0.00129 -0.00053
As2 -0.00278 0.00112 -0.00037
As3 0.00043 -0.00046 0.00042
As4 -0.00019 0.00059 0.00061
As5 -0.00006 -0.00045 0.00003
As6 0.00309 -0.00004 0.00138
As7 0.00103 -0.00015 0.00011
As8 -0.00009 0.00004 0.00004
As9 0.00039 0.00017 0.00031
As10 0.00080 0.00114 0.00045
As11 0.00005 -0.00013 -0.00041
As12 -0.00125 -0.00029 -0.00014
Po1 -0.00012 0.00160 -0.00113
Po2 0.00054 0.00056 -0.00120
Po3 0.04035 -0.00842 -0.00585
Po4 0.00035 -0.00067 -0.00091
Po5 -0.00698 0.00066 0.00546
Po6 0.00056 0.00032 0.00013
Po7 -0.00028 -0.00174 0.00144
Po8 0.00040 -0.00006 -0.00067
Po9 -0.00145 0.00295 0.00169
Po10 -0.00076 -0.00005 -0.00028
Po11 0.00045 0.00037 0.00136
Po12 -0.00011 -0.00047 -0.00031
Po13 -0.00006 0.00030 0.00041
Po14 0.00010 -0.00017 -0.00065
Po15 -0.00152 -0.00227 0.00178
Po16 -0.00037 0.00039 0.00042
Po17 0.00028 -0.00022 -0.00017
Po18 -0.00013 -0.00036 -0.00003
Po19 0.00056 0.00067 0.00014
Po20 0.00016 0.00047 -0.00029
Po21 -0.00013 0.00036 0.00023
Po22 -0.00145 0.00095 -0.00291
Po23 -0.00020 -0.00048 0.00002
Po24 -0.00033 0.00106 -0.00047
Po25 -0.00019 0.00005 0.00010
Po26 -0.00081 0.00230 -0.00201
Po27 0.00006 0.00042 0.00016
Po28 -0.00162 0.00098 -0.00036
Po29 -0.00003 -0.00089 -0.00030
Po30 -0.00517 0.00219 -0.00055
Po31 -0.00031 0.00192 -0.00160
Po32 -0.00034 -0.00183 0.00273
Po33 -0.00001 0.00002 0.00027
Po34 0.00031 -0.00025 -0.00028
Po35 -0.00716 0.00315 0.00487
Po36 -0.00040 0.00190 -0.00107

Po3 moved by 0.00286 0.01472 -0.00015; energy -685347.285073
K1 -0.00016 0.00062 0.00007
K2 -0.00035 0.00023 -0.00031
K3 0.00057 -0.00036 0.00015
K4 0.00366 -0.00047 0.00139
K5 0.00003 -0.00013 -0.00013
K6 -0.00023 -0.00011 -0.00012
K7 0.00532 0.00531 -0.00225
K8 0.00022 -0.00002 -0.00010
K9 0.00037 0.00015 0.00006
K10 0.00020 -0.00033 -0.00009
K11 0.00003 -0.00017 -0.00001
K12 -0.00014 0.00033 0.00036
As1 -0.00134 -0.00083 -0.00101
As2 -0.00045 0.00107 0.00005
As3 0.00015 -0.00003 0.00009
As4 0.00009 0.00017 0.00085
As5 -0.00005 -0.00036 0.00003
As6 0.00080 0.00127 0.00008
As7 0.00054 -0.00017 0.00045
As8 -0.00012 -0.00014 0.00005
As9 0.00009 0.00043 -0.00031
As10 0.00180 0.00190 0.00143
As11 -0.00013 -0.00007 -0.00040
As12 -0.00083 0.00007 0.00007
Po1 0.00058 0.00132 -0.00036
Po2 0.00052 0.00063 -0.00122
Po3 0.00098 -0.02749 0.00897
Po4 -0.00010 -0.00034 -0.00090
Po5 0.00009 -0.00007 -0.00043
Po6 0.00013 0.00022 0.00039
Po7 -0.00063 -0.00142 0.00092
Po8 0.00018 0.00009 -0.00087
Po9 0.00077 0.00000 -0.00052
Po10 -0.00045 -0.00013 0.00014
Po11 0.00002 0.00004 0.00045
Po12 -0.00044 0.00032 0.00028
Po13 0.00002 0.00047 0.00004
Po14 0.00023 -0.00020 -0.00034
Po15 0.00043 -0.00239 0.00268
Po16 0.00029 0.00012 0.00000
Po17 0.00027 -0.00008 0.00014
Po18 -0.00009 -0.00006 -0.00006
Po19 -0.00020 -0.00059 -0.00009
Po20 0.00016 0.00042 -0.00034
Po21 0.00016 -0.00056 0.00018
Po22 0.00060 -0.00054 0.00003
Po23 -0.00009 0.00015 0.00012
Po24 -0.00055 0.00152 -0.00084
Po25 -0.00024 -0.00021 0.00011
Po26 -0.00365 0.00224 -0.00354
Po27 0.00020 -0.00001 -0.00007
Po28 -0.00204 0.00022 0.00140
Po29 -0.00094 0.00009 -0.00134
Po30 -0.00243 0.01288 -0.00613
Po31 -0.00053 0.00223 -0.00230
Po32 -0.00022 -0.00131 0.00162
Po33 -0.00005 -0.00025 0.00018
Po34 0.00020 -0.00042 -0.00130
Po35 -0.00301 0.00229 0.00409
Po36 -0.00023 0.00243 -0.00149

Po3 moved by -0.00286 -0.01472 0.00015; energy -685347.285097
K1 -0.00050 -0.00033 -0.00045
K2 0.00017 -0.00020 -0.00018
K3 -0.00069 0.00053 -0.00004
K4 -0.00348 -0.00006 -0.00127
K5 0.00003 -0.00006 -0.00027
K6 -0.00005 0.00001 -0.00012
K7 -0.00512 -0.00519 0.00222
K8 0.00040 0.00017 0.00016
K9 0.00007 -0.00008 -0.00004
K10 0.00010 -0.00017 0.00055
K11 -0.00015 -0.00002 -0.00006
K12 0.00043 0.00011 0.00003
As1 0.00089 -0.00059 -0.00033
As2 0.00023 -0.00037 -0.00037
As3 0.00037 -0.00023 -0.00014
As4 0.00018 0.00037 0.00021
As5 0.00042 0.00058 0.00047
As6 -0.00080 -0.00010 0.00052
As7 0.00080 0.00057 0.00029
As8 -0.00013 0.00010 -0.00016
As9 0.00010 -0.00019 0.00052
As10 -0.00189 -0.00211 -0.00217
As11 0.00030 -0.00051 -0.00036
As12 -0.00104 -0.00043 -0.00014
Po1 -0.00075 -0.00094 0.00119
Po2 0.00017 -0.00054 0.00105
Po3 -0.00067 0.02752 -0.00862
Po4 -0.00010 -0.00024 0.00063
Po5 -0.00028 0.00047 0.00032
Po6 0.00019 0.00034 -0.00007
Po7 -0.00002 -0.00012 -0.00140
Po8 0.00044 -0.00022 -0.00048
Po9 -0.00077 0.00035 0.00053
Po10 -0.00026 -0.00037 0.00041
Po11 0.00020 -0.00010 -0.00013
Po12 -0.00042 -0.00064 -0.00036
Po13 -0.00022 0.00054 0.00072
Po14 -0.00001 -0.00037 -0.00089
Po15 -0.00007 0.00185 -0.00230
Po16 -0.00028 0.00024 0.00018
Po17 0.00022 -0.00001 -0.00022
Po18 0.00025 -0.00011 0.00021
Po19 0.00059 0.00088 0.00000
Po20 -0.00003 0.00037 -0.00014
Po21 -0.00009 0.00033 0.00041
Po22 -0.00070 0.00060 -0.00027
Po23 -0.00019 -0.00031 -0.00017
Po24 0.00043 -0.00114 0.00121
Po25 -0.00019 0.00008 -0.00042
Po26 0.00345 -0.00277 0.00330
Po27 -0.00002 0.00029 0.00017
Po28 0.00155 -0.00074 -0.00121
Po29 0.00124 -0.00034 0.00128
Po30 0.00220 -0.01260 0.00594
Po31 0.00031 -0.00141 0.00250
Po32 0.00033 0.00082 -0.00120
Po33 0.00000 -0.00001 0.00021
Po34 -0.00059 0.00069 0.00110
Po35 0.00290 -0.00258 -0.00380
Po36 0.00057 -0.00163 0.00145

Po3 moved by 0.00065 0.00610 0.01369; energy -685347.285017
K1 -0.00002 0.00099 -0.00028
K2 -0.00005 -0.00006 -0.00015
K3 -0.00027 0.00005 -0.00007
K4 0.00423 0.00015 0.00085
K5 0.00005 0.00025 -0.00004
K6 -0.00007 0.00011 0.00010
K7 0.00061 0.00026 -0.00071
K8 0.00058 0.00008 0.00008
K9 0.00009 0.00001 0.00000
K10 0.00009 -0.00055 0.00031
K11 -0.00017 -0.00056 0.00031
K12 0.00021 0.00007 0.00011
As1 0.00086 -0.00055 -0.00124
As2 -0.00224 0.00131 -0.00391
As3 0.00124 -0.00088 0.00105
As4 -0.00035 0.00047 0.00068
As5 0.00020 0.00020 -0.00003
As6 0.00171 0.00038 0.00358
As7 0.00060 0.00046 0.00061
As8 -0.00018 0.00001 0.00002
As9 0.00032 0.00011 0.00029
As10 -0.00003 -0.00067 -0.00062
As11 0.00019 -0.00056 -0.00020
As12 -0.00089 0.00000 0.00011
Po1 -0.00067 -0.00098 0.00227
Po2 0.00030 -0.00010 0.00014
Po3 0.00675 -0.00464 -0.03952
Po4 -0.00003 -0.00044 -0.00019
Po5 -0.00444 0.00070 0.00992
Po6 0.00039 0.00068 0.00069
Po7 0.00010 -0.00061 -0.00048
Po8 0.00034 -0.00002 -0.00092
Po9 -0.00010 0.00239 0.00093
Po10 -0.00107 -0.00008 -0.00028
Po11 -0.00044 -0.00035 0.00186
Po12 -0.00009 0.00025 0.00009
Po13 -0.00014 0.00066 0.00035
Po14 0.00044 -0.00016 -0.00041
Po15 -0.00471 0.00185 0.00174
Po16 -0.00002 0.00014 0.00001
Po17 0.00033 -0.00003 0.00015
Po18 0.00066 0.00007 0.00105
Po19 -0.00034 -0.00044 -0.00038
Po20 0.00021 0.00035 -0.00040
Po21 0.00018 -0.00044 0.00035
Po22 0.00077 -0.00095 0.00220
Po23 0.00003 0.00007 -0.00003
Po24 0.00029 -0.00039 0.00068
Po25 -0.00037 -0.00009 0.00013
Po26 0.00036 -0.00231 -0.00007
Po27 0.00006 0.00006 0.00003
Po28 -0.00018 0.00056 -0.00136
Po29 -0.00004 0.00053 -0.00041
Po30 0.00070 -0.00008 0.00687
Po31 0.00042 -0.00080 0.00149
Po32 0.00034 0.00017 -0.00071
Po33 -0.00017 -0.00016 0.00004
Po34 0.00059 -0.00125 0.00099
Po35 -0.00729 0.00459 0.01181
Po36 0.00017 0.00013 0.00054

Po3 moved by -0.00065 -0.00610 -0.01369; energy -685347.284998
K1 -0.00064 -0.00067 -0.00010
K2 -0.00014 0.00009 -0.00035
K3 0.00014 0.00013 0.00017
K4 -0.00409 -0.00071 -0.00073
K5 0.00001 -0.00045 -0.00036
K6 -0.00020 -0.00022 -0.00034
K7 -0.00068 -0.00037 0.00080
K8 0.00004 0.00006 -0.00001
K9 0.00036 0.00006 0.00003
K10 0.00020 0.00005 0.00016
K11 0.00005 0.00037 -0.00037
K12 0.00009 0.00037 0.00028
As1 -0.00130 -0.00085 -0.00013
As2 0.00203 -0.00061 0.00364
As3 -0.00073 0.00063 -0.00112
As4 0.00061 0.00007 0.00038
As5 0.00017 0.00003 0.00052
As6 -0.00168 0.00078 -0.00289
As7 0.00075 -0.00006 0.00013
As8 -0.00007 -0.00005 -0.00013
As9 -0.00013 0.00013 -0.00007
As10 -0.00011 0.00042 -0.00017
As11 -0.00002 -0.00002 -0.00056
As12 -0.00099 -0.00037 -0.00018
Po1 0.00051 0.00135 -0.00142
Po2 0.00039 0.00020 -0.00032
Po3 -0.00644 0.00508 0.03858
Po4 -0.00017 -0.00013 -0.00008
Po5 0.00477 -0.00037 -0.01046
Po6 -0.00007 -0.00011 -0.00037
Po7 -0.00074 -0.00092 -0.00001
Po8 0.00029 -0.00011 -0.00042
Po9 0.00013 -0.00213 -0.00098
Po10 0.00037 -0.00042 0.00084
Po11 0.00067 0.00029 -0.00154
Po12 -0.00077 -0.00058 -0.00016
Po13 -0.00006 0.00035 0.00042
Po14 -0.00021 -0.00040 -0.00079
Po15 0.00493 -0.00231 -0.00128
Po16 0.00004 0.00021 0.00016
Po17 0.00015 -0.00005 -0.00022
Po18 -0.00047 -0.00023 -0.00086
Po19 0.00073 0.00073 0.00028
Po20 -0.00008 0.00045 -0.00006
Po21 -0.00011 0.00022 0.00024
Po22 -0.00084 0.00098 -0.00236
Po23 -0.00031 -0.00023 -0.00002
Po24 -0.00040 0.00073 -0.00028
Po25 -0.00007 -0.00004 -0.00045
Po26 -0.00052 0.00164 0.00002
Po27 0.00012 0.00022 0.00007
Po28 -0.00027 -0.00108 0.00155
Po29 0.00036 -0.00076 0.00037
Po30 -0.00059 0.00004 -0.00667
Po31 -0.00064 0.00163 -0.00131
Po32 -0.00023 -0.00068 0.00112
Po33 0.00012 -0.00011 0.00034
Po34 -0.00098 0.00154 -0.00123
Po35 0.00660 -0.00453 -0.01069
Po36 0.00017 0.00068 -0.00060

Po4 moved by 0.01500 -0.00006 -0.00023; energy -685347.284913
K1 -0.00039 0.00009 0.00009
K2 -0.00018 0.00139 -0.00068
K3 -0.00020 -0.00034 0.00025
K4 0.00014 -0.00006 0.00007
K5 0.00070 0.00003 -0.00019
K6 0.00008 0.00022 -0.00047
K7 0.00003 0.00000 0.00013
K8 0.00042 0.00190 0.00094
K9 -0.00006 0.00086 0.00049
K10 0.00010 -0.00042 0.00009
K11 -0.00012 -0.00019 -0.00008
K12 0.00055 -0.00047 0.00015
As1 -0.00021 -0.00037 -0.00099
As2 -0.00034 0.00029 -0.00007
As3 -0.00013 -0.00036 -0.00040
As4 0.00316 0.00009 0.00182
As5 0.00029 0.00049 0.00141
As6 0.00073 0.00108 -0.00030
As7 0.02131 -0.01391 0.01775
As8 -0.00039 -0.00001 -0.00093
As9 0.00022 -0.00007 0.00064
As10 0.00001 -0.00022 -0.00063
As11 -0.00018 -0.00045 -0.00027
As12 0.00470 -0.00275 0.00541
Po1 0.00026 -0.00021 -0.00026
Po2 0.00033 0.00027 -0.00044
Po3 -0.00047 0.00043 -0.00006
Po4 -0.04851 0.02963 -0.00865
Po5 0.00063 -0.00031 -0.00030
Po6 0.00017 0.00035 0.00050
Po7 -0.00012 -0.00078 -0.00022
Po8 0.00014 -0.00047 -0.00083
Po9 -0.00066 0.00138 0.00074
Po10 0.00025 -0.00053 0.00089
Po11 -0.00155 -0.00154 -0.00099
Po12 -0.00038 -0.00043 0.00004
Po13 0.00006 0.00064 0.00057
Po14 -0.00035 0.00036 0.00031
Po15 0.00080 -0.00201 0.00077
Po16 0.00012 0.00004 -0.00006
Po17 0.00195 0.00110 -0.00031
Po18 0.00031 -0.00004 0.00021
Po19 0.00050 -0.00035 -0.00070
Po20 0.00028 0.00054 -0.00048
Po21 0.00028 -0.00026 -0.00033
Po22 0.00013 -0.00018 -0.00012
Po23 -0.00007 0.00006 0.00027
Po24 0.00728 -0.00117 -0.00581
Po25 -0.00023 0.00008 -0.00020
Po26 -0.00009 -0.00012 -0.00035
Po27 0.00029 0.00025 0.00002
Po28 0.00123 -0.00255 -0.00396
Po29 0.00011 0.00013 0.00005
Po30 0.00055 -0.00094 -0.00022
Po31 -0.00086 0.00088 -0.00011
Po32 0.00200 -0.00905 0.00260
Po33 0.00016 -0.00005 0.00008
Po34 0.00164 0.00064 -0.00126
Po35 0.00032 -0.00031 -0.00024
Po36 0.00326 -0.00227 -0.00536

Po4 moved by -0.01500 0.00006 0.00023; energy -685347.284932
K1 -0.00028 0.00027 -0.00047
K2 -0.00001 -0.00132 0.00016
K3 0.00007 0.00050 -0.00013
K4 0.00006 -0.00050 0.00005
K5 -0.00065 -0.00024 -0.00022
K6 -0.00036 -0.00033 0.00024
K7 -0.00008 -0.00012 -0.00004
K8 0.00021 -0.00176 -0.00087
K9 0.00053 -0.00079 -0.00042
K10 0.00019 -0.00008 0.00037
K11 0.00000 0.00001 0.00001
K12 -0.00027 0.00092 0.00024
As1 -0.00024 -0.00101 -0.00039
As2 0.00010 0.00041 -0.00026
As3 0.00065 0.00012 0.00035
As4 -0.00288 0.00038 -0.00074
As5 0.00007 -0.00027 -0.00090
As6 -0.00074 0.00007 0.00087
As7 -0.02048 0.01514 -0.01784
As8 0.00014 -0.00003 0.00080
As9 -0.00001 0.00030 -0.00042
As10 -0.00011 0.00000 -0.00012
As11 0.00034 -0.00012 -0.00050
As12 -0.00662 0.00245 -0.00559
Po1 -0.00041 0.00062 0.00109
Po2 0.00035 -0.00015 0.00024
Po3 0.00046 0.00022 -0.00017
Po4 0.04879 -0.03118 0.00942
Po5 -0.00070 0.00071 0.00011
Po6 0.00015 0.00022 -0.00019
Po7 -0.00052 -0.00078 -0.00024
Po8 0.00046 0.00034 -0.00054
Po9 0.00065 -0.00104 -0.00072
Po10 -0.00097 0.00002 -0.00034
Po11 0.00186 0.00153 0.00129
Po12 -0.00046 0.00010 -0.00010
Po13 -0.00026 0.00037 0.00020
Po14 0.00058 -0.00093 -0.00153
Po15 -0.00044 0.00143 -0.00036
Po16 -0.00009 0.00031 0.00023
Po17 -0.00155 -0.00115 0.00021
Po18 -0.00014 -0.00011 -0.00004
Po19 -0.00011 0.00066 0.00063
Po20 -0.00015 0.00026 0.00000
Po21 -0.00021 0.00005 0.00092
Po22 -0.00022 0.00022 -0.00009
Po23 -0.00021 -0.00021 -0.00031
Po24 -0.00717 0.00136 0.00590
Po25 -0.00021 -0.00020 -0.00010
Po26 -0.00012 -0.00050 0.00025
Po27 -0.00011 0.00001 0.00008
Po28 -0.00166 0.00199 0.00406
Po29 0.00022 -0.00036 -0.00010
Po30 -0.00038 0.00074 0.00051
Po31 0.00062 0.00000 0.00024
Po32 -0.00189 0.00865 -0.00222
Po33 -0.00022 -0.00022 0.00028
Po34 -0.00201 -0.00037 0.00111
Po35 -0.00041 0.00010 0.00055
Po36 -0.00311 0.00326 0.00554

Po4 moved by 0.00286 0.01472 -0.00015; energy -685347.284941
K1 -0.00036 0.00023 -0.00020
K2 0.00143 0.00444 -0.00222
K3 0.00011 0.00022 0.00004
K4 0.00012 -0.00038 -0.00001
K5 -0.00039 -0.00013 -0.00018
K6 -0.00026 -0.00002 -0.00004
K7 -0.00001 -0.00012 -0.00009
K8 0.00217 0.00659 0.00322
K9 0.00097 0.00081 0.00142
K10 0.00007 -0.00030 0.00014
K11 0.00007 -0.00008 0.00013
K12 0.00005 0.00001 0.00008
As1 -0.00107 -0.00098 -0.00098
As2 -0.00021 0.00040 -0.00014
As3 0.00009 -0.00036 -0.00030
As4 -0.00322 -0.00085 -0.00147
As5 0.00014 -0.00006 -0.00008
As6 0.00073 0.00091 -0.00048
As7 -0.00976 0.02103 -0.01595
As8 -0.00005 -0.00010 0.00022
As9 -0.00003 0.00018 -0.00015
As10 -0.00006 0.00003 -0.00048
As11 0.00052 -0.00047 -0.00022
As12 -0.00526 -0.00339 0.00219
Po1 0.00077 0.00169 0.00103
Po2 0.00032 -0.00016 0.00000
Po3 0.00027 0.00022 -0.00023
Po4 0.02077 -0.05187 0.01053
Po5 -0.00035 0.00048 0.00040
Po6 0.00039 0.00048 0.00016
Po7 -0.00035 -0.00091 -0.00006
Po8 0.00035 0.00044 -0.00104
Po9 0.00048 -0.00024 -0.00059
Po10 -0.00022 -0.00014 0.00070
Po11 -0.00023 0.00784 -0.00319
Po12 0.00047 -0.00034 0.00032
Po13 -0.00014 0.00054 0.00064
Po14 -0.00039 0.00030 0.00046
Po15 -0.00051 0.00074 -0.00020
Po16 -0.00031 0.00032 0.00032
Po17 0.00193 -0.00063 0.00049
Po18 0.00023 -0.00008 0.00012
Po19 0.00077 0.00028 0.00038
Po20 0.00003 0.00034 -0.00021
Po21 0.00024 -0.00002 -0.00012
Po22 -0.00012 -0.00022 -0.00001
Po23 0.00005 -0.00001 0.00001
Po24 -0.00066 -0.00031 -0.00017
Po25 -0.00036 -0.00015 -0.00024
Po26 -0.00027 -0.00018 -0.00013
Po27 0.00001 0.00001 -0.00006
Po28 0.00036 0.00140 0.00072
Po29 0.00039 -0.00014 0.00001
Po30 -0.00054 -0.00054 0.00025
Po31 0.00010 0.00003 0.00057
Po32 -0.00482 0.00873 -0.00213
Po33 0.00001 0.00008 0.00048
Po34 -0.00193 0.00115 0.00161
Po35 0.00000 -0.00018 0.00074
Po36 -0.00251 0.00343 0.00395

Po4 moved by -0.00286 -0.01472 0.00015; energy -685347.284931
K1 -0.00031 0.00013 -0.00017
K2 -0.00153 -0.00417 0.00159
K3 -0.00023 -0.00004 0.00006
K4 0.00007 -0.00019 0.00014
K5 0.00045 -0.00008 -0.00022
K6 -0.00002 -0.00009 -0.00020
K7 -0.00005 0.00001 0.00018
K8 -0.00162 -0.00678 -0.00334
K9 -0.00051 -0.00075 -0.00134
K10 0.00022 -0.00019 0.00031
K11 -0.00019 -0.00009 -0.00020
K12 0.00023 0.00043 0.00031
As1 0.00063 -0.00041 -0.00041
As2 -0.00003 0.00031 -0.00020
As3 0.00042 0.00011 0.00024
As4 0.00354 0.00134 0.00258
As5 0.00020 0.00028 0.00059
As6 -0.00075 0.00025 0.00106
As7 0.01065 -0.02042 0.01630
As8 -0.00019 0.00006 -0.00033
As9 0.00022 0.00007 0.00035
As10 -0.00004 -0.00025 -0.00028
As11 -0.00036 -0.00011 -0.00053
As12 0.00340 0.00296 -0.00223
Po1 -0.00093 -0.00127 -0.00022
Po2 0.00037 0.00027 -0.00019
Po3 -0.00029 0.00042 0.00000
Po4 -0.02042 0.05127 -0.01049
Po5 0.00030 -0.00008 -0.00059
Po6 -0.00006 0.00009 0.00016
Po7 -0.00029 -0.00064 -0.00042
Po8 0.00026 -0.00057 -0.00032
Po9 -0.00047 0.00057 0.00061
Po10 -0.00049 -0.00036 -0.00014
Po11 0.00056 -0.00795 0.00363
Po12 -0.00133 0.00001 -0.00040
Po13 -0.00007 0.00045 0.00012
Po14 0.00063 -0.00087 -0.00167
Po15 0.00088 -0.00132 0.00064
Po16 0.00034 0.00002 -0.00015
Po17 -0.00144 0.00058 -0.00058
Po18 -0.00005 -0.00007 0.00005
Po19 -0.00038 0.00002 -0.00047
Po20 0.00011 0.00045 -0.00026
Po21 -0.00016 -0.00020 0.00069
Po22 0.00003 0.00026 -0.00020
Po23 -0.00034 -0.00014 -0.00006
Po24 0.00041 0.00072 0.00065
Po25 -0.00008 0.00002 -0.00007
Po26 0.00006 -0.00044 0.00003
Po27 0.00017 0.00025 0.00016
Po28 -0.00083 -0.00193 -0.00051
Po29 -0.00007 -0.00010 -0.00006
Po30 0.00071 0.00034 0.00006
Po31 -0.00034 0.00086 -0.00046
Po32 0.00479 -0.00913 0.00252
Po33 -0.00007 -0.00034 -0.00009
Po34 0.00158 -0.00086 -0.00182
Po35 -0.00008 -0.00003 -0.00042
Po36 0.00277 -0.00267 -0.00397

Po4 moved by 0.00065 0.00610 0.01369; energy -685347.284915
K1 -0.00034 0.00013 -0.00030
K2 -0.00016 -0.00073 -0.00011
K3 -0.00016 -0.00018 0.00024
K4 0.00004 -0.00049 -0.00006
K5 -0.00058 0.00002 -0.00046
K6 -0.00046 -0.00016 0.00014
K7 -0.00001 -0.00005 -0.00001
K8 0.00184 0.00600 0.00259
K9 0.00156 0.00132 0.00164
K10 0.00011 -0.00024 0.00027
K11 -0.00006 -0.00013 0.00014
K12 -0.00012 0.00057 0.00020
As1 -0.00009 -0.00053 -0.00036
As2 0.00008 0.00033 -0.00010
As3 0.00028 -0.00011 0.00018
As4 0.00219 0.00015 0.00213
As5 -0.00026 0.00020 0.00042
As6 0.00003 0.00086 0.00014
As7 0.01438 -0.01058 0.02315
As8 0.00034 -0.00036 0.00104
As9 0.00033 -0.00001 -0.00093
As10 -0.00035 0.00038 -0.00069
As11 0.00057 -0.00073 0.00005
As12 0.00110 0.00084 -0.00061
Po1 -0.00062 -0.00109 0.00130
Po2 0.00041 -0.00032 -0.00024
Po3 0.00085 -0.00057 0.00013
Po4 0.00116 -0.01194 -0.05307
Po5 -0.00055 0.00070 0.00001
Po6 0.00021 0.00032 0.00010
Po7 -0.00030 -0.00141 0.00047
Po8 0.00011 -0.00033 -0.00079
Po9 0.00006 -0.00041 0.00044
Po10 -0.00027 -0.00029 0.00042
Po11 -0.00121 -0.00062 -0.00115
Po12 -0.00022 -0.00047 -0.00005
Po13 -0.00002 0.00083 0.00048
Po14 0.00004 -0.00042 -0.00039
Po15 0.00035 0.00252 -0.00347
Po16 0.00023 0.00011 0.00035
Po17 0.00022 0.00030 0.00038
Po18 0.00008 -0.00014 0.00013
Po19 0.00066 -0.00015 0.00026
Po20 -0.00013 0.00027 -0.00022
Po21 0.00043 0.00023 0.00014
Po22 -0.00006 0.00010 -0.00018
Po23 -0.00023 -0.00001 -0.00047
Po24 -0.00627 0.00070 0.01175
Po25 -0.00045 -0.00013 -0.00018
Po26 -0.00018 -0.00071 0.00046
Po27 -0.00016 0.00004 -0.00006
Po28 -0.00118 0.00321 0.00231
Po29 0.00050 -0.00020 0.00029
Po30 -0.00173 0.00113 0.00030
Po31 -0.00004 -0.00033 0.00129
Po32 -0.00318 0.00546 -0.00466
Po33 0.00007 -0.00017 0.00009
Po34 -0.00483 0.00040 0.00264
Po35 -0.00048 0.00014 0.00154
Po36 -0.00350 0.00675 0.01095

Po4 moved by -0.00065 -0.00610 -0.01369; energy -685347.284868
K1 -0.00033 0.00023 -0.00008
K2 -0.00003 0.00076 -0.00038
K3 0.00004 0.00035 -0.00013
K4 0.00016 -0.00007 0.00019
K5 0.00065 -0.00022 0.00006
K6 0.00018 0.00005 -0.00036
K7 -0.00004 -0.00006 0.00010
K8 -0.00127 -0.00610 -0.00261
K9 -0.00105 -0.00121 -0.00151
K10 0.00018 -0.00025 0.00019
K11 -0.00007 -0.00004 -0.00022
K12 0.00041 -0.00012 0.00020
As1 -0.00037 -0.00087 -0.00101
As2 -0.00032 0.00037 -0.00024
As3 0.00023 -0.00014 -0.00023
As4 -0.00191 0.00033 -0.00107
As5 0.00061 0.00003 0.00009
As6 -0.00003 0.00032 0.00042
As7 -0.01328 0.01132 -0.02263
As8 -0.00060 0.00032 -0.00116
As9 -0.00013 0.00025 0.00115
As10 0.00024 -0.00059 -0.00008
As11 -0.00040 0.00014 -0.00079
As12 -0.00294 -0.00123 0.00053
Po1 0.00046 0.00149 -0.00049
Po2 0.00028 0.00045 0.00002
Po3 -0.00085 0.00122 -0.00035
Po4 -0.00119 0.01097 0.05275
Po5 0.00048 -0.00030 -0.00021
Po6 0.00011 0.00025 0.00021
Po7 -0.00035 -0.00014 -0.00093
Po8 0.00050 0.00020 -0.00058
Po9 -0.00005 0.00073 -0.00041
Po10 -0.00041 -0.00022 0.00015
Po11 0.00143 0.00068 0.00146
Po12 -0.00062 0.00014 -0.00001
Po13 -0.00019 0.00017 0.00030
Po14 0.00019 -0.00013 -0.00080
Po15 0.00000 -0.00310 0.00392
Po16 -0.00020 0.00023 -0.00017
Po17 0.00028 -0.00034 -0.00045
Po18 0.00010 -0.00001 0.00005
Po19 -0.00028 0.00046 -0.00035
Po20 0.00027 0.00053 -0.00024
Po21 -0.00037 -0.00045 0.00044
Po22 -0.00003 -0.00005 -0.00003
Po23 -0.00005 -0.00013 0.00043
Po24 0.00669 -0.00051 -0.01193
Po25 0.00001 0.00001 -0.00013
Po26 -0.00002 0.00010 -0.00056
Po27 0.00034 0.00022 0.00016
Po28 0.00078 -0.00381 -0.00221
Po29 -0.00018 -0.00004 -0.00033
Po30 0.00189 -0.00132 0.00001
Po31 -0.00021 0.00121 -0.00118
Po32 0.00328 -0.00591 0.00509
Po33 -0.00013 -0.00009 0.00028
Po34 0.00433 -0.00013 -0.00273
Po35 0.00039 -0.00036 -0.00124
Po36 0.00341 -0.00556 -0.01041

Po5 moved by 0.01500 -0.00006 -0.00023; energy -685347.284948
K1 0.00004 0.00285 -0.00106
K2 -0.00006 -0.00002 -0.00004
K3 0.00029 -0.00067 0.00001
K4 0.00042 -0.00003 0.00022
K5 0.00007 0.00016 -0.00027
K6 -0.00081 0.00056 -0.00014
K7 -0.00037 0.00110 0.00025
K8 0.00038 0.00009 -0.00004
K9 0.00046 0.00039 -0.00034
K10 0.00016 -0.00045 0.00023
K11 -0.00015 -0.00022 0.00002
K12 0.00005 -0.00014 0.00040
As1 -0.00068 -0.00063 -0.00141
As2 0.02215 -0.00865 0.02319
As3 0.00793 -0.00531 0.00617
As4 -0.00011 0.00011 0.00109
As5 0.00015 0.00003 0.00004
As6 0.00032 0.00051 0.00105
As7 0.00072 0.00015 0.00045
As8 -0.00044 -0.00029 -0.00024
As9 0.00120 0.00047 0.00023
As10 -0.00029 0.00032 0.00076
As11 0.00333 -0.00065 0.00095
As12 -0.00119 0.00010 -0.00017
Po1 -0.00008 0.00027 0.00009
Po2 0.00063 0.00074 -0.00115
Po3 0.00697 -0.00083 -0.00495
Po4 0.00057 -0.00076 -0.00053
Po5 -0.05543 0.01989 -0.01858
Po6 0.00097 0.00013 0.00038
Po7 0.00088 -0.00503 0.00236
Po8 0.00035 0.00001 -0.00083
Po9 0.00469 -0.00266 -0.00581
Po10 -0.00103 0.00041 -0.00113
Po11 0.00162 0.00052 -0.00166
Po12 -0.00016 -0.00044 -0.00084
Po13 -0.00073 -0.00013 0.00020
Po14 -0.00001 -0.00001 -0.00082
Po15 -0.00007 -0.00123 0.00008
Po16 -0.00035 0.00057 0.00049
Po17 0.00078 -0.00079 0.00008
Po18 0.00059 -0.00004 0.00014
Po19 0.00025 0.00005 -0.00020
Po20 0.00427 0.00132 0.00335
Po21 0.00002 0.00000 0.00093
Po22 0.00018 0.00013 -0.00007
Po23 0.00004 -0.00036 -0.00018
Po24 -0.00040 0.00054 0.00012
Po25 -0.00115 0.00105 -0.00028
Po26 -0.00069 -0.00007 -0.00012
Po27 0.00019 0.00057 0.00028
Po28 0.00103 0.00000 0.00006
Po29 0.00032 -0.00042 -0.00040
Po30 0.00069 -0.00152 0.00134
Po31 -0.00019 0.00064 -0.00013
Po32 0.00029 -0.00018 0.00031
Po33 0.00038 -0.00021 0.00096
Po34 -0.00055 -0.00179 -0.00026
Po35 0.00239 -0.00134 -0.00484
Po36 -0.00079 0.00116 0.00031

Po5 moved by -0.01500 0.00006 0.00023; energy -685347.284806
K1 -0.00070 -0.00254 0.00071
K2 -0.00013 0.00005 -0.00045
K3 -0.00041 0.00084 0.00010
K4 -0.00022 -0.00054 -0.00008
K5 -0.00001 -0.00036 -0.00014
K6 0.00052 -0.00068 -0.00010
K7 0.00031 -0.00123 -0.00016
K8 0.00023 0.00006 0.00011
K9 -0.00001 -0.00032 0.00037
K10 0.00013 -0.00005 0.00024
K11 0.00004 0.00004 -0.00010
K12 0.00024 0.00059 -0.00001
As1 0.00023 -0.00077 0.00005
As2 -0.02169 0.00885 -0.02239
As3 -0.00727 0.00498 -0.00605
As4 0.00038 0.00043 -0.00001
As5 0.00020 0.00019 0.00045
As6 -0.00033 0.00067 -0.00048
As7 0.00063 0.00025 0.00029
As8 0.00020 0.00024 0.00013
As9 -0.00097 -0.00020 -0.00001
As10 0.00019 -0.00054 -0.00154
As11 -0.00322 0.00011 -0.00173
As12 -0.00069 -0.00049 0.00009
Po1 -0.00007 0.00015 0.00071
Po2 0.00006 -0.00062 0.00095
Po3 -0.00733 0.00166 0.00506
Po4 -0.00076 0.00019 0.00025
Po5 0.05479 -0.01889 0.01692
Po6 -0.00064 0.00043 -0.00009
Po7 -0.00154 0.00343 -0.00279
Po8 0.00026 -0.00014 -0.00051
Po9 -0.00453 0.00279 0.00554
Po10 0.00037 -0.00094 0.00168
Po11 -0.00140 -0.00059 0.00193
Po12 -0.00069 0.00012 0.00077
Po13 0.00055 0.00115 0.00057
Po14 0.00024 -0.00056 -0.00039
Po15 0.00038 0.00069 0.00035
Po16 0.00036 -0.00022 -0.00031
Po17 -0.00029 0.00072 -0.00015
Po18 -0.00040 -0.00010 0.00003
Po19 0.00014 0.00026 0.00012
Po20 -0.00408 -0.00052 -0.00374
Po21 0.00006 -0.00023 -0.00034
Po22 -0.00029 -0.00009 -0.00014
Po23 -0.00032 0.00020 0.00013
Po24 0.00027 -0.00017 0.00026
Po25 0.00068 -0.00118 -0.00004
Po26 0.00049 -0.00056 0.00002
Po27 -0.00001 -0.00030 -0.00019
Po28 -0.00146 -0.00053 0.00012
Po29 0.00000 0.00018 0.00035
Po30 -0.00056 0.00135 -0.00104
Po31 -0.00004 0.00023 0.00026
Po32 -0.00019 -0.00033 0.00013
Po33 -0.00044 -0.00005 -0.00058
Po34 0.00012 0.00206 0.00008
Po35 -0.00249 0.00113 0.00522
Po36 0.00113 -0.00034 -0.00039

Po5 moved by 0.00286 0.01472 -0.00015; energy -685347.284977
K1 0.00211 0.00712 -0.00331
K2 -0.00012 0.00003 -0.00020
K3 -0.00007 -0.00010 -0.00016
K4 -0.00027 -0.00023 -0.00005
K5 0.00001 -0.00023 -0.00030
K6 0.00049 0.00044 0.00105
K7 0.00109 0.00899 0.00305
K8 0.00031 0.00002 -0.00001
K9 0.00014 0.00002 0.00016
K10 0.00017 -0.00046 0.00041
K11 -0.00010 -0.00007 -0.00006
K12 0.00025 0.00026 0.00025
As1 -0.00014 -0.00072 -0.00028
As2 -0.00370 0.01324 -0.00889
As3 -0.00085 0.00166 -0.00178
As4 0.00057 0.00006 0.00072
As5 0.00011 0.00030 0.00015
As6 0.00014 0.00045 0.00016
As7 0.00061 0.00016 0.00034
As8 -0.00016 -0.00033 -0.00014
As9 0.00173 0.00103 -0.00017
As10 -0.00012 -0.00014 -0.00051
As11 -0.00231 -0.00170 -0.00208
As12 -0.00092 -0.00032 -0.00003
Po1 0.00000 0.00000 0.00026
Po2 0.00054 -0.00018 0.00034
Po3 0.00094 -0.00009 -0.00049
Po4 -0.00047 0.00000 0.00018
Po5 0.00853 -0.04483 0.00340
Po6 0.00021 -0.00054 0.00071
Po7 -0.00400 0.00494 -0.00005
Po8 0.00025 0.00002 -0.00074
Po9 -0.00130 0.00418 0.00295
Po10 0.00005 -0.00064 0.00121
Po11 -0.00231 0.00120 0.00306
Po12 -0.00059 -0.00008 -0.00008
Po13 -0.00036 0.00049 0.00034
Po14 -0.00010 -0.00039 -0.00078
Po15 -0.00028 -0.00066 -0.00027
Po16 0.00017 0.00013 0.00022
Po17 0.00025 0.00004 -0.00030
Po18 -0.00005 -0.00020 0.00017
Po19 0.00027 0.00032 -0.00003
Po20 0.00011 -0.00307 0.00208
Po21 0.00015 -0.00011 0.00052
Po22 0.00022 0.00007 -0.00022
Po23 -0.00013 -0.00021 -0.00009
Po24 0.00043 0.00002 0.00002
Po25 -0.00093 0.00130 0.00043
Po26 0.00001 -0.00073 0.00055
Po27 0.00011 0.00023 0.00016
Po28 0.00016 -0.00019 0.00073
Po29 -0.00005 -0.00002 0.00004
Po30 -0.00069 0.00102 -0.00025
Po31 -0.00018 0.00047 0.00003
Po32 0.00004 -0.00037 0.00046
Po33 0.00087 0.00008 0.00084
Po34 -0.00148 0.00690 -0.00330
Po35 0.00017 0.00129 0.00022
Po36 0.00045 0.00015 -0.00060

Po5 moved by -0.00286 -0.01472 0.00015; energy -685347.284960
K1 -0.00292 -0.00711 0.00313
K2 -0.00007 0.00000 -0.00029
K3 -0.00005 0.00028 0.00027
K4 0.00046 -0.00033 0.00017
K5 0.00004 0.00003 -0.00011
K6 -0.00077 -0.00053 -0.00130
K7 -0.00112 -0.00868 -0.00278
K8 0.00031 0.00013 0.00008
K9 0.00030 0.00005 -0.00013
K10 0.00012 -0.00004 0.00005
K11 -0.00002 -0.00011 -0.00001
K12 0.00003 0.00018 0.00015
As1 -0.00032 -0.00069 -0.00111
As2 0.00341 -0.01242 0.00845
As3 0.00137 -0.00190 0.00176
As4 -0.00031 0.00048 0.00033
As5 0.00025 -0.00009 0.00034
As6 -0.00014 0.00071 0.00043
As7 0.00076 0.00024 0.00039
As8 -0.00009 0.00028 0.00003
As9 -0.00148 -0.00075 0.00039
As10 0.00003 -0.00008 -0.00025
As11 0.00247 0.00118 0.00131
As12 -0.00096 -0.00007 -0.00005
Po1 -0.00015 0.00044 0.00054
Po2 0.00015 0.00030 -0.00054
Po3 -0.00083 0.00073 0.00021
Po4 0.00027 -0.00057 -0.00046
Po5 -0.00858 0.04499 -0.00347
Po6 0.00007 0.00112 -0.00042
Po7 0.00343 -0.00661 -0.00042
Po8 0.00037 -0.00014 -0.00061
Po9 0.00139 -0.00381 -0.00304
Po10 -0.00075 0.00013 -0.00069
Po11 0.00251 -0.00130 -0.00273
Po12 -0.00026 -0.00024 0.00002
Po13 0.00015 0.00049 0.00043
Po14 0.00033 -0.00017 -0.00043
Po15 0.00058 0.00012 0.00068
Po16 -0.00015 0.00022 -0.00004
Po17 0.00024 -0.00011 0.00023
Po18 0.00023 0.00005 -0.00001
Po19 0.00012 0.00000 -0.00005
Po20 0.00005 0.00390 -0.00256
Po21 -0.00007 -0.00012 0.00006
Po22 -0.00032 -0.00003 0.00002
Po23 -0.00015 0.00006 0.00005
Po24 -0.00055 0.00035 0.00037
Po25 0.00050 -0.00141 -0.00072
Po26 -0.00022 0.00011 -0.00063
Po27 0.00007 0.00003 -0.00007
Po28 -0.00062 -0.00034 -0.00057
Po29 0.00037 -0.00021 -0.00009
Po30 0.00081 -0.00120 0.00052
Po31 -0.00004 0.00040 0.00010
Po32 0.00005 -0.00015 -0.00002
Po33 -0.00092 -0.00035 -0.00044
Po34 0.00097 -0.00662 0.00298
Po35 -0.00022 -0.00153 0.00003
Po36 -0.00011 0.00069 0.00054

Po5 moved by 0.00065 0.00610 0.01369; energy -685347.284810
K1 -0.00025 -0.00050 -0.00046
K2 -0.00011 -0.00002 -0.00035
K3 -0.00031 0.00067 0.00010
K4 -0.00077 -0.00029 -0.00008
K5 -0.00003 -0.00028 -0.00032
K6 0.00089 0.00079 0.00076
K7 0.00058 0.00690 0.00185
K8 0.00041 0.00007 -0.00005
K9 -0.00007 -0.00018 0.00021
K10 0.00021 -0.00032 0.00041
K11 -0.00028 0.00003 -0.00015
K12 0.00006 -0.00004 0.00034
As1 0.00058 -0.00119 0.00042
As2 0.01896 -0.00690 0.03541
As3 -0.00057 -0.00006 -0.00792
As4 0.00053 -0.00014 0.00086
As5 -0.00034 0.00057 -0.00006
As6 0.00034 0.00054 -0.00090
As7 0.00078 0.00007 0.00037
As8 0.00010 0.00007 0.00015
As9 -0.00022 -0.00004 0.00033
As10 -0.00068 0.00011 0.00005
As11 0.00247 -0.00122 0.00107
As12 -0.00094 -0.00031 0.00012
Po1 -0.00004 -0.00004 0.00006
Po2 0.00018 -0.00046 0.00098
Po3 -0.00527 0.00101 0.01031
Po4 -0.00045 0.00035 -0.00009
Po5 -0.01221 -0.01288 -0.06435
Po6 0.00343 0.00029 0.00184
Po7 -0.00145 0.00381 -0.00336
Po8 0.00028 0.00011 -0.00054
Po9 -0.00227 0.00557 0.01034
Po10 -0.00059 0.00029 0.00405
Po11 -0.00391 -0.00009 0.00290
Po12 -0.00020 -0.00019 -0.00068
Po13 -0.00064 0.00007 -0.00012
Po14 -0.00013 -0.00043 -0.00068
Po15 -0.00114 0.00137 0.00047
Po16 0.00025 0.00009 0.00070
Po17 0.00026 0.00032 0.00018
Po18 -0.00012 -0.00022 0.00010
Po19 0.00028 0.00022 -0.00021
Po20 0.00334 0.00076 0.00377
Po21 0.00009 -0.00033 0.00021
Po22 -0.00007 -0.00021 -0.00107
Po23 -0.00024 0.00008 -0.00009
Po24 0.00048 -0.00091 0.00017
Po25 0.00022 -0.00015 -0.00067
Po26 -0.00025 -0.00075 0.00094
Po27 0.00003 0.00024 0.00003
Po28 0.00014 0.00022 0.00140
Po29 0.00047 -0.00011 0.00027
Po30 0.00021 0.00282 -0.00323
Po31 0.00004 0.00011 0.00041
Po32 0.00007 -0.00071 0.00100
Po33 0.00042 -0.00053 0.00071
Po34 -0.00067 0.00027 -0.00101
Po35 -0.00212 0.00172 0.00266
Po36 0.00028 -0.00007 0.00051

Po5 moved by -0.00065 -0.00610 -0.01369; energy -685347.284803
K1 -0.00042 0.00088 0.00008
K2 -0.00007 0.00005 -0.00015
K3 0.00018 -0.00050 0.00000
K4 0.00096 -0.00028 0.00020
K5 0.00009 0.00008 -0.00009
K6 -0.00121 -0.00092 -0.00105
K7 -0.00062 -0.00676 -0.00170
K8 0.00021 0.00008 0.00012
K9 0.00053 0.00025 -0.00019
K10 0.00009 -0.00017 0.00005
K11 0.00016 -0.00020 0.00008
K12 0.00023 0.00049 0.00005
As1 -0.00101 -0.00022 -0.00181
As2 -0.01819 0.00705 -0.03472
As3 0.00103 -0.00016 0.00784
As4 -0.00028 0.00070 0.00019
As5 0.00070 -0.00036 0.00055
As6 -0.00035 0.00063 0.00147
As7 0.00058 0.00033 0.00037
As8 -0.00035 -0.00011 -0.00027
As9 0.00040 0.00027 -0.00010
As10 0.00057 -0.00034 -0.00083
As11 -0.00234 0.00069 -0.00183
As12 -0.00094 -0.00008 -0.00021
Po1 -0.00011 0.00045 0.00075
Po2 0.00051 0.00057 -0.00118
Po3 0.00475 -0.00023 -0.01003
Po4 0.00027 -0.00092 -0.00017
Po5 0.01123 0.01392 0.06339
Po6 -0.00309 0.00029 -0.00148
Po7 0.00081 -0.00541 0.00294
Po8 0.00034 -0.00025 -0.00081
Po9 0.00263 -0.00568 -0.01091
Po10 -0.00014 -0.00079 -0.00351
Po11 0.00427 0.00001 -0.00273
Po12 -0.00064 -0.00013 0.00061
Po13 0.00044 0.00094 0.00089
Po14 0.00036 -0.00012 -0.00053
Po15 0.00144 -0.00192 -0.00005
Po16 -0.00024 0.00026 -0.00053
Po17 0.00021 -0.00039 -0.00027
Po18 0.00030 0.00006 0.00007
Po19 0.00012 0.00010 0.00014
Po20 -0.00312 0.00000 -0.00416
Po21 -0.00002 0.00011 0.00038
Po22 -0.00003 0.00025 0.00085
Po23 -0.00004 -0.00024 0.00004
Po24 -0.00061 0.00129 0.00021
Po25 -0.00065 0.00001 0.00034
Po26 0.00006 0.00012 -0.00102
Po27 0.00015 0.00003 0.00006
Po28 -0.00059 -0.00075 -0.00122
Po29 -0.00015 -0.00013 -0.00031
Po30 -0.00005 -0.00299 0.00351
Po31 -0.00027 0.00075 -0.00027
Po32 0.00003 0.00018 -0.00056
Po33 -0.00048 0.00027 -0.00032
Po34 0.00029 -0.00007 0.00080
Po35 0.00200 -0.00190 -0.00231
Po36 0.00006 0.00091 -0.00062

Po6 moved by 0.01500 -0.00006 -0.00023; energy -685347.285104
K1 -0.00056 0.00005 -0.00008
K2 0.00321 0.00454 -0.00107
K3 -0.00001 -0.00004 -0.00019
K4 0.00016 0.00023 -0.00003
K5 0.00010 -0.00015 -0.00024
K6 -0.00047 0.00010 -0.00043
K7 -0.00039 0.00018 -0.00001
K8 0.00018 0.00014 0.00035
K9 0.00028 0.00002 -0.00018
K10 0.00024 -0.00130 0.00007
K11 0.00854 -0.00153 0.00270
K12 0.00014 0.00011 0.00019
As1 0.00306 -0.00114 -0.00142
As2 0.00028 -0.00137 0.00026
As3 -0.00177 0.00235 -0.00181
As4 0.00015 0.00056 0.00066
As5 0.00024 0.00015 0.00002
As6 0.00035 0.00107 0.00044
As7 0.00085 0.00022 0.00039
As8 -0.00003 -0.00006 -0.00006
As9 -0.00006 -0.00027 0.00001
As10 -0.00012 0.00000 -0.00031
As11 -0.00039 -0.00108 -0.00064
As12 -0.00098 -0.00021 -0.00027
Po1 -0.00055 -0.00022 0.00037
Po2 0.00031 -0.00029 0.00008
Po3 -0.00040 0.00037 0.00013
Po4 -0.00009 -0.00006 -0.00019
Po5 0.00080 0.00014 0.00340
Po6 -0.03851 0.00594 0.00687
Po7 -0.00068 -0.00101 -0.00001
Po8 0.00023 -0.00033 -0.00008
Po9 0.00070 0.00041 0.00106
Po10 0.00248 -0.00142 0.00097
Po11 0.00054 -0.00068 -0.00017
Po12 0.00168 -0.00071 -0.00087
Po13 0.00002 0.00042 0.00007
Po14 -0.00025 0.00013 -0.00087
Po15 -0.00042 -0.00019 0.00068
Po16 -0.00056 0.00023 0.00024
Po17 0.00005 0.00000 0.00051
Po18 0.00294 -0.00316 -0.00513
Po19 0.00024 -0.00008 0.00018
Po20 0.00615 -0.00281 0.00010
Po21 0.00030 0.00008 0.00036
Po22 0.01311 -0.00139 -0.00749
Po23 -0.00072 0.00038 -0.00010
Po24 -0.00024 -0.00014 0.00004
Po25 -0.00150 0.00155 -0.00002
Po26 -0.00007 -0.00049 -0.00003
Po27 0.00053 -0.00057 0.00056
Po28 0.00012 -0.00011 0.00041
Po29 -0.00079 0.00046 -0.00042
Po30 -0.00011 -0.00034 -0.00001
Po31 -0.00008 0.00026 0.00002
Po32 0.00009 -0.00033 0.00008
Po33 0.00044 0.00029 0.00060
Po34 0.00073 0.00103 0.00046
Po35 0.00058 -0.00030 0.00013
Po36 -0.00006 0.00036 -0.00024

Po6 moved by -0.01500 0.00006 0.00023; energy -685347.284889
K1 -0.00010 0.00031 -0.00030
K2 -0.00345 -0.00464 0.00062
K3 -0.00011 0.00022 0.00030
K4 0.00004 -0.00079 0.00016
K5 -0.00004 -0.00005 -0.00017
K6 0.00019 -0.00020 0.00020
K7 0.00033 -0.00030 0.00010
K8 0.00044 0.00001 -0.00029
K9 0.00017 0.00004 0.00020
K10 0.00005 0.00079 0.00039
K11 -0.00828 0.00127 -0.00265
K12 0.00014 0.00032 0.00021
As1 -0.00360 -0.00026 0.00013
As2 -0.00050 0.00206 -0.00061
As3 0.00226 -0.00258 0.00170
As4 0.00011 -0.00002 0.00039
As5 0.00012 0.00007 0.00047
As6 -0.00040 0.00012 0.00007
As7 0.00051 0.00018 0.00035
As8 -0.00021 0.00003 -0.00005
As9 0.00027 0.00053 0.00021
As10 0.00001 -0.00021 -0.00044
As11 0.00054 0.00050 -0.00011
As12 -0.00090 -0.00018 0.00019
Po1 0.00041 0.00066 0.00043
Po2 0.00038 0.00040 -0.00027
Po3 0.00039 0.00028 -0.00035
Po4 -0.00010 -0.00051 -0.00010
Po5 -0.00091 0.00028 -0.00367
Po6 0.03927 -0.00535 -0.00731
Po7 0.00003 -0.00055 -0.00046
Po8 0.00039 0.00020 -0.00124
Po9 -0.00069 -0.00008 -0.00103
Po10 -0.00316 0.00084 -0.00044
Po11 -0.00034 0.00059 0.00050
Po12 -0.00248 0.00037 0.00077
Po13 -0.00021 0.00060 0.00065
Po14 0.00050 -0.00071 -0.00033
Po15 0.00072 -0.00039 -0.00029
Po16 0.00055 0.00011 -0.00004
Po17 0.00043 -0.00007 -0.00058
Po18 -0.00279 0.00305 0.00532
Po19 0.00015 0.00039 -0.00025
Po20 -0.00601 0.00367 -0.00069
Po21 -0.00022 -0.00030 0.00022
Po22 -0.01384 0.00167 0.00795
Po23 0.00043 -0.00052 0.00006
Po24 0.00012 0.00052 0.00034
Po25 0.00106 -0.00170 -0.00019
Po26 -0.00014 -0.00013 -0.00006
Po27 -0.00033 0.00081 -0.00045
Po28 -0.00057 -0.00042 -0.00023
Po29 0.00112 -0.00069 0.00037
Po30 0.00028 0.00012 0.00029
Po31 -0.00015 0.00060 0.00012
Po32 0.00001 -0.00020 0.00036
Po33 -0.00049 -0.00057 -0.00021
Po34 -0.00111 -0.00076 -0.00062
Po35 -0.00064 0.00008 0.00020
Po36 0.00040 0.00047 0.00017

Po6 moved by 0.00286 0.01472 -0.00015; energy -685347.285133
K1 -0.00041 0.00000 -0.00020
K2 0.00487 0.00505 -0.00210
K3 -0.00008 -0.00004 0.00017
K4 0.00020 -0.00019 -0.00018
K5 0.00022 0.00002 -0.00034
K6 -0.00013 -0.00012 -0.00024
K7 -0.00020 0.00030 -0.00030
K8 -0.00023 0.00156 0.00043
K9 0.00004 0.00037 0.00047
K10 0.00019 -0.00059 0.00020
K11 0.00052 -0.00084 0.00004
K12 0.00023 0.00022 0.00035
As1 -0.00130 0.00030 -0.00231
As2 -0.00234 -0.00046 -0.00196
As3 0.00212 -0.00036 -0.00053
As4 -0.00016 -0.00009 0.00033
As5 0.00001 0.00063 0.00003
As6 0.00048 0.00067 0.00122
As7 0.00091 -0.00011 0.00014
As8 -0.00028 -0.00037 -0.00036
As9 -0.00044 -0.00064 -0.00019
As10 -0.00006 -0.00007 -0.00022
As11 0.00036 -0.00004 -0.00015
As12 -0.00117 -0.00016 -0.00021
Po1 0.00023 0.00021 0.00020
Po2 0.00076 0.00021 0.00017
Po3 -0.00010 0.00028 0.00038
Po4 -0.00003 -0.00006 -0.00020
Po5 -0.00002 -0.00062 0.00093
Po6 -0.00159 -0.03155 0.01274
Po7 -0.00053 -0.00048 0.00051
Po8 0.00080 0.00149 -0.00330
Po9 0.00013 0.00052 0.00093
Po10 -0.00264 0.00543 0.00549
Po11 0.00076 -0.00038 -0.00014
Po12 -0.00290 0.00060 0.00175
Po13 -0.00103 -0.00007 0.00277
Po14 -0.00045 0.00058 -0.00142
Po15 0.00016 0.00150 0.00174
Po16 -0.00007 -0.00071 0.00021
Po17 0.00050 -0.00018 -0.00039
Po18 0.00135 -0.00210 0.00162
Po19 0.00050 0.00056 -0.00094
Po20 -0.00173 0.01675 -0.00956
Po21 0.00001 -0.00043 0.00170
Po22 0.00204 0.00075 -0.00092
Po23 0.00005 -0.00047 -0.00090
Po24 -0.00022 -0.00043 0.00017
Po25 0.00045 0.00041 -0.00587
Po26 0.00004 -0.00049 -0.00004
Po27 -0.00117 0.00272 -0.00048
Po28 -0.00008 -0.00029 0.00046
Po29 0.00106 -0.00080 -0.00065
Po30 -0.00007 -0.00004 -0.00007
Po31 -0.00014 0.00001 0.00024
Po32 0.00000 -0.00030 0.00101
Po33 0.00050 0.00134 -0.00108
Po34 -0.00025 0.00064 -0.00041
Po35 0.00043 -0.00011 -0.00047
Po36 -0.00002 0.00048 -0.00024

Po6 moved by -0.00286 -0.01472 0.00015; energy -685347.284968
K1 -0.00026 0.00036 -0.00017
K2 -0.00530 -0.00529 0.00170
K3 -0.00004 0.00021 -0.00006
K4 0.00001 -0.00037 0.00030
K5 -0.00016 -0.00022 -0.00007
K6 -0.00014 0.00002 0.00001
K7 0.00015 -0.00042 0.00039
K8 0.00083 -0.00137 -0.00035
K9 0.00041 -0.00030 -0.00045
K10 0.00009 0.00009 0.00026
K11 -0.00067 0.00066 -0.00014
K12 0.00005 0.00022 0.00005
As1 0.00086 -0.00171 0.00094
As2 0.00212 0.00113 0.00166
As3 -0.00158 0.00009 0.00049
As4 0.00041 0.00064 0.00073
As5 0.00033 -0.00040 0.00044
As6 -0.00049 0.00050 -0.00065
As7 0.00045 0.00051 0.00060
As8 0.00004 0.00034 0.00025
As9 0.00064 0.00087 0.00041
As10 -0.00004 -0.00014 -0.00052
As11 -0.00020 -0.00056 -0.00060
As12 -0.00070 -0.00023 0.00014
Po1 -0.00038 0.00022 0.00060
Po2 -0.00008 -0.00010 -0.00036
Po3 0.00009 0.00037 -0.00060
Po4 -0.00016 -0.00052 -0.00008
Po5 -0.00005 0.00101 -0.00113
Po6 0.00219 0.03198 -0.01168
Po7 -0.00013 -0.00107 -0.00099
Po8 -0.00019 -0.00166 0.00202
Po9 -0.00013 -0.00019 -0.00091
Po10 0.00207 -0.00600 -0.00517
Po11 -0.00053 0.00030 0.00044
Po12 0.00207 -0.00092 -0.00184
Po13 0.00086 0.00107 -0.00205
Po14 0.00070 -0.00114 0.00020
Po15 0.00017 -0.00199 -0.00129
Po16 0.00009 0.00104 -0.00003
Po17 -0.00001 0.00011 0.00030
Po18 -0.00118 0.00192 -0.00148
Po19 -0.00011 -0.00025 0.00088
Po20 0.00164 -0.01543 0.00852
Po21 0.00007 0.00021 -0.00113
Po22 -0.00212 -0.00061 0.00068
Po23 -0.00034 0.00032 0.00085
Po24 0.00008 0.00080 0.00022
Po25 -0.00087 -0.00052 0.00546
Po26 -0.00026 -0.00013 -0.00006
Po27 0.00136 -0.00248 0.00062
Po28 -0.00037 -0.00024 -0.00029
Po29 -0.00073 0.00057 0.00061
Po30 0.00024 -0.00017 0.00035
Po31 -0.00008 0.00084 -0.00010
Po32 0.00010 -0.00022 -0.00056
Po33 -0.00057 -0.00164 0.00149
Po34 -0.00013 -0.00035 0.00023
Po35 -0.00048 -0.00011 0.00078
Po36 0.00036 0.00035 0.00017

Po6 moved by 0.00065 0.00610 0.01369; energy -685347.284987
K1 -0.00004 0.00017 -0.00017
K2 0.00156 0.00069 -0.00142
K3 -0.00003 0.00014 0.00033
K4 -0.00002 -0.00080 0.00049
K5 -0.00002 0.00006 -0.00024
K6 -0.00030 -0.00020 -0.00017
K7 0.00024 -0.00015 0.00036
K8 0.00061 0.00053 -0.00072
K9 0.00030 -0.00023 -0.00027
K10 0.00022 0.00046 0.00055
K11 0.00156 -0.00081 0.00012
K12 0.00005 0.00023 0.00027
As1 -0.00272 0.00096 -0.00527
As2 0.00217 -0.00237 0.00097
As3 0.00187 -0.00060 0.00337
As4 0.00025 0.00046 0.00023
As5 -0.00045 0.00039 0.00043
As6 0.00070 -0.00017 0.00130
As7 0.00085 -0.00010 0.00018
As8 -0.00048 0.00006 0.00016
As9 0.00051 0.00078 0.00081
As10 -0.00014 0.00008 -0.00029
As11 0.00001 -0.00084 -0.00060
As12 -0.00082 -0.00007 0.00008
Po1 0.00059 0.00066 0.00043
Po2 0.00083 0.00001 -0.00042
Po3 0.00001 0.00051 0.00052
Po4 0.00025 -0.00026 -0.00021
Po5 0.00017 0.00036 0.00162
Po6 0.00665 -0.00322 -0.04609
Po7 -0.00005 -0.00054 0.00005
Po8 0.00021 -0.00061 0.00064
Po9 0.00055 0.00078 0.00159
Po10 -0.00500 0.00632 0.01101
Po11 0.00046 -0.00017 -0.00051
Po12 -0.00332 0.00050 0.00212
Po13 0.00027 0.00131 -0.00139
Po14 0.00102 -0.00100 0.00011
Po15 0.00055 0.00187 0.00196
Po16 -0.00057 -0.00022 0.00104
Po17 -0.00001 -0.00001 -0.00165
Po18 -0.00106 0.00316 0.00271
Po19 0.00024 0.00006 0.00035
Po20 -0.00044 -0.00299 0.00729
Po21 -0.00033 0.00057 0.00032
Po22 -0.00755 -0.00064 0.01126
Po23 -0.00011 -0.00057 -0.00044
Po24 -0.00012 -0.00015 0.00011
Po25 0.00041 -0.00272 0.00379
Po26 -0.00012 -0.00037 -0.00016
Po27 0.00033 0.00030 0.00065
Po28 -0.00036 -0.00021 0.00001
Po29 0.00117 -0.00128 0.00086
Po30 -0.00004 -0.00024 -0.00003
Po31 -0.00012 0.00045 -0.00034
Po32 -0.00015 -0.00037 0.00116
Po33 0.00000 -0.00095 0.00181
Po34 0.00008 0.00066 0.00014
Po35 -0.00050 -0.00016 -0.00070
Po36 0.00017 0.00051 -0.00011

Po6 moved by -0.00065 -0.00610 -0.01369; energy -685347.284935
K1 -0.00063 0.00019 -0.00021
K2 -0.00174 -0.00066 0.00094
K3 -0.00008 0.00003 -0.00022
K4 0.00023 0.00024 -0.00038
K5 0.00007 -0.00026 -0.00017
K6 0.00003 0.00009 -0.00006
K7 -0.00031 0.00004 -0.00027
K8 0.00000 -0.00036 0.00080
K9 0.00014 0.00029 0.00029
K10 0.00006 -0.00097 -0.00010
K11 -0.00167 0.00062 -0.00019
K12 0.00023 0.00021 0.00013
As1 0.00225 -0.00234 0.00382
As2 -0.00244 0.00307 -0.00136
As3 -0.00139 0.00032 -0.00356
As4 0.00001 0.00009 0.00082
As5 0.00080 -0.00017 0.00006
As6 -0.00070 0.00134 -0.00072
As7 0.00052 0.00050 0.00056
As8 0.00024 -0.00010 -0.00026
As9 -0.00031 -0.00053 -0.00059
As10 0.00003 -0.00029 -0.00046
As11 0.00016 0.00025 -0.00014
As12 -0.00106 -0.00031 -0.00017
Po1 -0.00073 -0.00022 0.00036
Po2 -0.00014 0.00009 0.00023
Po3 -0.00001 0.00013 -0.00074
Po4 -0.00044 -0.00031 -0.00008
Po5 -0.00026 0.00004 -0.00185
Po6 -0.00607 0.00400 0.04717
Po7 -0.00059 -0.00099 -0.00054
Po8 0.00041 0.00048 -0.00198
Po9 -0.00054 -0.00044 -0.00162
Po10 0.00468 -0.00738 -0.01117
Po11 -0.00025 0.00009 0.00083
Po12 0.00257 -0.00086 -0.00227
Po13 -0.00047 -0.00031 0.00214
Po14 -0.00078 0.00042 -0.00132
Po15 -0.00021 -0.00236 -0.00152
Po16 0.00058 0.00056 -0.00087
Po17 0.00049 -0.00006 0.00161
Po18 0.00118 -0.00325 -0.00244
Po19 0.00015 0.00024 -0.00042
Po20 0.00056 0.00408 -0.00805
Po21 0.00042 -0.00078 0.00023
Po22 0.00688 0.00067 -0.01103
Po23 -0.00019 0.00043 0.00040
Po24 -0.00001 0.00051 0.00026
Po25 -0.00086 0.00261 -0.00404
Po26 -0.00010 -0.00025 0.00006
Po27 -0.00015 -0.00005 -0.00054
Po28 -0.00009 -0.00030 0.00017
Po29 -0.00084 0.00104 -0.00089
Po30 0.00020 0.00002 0.00030
Po31 -0.00010 0.00041 0.00047
Po32 0.00025 -0.00016 -0.00069
Po33 -0.00007 0.00068 -0.00144
Po34 -0.00047 -0.00037 -0.00032
Po35 0.00040 -0.00007 0.00101
Po36 0.00016 0.00032 0.00002

Po7 moved by 0.01500 -0.00006 -0.00023; energy -685347.284859
K1 0.00988 -0.00302 -0.00623
K2 0.00012 0.00012 -0.00014
K3 0.00065 -0.00145 -0.00419
K4 -0.00027 -0.00078 -0.00003
K5 -0.00001 -0.00015 -0.00017
K6 -0.00043 -0.00014 -0.00020
K7 -0.00011 0.00027 -0.00011
K8 0.00027 0.00003 0.00018
K9 0.00016 -0.00018 0.00002
K10 0.00209 -0.00128 0.00112
K11 -0.00015 -0.00006 -0.00009
K12 0.00012 0.00032 0.00034
As1 -0.00011 -0.00059 -0.00069
As2 -0.00458 0.00058 0.00226
As3 0.03437 0.04180 0.01011
As4 0.00010 0.00018 0.00045
As5 0.00026 0.00003 0.00010
As6 -0.00011 0.00057 0.00032
As7 0.00063 -0.00004 0.00052
As8 -0.00008 0.00256 -0.00259
As9 -0.00017 -0.00026 0.00041
As10 0.00005 -0.00007 -0.00040
As11 0.00015 -0.00019 -0.00048
As12 -0.00056 -0.00007 -0.00028
Po1 -0.00027 0.00013 0.00096
Po2 0.00393 -0.00120 0.00289
Po3 -0.00002 0.00000 0.00049
Po4 0.00010 -0.00036 -0.00010
Po5 0.00116 -0.00383 0.00045
Po6 -0.00018 0.00014 0.00052
Po7 -0.05529 -0.02906 -0.00660
Po8 0.00048 0.00008 -0.00089
Po9 0.00544 -0.00171 -0.00111
Po10 0.00328 -0.00133 0.00367
Po11 0.00041 0.00103 -0.00055
Po12 -0.00057 0.00007 0.00020
Po13 -0.00011 0.00037 0.00059
Po14 0.00026 -0.00042 -0.00057
Po15 0.00002 0.00010 -0.00033
Po16 0.00025 0.00013 0.00005
Po17 -0.00021 0.00001 -0.00043
Po18 -0.00017 0.00008 0.00002
Po19 0.00022 0.00015 0.00003
Po20 0.00057 -0.00108 -0.00102
Po21 -0.00007 -0.00013 0.00001
Po22 0.00020 -0.00017 -0.00046
Po23 -0.00149 -0.00101 0.00082
Po24 -0.00008 0.00019 0.00040
Po25 0.00009 0.00001 -0.00047
Po26 -0.00020 -0.00047 0.00003
Po27 0.00023 0.00085 0.00063
Po28 -0.00023 -0.00025 0.00030
Po29 0.00027 -0.00019 -0.00018
Po30 -0.00016 0.00020 -0.00035
Po31 -0.00007 0.00000 0.00062
Po32 0.00006 0.00020 -0.00095
Po33 0.00000 0.00003 0.00024
Po34 -0.00070 0.00030 -0.00033
Po35 -0.00001 -0.00012 0.00020
Po36 0.00058 -0.00091 0.00102

Po7 moved by -0.01500 0.00006 0.00023; energy -685347.284895
K1 -0.01101 0.00352 0.00616
K2 -0.00031 -0.00009 -0.00036
K3 -0.00083 0.00164 0.00433
K4 0.00045 0.00020 0.00016
K5 0.00007 -0.00006 -0.00024
K6 0.00016 0.00003 -0.00003
K7 0.00006 -0.00039 0.00021
K8 0.00035 0.00011 -0.00011
K9 0.00029 0.00025 0.00001
K10 -0.00172 0.00073 -0.00062
K11 0.00003 -0.00012 0.00001
K12 0.00017 0.00012 0.00005
As1 -0.00035 -0.00081 -0.00070
As2 0.00431 0.00009 -0.00260
As3 -0.03326 -0.04073 -0.00964
As4 0.00017 0.00036 0.00060
As5 0.00011 0.00019 0.00039
As6 0.00010 0.00061 0.00025
As7 0.00074 0.00044 0.00022
As8 -0.00015 -0.00263 0.00251
As9 0.00036 0.00050 -0.00018
As10 -0.00015 -0.00015 -0.00035
As11 0.00001 -0.00039 -0.00027
As12 -0.00132 -0.00032 0.00021
Po1 0.00012 0.00033 -0.00017
Po2 -0.00332 0.00135 -0.00324
Po3 0.00001 0.00064 -0.00072
Po4 -0.00030 -0.00021 -0.00019
Po5 -0.00120 0.00424 -0.00062
Po6 0.00053 0.00044 -0.00022
Po7 0.05456 0.02595 0.00536
Po8 0.00014 -0.00021 -0.00046
Po9 -0.00545 0.00205 0.00112
Po10 -0.00397 0.00089 -0.00310
Po11 -0.00020 -0.00111 0.00086
Po12 -0.00028 -0.00038 -0.00026
Po13 -0.00009 0.00062 0.00018
Po14 -0.00003 -0.00014 -0.00064
Po15 0.00032 -0.00064 0.00075
Po16 -0.00024 0.00021 0.00011
Po17 0.00070 -0.00007 0.00037
Po18 0.00035 -0.00023 0.00016
Po19 0.00017 0.00016 -0.00011
Po20 -0.00044 0.00191 0.00056
Po21 0.00015 -0.00010 0.00057
Po22 -0.00030 0.00020 0.00026
Po23 0.00125 0.00092 -0.00088
Po24 -0.00006 0.00024 -0.00006
Po25 -0.00053 -0.00014 0.00017
Po26 -0.00002 -0.00013 -0.00014
Po27 -0.00007 -0.00060 -0.00055
Po28 -0.00022 -0.00027 -0.00013
Po29 0.00005 -0.00003 0.00014
Po30 0.00033 -0.00042 0.00065
Po31 -0.00017 0.00087 -0.00047
Po32 0.00003 -0.00072 0.00139
Po33 -0.00007 -0.00030 0.00013
Po34 0.00031 -0.00001 0.00016
Po35 -0.00006 -0.00010 0.00011
Po36 -0.00022 0.00169 -0.00106

Po7 moved by 0.00286 0.01472 -0.00015; energy -685347.284500
K1 -0.00124 -0.00062 0.00096
K2 0.00020 -0.00075 -0.00122
K3 -0.00142 0.00096 0.00388
K4 -0.00062 -0.00051 -0.00016
K5 -0.00013 -0.00015 -0.00027
K6 -0.00107 0.00013 -0.00027
K7 0.00042 0.00011 -0.00004
K8 0.00052 0.00006 -0.00030
K9 0.00072 0.00060 0.00008
K10 -0.00034 -0.00037 0.00090
K11 -0.00015 0.00007 0.00021
K12 0.00000 0.00034 0.00044
As1 -0.00011 -0.00028 -0.00078
As2 0.00191 0.00625 0.00210
As3 0.04593 0.06824 0.02051
As4 0.00092 0.00035 0.00087
As5 -0.00052 -0.00003 -0.00032
As6 -0.00022 0.00042 0.00021
As7 0.00079 -0.00003 0.00002
As8 0.00110 0.00344 -0.00103
As9 -0.00080 0.00089 0.00084
As10 0.00002 -0.00011 -0.00032
As11 0.00012 -0.00035 -0.00048
As12 -0.00075 -0.00022 0.00012
Po1 -0.00063 -0.00066 0.00295
Po2 -0.00151 0.00620 -0.00462
Po3 0.00097 -0.00059 0.00051
Po4 -0.00007 -0.00044 -0.00076
Po5 -0.00395 0.00610 0.00226
Po6 -0.00012 0.00060 0.00033
Po7 -0.03962 -0.10129 -0.01664
Po8 0.00038 -0.00002 -0.00066
Po9 -0.00206 0.01566 -0.00991
Po10 0.00060 -0.00372 0.00216
Po11 0.00184 -0.00281 -0.00277
Po12 -0.00050 0.00000 -0.00012
Po13 0.00011 0.00066 0.00009
Po14 0.00013 -0.00002 -0.00078
Po15 -0.00136 0.00348 -0.00199
Po16 0.00018 0.00023 0.00036
Po17 -0.00046 0.00023 -0.00047
Po18 0.00010 -0.00020 0.00036
Po19 0.00013 0.00062 0.00019
Po20 -0.00151 0.00171 0.00096
Po21 0.00002 -0.00039 -0.00021
Po22 0.00034 -0.00037 -0.00035
Po23 0.00030 0.00034 0.00036
Po24 0.00163 -0.00212 0.00175
Po25 0.00019 -0.00085 -0.00012
Po26 0.00025 -0.00103 0.00088
Po27 -0.00055 0.00010 0.00037
Po28 -0.00044 -0.00013 -0.00003
Po29 0.00038 0.00008 -0.00006
Po30 -0.00073 0.00117 -0.00080
Po31 0.00093 -0.00130 0.00163
Po32 0.00033 0.00112 -0.00319
Po33 -0.00003 -0.00029 0.00022
Po34 -0.00037 0.00028 0.00032
Po35 -0.00012 -0.00004 0.00046
Po36 -0.00006 -0.00077 0.00140

Po7 moved by -0.00286 -0.01472 0.00015; energy -685347.284515
K1 0.00063 0.00096 -0.00136
K2 -0.00039 0.00078 0.00072
K3 0.00131 -0.00078 -0.00381
K4 0.00079 -0.00006 0.00028
K5 0.00018 -0.00005 -0.00014
K6 0.00078 -0.00024 0.00004
K7 -0.00047 -0.00023 0.00014
K8 0.00010 0.00008 0.00037
K9 -0.00027 -0.00053 -0.00005
K10 0.00063 -0.00013 -0.00043
K11 0.00004 -0.00024 -0.00028
K12 0.00028 0.00009 -0.00004
As1 -0.00035 -0.00112 -0.00062
As2 -0.00205 -0.00541 -0.00238
As3 -0.04282 -0.06550 -0.01915
As4 -0.00066 0.00019 0.00019
As5 0.00086 0.00025 0.00080
As6 0.00021 0.00074 0.00036
As7 0.00058 0.00043 0.00072
As8 -0.00137 -0.00356 0.00102
As9 0.00100 -0.00066 -0.00063
As10 -0.00012 -0.00011 -0.00043
As11 0.00005 -0.00024 -0.00026
As12 -0.00112 -0.00018 -0.00019
Po1 0.00047 0.00112 -0.00218
Po2 0.00215 -0.00618 0.00459
Po3 -0.00097 0.00122 -0.00072
Po4 -0.00012 -0.00013 0.00047
Po5 0.00382 -0.00556 -0.00242
Po6 0.00047 -0.00001 -0.00002
Po7 0.03654 0.09603 0.01513
Po8 0.00024 -0.00011 -0.00069
Po9 0.00195 -0.01471 0.00928
Po10 -0.00131 0.00319 -0.00161
Po11 -0.00160 0.00272 0.00304
Po12 -0.00035 -0.00032 0.00005
Po13 -0.00031 0.00034 0.00067
Po14 0.00011 -0.00054 -0.00043
Po15 0.00168 -0.00401 0.00241
Po16 -0.00016 0.00010 -0.00019
Po17 0.00092 -0.00028 0.00039
Po18 0.00008 0.00006 -0.00019
Po19 0.00026 -0.00030 -0.00027
Po20 0.00162 -0.00082 -0.00137
Po21 0.00007 0.00015 0.00078
Po22 -0.00044 0.00040 0.00014
Po23 -0.00060 -0.00050 -0.00041
Po24 -0.00176 0.00254 -0.00139
Po25 -0.00063 0.00071 -0.00016
Po26 -0.00046 0.00042 -0.00100
Po27 0.00072 0.00015 -0.00030
Po28 -0.00001 -0.00041 0.00020
Po29 -0.00005 -0.00031 0.00002
Po30 0.00089 -0.00138 0.00109
Po31 -0.00116 0.00215 -0.00147
Po32 -0.00024 -0.00165 0.00365
Po33 -0.00003 0.00002 0.00015
Po34 -0.00001 0.00000 -0.00049
Po35 0.00004 -0.00018 -0.00015
Po36 0.00041 0.00158 -0.00146

Po7 moved by 0.00065 0.00610 0.01369; energy -685347.284702
K1 -0.00762 0.00236 0.00265
K2 -0.00031 0.00050 0.00049
K3 -0.00433 0.00584 0.01070
K4 0.00012 -0.00046 0.00029
K5 0.00019 -0.00002 -0.00018
K6 0.00044 -0.00002 0.00001
K7 -0.00038 -0.00049 0.00001
K8 0.00044 -0.00007 -0.00013
K9 -0.00063 -0.00058 0.00010
K10 0.00087 -0.00060 0.00033
K11 0.00009 -0.00020 -0.00024
K12 0.00031 0.00002 -0.00005
As1 -0.00015 -0.00108 -0.00092
As2 0.00411 0.00693 0.00103
As3 0.02325 0.03983 0.01433
As4 -0.00033 0.00049 0.00020
As5 0.00049 0.00006 0.00081
As6 0.00008 0.00082 0.00029
As7 0.00035 0.00049 0.00058
As8 -0.00032 -0.00098 -0.00326
As9 0.00078 -0.00079 -0.00035
As10 -0.00031 -0.00024 -0.00058
As11 -0.00001 -0.00044 -0.00017
As12 -0.00044 -0.00013 0.00006
Po1 0.00060 0.00089 -0.00218
Po2 0.00417 -0.00408 0.02429
Po3 -0.00115 0.00133 -0.00065
Po4 -0.00008 -0.00018 0.00022
Po5 0.00062 0.00246 -0.00229
Po6 0.00027 0.00108 0.00020
Po7 -0.02118 -0.05529 -0.06297
Po8 0.00030 -0.00035 -0.00046
Po9 0.00042 -0.00008 0.00586
Po10 0.00315 -0.00095 0.00482
Po11 -0.00073 0.00060 0.00153
Po12 -0.00057 -0.00011 -0.00009
Po13 -0.00023 0.00074 0.00012
Po14 0.00006 -0.00034 -0.00053
Po15 0.00116 -0.00297 0.00296
Po16 0.00000 0.00028 0.00006
Po17 -0.00020 0.00003 -0.00052
Po18 0.00002 -0.00028 -0.00043
Po19 0.00022 0.00002 -0.00019
Po20 -0.00131 0.00222 0.00313
Po21 -0.00030 0.00022 0.00089
Po22 -0.00009 -0.00015 -0.00012
Po23 0.00020 0.00087 -0.00014
Po24 -0.00115 0.00074 -0.00041
Po25 -0.00050 0.00053 0.00047
Po26 -0.00051 0.00084 -0.00048
Po27 0.00025 0.00037 -0.00001
Po28 0.00019 0.00002 0.00003
Po29 0.00008 -0.00020 -0.00013
Po30 0.00094 -0.00159 0.00147
Po31 -0.00102 0.00218 -0.00204
Po32 -0.00072 -0.00222 0.00377
Po33 -0.00010 -0.00021 0.00015
Po34 0.00030 -0.00002 -0.00018
Po35 0.00001 -0.00042 -0.00018
Po36 0.00022 0.00276 -0.00199

Po7 moved by -0.00065 -0.00610 -0.01369; energy -685347.284675
K1 0.00685 -0.00200 -0.00303
K2 0.00012 -0.00048 -0.00098
K3 0.00438 -0.00590 -0.01108
K4 0.00008 -0.00010 -0.00016
K5 -0.00013 -0.00018 -0.00023
K6 -0.00071 -0.00009 -0.00025
K7 0.00033 0.00037 0.00008
K8 0.00018 0.00021 0.00020
K9 0.00109 0.00065 -0.00007
K10 -0.00058 0.00009 0.00013
K11 -0.00021 0.00003 0.00017
K12 -0.00003 0.00042 0.00045
As1 -0.00031 -0.00032 -0.00047
As2 -0.00423 -0.00613 -0.00136
As3 -0.02158 -0.03873 -0.01414
As4 0.00059 0.00005 0.00084
As5 -0.00014 0.00015 -0.00033
As6 -0.00009 0.00035 0.00028
As7 0.00101 -0.00009 0.00016
As8 0.00008 0.00095 0.00309
As9 -0.00058 0.00103 0.00057
As10 0.00020 0.00002 -0.00017
As11 0.00017 -0.00015 -0.00058
As12 -0.00144 -0.00026 -0.00013
Po1 -0.00075 -0.00045 0.00297
Po2 -0.00347 0.00377 -0.02356
Po3 0.00114 -0.00070 0.00044
Po4 -0.00011 -0.00040 -0.00051
Po5 -0.00069 -0.00205 0.00209
Po6 0.00007 -0.00051 0.00011
Po7 0.01920 0.05274 0.06185
Po8 0.00031 0.00023 -0.00089
Po9 -0.00043 0.00043 -0.00589
Po10 -0.00384 0.00049 -0.00426
Po11 0.00095 -0.00066 -0.00123
Po12 -0.00028 -0.00021 0.00003
Po13 0.00003 0.00025 0.00065
Po14 0.00018 -0.00022 -0.00067
Po15 -0.00084 0.00245 -0.00255
Po16 0.00001 0.00006 0.00011
Po17 0.00068 -0.00009 0.00046
Po18 0.00017 0.00014 0.00060
Po19 0.00017 0.00030 0.00011
Po20 0.00143 -0.00131 -0.00355
Po21 0.00038 -0.00046 -0.00032
Po22 -0.00001 0.00019 -0.00009
Po23 -0.00052 -0.00102 0.00012
Po24 0.00102 -0.00035 0.00078
Po25 0.00005 -0.00067 -0.00076
Po26 0.00030 -0.00145 0.00037
Po27 -0.00007 -0.00011 0.00010
Po28 -0.00064 -0.00055 0.00014
Po29 0.00026 -0.00003 0.00008
Po30 -0.00078 0.00139 -0.00119
Po31 0.00080 -0.00133 0.00220
Po32 0.00082 0.00170 -0.00333
Po33 0.00004 -0.00006 0.00023
Po34 -0.00068 0.00031 0.00000
Po35 -0.00009 0.00020 0.00049
Po36 0.00013 -0.00196 0.00194

Po8 moved by 0.01500 -0.00006 -0.00023; energy -685347.284969
K1 -0.00037 0.00026 -0.00031
K2 0.00006 0.00001 -0.00022
K3 -0.00036 -0.00058 0.00005
K4 -0.00034 -0.00092 -0.00304
K5 0.00001 0.00009 -0.00004
K6 0.01070 -0.00321 -0.00550
K7 0.00001 -0.00008 0.00004
K8 0.00030 0.00000 -0.00018
K9 0.00281 -0.00122 0.00125
K10 0.00010 -0.00035 0.00021
K11 -0.00025 -0.00021 0.00013
K12 -0.00004 0.00034 0.00014
As1 -0.00036 -0.00074 -0.00070
As2 0.00007 0.00035 -0.00030
As3 0.00030 -0.00032 0.00009
As4 0.02781 0.03776 0.00733
As5 -0.00331 0.00012 0.00232
As6 0.00007 0.00059 0.00022
As7 0.00082 0.00023 0.00032
As8 -0.00003 0.00007 0.00002
As9 0.00027 0.00007 0.00007
As10 -0.00004 -0.00064 -0.00032
As11 -0.00085 0.00154 -0.00348
As12 -0.00099 -0.00008 0.00014
Po1 -0.00002 0.00016 0.00039
Po2 0.00039 0.00003 -0.00012
Po3 -0.00009 0.00021 -0.00003
Po4 -0.00026 -0.00021 -0.00038
Po5 0.00002 0.00013 -0.00010
Po6 0.00008 0.00083 -0.00020
Po7 -0.00015 -0.00074 -0.00027
Po8 -0.04325 -0.03038 -0.00700
Po9 -0.00033 0.00054 0.00055
Po10 -0.00041 -0.00019 0.00026
Po11 0.00507 0.00099 0.00408
Po12 -0.00015 0.00020 -0.00082
Po13 0.00335 -0.00165 0.00512
Po14 -0.00016 -0.00008 -0.00079
Po15 0.00035 -0.00039 0.00086
Po16 0.00124 -0.00240 0.00006
Po17 0.00017 0.00001 0.00050
Po18 -0.00008 -0.00014 0.00080
Po19 0.00014 0.00049 -0.00065
Po20 0.00002 0.00010 0.00048
Po21 0.00033 -0.00102 0.00104
Po22 0.00012 -0.00026 -0.00020
Po23 -0.00055 -0.00006 -0.00043
Po24 -0.00010 0.00037 0.00001
Po25 -0.00052 0.00004 -0.00064
Po26 0.00019 -0.00008 -0.00023
Po27 -0.00003 0.00022 -0.00016
Po28 -0.00017 -0.00031 -0.00005
Po29 0.00047 0.00009 -0.00022
Po30 0.00015 0.00053 0.00037
Po31 0.00000 -0.00072 -0.00069
Po32 0.00006 -0.00031 0.00009
Po33 -0.00137 0.00146 -0.00026
Po34 -0.00112 -0.00068 0.00066
Po35 0.00016 -0.00030 -0.00022
Po36 0.00013 0.00040 -0.00002

Po8 moved by -0.01500 0.00006 0.00023; energy -685347.284958
K1 -0.00030 0.00010 -0.00006
K2 -0.00025 0.00002 -0.00028
K3 0.00025 0.00077 0.00006
K4 0.00060 0.00033 0.00310
K5 0.00005 -0.00030 -0.00037
K6 -0.01048 0.00296 0.00500
K7 -0.00006 -0.00004 0.00006
K8 0.00032 0.00014 0.00026
K9 -0.00249 0.00138 -0.00129
K10 0.00019 -0.00015 0.00025
K11 0.00013 0.00004 -0.00020
K12 0.00032 0.00010 0.00025
As1 -0.00009 -0.00066 -0.00068
As2 -0.00031 0.00035 -0.00003
As3 0.00020 0.00007 -0.00015
As4 -0.02787 -0.03833 -0.00660
As5 0.00369 0.00013 -0.00183
As6 -0.00007 0.00059 0.00034
As7 0.00055 0.00017 0.00042
As8 -0.00021 -0.00011 -0.00013
As9 -0.00007 0.00017 0.00015
As10 -0.00005 0.00040 -0.00044
As11 0.00101 -0.00206 0.00268
As12 -0.00089 -0.00032 -0.00022
Po1 -0.00013 0.00027 0.00041
Po2 0.00030 0.00008 -0.00007
Po3 0.00008 0.00044 -0.00020
Po4 0.00006 -0.00036 0.00009
Po5 -0.00007 0.00027 -0.00008
Po6 0.00026 -0.00027 0.00053
Po7 -0.00049 -0.00081 -0.00020
Po8 0.04372 0.03159 0.00617
Po9 0.00033 -0.00022 -0.00055
Po10 -0.00030 -0.00031 0.00030
Po11 -0.00488 -0.00113 -0.00380
Po12 -0.00067 -0.00057 0.00079
Po13 -0.00347 0.00262 -0.00415
Po14 0.00039 -0.00049 -0.00040
Po15 -0.00003 -0.00016 -0.00042
Po16 -0.00123 0.00274 0.00010
Po17 0.00033 -0.00008 -0.00058
Po18 0.00025 0.00000 -0.00064
Po19 0.00025 -0.00019 0.00058
Po20 0.00012 0.00071 -0.00097
Po21 -0.00027 0.00083 -0.00049
Po22 -0.00022 0.00029 0.00000
Po23 0.00027 -0.00008 0.00039
Po24 -0.00003 0.00001 0.00037
Po25 0.00009 -0.00018 0.00034
Po26 -0.00039 -0.00054 0.00014
Po27 0.00021 0.00003 0.00025
Po28 -0.00028 -0.00022 0.00022
Po29 -0.00015 -0.00032 0.00018
Po30 0.00003 -0.00071 -0.00007
Po31 -0.00022 0.00159 0.00081
Po32 0.00004 -0.00021 0.00034
Po33 0.00129 -0.00175 0.00068
Po34 0.00068 0.00092 -0.00083
Po35 -0.00023 0.00008 0.00054
Po36 0.00021 0.00043 -0.00005

Po8 moved by 0.00286 0.01472 -0.00015; energy -685347.284569
K1 -0.00055 0.00040 -0.00028
K2 0.00022 0.00000 -0.00024
K3 -0.00085 -0.00055 -0.00006
K4 -0.00072 0.00028 0.00381
K5 0.00007 -0.00007 -0.00051
K6 -0.00146 -0.00013 0.00085
K7 0.00006 -0.00015 0.00006
K8 0.00027 0.00000 -0.00013
K9 -0.00010 0.00043 0.00010
K10 0.00031 -0.00011 0.00024
K11 -0.00030 -0.00050 -0.00029
K12 0.00024 0.00011 0.00018
As1 -0.00030 -0.00070 -0.00072
As2 -0.00007 0.00056 -0.00025
As3 0.00060 -0.00009 0.00020
As4 0.03919 0.07166 0.01527
As5 0.00244 0.00540 0.00202
As6 0.00007 0.00069 0.00010
As7 0.00094 -0.00007 0.00058
As8 0.00002 0.00009 -0.00019
As9 -0.00008 -0.00025 0.00000
As10 -0.00082 0.00036 0.00029
As11 0.00026 0.00142 -0.00323
As12 -0.00140 0.00024 -0.00006
Po1 -0.00014 0.00012 0.00034
Po2 0.00033 0.00017 0.00001
Po3 -0.00002 0.00045 -0.00011
Po4 -0.00053 0.00030 -0.00071
Po5 0.00006 0.00026 0.00006
Po6 -0.00012 0.00201 -0.00121
Po7 -0.00015 -0.00075 -0.00057
Po8 -0.03766 -0.09273 -0.01369
Po9 -0.00039 0.00024 0.00044
Po10 -0.00042 -0.00039 0.00001
Po11 0.00355 -0.00245 0.00420
Po12 -0.00138 0.00129 -0.00182
Po13 -0.00057 0.00614 -0.00559
Po14 -0.00027 -0.00003 -0.00041
Po15 0.00002 0.00049 0.00000
Po16 -0.00156 0.00383 0.00061
Po17 0.00003 0.00078 0.00102
Po18 0.00058 -0.00070 0.00054
Po19 0.00047 0.00060 -0.00172
Po20 0.00008 -0.00023 0.00088
Po21 -0.00001 -0.00102 0.00098
Po22 0.00000 -0.00025 -0.00008
Po23 -0.00041 -0.00013 0.00022
Po24 0.00012 0.00000 0.00023
Po25 -0.00023 0.00041 -0.00049
Po26 0.00006 -0.00022 0.00007
Po27 -0.00025 0.00065 -0.00033
Po28 -0.00018 -0.00019 0.00000
Po29 0.00082 -0.00024 -0.00041
Po30 -0.00009 -0.00046 0.00050
Po31 -0.00166 0.00175 0.00253
Po32 0.00010 -0.00018 0.00032
Po33 0.00145 0.00045 -0.00312
Po34 0.00031 0.00072 -0.00044
Po35 0.00019 -0.00033 -0.00006
Po36 -0.00012 0.00059 0.00010

Po8 moved by -0.00286 -0.01472 0.00015; energy -685347.284504
K1 -0.00011 -0.00004 -0.00009
K2 -0.00041 0.00002 -0.00026
K3 0.00075 0.00074 0.00017
K4 0.00092 -0.00087 -0.00368
K5 -0.00002 -0.00014 0.00010
K6 0.00113 0.00006 -0.00106
K7 -0.00011 0.00003 0.00003
K8 0.00035 0.00015 0.00020
K9 0.00052 -0.00035 -0.00009
K10 -0.00003 -0.00039 0.00022
K11 0.00019 0.00033 0.00022
K12 0.00004 0.00033 0.00021
As1 -0.00015 -0.00069 -0.00067
As2 -0.00016 0.00014 -0.00008
As3 -0.00009 -0.00016 -0.00026
As4 -0.04156 -0.07479 -0.01555
As5 -0.00219 -0.00533 -0.00158
As6 -0.00008 0.00048 0.00047
As7 0.00042 0.00048 0.00016
As8 -0.00026 -0.00014 0.00009
As9 0.00028 0.00048 0.00021
As10 0.00071 -0.00056 -0.00102
As11 -0.00006 -0.00192 0.00240
As12 -0.00047 -0.00064 -0.00002
Po1 -0.00001 0.00032 0.00046
Po2 0.00036 -0.00007 -0.00020
Po3 0.00001 0.00019 -0.00011
Po4 0.00034 -0.00089 0.00043
Po5 -0.00011 0.00014 -0.00025
Po6 0.00047 -0.00147 0.00156
Po7 -0.00049 -0.00080 0.00010
Po8 0.04087 0.09649 0.01399
Po9 0.00041 0.00009 -0.00045
Po10 -0.00030 -0.00011 0.00057
Po11 -0.00337 0.00238 -0.00392
Po12 0.00058 -0.00171 0.00187
Po13 0.00044 -0.00513 0.00616
Po14 0.00051 -0.00054 -0.00080
Po15 0.00030 -0.00105 0.00044
Po16 0.00162 -0.00358 -0.00045
Po17 0.00046 -0.00085 -0.00110
Po18 -0.00041 0.00057 -0.00038
Po19 -0.00009 -0.00030 0.00168
Po20 0.00006 0.00104 -0.00137
Po21 0.00010 0.00083 -0.00043
Po22 -0.00010 0.00028 -0.00012
Po23 0.00013 0.00000 -0.00026
Po24 -0.00025 0.00038 0.00016
Po25 -0.00022 -0.00053 0.00018
Po26 -0.00027 -0.00038 -0.00018
Po27 0.00044 -0.00041 0.00043
Po28 -0.00028 -0.00034 0.00018
Po29 -0.00049 0.00002 0.00037
Po30 0.00025 0.00026 -0.00021
Po31 0.00146 -0.00094 -0.00247
Po32 0.00000 -0.00035 0.00012
Po33 -0.00153 -0.00071 0.00348
Po34 -0.00066 -0.00042 0.00024
Po35 -0.00027 0.00011 0.00038
Po36 0.00045 0.00025 -0.00017

Po8 moved by 0.00065 0.00610 0.01369; energy -685347.284637
K1 -0.00038 0.00022 -0.00026
K2 -0.00055 0.00006 -0.00030
K3 0.00002 0.00000 0.00037
K4 -0.00278 0.00440 0.01286
K5 0.00017 -0.00036 -0.00022
K6 -0.00636 0.00164 0.00222
K7 -0.00010 0.00002 0.00002
K8 0.00022 0.00013 -0.00005
K9 0.00128 -0.00067 0.00067
K10 -0.00005 -0.00035 0.00012
K11 0.00056 0.00010 -0.00029
K12 -0.00004 -0.00001 0.00026
As1 -0.00026 -0.00053 -0.00085
As2 -0.00050 0.00015 -0.00014
As3 0.00027 0.00012 -0.00037
As4 0.02024 0.03946 0.01701
As5 0.00451 0.00636 0.00109
As6 0.00013 0.00066 0.00023
As7 0.00084 0.00022 0.00027
As8 -0.00027 -0.00008 -0.00007
As9 0.00004 0.00019 0.00022
As10 0.00050 -0.00103 -0.00037
As11 0.00094 0.00054 -0.00117
As12 -0.00075 -0.00073 0.00001
Po1 -0.00004 0.00021 0.00043
Po2 0.00025 0.00014 -0.00013
Po3 -0.00002 0.00020 -0.00028
Po4 -0.00040 -0.00035 -0.00033
Po5 -0.00014 0.00019 0.00013
Po6 0.00061 -0.00160 0.00205
Po7 -0.00045 -0.00072 -0.00017
Po8 -0.02088 -0.04987 -0.06821
Po9 -0.00020 0.00003 0.00016
Po10 -0.00037 -0.00050 0.00005
Po11 0.00451 0.00139 0.00372
Po12 0.00046 -0.00034 0.00138
Po13 0.00213 -0.00103 0.02456
Po14 0.00058 -0.00085 -0.00054
Po15 -0.00014 0.00069 -0.00046
Po16 -0.00075 0.00158 -0.00039
Po17 0.00087 -0.00069 -0.00155
Po18 -0.00051 0.00080 -0.00041
Po19 -0.00010 -0.00094 0.00237
Po20 -0.00001 0.00171 -0.00272
Po21 -0.00029 0.00167 -0.00184
Po22 -0.00025 0.00012 -0.00008
Po23 -0.00007 0.00016 0.00016
Po24 0.00009 -0.00004 0.00027
Po25 -0.00046 -0.00001 0.00157
Po26 -0.00029 -0.00004 0.00050
Po27 0.00069 -0.00055 0.00043
Po28 -0.00018 -0.00026 -0.00013
Po29 -0.00038 0.00030 0.00048
Po30 -0.00011 -0.00019 -0.00012
Po31 -0.00131 0.00285 0.00327
Po32 0.00010 -0.00025 0.00027
Po33 -0.00036 -0.00558 0.00500
Po34 -0.00022 0.00081 -0.00103
Po35 0.00007 -0.00029 0.00004
Po36 -0.00006 0.00073 0.00027

Po8 moved by -0.00065 -0.00610 -0.01369; energy -685347.284690
K1 -0.00029 0.00014 -0.00012
K2 0.00036 -0.00003 -0.00020
K3 -0.00015 0.00018 -0.00026
K4 0.00286 -0.00475 -0.01215
K5 -0.00011 0.00016 -0.00019
K6 0.00616 -0.00174 -0.00243
K7 0.00005 -0.00013 0.00007
K8 0.00040 0.00002 0.00012
K9 -0.00083 0.00074 -0.00063
K10 0.00034 -0.00015 0.00034
K11 -0.00067 -0.00027 0.00022
K12 0.00032 0.00046 0.00013
As1 -0.00020 -0.00087 -0.00055
As2 0.00026 0.00056 -0.00020
As3 0.00025 -0.00037 0.00031
As4 -0.02092 -0.04023 -0.01608
As5 -0.00423 -0.00627 -0.00061
As6 -0.00014 0.00051 0.00034
As7 0.00052 0.00018 0.00047
As8 0.00002 0.00004 -0.00004
As9 0.00016 0.00004 0.00000
As10 -0.00060 0.00079 -0.00038
As11 -0.00073 -0.00110 0.00050
As12 -0.00112 0.00033 -0.00009
Po1 -0.00011 0.00022 0.00037
Po2 0.00044 -0.00003 -0.00007
Po3 0.00001 0.00044 0.00006
Po4 0.00021 -0.00022 0.00004
Po5 0.00008 0.00020 -0.00031
Po6 -0.00026 0.00214 -0.00170
Po7 -0.00019 -0.00084 -0.00030
Po8 0.02260 0.05059 0.06733
Po9 0.00021 0.00030 -0.00015
Po10 -0.00035 0.00000 0.00051
Po11 -0.00435 -0.00152 -0.00342
Po12 -0.00130 0.00003 -0.00143
Po13 -0.00236 0.00244 -0.02480
Po14 -0.00035 0.00029 -0.00067
Po15 0.00048 -0.00124 0.00091
Po16 0.00078 -0.00124 0.00057
Po17 -0.00038 0.00063 0.00147
Po18 0.00068 -0.00094 0.00057
Po19 0.00048 0.00124 -0.00241
Po20 0.00014 -0.00089 0.00223
Po21 0.00037 -0.00188 0.00238
Po22 0.00016 -0.00009 -0.00013
Po23 -0.00021 -0.00030 -0.00020
Po24 -0.00021 0.00043 0.00010
Po25 0.00001 -0.00011 -0.00187
Po26 0.00009 -0.00057 -0.00061
Po27 -0.00051 0.00079 -0.00033
Po28 -0.00027 -0.00027 0.00031
Po29 0.00071 -0.00053 -0.00053
Po30 0.00026 -0.00002 0.00041
Po31 0.00109 -0.00208 -0.00321
Po32 0.00000 -0.00028 0.00017
Po33 0.00027 0.00537 -0.00463
Po34 -0.00015 -0.00051 0.00082
Po35 -0.00014 0.00007 0.00027
Po36 0.00040 0.00012 -0.00034

Po9 moved by 0.01500 -0.00006 -0.00023; energy -685347.285009
K1 -0.00030 0.00066 -0.00011
K2 -0.00012 0.00001 -0.00039
K3 -0.00001 0.00010 0.00039
K4 -0.00008 -0.00035 0.00015
K5 0.00000 -0.00015 -0.00025
K6 0.01032 -0.00029 0.00327
K7 -0.00008 -0.00093 0.00002
K8 0.00041 0.00007 -0.00018
K9 0.00238 0.00293 -0.00071
K10 -0.00025 -0.00006 0.00013
K11 -0.00029 -0.00002 -0.00039
K12 0.00009 0.00006 0.00018
As1 -0.00037 -0.00048 -0.00060
As2 -0.00219 0.00203 -0.00110
As3 -0.00043 -0.00121 -0.00145
As4 0.00362 -0.00039 -0.00101
As5 0.00096 0.00018 0.00054
As6 0.00011 0.00048 -0.00015
As7 0.00068 0.00007 0.00037
As8 -0.00028 -0.00066 -0.00012
As9 0.00022 0.00011 0.00024
As10 0.00011 -0.00012 -0.00026
As11 0.00033 -0.00021 0.00005
As12 -0.00099 -0.00073 0.00043
Po1 -0.00003 -0.00035 0.00098
Po2 -0.00077 0.00228 -0.00176
Po3 0.00148 0.00082 -0.00056
Po4 -0.00076 0.00034 -0.00033
Po5 0.00460 -0.00211 -0.00208
Po6 0.00085 0.00027 0.00069
Po7 0.00515 -0.00381 0.00127
Po8 -0.00004 -0.00041 -0.00073
Po9 -0.03930 0.00828 0.00960
Po10 0.00187 -0.00154 0.00585
Po11 0.01143 -0.00214 -0.00828
Po12 -0.00074 0.00023 0.00032
Po13 0.00002 0.00040 0.00006
Po14 0.00009 -0.00011 -0.00083
Po15 0.00187 -0.00296 -0.00307
Po16 -0.00003 -0.00009 -0.00003
Po17 0.00041 0.00126 0.00039
Po18 0.00013 0.00038 0.00095
Po19 0.00021 0.00001 -0.00010
Po20 -0.00034 0.00033 -0.00021
Po21 0.00006 -0.00033 -0.00026
Po22 0.00047 -0.00063 -0.00085
Po23 0.00012 0.00028 0.00043
Po24 0.00024 -0.00049 0.00032
Po25 -0.00014 -0.00059 -0.00006
Po26 -0.00029 -0.00036 0.00014
Po27 -0.00008 -0.00029 -0.00024
Po28 -0.00050 0.00018 0.00019
Po29 0.00027 0.00036 0.00011
Po30 0.00042 -0.00019 -0.00023
Po31 -0.00055 0.00102 -0.00051
Po32 0.00019 -0.00083 0.00070
Po33 -0.00041 -0.00047 -0.00023
Po34 -0.00025 -0.00003 0.00032
Po35 -0.00012 -0.00050 -0.00046
Po36 0.00069 0.00072 -0.00052

Po9 moved by -0.01500 0.00006 0.00023; energy -685347.284975
K1 -0.00038 -0.00030 -0.00026
K2 -0.00007 0.00002 -0.00010
K3 -0.00011 0.00007 -0.00027
K4 0.00028 -0.00021 -0.00002
K5 0.00006 -0.00005 -0.00016
K6 -0.01111 0.00021 -0.00367
K7 0.00003 0.00083 0.00008
K8 0.00020 0.00008 0.00025
K9 -0.00189 -0.00277 0.00070
K10 0.00054 -0.00044 0.00032
K11 0.00018 -0.00016 0.00031
K12 0.00019 0.00038 0.00022
As1 -0.00008 -0.00092 -0.00078
As2 0.00197 -0.00134 0.00080
As3 0.00094 0.00099 0.00140
As4 -0.00329 0.00092 0.00199
As5 -0.00054 0.00001 -0.00002
As6 -0.00011 0.00069 0.00072
As7 0.00067 0.00033 0.00038
As8 0.00002 0.00060 0.00001
As9 -0.00002 0.00013 -0.00002
As10 -0.00022 -0.00010 -0.00049
As11 -0.00016 -0.00037 -0.00079
As12 -0.00088 0.00034 -0.00051
Po1 -0.00012 0.00079 -0.00020
Po2 0.00146 -0.00215 0.00149
Po3 -0.00152 -0.00017 0.00033
Po4 0.00058 -0.00092 0.00006
Po5 -0.00473 0.00261 0.00203
Po6 -0.00052 0.00030 -0.00039
Po7 -0.00581 0.00220 -0.00162
Po8 0.00066 0.00028 -0.00062
Po9 0.03932 -0.00793 -0.00896
Po10 -0.00252 0.00099 -0.00522
Po11 -0.01080 0.00187 0.00800
Po12 -0.00012 -0.00054 -0.00040
Po13 -0.00023 0.00060 0.00071
Po14 0.00014 -0.00044 -0.00039
Po15 -0.00152 0.00237 0.00350
Po16 0.00004 0.00044 0.00018
Po17 0.00006 -0.00131 -0.00049
Po18 0.00007 -0.00051 -0.00077
Po19 0.00018 0.00031 0.00002
Po20 0.00048 0.00048 -0.00027
Po21 0.00001 0.00011 0.00085
Po22 -0.00057 0.00067 0.00064
Po23 -0.00039 -0.00043 -0.00048
Po24 -0.00038 0.00090 0.00003
Po25 -0.00030 0.00046 -0.00025
Po26 0.00008 -0.00025 -0.00025
Po27 0.00026 0.00056 0.00034
Po28 0.00005 -0.00071 -0.00001
Po29 0.00006 -0.00060 -0.00016
Po30 -0.00025 -0.00003 0.00053
Po31 0.00030 -0.00013 0.00063
Po32 -0.00012 0.00028 -0.00023
Po33 0.00035 0.00020 0.00062
Po34 -0.00014 0.00033 -0.00051
Po35 0.00006 0.00029 0.00077
Po36 -0.00034 0.00012 0.00045

Po9 moved by 0.00286 0.01472 -0.00015; energy -685347.285010
K1 -0.00019 0.00030 -0.00030
K2 -0.00031 0.00030 0.00018
K3 -0.00042 0.00194 0.00064
K4 -0.00006 -0.00042 0.00000
K5 0.00009 -0.00007 -0.00013
K6 0.00188 -0.00077 0.00062
K7 -0.00006 -0.00037 0.00005
K8 0.00031 0.00002 0.00010
K9 0.00333 0.00308 -0.00126
K10 -0.00009 0.00004 -0.00008
K11 0.00005 -0.00022 -0.00015
K12 0.00021 0.00025 0.00009
As1 -0.00060 -0.00115 -0.00106
As2 0.00099 0.00031 -0.00024
As3 -0.00268 0.00013 -0.00422
As4 -0.00106 0.00132 -0.00061
As5 0.00049 0.00021 0.00088
As6 -0.00020 0.00071 0.00016
As7 0.00043 0.00012 0.00081
As8 -0.00046 -0.00074 -0.00059
As9 -0.00018 -0.00017 0.00004
As10 -0.00006 -0.00034 -0.00036
As11 -0.00003 -0.00034 -0.00076
As12 -0.00052 -0.00025 0.00006
Po1 0.00018 0.00246 -0.00295
Po2 0.00144 0.00011 -0.00485
Po3 -0.00242 0.00079 0.00219
Po4 0.00095 -0.00080 -0.00058
Po5 -0.00176 0.00426 0.00368
Po6 0.00054 0.00060 0.00075
Po7 -0.00107 0.01392 -0.00686
Po8 0.00062 -0.00013 -0.00084
Po9 0.00035 -0.02819 0.01033
Po10 0.00001 -0.00157 0.00227
Po11 0.00085 0.00132 0.00046
Po12 -0.00039 0.00000 0.00027
Po13 -0.00022 0.00034 0.00092
Po14 0.00006 -0.00027 -0.00077
Po15 0.00125 -0.00267 0.00194
Po16 -0.00016 0.00007 -0.00018
Po17 -0.00020 0.00057 -0.00009
Po18 0.00043 0.00068 0.00093
Po19 0.00009 -0.00005 -0.00010
Po20 -0.00012 0.00059 0.00033
Po21 0.00007 -0.00013 0.00009
Po22 0.00044 -0.00025 -0.00028
Po23 -0.00005 -0.00005 0.00042
Po24 -0.00121 0.00323 -0.00121
Po25 0.00053 -0.00009 -0.00009
Po26 -0.00010 0.00064 -0.00134
Po27 0.00004 -0.00021 -0.00007
Po28 -0.00007 -0.00019 -0.00056
Po29 0.00017 0.00017 0.00006
Po30 0.00035 -0.00104 0.00112
Po31 -0.00065 0.00105 -0.00045
Po32 -0.00047 -0.00065 0.00292
Po33 -0.00012 -0.00019 -0.00006
Po34 -0.00035 0.00041 0.00052
Po35 0.00023 -0.00084 -0.00019
Po36 -0.00009 0.00222 -0.00158

Po9 moved by -0.00286 -0.01472 0.00015; energy -685347.285142
K1 -0.00050 0.00007 -0.00007
K2 0.00012 -0.00027 -0.00067
K3 0.00033 -0.00185 -0.00055
K4 0.00025 -0.00015 0.00012
K5 -0.00003 -0.00014 -0.00028
K6 -0.00213 0.00067 -0.00083
K7 0.00001 0.00026 0.00005
K8 0.00030 0.00013 -0.00003
K9 -0.00272 -0.00283 0.00121
K10 0.00038 -0.00054 0.00054
K11 -0.00016 0.00004 0.00007
K12 0.00008 0.00019 0.00031
As1 0.00015 -0.00026 -0.00033
As2 -0.00126 0.00039 -0.00011
As3 0.00319 -0.00037 0.00413
As4 0.00131 -0.00077 0.00166
As5 -0.00013 0.00001 -0.00039
As6 0.00020 0.00045 0.00042
As7 0.00094 0.00029 -0.00007
As8 0.00022 0.00072 0.00048
As9 0.00037 0.00040 0.00019
As10 -0.00004 0.00012 -0.00039
As11 0.00019 -0.00024 0.00001
As12 -0.00135 -0.00014 -0.00013
Po1 -0.00034 -0.00198 0.00368
Po2 -0.00078 -0.00005 0.00481
Po3 0.00243 -0.00016 -0.00242
Po4 -0.00114 0.00022 0.00028
Po5 0.00157 -0.00387 -0.00369
Po6 -0.00020 -0.00002 -0.00044
Po7 0.00061 -0.01605 0.00693
Po8 0.00001 0.00001 -0.00050
Po9 -0.00047 0.02892 -0.01099
Po10 -0.00071 0.00107 -0.00171
Po11 -0.00066 -0.00150 -0.00012
Po12 -0.00046 -0.00033 -0.00034
Po13 0.00002 0.00065 -0.00016
Po14 0.00017 -0.00029 -0.00044
Po15 -0.00091 0.00217 -0.00149
Po16 0.00017 0.00027 0.00035
Po17 0.00068 -0.00063 0.00001
Po18 -0.00026 -0.00085 -0.00078
Po19 0.00030 0.00036 0.00001
Po20 0.00027 0.00022 -0.00081
Po21 0.00001 -0.00010 0.00049
Po22 -0.00054 0.00029 0.00009
Po23 -0.00023 -0.00009 -0.00047
Po24 0.00107 -0.00280 0.00154
Po25 -0.00096 -0.00005 -0.00022
Po26 -0.00011 -0.00123 0.00121
Po27 0.00014 0.00048 0.00016
Po28 -0.00038 -0.00033 0.00072
Po29 0.00016 -0.00040 -0.00011
Po30 -0.00020 0.00082 -0.00082
Po31 0.00042 -0.00019 0.00061
Po32 0.00055 0.00012 -0.00245
Po33 0.00006 -0.00008 0.00044
Po34 -0.00005 -0.00011 -0.00068
Po35 -0.00032 0.00063 0.00051
Po36 0.00041 -0.00135 0.00148

Po9 moved by 0.00065 0.00610 0.01369; energy -685347.285020
K1 -0.00054 -0.00035 0.00025
K2 -0.00002 -0.00028 -0.00044
K3 0.00029 0.00067 -0.00061
K4 0.00035 -0.00025 0.00010
K5 -0.00004 0.00001 -0.00018
K6 0.00239 -0.00029 0.00018
K7 0.00008 0.00057 0.00024
K8 0.00034 0.00021 0.00018
K9 0.00117 0.00032 -0.00083
K10 0.00043 -0.00038 0.00059
K11 -0.00034 -0.00028 -0.00017
K12 0.00001 0.00014 0.00021
As1 -0.00030 -0.00039 -0.00096
As2 0.00085 0.00024 0.00357
As3 0.00178 -0.00227 -0.00090
As4 -0.00258 0.00155 -0.00269
As5 0.00082 -0.00078 0.00096
As6 -0.00054 0.00058 0.00055
As7 0.00048 0.00005 0.00008
As8 0.00012 0.00030 0.00055
As9 -0.00022 0.00003 0.00034
As10 -0.00009 -0.00013 -0.00022
As11 -0.00001 -0.00033 -0.00084
As12 -0.00105 -0.00038 0.00019
Po1 -0.00022 -0.00046 0.00183
Po2 0.00079 -0.00187 0.00170
Po3 -0.00266 0.00035 0.00200
Po4 0.00104 -0.00120 0.00037
Po5 -0.00616 0.00605 0.01102
Po6 0.00128 0.00110 0.00166
Po7 -0.00178 -0.00326 0.00678
Po8 0.00095 0.00024 -0.00075
Po9 0.00928 -0.00406 -0.04590
Po10 0.00065 -0.00064 0.00412
Po11 -0.00700 0.00094 0.01234
Po12 -0.00046 0.00008 0.00045
Po13 -0.00025 0.00044 0.00111
Po14 -0.00009 -0.00013 -0.00099
Po15 -0.00094 0.00270 0.00231
Po16 -0.00053 0.00026 -0.00059
Po17 0.00031 0.00059 0.00011
Po18 0.00056 0.00092 0.00098
Po19 0.00025 0.00007 -0.00018
Po20 0.00040 0.00053 0.00011
Po21 0.00008 -0.00016 0.00029
Po22 0.00011 -0.00013 -0.00066
Po23 -0.00021 -0.00007 -0.00004
Po24 0.00020 -0.00020 0.00099
Po25 0.00048 -0.00004 -0.00048
Po26 0.00005 -0.00066 0.00032
Po27 0.00010 -0.00002 -0.00002
Po28 -0.00017 -0.00020 -0.00042
Po29 0.00031 -0.00005 -0.00005
Po30 -0.00060 0.00047 0.00023
Po31 0.00083 -0.00032 0.00076
Po32 0.00024 0.00031 -0.00128
Po33 0.00016 -0.00011 0.00015
Po34 -0.00014 0.00043 -0.00121
Po35 -0.00034 0.00016 0.00117
Po36 0.00010 -0.00062 0.00164

Po9 moved by -0.00065 -0.00610 -0.01369; energy -685347.284911
K1 -0.00014 0.00071 -0.00061
K2 -0.00017 0.00031 -0.00005
K3 -0.00040 -0.00054 0.00071
K4 -0.00015 -0.00032 0.00003
K5 0.00010 -0.00021 -0.00023
K6 -0.00269 0.00020 -0.00041
K7 -0.00014 -0.00068 -0.00015
K8 0.00027 -0.00007 -0.00012
K9 -0.00073 -0.00025 0.00085
K10 -0.00013 -0.00012 -0.00012
K11 0.00022 0.00010 0.00009
K12 0.00028 0.00030 0.00019
As1 -0.00015 -0.00101 -0.00042
As2 -0.00106 0.00046 -0.00378
As3 -0.00123 0.00203 0.00089
As4 0.00286 -0.00101 0.00379
As5 -0.00047 0.00099 -0.00048
As6 0.00053 0.00058 0.00003
As7 0.00088 0.00036 0.00066
As8 -0.00038 -0.00036 -0.00067
As9 0.00042 0.00021 -0.00012
As10 -0.00002 -0.00009 -0.00054
As11 0.00016 -0.00025 0.00009
As12 -0.00082 -0.00002 -0.00027
Po1 0.00007 0.00089 -0.00104
Po2 -0.00009 0.00197 -0.00197
Po3 0.00255 0.00035 -0.00217
Po4 -0.00123 0.00064 -0.00068
Po5 0.00565 -0.00523 -0.01055
Po6 -0.00094 -0.00052 -0.00131
Po7 0.00111 0.00147 -0.00703
Po8 -0.00034 -0.00037 -0.00059
Po9 -0.00943 0.00431 0.04542
Po10 -0.00131 0.00011 -0.00349
Po11 0.00783 -0.00107 -0.01261
Po12 -0.00040 -0.00040 -0.00051
Po13 0.00004 0.00057 -0.00036
Po14 0.00033 -0.00043 -0.00021
Po15 0.00131 -0.00333 -0.00197
Po16 0.00056 0.00009 0.00077
Po17 0.00017 -0.00065 -0.00019
Po18 -0.00039 -0.00109 -0.00083
Po19 0.00014 0.00025 0.00010
Po20 -0.00027 0.00025 -0.00057
Po21 0.00000 -0.00006 0.00030
Po22 -0.00020 0.00018 0.00044
Po23 -0.00007 -0.00008 -0.00001
Po24 -0.00034 0.00060 -0.00062
Po25 -0.00092 -0.00008 0.00016
Po26 -0.00026 0.00005 -0.00042
Po27 0.00009 0.00030 0.00012
Po28 -0.00028 -0.00034 0.00059
Po29 0.00002 -0.00019 0.00000
Po30 0.00076 -0.00071 0.00009
Po31 -0.00107 0.00122 -0.00065
Po32 -0.00015 -0.00084 0.00175
Po33 -0.00021 -0.00015 0.00024
Po34 -0.00025 -0.00016 0.00101
Po35 0.00026 -0.00037 -0.00085
Po36 0.00024 0.00148 -0.00172

Po10 moved by 0.01500 -0.00006 -0.00023; energy -685347.284783
K1 -0.00017 0.00037 -0.00006
K2 0.00008 0.00047 -0.00049
K3 0.00002 0.00010 -0.00008
K4 0.00046 0.00205 -0.00088
K5 0.00008 -0.00029 -0.00006
K6 -0.00036 -0.00021 -0.00013
K7 -0.00004 -0.00024 0.00011
K8 0.00064 -0.00060 0.00004
K9 0.00025 0.00004 0.00009
K10 -0.00013 0.00103 0.00056
K11 -0.00058 0.00057 -0.00005
K12 0.00018 0.00058 0.00012
As1 -0.00021 -0.00098 0.00014
As2 0.00698 -0.00384 0.00498
As3 0.01912 -0.01005 0.02100
As4 0.00007 0.00001 -0.00015
As5 0.00010 0.00023 0.00070
As6 -0.00011 0.00034 0.00008
As7 -0.00035 -0.00054 0.00087
As8 0.00084 0.00035 0.00000
As9 -0.00015 -0.00023 -0.00008
As10 -0.00016 -0.00032 -0.00047
As11 -0.00034 -0.00034 -0.00067
As12 0.00291 -0.00134 0.00327
Po1 -0.00038 0.00011 0.00027
Po2 -0.00073 0.00069 -0.00043
Po3 0.00038 0.00014 -0.00083
Po4 0.00051 -0.00027 -0.00010
Po5 -0.00074 0.00074 -0.00060
Po6 0.00286 -0.00270 -0.00401
Po7 0.00329 -0.00049 0.00319
Po8 0.00025 -0.00011 -0.00066
Po9 0.00215 0.00011 0.00096
Po10 -0.04828 0.02016 -0.01997
Po11 0.00059 0.00024 -0.00046
Po12 0.00551 0.00081 -0.00388
Po13 0.00017 0.00078 0.00011
Po14 -0.00012 0.00026 -0.00107
Po15 0.00088 0.00010 0.00077
Po16 0.00169 -0.00229 -0.00406
Po17 -0.00123 -0.00231 0.00001
Po18 -0.00007 -0.00041 0.00019
Po19 -0.00057 0.00049 -0.00066
Po20 0.00118 -0.00390 0.00310
Po21 0.00063 -0.00154 0.00101
Po22 0.00163 0.00060 -0.00234
Po23 0.00111 0.00033 0.00026
Po24 0.00009 0.00061 0.00041
Po25 -0.00003 0.00067 -0.00154
Po26 0.00011 -0.00015 -0.00016
Po27 -0.00018 0.00026 -0.00029
Po28 -0.00012 -0.00060 0.00002
Po29 0.00069 -0.00031 -0.00003
Po30 0.00015 0.00014 0.00050
Po31 -0.00018 0.00080 -0.00026
Po32 -0.00015 -0.00005 -0.00026
Po33 -0.00054 0.00011 0.00056
Po34 0.00009 -0.00043 0.00048
Po35 -0.00048 0.00024 0.00084
Po36 0.00071 -0.00001 0.00017

Po10 moved by -0.01500 0.00006 0.00023; energy -685347.285077
K1 -0.00050 -0.00001 -0.00032
K2 -0.00027 -0.00045 0.00000
K3 -0.00014 0.00008 0.00019
K4 -0.00026 -0.00257 0.00099
K5 -0.00003 0.00008 -0.00034
K6 0.00008 0.00011 -0.00010
K7 -0.00002 0.00013 -0.00002
K8 -0.00002 0.00075 0.00003
K9 0.00019 0.00003 -0.00006
K10 0.00043 -0.00152 -0.00010
K11 0.00047 -0.00074 -0.00001
K12 0.00010 -0.00015 0.00028
As1 -0.00025 -0.00041 -0.00154
As2 -0.00735 0.00462 -0.00547
As3 -0.01925 0.01030 -0.02214
As4 0.00018 0.00053 0.00118
As5 0.00026 -0.00002 -0.00021
As6 0.00010 0.00082 0.00050
As7 0.00169 0.00093 -0.00012
As8 -0.00111 -0.00043 -0.00012
As9 0.00035 0.00047 0.00031
As10 0.00005 0.00011 -0.00028
As11 0.00051 -0.00024 -0.00007
As12 -0.00474 0.00090 -0.00328
Po1 0.00023 0.00032 0.00052
Po2 0.00144 -0.00058 0.00026
Po3 -0.00039 0.00050 0.00061
Po4 -0.00069 -0.00030 -0.00018
Po5 0.00063 -0.00031 0.00043
Po6 -0.00261 0.00346 0.00455
Po7 -0.00397 -0.00106 -0.00372
Po8 0.00036 -0.00001 -0.00069
Po9 -0.00211 0.00023 -0.00092
Po10 0.04812 -0.02126 0.02198
Po11 -0.00037 -0.00033 0.00077
Po12 -0.00606 -0.00126 0.00349
Po13 -0.00037 0.00021 0.00067
Po14 0.00035 -0.00080 -0.00015
Po15 -0.00057 -0.00065 -0.00035
Po16 -0.00167 0.00261 0.00420
Po17 0.00172 0.00227 -0.00011
Po18 0.00028 0.00026 -0.00004
Po19 0.00095 -0.00017 0.00057
Po20 -0.00103 0.00474 -0.00361
Po21 -0.00052 0.00127 -0.00042
Po22 -0.00172 -0.00057 0.00215
Po23 -0.00141 -0.00048 -0.00031
Po24 -0.00021 -0.00023 -0.00002
Po25 -0.00042 -0.00081 0.00124
Po26 -0.00032 -0.00047 0.00006
Po27 0.00036 0.00001 0.00039
Po28 -0.00033 0.00008 0.00015
Po29 -0.00036 0.00007 -0.00002
Po30 0.00001 -0.00036 -0.00022
Po31 -0.00005 0.00007 0.00039
Po32 0.00025 -0.00048 0.00071
Po33 0.00046 -0.00035 -0.00018
Po34 -0.00048 0.00071 -0.00066
Po35 0.00042 -0.00047 -0.00053
Po36 -0.00037 0.00083 -0.00025

Po10 moved by 0.00286 0.01472 -0.00015; energy -685347.284957
K1 -0.00077 0.00026 -0.00039
K2 -0.00024 0.00001 -0.00005
K3 -0.00008 0.00004 0.00003
K4 0.00247 0.00623 -0.00353
K5 0.00018 -0.00008 -0.00014
K6 -0.00019 -0.00012 -0.00010
K7 -0.00001 -0.00023 0.00026
K8 0.00022 -0.00002 -0.00014
K9 0.00029 0.00004 0.00002
K10 0.00116 0.00641 0.00244
K11 0.00059 0.00024 0.00112
K12 0.00012 0.00017 0.00010
As1 0.00016 -0.00080 -0.00036
As2 -0.00123 0.00216 -0.00170
As3 -0.00343 0.01087 -0.00748
As4 0.00026 0.00028 0.00107
As5 0.00045 -0.00016 0.00035
As6 -0.00002 0.00080 0.00027
As7 0.00092 0.00040 0.00014
As8 0.00153 0.00080 -0.00038
As9 0.00011 -0.00011 0.00008
As10 -0.00010 -0.00014 -0.00035
As11 0.00005 -0.00032 -0.00062
As12 -0.00343 0.00078 -0.00054
Po1 -0.00028 0.00018 0.00031
Po2 -0.00079 0.00106 0.00042
Po3 -0.00013 0.00045 -0.00013
Po4 -0.00026 -0.00012 -0.00023
Po5 0.00051 -0.00022 0.00057
Po6 -0.00040 0.00564 0.00413
Po7 -0.00075 -0.00398 0.00112
Po8 0.00036 -0.00023 -0.00087
Po9 -0.00084 -0.00093 0.00032
Po10 0.01091 -0.04182 0.00539
Po11 0.00045 0.00006 0.00003
Po12 0.00185 -0.00116 -0.00116
Po13 -0.00032 0.00025 0.00093
Po14 -0.00010 -0.00040 -0.00064
Po15 -0.00005 -0.00048 0.00042
Po16 0.00037 0.00180 -0.00016
Po17 -0.00267 0.00598 -0.00317
Po18 0.00013 -0.00056 -0.00126
Po19 0.00026 -0.00072 0.00016
Po20 -0.00345 0.00605 -0.00043
Po21 -0.00062 0.00050 -0.00092
Po22 -0.00367 0.00130 0.00357
Po23 -0.00022 0.00055 0.00108
Po24 -0.00007 0.00034 0.00026
Po25 -0.00008 -0.00027 0.00031
Po26 -0.00015 -0.00019 -0.00008
Po27 0.00096 -0.00046 -0.00045
Po28 -0.00020 -0.00043 -0.00004
Po29 -0.00055 0.00030 0.00051
Po30 0.00023 0.00000 0.00032
Po31 -0.00036 0.00034 -0.00008
Po32 0.00007 -0.00022 0.00013
Po33 0.00054 -0.00056 -0.00065
Po34 -0.00017 0.00013 -0.00014
Po35 0.00021 -0.00019 0.00028
Po36 0.00028 0.00050 0.00006

Po10 moved by -0.00286 -0.01472 0.00015; energy -685347.285039
K1 0.00011 0.00011 0.00002
K2 0.00005 0.00002 -0.00044
K3 -0.00004 0.00013 0.00008
K4 -0.00215 -0.00647 0.00346
K5 -0.00012 -0.00013 -0.00027
K6 -0.00008 0.00002 -0.00013
K7 -0.00005 0.00012 -0.00017
K8 0.00041 0.00016 0.00020
K9 0.00015 0.00003 0.00001
K10 -0.00089 -0.00723 -0.00213
K11 -0.00071 -0.00043 -0.00119
K12 0.00016 0.00026 0.00029
As1 -0.00061 -0.00059 -0.00103
As2 0.00100 -0.00148 0.00130
As3 0.00394 -0.01123 0.00748
As4 -0.00001 0.00027 -0.00002
As5 -0.00010 0.00039 0.00012
As6 0.00001 0.00037 0.00030
As7 0.00044 0.00001 0.00058
As8 -0.00183 -0.00089 0.00027
As9 0.00009 0.00035 0.00014
As10 -0.00001 -0.00007 -0.00040
As11 0.00012 -0.00027 -0.00012
As12 0.00154 -0.00127 0.00048
Po1 0.00012 0.00025 0.00049
Po2 0.00147 -0.00098 -0.00063
Po3 0.00012 0.00019 -0.00010
Po4 0.00006 -0.00045 -0.00005
Po5 -0.00059 0.00062 -0.00073
Po6 0.00059 -0.00504 -0.00362
Po7 0.00009 0.00240 -0.00158
Po8 0.00026 0.00010 -0.00047
Po9 0.00091 0.00127 -0.00027
Po10 -0.01157 0.04145 -0.00499
Po11 -0.00024 -0.00015 0.00028
Po12 -0.00280 0.00077 0.00112
Po13 0.00012 0.00075 -0.00018
Po14 0.00033 -0.00015 -0.00057
Po15 0.00038 -0.00006 0.00001
Po16 -0.00037 -0.00142 0.00039
Po17 0.00333 -0.00597 0.00322
Po18 0.00007 0.00040 0.00144
Po19 0.00013 0.00105 -0.00025
Po20 0.00351 -0.00513 -0.00005
Po21 0.00075 -0.00076 0.00152
Po22 0.00356 -0.00125 -0.00377
Po23 -0.00005 -0.00070 -0.00111
Po24 -0.00005 0.00004 0.00011
Po25 -0.00036 0.00013 -0.00061
Po26 -0.00006 -0.00044 -0.00001
Po27 -0.00080 0.00073 0.00054
Po28 -0.00026 -0.00009 0.00021
Po29 0.00088 -0.00053 -0.00055
Po30 -0.00007 -0.00021 -0.00004
Po31 0.00014 0.00053 0.00021
Po32 0.00002 -0.00031 0.00031
Po33 -0.00061 0.00029 0.00102
Po34 -0.00021 0.00017 -0.00004
Po35 -0.00030 -0.00003 0.00004
Po36 0.00006 0.00034 -0.00014

Po10 moved by 0.00065 0.00610 0.01369; energy -685347.284914
K1 -0.00132 0.00016 -0.00031
K2 -0.00038 -0.00040 -0.00008
K3 0.00011 -0.00001 -0.00008
K4 0.00016 -0.00145 0.00004
K5 0.00019 -0.00013 -0.00021
K6 -0.00053 0.00002 -0.00024
K7 -0.00004 -0.00007 0.00030
K8 -0.00008 0.00081 0.00007
K9 0.00026 0.00004 -0.00021
K10 0.00081 0.00493 0.00168
K11 0.00103 0.00037 0.00071
K12 0.00007 -0.00003 0.00005
As1 -0.00007 -0.00082 -0.00039
As2 -0.00088 0.00070 -0.00727
As3 0.01597 -0.00804 0.03077
As4 0.00077 -0.00009 0.00190
As5 0.00067 -0.00034 -0.00064
As6 -0.00052 0.00079 0.00007
As7 0.00011 -0.00061 0.00069
As8 -0.00031 -0.00026 0.00009
As9 0.00039 0.00024 0.00036
As10 0.00006 -0.00005 -0.00020
As11 -0.00004 -0.00064 -0.00047
As12 0.00126 -0.00218 0.00196
Po1 -0.00008 0.00026 0.00081
Po2 0.00082 0.00024 -0.00035
Po3 0.00042 0.00015 -0.00057
Po4 0.00038 0.00007 -0.00020
Po5 -0.00100 0.00117 0.00354
Po6 0.00053 0.00782 0.01115
Po7 0.00250 -0.00092 0.00404
Po8 0.00032 -0.00038 -0.00087
Po9 0.00470 0.00061 0.00326
Po10 -0.01368 -0.01051 -0.05934
Po11 0.00006 -0.00052 -0.00071
Po12 -0.00193 -0.00140 0.00796
Po13 -0.00027 0.00019 0.00092
Po14 0.00030 -0.00061 -0.00035
Po15 -0.00019 -0.00065 -0.00001
Po16 -0.00171 0.00330 0.00213
Po17 -0.00103 0.00069 -0.00125
Po18 -0.00092 0.00115 -0.00041
Po19 -0.00007 0.00013 0.00094
Po20 -0.00125 0.00496 -0.00435
Po21 -0.00041 0.00274 -0.00269
Po22 -0.00520 -0.00022 0.00351
Po23 -0.00001 0.00083 0.00123
Po24 -0.00015 0.00037 0.00011
Po25 -0.00031 -0.00070 0.00118
Po26 -0.00025 -0.00042 -0.00009
Po27 0.00095 -0.00106 0.00002
Po28 -0.00029 -0.00002 -0.00004
Po29 -0.00051 0.00051 0.00015
Po30 -0.00003 -0.00030 0.00003
Po31 -0.00040 0.00028 0.00008
Po32 -0.00001 -0.00009 -0.00030
Po33 0.00039 -0.00096 0.00089
Po34 0.00003 0.00057 0.00037
Po35 0.00024 -0.00019 0.00071
Po36 0.00038 -0.00001 -0.00007

Po10 moved by -0.00065 -0.00610 -0.01369; energy -685347.284776
K1 0.00067 0.00020 -0.00006
K2 0.00018 0.00042 -0.00040
K3 -0.00023 0.00018 0.00019
K4 0.00004 0.00087 0.00010
K5 -0.00014 -0.00008 -0.00020
K6 0.00025 -0.00012 0.00000
K7 -0.00002 -0.00004 -0.00020
K8 0.00070 -0.00066 0.00000
K9 0.00019 0.00003 0.00023
K10 -0.00054 -0.00565 -0.00128
K11 -0.00111 -0.00053 -0.00074
K12 0.00021 0.00046 0.00035
As1 -0.00038 -0.00059 -0.00099
As2 0.00070 -0.00004 0.00698
As3 -0.01642 0.00834 -0.03184
As4 -0.00054 0.00065 -0.00085
As5 -0.00033 0.00055 0.00113
As6 0.00051 0.00038 0.00048
As7 0.00125 0.00101 0.00005
As8 0.00009 0.00022 -0.00020
As9 -0.00018 0.00000 -0.00014
As10 -0.00017 -0.00016 -0.00056
As11 0.00019 0.00004 -0.00028
As12 -0.00315 0.00177 -0.00205
Po1 -0.00007 0.00018 -0.00001
Po2 -0.00015 -0.00012 0.00018
Po3 -0.00044 0.00049 0.00036
Po4 -0.00057 -0.00063 -0.00009
Po5 0.00095 -0.00077 -0.00371
Po6 -0.00046 -0.00665 -0.01018
Po7 -0.00322 -0.00061 -0.00459
Po8 0.00031 0.00027 -0.00049
Po9 -0.00467 -0.00027 -0.00328
Po10 0.01384 0.00920 0.06066
Po11 0.00016 0.00043 0.00103
Po12 0.00154 0.00096 -0.00857
Po13 0.00006 0.00082 -0.00016
Po14 -0.00007 0.00005 -0.00087
Po15 0.00052 0.00012 0.00044
Po16 0.00177 -0.00300 -0.00198
Po17 0.00152 -0.00067 0.00122
Po18 0.00113 -0.00131 0.00057
Po19 0.00047 0.00018 -0.00104
Po20 0.00138 -0.00412 0.00381
Po21 0.00049 -0.00301 0.00331
Po22 0.00495 0.00024 -0.00359
Po23 -0.00028 -0.00097 -0.00129
Po24 0.00002 0.00000 0.00027
Po25 -0.00013 0.00057 -0.00147
Po26 0.00005 -0.00020 0.00000
Po27 -0.00077 0.00133 0.00008
Po28 -0.00016 -0.00049 0.00022
Po29 0.00083 -0.00074 -0.00021
Po30 0.00019 0.00008 0.00024
Po31 0.00018 0.00059 0.00005
Po32 0.00011 -0.00045 0.00075
Po33 -0.00045 0.00070 -0.00046
Po34 -0.00040 -0.00027 -0.00054
Po35 -0.00031 -0.00003 -0.00040
Po36 -0.00005 0.00083 -0.00001

Po11 moved by 0.01500 -0.00006 -0.00023; energy -685347.284922
K1 -0.00054 0.00008 -0.00030
K2 0.00005 -0.00018 -0.00010
K3 -0.00012 0.00225 -0.00089
K4 0.00023 -0.00038 -0.00015
K5 0.00030 0.00017 -0.00047
K6 -0.00011 0.00004 0.00009
K7 0.00004 0.00026 -0.00004
K8 -0.00031 0.00045 -0.00013
K9 0.00012 0.00083 0.00025
K10 0.00025 -0.00029 0.00021
K11 0.00006 -0.00053 -0.00009
K12 0.00014 0.00015 0.00036
As1 0.00003 -0.00102 -0.00084
As2 -0.00035 0.00028 0.00000
As3 -0.00015 -0.00059 -0.00117
As4 0.02400 -0.01030 0.02357
As5 0.00736 -0.00423 0.00473
As6 -0.00024 0.00039 0.00087
As7 0.00456 -0.00224 0.00360
As8 -0.00077 -0.00007 -0.00070
As9 -0.00011 -0.00010 0.00012
As10 -0.00030 -0.00023 -0.00039
As11 0.00041 -0.00050 -0.00029
As12 -0.00207 -0.00100 0.00049
Po1 -0.00033 0.00047 -0.00029
Po2 0.00032 0.00001 0.00052
Po3 -0.00034 0.00029 -0.00071
Po4 -0.00184 -0.00036 -0.00145
Po5 0.00144 -0.00262 -0.00341
Po6 0.00063 0.00087 0.00028
Po7 -0.00003 0.00095 -0.00197
Po8 0.00530 0.00247 0.00278
Po9 0.01093 -0.00124 -0.00795
Po10 0.00012 0.00001 0.00011
Po11 -0.05893 0.02034 -0.01321
Po12 0.00099 -0.00004 0.00025
Po13 -0.00118 0.00102 0.00077
Po14 -0.00032 -0.00038 -0.00088
Po15 0.00437 -0.00406 -0.00518
Po16 0.00013 0.00053 -0.00038
Po17 0.00096 -0.00009 -0.00019
Po18 0.00023 -0.00039 -0.00038
Po19 0.00018 0.00026 -0.00017
Po20 0.00017 0.00069 -0.00046
Po21 0.00021 -0.00037 0.00055
Po22 -0.00053 0.00054 0.00044
Po23 0.00040 -0.00066 0.00056
Po24 -0.00037 0.00073 0.00080
Po25 -0.00011 0.00004 -0.00019
Po26 -0.00001 -0.00019 -0.00018
Po27 0.00022 0.00044 0.00038
Po28 0.00082 -0.00046 -0.00020
Po29 0.00026 -0.00042 -0.00025
Po30 -0.00012 -0.00027 0.00053
Po31 0.00130 -0.00222 0.00061
Po32 -0.00030 0.00004 0.00088
Po33 0.00044 0.00017 0.00026
Po34 0.00099 0.00045 -0.00010
Po35 0.00126 0.00009 -0.00134
Po36 0.00030 0.00010 0.00043

Po11 moved by -0.01500 0.00006 0.00023; energy -685347.284778
K1 -0.00013 0.00028 -0.00008
K2 -0.00024 0.00022 -0.00039
K3 0.00002 -0.00208 0.00100
K4 -0.00003 -0.00018 0.00027
K5 -0.00024 -0.00038 0.00006
K6 -0.00017 -0.00015 -0.00032
K7 -0.00009 -0.00037 0.00013
K8 0.00092 -0.00030 0.00019
K9 0.00032 -0.00077 -0.00022
K10 0.00004 -0.00021 0.00025
K11 -0.00017 0.00036 0.00001
K12 0.00014 0.00028 0.00004
As1 -0.00049 -0.00038 -0.00055
As2 0.00011 0.00043 -0.00033
As3 0.00067 0.00034 0.00113
As4 -0.02278 0.01031 -0.02128
As5 -0.00687 0.00436 -0.00409
As6 0.00024 0.00077 -0.00029
As7 -0.00320 0.00271 -0.00290
As8 0.00053 0.00003 0.00058
As9 0.00031 0.00033 0.00010
As10 0.00019 0.00001 -0.00036
As11 -0.00023 -0.00008 -0.00045
As12 0.00020 0.00061 -0.00056
Po1 0.00018 -0.00004 0.00110
Po2 0.00037 0.00009 -0.00071
Po3 0.00030 0.00037 0.00050
Po4 0.00156 -0.00024 0.00117
Po5 -0.00150 0.00303 0.00326
Po6 -0.00028 -0.00028 0.00004
Po7 -0.00061 -0.00252 0.00151
Po8 -0.00464 -0.00261 -0.00406
Po9 -0.01130 0.00174 0.00846
Po10 -0.00084 -0.00051 0.00045
Po11 0.05834 -0.01981 0.01181
Po12 -0.00186 -0.00029 -0.00035
Po13 0.00097 -0.00002 -0.00002
Po14 0.00055 -0.00017 -0.00033
Po15 -0.00394 0.00332 0.00534
Po16 -0.00005 -0.00022 0.00054
Po17 -0.00047 0.00001 0.00011
Po18 -0.00005 0.00024 0.00056
Po19 0.00021 0.00006 0.00008
Po20 -0.00003 0.00012 -0.00003
Po21 -0.00014 0.00015 0.00004
Po22 0.00042 -0.00050 -0.00064
Po23 -0.00068 0.00052 -0.00062
Po24 0.00025 -0.00036 -0.00042
Po25 -0.00034 -0.00017 -0.00011
Po26 -0.00021 -0.00042 0.00009
Po27 -0.00005 -0.00017 -0.00028
Po28 -0.00126 -0.00007 0.00038
Po29 0.00007 0.00018 0.00020
Po30 0.00030 0.00006 -0.00025
Po31 -0.00153 0.00305 -0.00048
Po32 0.00040 -0.00057 -0.00045
Po33 -0.00050 -0.00044 0.00012
Po34 -0.00136 -0.00015 -0.00007
Po35 -0.00133 -0.00030 0.00162
Po36 0.00003 0.00075 -0.00051

Po11 moved by 0.00286 0.01472 -0.00015; energy -685347.285026
K1 -0.00061 0.00016 -0.00018
K2 0.00006 0.00017 -0.00005
K3 0.00184 0.00801 -0.00434
K4 0.00017 -0.00044 -0.00002
K5 0.00003 -0.00008 -0.00008
K6 -0.00054 0.00006 -0.00025
K7 -0.00010 -0.00003 0.00003
K8 0.00061 0.00013 0.00083
K9 0.00119 0.00590 0.00177
K10 0.00038 -0.00018 0.00024
K11 -0.00015 -0.00026 -0.00021
K12 0.00028 0.00013 0.00039
As1 0.00000 -0.00057 -0.00052
As2 0.00019 0.00028 0.00031
As3 0.00074 0.00020 0.00101
As4 -0.00290 0.00905 -0.00472
As5 -0.00021 0.00160 -0.00066
As6 0.00029 0.00058 0.00065
As7 -0.00230 0.00064 -0.00045
As8 -0.00048 -0.00035 -0.00053
As9 -0.00005 0.00015 -0.00007
As10 -0.00021 -0.00024 -0.00063
As11 0.00066 0.00004 -0.00084
As12 -0.00067 0.00026 -0.00056
Po1 -0.00046 -0.00024 0.00029
Po2 0.00045 0.00092 -0.00120
Po3 -0.00046 0.00045 -0.00064
Po4 -0.00207 0.00788 -0.00476
Po5 0.00081 0.00076 -0.00134
Po6 -0.00037 0.00018 0.00017
Po7 0.00082 -0.00338 0.00136
Po8 0.00230 -0.00219 0.00263
Po9 0.00029 0.00168 -0.00133
Po10 0.00001 -0.00015 -0.00029
Po11 0.00870 -0.04045 0.00599
Po12 -0.00152 -0.00027 -0.00065
Po13 -0.00104 0.00098 0.00090
Po14 -0.00014 -0.00032 -0.00079
Po15 -0.00122 0.00381 0.00590
Po16 0.00033 0.00014 0.00037
Po17 0.00007 -0.00026 -0.00037
Po18 -0.00006 -0.00030 0.00007
Po19 0.00036 0.00011 -0.00007
Po20 -0.00002 0.00008 -0.00017
Po21 -0.00011 -0.00003 0.00080
Po22 0.00016 0.00036 -0.00009
Po23 -0.00013 -0.00038 -0.00016
Po24 -0.00009 -0.00023 -0.00121
Po25 -0.00026 0.00011 -0.00024
Po26 -0.00011 -0.00020 0.00024
Po27 0.00046 0.00057 0.00033
Po28 -0.00048 -0.00040 0.00045
Po29 0.00002 -0.00056 -0.00010
Po30 0.00070 -0.00027 0.00024
Po31 -0.00373 0.00514 -0.00001
Po32 0.00014 -0.00059 0.00013
Po33 0.00016 0.00003 0.00042
Po34 0.00021 0.00007 0.00042
Po35 -0.00193 0.00102 0.00195
Po36 0.00003 0.00074 -0.00032

Po11 moved by -0.00286 -0.01472 0.00015; energy -685347.284977
K1 -0.00006 0.00020 -0.00019
K2 -0.00025 -0.00014 -0.00044
K3 -0.00206 -0.00824 0.00469
K4 0.00003 -0.00012 0.00015
K5 0.00003 -0.00013 -0.00033
K6 0.00026 -0.00017 0.00001
K7 0.00004 -0.00008 0.00006
K8 0.00001 0.00003 -0.00077
K9 -0.00072 -0.00556 -0.00163
K10 -0.00009 -0.00032 0.00022
K11 0.00004 0.00008 0.00014
K12 0.00001 0.00031 0.00001
As1 -0.00045 -0.00083 -0.00086
As2 -0.00042 0.00041 -0.00064
As3 -0.00023 -0.00046 -0.00107
As4 0.00310 -0.00843 0.00568
As5 0.00056 -0.00136 0.00119
As6 -0.00029 0.00059 -0.00007
As7 0.00368 -0.00015 0.00118
As8 0.00024 0.00031 0.00042
As9 0.00024 0.00008 0.00029
As10 0.00010 0.00002 -0.00013
As11 -0.00046 -0.00059 0.00009
As12 -0.00121 -0.00067 0.00050
Po1 0.00031 0.00067 0.00050
Po2 0.00023 -0.00082 0.00103
Po3 0.00044 0.00018 0.00039
Po4 0.00165 -0.00845 0.00427
Po5 -0.00086 -0.00040 0.00113
Po6 0.00070 0.00039 0.00015
Po7 -0.00144 0.00183 -0.00183
Po8 -0.00168 0.00207 -0.00399
Po9 -0.00015 -0.00131 0.00123
Po10 -0.00072 -0.00035 0.00085
Po11 -0.00841 0.04034 -0.00550
Po12 0.00063 -0.00005 0.00055
Po13 0.00083 0.00003 -0.00012
Po14 0.00037 -0.00024 -0.00042
Po15 0.00168 -0.00432 -0.00559
Po16 -0.00031 0.00020 -0.00022
Po17 0.00043 0.00020 0.00029
Po18 0.00024 0.00015 0.00011
Po19 0.00003 0.00021 -0.00001
Po20 0.00015 0.00072 -0.00031
Po21 0.00019 -0.00020 -0.00021
Po22 -0.00025 -0.00032 -0.00012
Po23 -0.00016 0.00024 0.00010
Po24 -0.00005 0.00063 0.00159
Po25 -0.00018 -0.00023 -0.00006
Po26 -0.00010 -0.00040 -0.00034
Po27 -0.00028 -0.00031 -0.00024
Po28 0.00003 -0.00013 -0.00028
Po29 0.00031 0.00033 0.00006
Po30 -0.00054 0.00007 0.00005
Po31 0.00356 -0.00435 0.00014
Po32 -0.00005 0.00006 0.00031
Po33 -0.00022 -0.00030 -0.00003
Po34 -0.00060 0.00022 -0.00061
Po35 0.00182 -0.00124 -0.00161
Po36 0.00030 0.00010 0.00025

Po11 moved by 0.00065 0.00610 0.01369; energy -685347.284802
K1 -0.00066 0.00020 -0.00027
K2 0.00004 0.00001 -0.00005
K3 0.00001 -0.00109 -0.00035
K4 0.00031 -0.00034 -0.00010
K5 -0.00045 -0.00042 0.00004
K6 -0.00118 0.00015 -0.00031
K7 -0.00014 -0.00029 -0.00006
K8 0.00118 0.00038 0.00053
K9 0.00086 0.00463 0.00104
K10 0.00027 -0.00028 0.00009
K11 -0.00027 0.00025 0.00007
K12 0.00020 0.00018 0.00035
As1 -0.00060 -0.00068 -0.00057
As2 0.00072 0.00000 -0.00064
As3 0.00166 0.00020 0.00267
As4 0.01845 -0.00774 0.03164
As5 -0.00141 0.00073 -0.00678
As6 0.00031 0.00039 0.00057
As7 0.00379 -0.00187 0.00345
As8 -0.00033 -0.00074 -0.00024
As9 0.00022 0.00018 0.00017
As10 0.00004 -0.00008 -0.00034
As11 -0.00029 -0.00061 -0.00012
As12 -0.00167 -0.00083 -0.00005
Po1 -0.00053 0.00010 0.00018
Po2 0.00058 0.00090 -0.00181
Po3 -0.00127 0.00088 0.00122
Po4 -0.00188 0.00008 -0.00192
Po5 -0.00137 0.00359 0.00109
Po6 -0.00039 0.00001 -0.00041
Po7 -0.00049 -0.00450 0.00308
Po8 0.00464 0.00205 0.00263
Po9 -0.00790 0.00270 0.01221
Po10 -0.00080 -0.00023 -0.00080
Po11 -0.00710 -0.01005 -0.06594
Po12 0.00205 -0.00088 0.00189
Po13 0.00005 0.00026 0.00094
Po14 -0.00008 -0.00027 -0.00057
Po15 -0.00314 0.00692 0.01366
Po16 -0.00031 0.00081 0.00319
Po17 0.00076 0.00005 0.00007
Po18 0.00055 -0.00018 -0.00021
Po19 0.00006 -0.00002 0.00003
Po20 -0.00024 0.00009 0.00002
Po21 0.00033 0.00040 -0.00002
Po22 0.00027 -0.00007 0.00028
Po23 0.00017 0.00009 0.00040
Po24 -0.00008 -0.00104 0.00089
Po25 -0.00044 -0.00008 -0.00038
Po26 -0.00017 -0.00043 0.00028
Po27 0.00006 0.00021 -0.00002
Po28 -0.00082 0.00001 0.00038
Po29 0.00014 -0.00016 -0.00020
Po30 0.00054 -0.00033 -0.00042
Po31 -0.00139 0.00359 -0.00162
Po32 -0.00017 0.00048 0.00044
Po33 0.00018 0.00032 -0.00009
Po34 -0.00011 0.00061 0.00092
Po35 -0.00306 0.00052 0.00127
Po36 0.00033 0.00129 -0.00138

Po11 moved by -0.00065 -0.00610 -0.01369; energy -685347.284808
K1 -0.00001 0.00016 -0.00010
K2 -0.00023 0.00002 -0.00044
K3 -0.00012 0.00129 0.00044
K4 -0.00011 -0.00022 0.00023
K5 0.00051 0.00022 -0.00046
K6 0.00090 -0.00025 0.00007
K7 0.00009 0.00018 0.00016
K8 -0.00058 -0.00024 -0.00048
K9 -0.00040 -0.00438 -0.00097
K10 0.00003 -0.00022 0.00037
K11 0.00016 -0.00043 -0.00014
K12 0.00009 0.00026 0.00005
As1 0.00015 -0.00072 -0.00080
As2 -0.00096 0.00070 0.00030
As3 -0.00112 -0.00045 -0.00272
As4 -0.01723 0.00785 -0.02968
As5 0.00171 -0.00048 0.00722
As6 -0.00033 0.00079 -0.00002
As7 -0.00243 0.00233 -0.00272
As8 0.00009 0.00070 0.00013
As9 -0.00002 0.00006 0.00005
As10 -0.00015 -0.00014 -0.00042
As11 0.00044 0.00003 -0.00062
As12 -0.00021 0.00045 -0.00003
Po1 0.00039 0.00033 0.00063
Po2 0.00012 -0.00079 0.00160
Po3 0.00125 -0.00023 -0.00146
Po4 0.00166 -0.00075 0.00160
Po5 0.00127 -0.00315 -0.00123
Po6 0.00072 0.00056 0.00072
Po7 -0.00017 0.00291 -0.00350
Po8 -0.00396 -0.00220 -0.00392
Po9 0.00725 -0.00225 -0.01144
Po10 0.00008 -0.00026 0.00134
Po11 0.00654 0.01065 0.06556
Po12 -0.00291 0.00053 -0.00195
Po13 -0.00024 0.00074 -0.00020
Po14 0.00030 -0.00029 -0.00063
Po15 0.00385 -0.00797 -0.01410
Po16 0.00032 -0.00047 -0.00303
Po17 -0.00027 -0.00013 -0.00014
Po18 -0.00036 0.00003 0.00038
Po19 0.00033 0.00033 -0.00011
Po20 0.00038 0.00072 -0.00050
Po21 -0.00026 -0.00061 0.00061
Po22 -0.00037 0.00012 -0.00050
Po23 -0.00046 -0.00024 -0.00046
Po24 -0.00003 0.00143 -0.00056
Po25 0.00000 -0.00004 0.00008
Po26 -0.00004 -0.00019 -0.00038
Po27 0.00013 0.00006 0.00012
Po28 0.00039 -0.00054 -0.00019
Po29 0.00019 -0.00008 0.00015
Po30 -0.00038 0.00011 0.00071
Po31 0.00117 -0.00274 0.00177
Po32 0.00027 -0.00099 -0.00001
Po33 -0.00024 -0.00058 0.00048
Po34 -0.00026 -0.00033 -0.00110
Po35 0.00312 -0.00077 -0.00104
Po36 0.00000 -0.00045 0.00132

Po12 moved by 0.01500 -0.00006 -0.00023; energy -685347.285100
K1 0.01214 0.00099 0.00370
K2 -0.00024 -0.00010 -0.00025
K3 -0.00035 -0.00001 0.00001
K4 -0.00004 0.00007 0.00025
K5 0.00044 -0.00021 -0.00053
K6 0.00016 0.00016 -0.00028
K7 -0.00008 -0.00003 0.00037
K8 -0.00042 0.00049 -0.00020
K9 0.00003 0.00013 0.00003
K10 0.00426 0.00464 -0.00144
K11 0.00009 -0.00012 -0.00026
K12 0.00025 -0.00053 0.00003
As1 -0.00005 -0.00075 -0.00096
As2 0.00004 0.00037 -0.00008
As3 0.00277 -0.00077 -0.00086
As4 -0.00054 0.00107 -0.00030
As5 -0.00251 0.00115 -0.00120
As6 0.00013 0.00121 0.00041
As7 0.00052 -0.00058 0.00062
As8 -0.00031 -0.00004 -0.00002
As9 0.00011 0.00005 0.00005
As10 -0.00028 0.00014 -0.00027
As11 0.00046 -0.00046 -0.00006
As12 -0.00073 -0.00106 -0.00126
Po1 -0.00014 0.00018 0.00032
Po2 0.00033 -0.00004 -0.00019
Po3 -0.00032 0.00036 0.00025
Po4 -0.00005 0.00061 -0.00032
Po5 0.00026 -0.00002 0.00025
Po6 0.00222 -0.00267 -0.00187
Po7 -0.00047 -0.00082 -0.00036
Po8 0.00060 -0.00107 0.00068
Po9 -0.00030 0.00026 -0.00006
Po10 0.00528 0.00104 -0.00240
Po11 0.00155 -0.00137 0.00336
Po12 -0.03745 0.00518 0.00201
Po13 -0.00032 0.00242 -0.00202
Po14 0.00060 -0.00171 0.00124
Po15 0.00031 -0.00010 0.00018
Po16 0.00619 -0.00219 -0.00263
Po17 -0.00049 0.00070 -0.00036
Po18 0.00114 0.00161 -0.00173
Po19 0.00011 -0.00325 0.00252
Po20 0.00000 0.00133 -0.00204
Po21 0.00512 -0.00217 0.00160
Po22 -0.00100 -0.00044 -0.00011
Po23 0.00059 -0.00094 0.00010
Po24 -0.00014 -0.00015 0.00011
Po25 -0.00034 -0.00042 0.00094
Po26 0.00009 -0.00084 -0.00019
Po27 0.00045 -0.00067 0.00086
Po28 -0.00014 0.00019 0.00005
Po29 -0.00021 0.00046 0.00023
Po30 0.00015 -0.00061 0.00036
Po31 -0.00020 0.00029 0.00028
Po32 0.00024 0.00008 0.00050
Po33 0.00023 -0.00154 0.00154
Po34 -0.00014 0.00042 -0.00012
Po35 0.00037 -0.00042 -0.00023
Po36 0.00004 0.00046 -0.00021

Po12 moved by -0.01500 0.00006 0.00023; energy -685347.284924
K1 -0.01220 -0.00060 -0.00389
K2 0.00005 0.00012 -0.00025
K3 0.00023 0.00018 0.00010
K4 0.00023 -0.00063 -0.00013
K5 -0.00039 0.00001 0.00012
K6 -0.00044 -0.00026 0.00005
K7 0.00003 -0.00008 -0.00028
K8 0.00104 -0.00035 0.00027
K9 0.00042 -0.00007 0.00000
K10 -0.00409 -0.00532 0.00198
K11 -0.00021 -0.00005 0.00019
K12 0.00003 0.00096 0.00037
As1 -0.00041 -0.00064 -0.00043
As2 -0.00031 0.00035 -0.00029
As3 -0.00232 0.00053 0.00083
As4 0.00084 -0.00052 0.00134
As5 0.00284 -0.00093 0.00164
As6 -0.00014 -0.00005 0.00015
As7 0.00084 0.00099 0.00012
As8 0.00007 -0.00001 -0.00009
As9 0.00009 0.00018 0.00018
As10 0.00017 -0.00037 -0.00049
As11 -0.00030 -0.00012 -0.00069
As12 -0.00115 0.00069 0.00119
Po1 -0.00001 0.00025 0.00048
Po2 0.00037 0.00015 0.00000
Po3 0.00031 0.00027 -0.00047
Po4 -0.00013 -0.00120 0.00005
Po5 -0.00031 0.00042 -0.00042
Po6 -0.00189 0.00329 0.00221
Po7 -0.00017 -0.00073 -0.00011
Po8 0.00003 0.00097 -0.00209
Po9 0.00033 0.00007 0.00007
Po10 -0.00632 -0.00143 0.00332
Po11 -0.00138 0.00131 -0.00308
Po12 0.03637 -0.00534 -0.00249
Po13 0.00012 -0.00144 0.00283
Po14 -0.00037 0.00118 -0.00248
Po15 0.00003 -0.00043 0.00025
Po16 -0.00605 0.00243 0.00258
Po17 0.00093 -0.00075 0.00031
Po18 -0.00092 -0.00180 0.00192
Po19 0.00026 0.00358 -0.00264
Po20 0.00013 -0.00054 0.00157
Po21 -0.00499 0.00181 -0.00094
Po22 0.00088 0.00045 -0.00009
Po23 -0.00084 0.00076 -0.00014
Po24 0.00001 0.00051 0.00027
Po25 -0.00010 0.00030 -0.00125
Po26 -0.00030 0.00024 0.00010
Po27 -0.00029 0.00097 -0.00077
Po28 -0.00031 -0.00071 0.00013
Po29 0.00056 -0.00070 -0.00029
Po30 0.00001 0.00040 -0.00008
Po31 -0.00002 0.00058 -0.00014
Po32 -0.00014 -0.00062 -0.00005
Po33 -0.00029 0.00130 -0.00117
Po34 -0.00025 -0.00013 -0.00006
Po35 -0.00045 0.00020 0.00055
Po36 0.00030 0.00038 0.00013

Po12 moved by 0.00286 0.01472 -0.00015; energy -685347.285144
K1 0.00317 -0.00015 0.00110
K2 -0.00005 0.00002 -0.00013
K3 -0.00006 0.00009 -0.00004
K4 0.00012 0.00090 0.00036
K5 -0.00051 0.00003 0.00007
K6 -0.00001 0.00000 0.00001
K7 0.00003 -0.00022 -0.00042
K8 0.00117 -0.00027 0.00018
K9 -0.00007 0.00010 -0.00018
K10 0.00581 0.00557 -0.00213
K11 -0.00010 -0.00015 0.00005
K12 -0.00001 -0.00005 0.00024
As1 -0.00040 -0.00092 -0.00044
As2 -0.00048 0.00029 -0.00010
As3 -0.00052 0.00065 -0.00062
As4 -0.00121 0.00010 0.00006
As5 0.00078 0.00089 -0.00032
As6 -0.00040 -0.00016 -0.00014
As7 0.00134 0.00060 0.00065
As8 -0.00007 0.00019 -0.00031
As9 0.00010 -0.00001 0.00030
As10 -0.00042 -0.00007 -0.00038
As11 0.00009 -0.00031 -0.00060
As12 -0.00103 0.00125 0.00122
Po1 -0.00013 0.00051 0.00028
Po2 0.00020 -0.00014 0.00010
Po3 0.00025 0.00075 0.00021
Po4 -0.00035 -0.00024 -0.00044
Po5 -0.00025 0.00029 -0.00010
Po6 0.00004 0.00056 0.00014
Po7 -0.00013 -0.00066 -0.00027
Po8 0.00075 0.00120 -0.00128
Po9 0.00033 0.00028 0.00020
Po10 0.00184 -0.00115 -0.00115
Po11 0.00049 -0.00045 0.00008
Po12 -0.00248 -0.02864 0.00734
Po13 0.00007 -0.00132 0.00152
Po14 -0.00058 0.00210 -0.00358
Po15 0.00016 0.00005 0.00032
Po16 -0.00265 0.00347 0.00487
Po17 0.00128 -0.00125 -0.00146
Po18 -0.00036 -0.00223 0.00367
Po19 -0.00207 0.00405 -0.00466
Po20 0.00002 -0.00021 0.00102
Po21 -0.00250 0.01174 -0.00250
Po22 0.00059 -0.00017 -0.00062
Po23 -0.00124 -0.00068 0.00087
Po24 -0.00010 0.00008 0.00015
Po25 -0.00009 0.00044 -0.00127
Po26 0.00064 -0.00071 -0.00007
Po27 -0.00107 0.00229 -0.00049
Po28 -0.00018 0.00003 0.00022
Po29 0.00085 -0.00089 -0.00123
Po30 0.00013 -0.00052 0.00011
Po31 0.00012 0.00051 0.00031
Po32 -0.00009 -0.00064 -0.00011
Po33 -0.00088 0.00272 -0.00072
Po34 -0.00007 0.00028 0.00014
Po35 0.00014 -0.00019 0.00011
Po36 0.00007 0.00037 -0.00012

Po12 moved by -0.00286 -0.01472 0.00015; energy -685347.285003
K1 -0.00384 0.00048 -0.00147
K2 -0.00014 0.00000 -0.00036
K3 -0.00006 0.00008 0.00015
K4 0.00006 -0.00137 -0.00022
K5 0.00056 -0.00024 -0.00048
K6 -0.00026 -0.00010 -0.00024
K7 -0.00009 0.00011 0.00050
K8 -0.00054 0.00042 -0.00011
K9 0.00051 -0.00003 0.00020
K10 -0.00580 -0.00633 0.00271
K11 -0.00001 -0.00002 -0.00012
K12 0.00029 0.00048 0.00016
As1 -0.00006 -0.00047 -0.00096
As2 0.00023 0.00041 -0.00024
As3 0.00101 -0.00090 0.00054
As4 0.00145 0.00046 0.00094
As5 -0.00042 -0.00070 0.00078
As6 0.00038 0.00132 0.00070
As7 0.00003 -0.00021 0.00009
As8 -0.00017 -0.00023 0.00020
As9 0.00011 0.00024 -0.00007
As10 0.00032 -0.00016 -0.00037
As11 0.00007 -0.00028 -0.00014
As12 -0.00085 -0.00166 -0.00128
Po1 -0.00001 -0.00007 0.00052
Po2 0.00048 0.00025 -0.00029
Po3 -0.00026 -0.00011 -0.00041
Po4 0.00017 -0.00032 0.00015
Po5 0.00019 0.00011 -0.00008
Po6 0.00028 -0.00001 0.00020
Po7 -0.00051 -0.00089 -0.00021
Po8 -0.00011 -0.00128 -0.00008
Po9 -0.00031 0.00006 -0.00018
Po10 -0.00242 0.00071 0.00166
Po11 -0.00028 0.00033 0.00028
Po12 0.00132 0.02901 -0.00788
Po13 -0.00025 0.00228 -0.00077
Po14 0.00082 -0.00263 0.00231
Po15 0.00018 -0.00058 0.00011
Po16 0.00276 -0.00306 -0.00477
Po17 -0.00082 0.00121 0.00142
Po18 0.00050 0.00210 -0.00346
Po19 0.00243 -0.00378 0.00474
Po20 0.00013 0.00101 -0.00151
Po21 0.00298 -0.01257 0.00343
Po22 -0.00067 0.00016 0.00039
Po23 0.00099 0.00055 -0.00092
Po24 -0.00003 0.00029 0.00022
Po25 -0.00036 -0.00056 0.00095
Po26 -0.00086 0.00011 -0.00002
Po27 0.00127 -0.00203 0.00059
Po28 -0.00027 -0.00054 -0.00004
Po29 -0.00052 0.00065 0.00118
Po30 0.00004 0.00031 0.00017
Po31 -0.00034 0.00037 -0.00017
Po32 0.00019 0.00011 0.00057
Po33 0.00081 -0.00296 0.00107
Po34 -0.00031 0.00002 -0.00032
Po35 -0.00021 -0.00003 0.00020
Po36 0.00026 0.00047 0.00004

Po12 moved by 0.00065 0.00610 0.01369; energy -685347.285054
K1 0.00353 0.00046 0.00045
K2 -0.00029 0.00006 -0.00012
K3 0.00021 0.00012 0.00009
K4 0.00036 0.00077 -0.00006
K5 -0.00001 -0.00029 -0.00032
K6 -0.00034 -0.00039 0.00025
K7 -0.00002 -0.00052 0.00002
K8 0.00030 -0.00011 -0.00003
K9 0.00029 -0.00001 0.00011
K10 0.00090 0.00021 -0.00064
K11 0.00005 0.00005 0.00016
K12 0.00015 0.00060 0.00038
As1 -0.00058 -0.00066 -0.00057
As2 0.00077 -0.00034 0.00064
As3 -0.00203 0.00145 -0.00352
As4 0.00142 -0.00006 -0.00001
As5 0.00133 -0.00011 0.00267
As6 -0.00013 0.00047 -0.00014
As7 0.00053 -0.00005 0.00053
As8 0.00005 -0.00006 -0.00004
As9 0.00006 0.00016 0.00023
As10 -0.00050 -0.00016 -0.00021
As11 0.00031 -0.00022 0.00003
As12 -0.00100 -0.00030 -0.00128
Po1 -0.00015 0.00036 0.00023
Po2 0.00017 0.00005 0.00020
Po3 0.00037 0.00075 0.00001
Po4 -0.00014 0.00002 -0.00042
Po5 -0.00088 0.00033 -0.00076
Po6 -0.00068 0.00237 0.00167
Po7 -0.00003 -0.00085 -0.00027
Po8 -0.00022 -0.00105 0.00113
Po9 0.00049 0.00043 0.00045
Po10 -0.00310 -0.00099 0.00860
Po11 0.00051 -0.00075 0.00216
Po12 0.00154 -0.00574 -0.03233
Po13 0.00014 0.00096 -0.00037
Po14 0.00044 -0.00111 0.00046
Po15 0.00102 0.00024 0.00140
Po16 -0.00526 0.00486 0.00988
Po17 0.00201 -0.00177 0.00062
Po18 -0.00435 0.00120 0.00253
Po19 -0.00009 -0.00123 -0.00005
Po20 0.00039 0.00029 -0.00012
Po21 0.00087 0.00100 0.00632
Po22 0.00029 -0.00021 0.00019
Po23 0.00021 0.00011 -0.00153
Po24 -0.00003 0.00025 0.00017
Po25 -0.00023 -0.00005 -0.00008
Po26 0.00064 -0.00035 -0.00049
Po27 0.00008 0.00004 0.00069
Po28 -0.00013 -0.00021 0.00014
Po29 0.00038 -0.00059 -0.00045
Po30 0.00023 -0.00037 0.00021
Po31 0.00041 0.00073 0.00019
Po32 0.00011 -0.00014 0.00017
Po33 -0.00011 -0.00008 0.00080
Po34 -0.00016 0.00024 -0.00007
Po35 -0.00019 -0.00019 0.00010
Po36 0.00012 0.00041 0.00001

Po12 moved by -0.00065 -0.00610 -0.01369; energy -685347.285044
K1 -0.00415 -0.00011 -0.00083
K2 0.00010 -0.00004 -0.00037
K3 -0.00033 0.00006 0.00002
K4 -0.00016 -0.00128 0.00019
K5 0.00006 0.00009 -0.00009
K6 0.00007 0.00030 -0.00049
K7 -0.00004 0.00041 0.00007
K8 0.00033 0.00026 0.00010
K9 0.00016 0.00007 -0.00008
K10 -0.00059 -0.00071 0.00110
K11 -0.00016 -0.00022 -0.00023
K12 0.00013 -0.00017 0.00002
As1 0.00012 -0.00073 -0.00083
As2 -0.00101 0.00105 -0.00098
As3 0.00253 -0.00170 0.00339
As4 -0.00118 0.00060 0.00103
As5 -0.00100 0.00034 -0.00228
As6 0.00012 0.00069 0.00071
As7 0.00084 0.00046 0.00021
As8 -0.00029 0.00002 -0.00006
As9 0.00014 0.00008 -0.00001
As10 0.00040 -0.00006 -0.00055
As11 -0.00015 -0.00037 -0.00078
As12 -0.00089 -0.00007 0.00123
Po1 -0.00001 0.00008 0.00056
Po2 0.00051 0.00006 -0.00038
Po3 -0.00037 -0.00011 -0.00022
Po4 -0.00004 -0.00060 0.00014
Po5 0.00081 0.00006 0.00058
Po6 0.00101 -0.00174 -0.00129
Po7 -0.00061 -0.00070 -0.00022
Po8 0.00086 0.00098 -0.00254
Po9 -0.00047 -0.00010 -0.00044
Po10 0.00203 0.00056 -0.00765
Po11 -0.00032 0.00067 -0.00189
Po12 -0.00263 0.00564 0.03297
Po13 -0.00035 0.00003 0.00117
Po14 -0.00021 0.00059 -0.00172
Po15 -0.00070 -0.00078 -0.00100
Po16 0.00581 -0.00488 -0.01050
Po17 -0.00153 0.00170 -0.00063
Po18 0.00466 -0.00141 -0.00240
Po19 0.00047 0.00159 -0.00008
Po20 -0.00025 0.00050 -0.00035
Po21 -0.00078 -0.00134 -0.00570
Po22 -0.00039 0.00022 -0.00041
Po23 -0.00051 -0.00025 0.00149
Po24 -0.00010 0.00013 0.00020
Po25 -0.00022 -0.00007 -0.00023
Po26 -0.00087 -0.00026 0.00041
Po27 0.00009 0.00026 -0.00061
Po28 -0.00032 -0.00031 0.00004
Po29 -0.00004 0.00034 0.00040
Po30 -0.00006 0.00016 0.00006
Po31 -0.00064 0.00014 -0.00006
Po32 -0.00001 -0.00040 0.00028
Po33 0.00006 -0.00017 -0.00043
Po34 -0.00022 0.00006 -0.00011
Po35 0.00012 -0.00004 0.00021
Po36 0.00021 0.00043 -0.00009

Po13 moved by 0.01500 -0.00006 -0.00023; energy -685347.284933
K1 -0.00034 0.00017 -0.00018
K2 -0.00040 -0.00008 -0.00031
K3 -0.00021 0.00028 0.00000
K4 0.00027 -0.00016 0.00021
K5 -0.00011 -0.00105 -0.00281
K6 0.00200 -0.00105 0.00086
K7 -0.00012 -0.00002 -0.00006
K8 0.00034 0.00013 0.00009
K9 0.00927 -0.00287 -0.00547
K10 0.00010 -0.00031 0.00033
K11 -0.00006 -0.00015 -0.00009
K12 -0.00021 -0.00034 0.00017
As1 -0.00013 -0.00065 -0.00070
As2 0.00007 0.00067 -0.00028
As3 0.00026 -0.00006 0.00004
As4 0.00024 0.00272 -0.00165
As5 -0.00003 -0.00025 0.00043
As6 0.00010 0.00055 0.00034
As7 0.00092 0.00024 0.00010
As8 -0.00019 -0.00001 -0.00003
As9 0.00019 0.00014 0.00010
As10 -0.00404 -0.00035 0.00169
As11 0.02970 0.03990 0.00973
As12 -0.00109 -0.00030 0.00002
Po1 -0.00005 0.00021 0.00043
Po2 0.00042 -0.00002 -0.00003
Po3 -0.00005 0.00046 -0.00022
Po4 0.00006 -0.00036 -0.00003
Po5 -0.00066 0.00006 -0.00058
Po6 0.00030 -0.00074 0.00105
Po7 -0.00033 -0.00056 -0.00047
Po8 0.00366 -0.00111 0.00160
Po9 0.00013 0.00001 -0.00010
Po10 -0.00009 -0.00054 0.00020
Po11 -0.00095 -0.00077 0.00068
Po12 -0.00062 0.00005 0.00016
Po13 -0.04890 -0.02745 -0.00694
Po14 -0.00008 -0.00034 -0.00051
Po15 0.00015 0.00035 0.00030
Po16 0.00019 0.00021 0.00009
Po17 0.00062 0.00095 -0.00071
Po18 -0.00020 0.00011 -0.00010
Po19 0.00011 -0.00017 0.00025
Po20 0.00001 0.00052 -0.00077
Po21 0.00020 0.00018 -0.00036
Po22 -0.00044 0.00027 -0.00051
Po23 -0.00009 -0.00009 -0.00004
Po24 -0.00013 0.00003 0.00007
Po25 -0.00027 -0.00017 0.00012
Po26 0.00015 -0.00165 -0.00091
Po27 0.00004 0.00013 0.00046
Po28 -0.00008 -0.00035 -0.00011
Po29 0.00116 -0.00368 0.00036
Po30 -0.00024 -0.00040 0.00071
Po31 0.00027 0.00063 -0.00016
Po32 0.00004 -0.00039 0.00033
Po33 0.00543 -0.00276 0.00001
Po34 0.00403 -0.00025 0.00298
Po35 -0.00004 -0.00013 0.00006
Po36 -0.00024 0.00060 0.00014

Po13 moved by -0.01500 0.00006 0.00023; energy -685347.284913
K1 -0.00033 0.00019 -0.00020
K2 0.00021 0.00011 -0.00018
K3 0.00009 -0.00011 0.00011
K4 -0.00007 -0.00040 -0.00008
K5 0.00010 0.00087 0.00246
K6 -0.00218 0.00090 -0.00105
K7 0.00007 -0.00009 0.00015
K8 0.00029 0.00002 -0.00002
K9 -0.00923 0.00307 0.00577
K10 0.00019 -0.00020 0.00012
K11 -0.00005 -0.00002 0.00002
K12 0.00048 0.00076 0.00023
As1 -0.00033 -0.00076 -0.00069
As2 -0.00031 0.00004 -0.00006
As3 0.00025 -0.00019 -0.00010
As4 0.00003 -0.00220 0.00272
As5 0.00038 0.00048 0.00007
As6 -0.00011 0.00061 0.00023
As7 0.00045 0.00016 0.00064
As8 -0.00006 -0.00003 -0.00008
As9 0.00001 0.00009 0.00012
As10 0.00390 0.00011 -0.00244
As11 -0.02915 -0.03939 -0.01002
As12 -0.00079 -0.00009 -0.00011
Po1 -0.00010 0.00023 0.00037
Po2 0.00027 0.00012 -0.00016
Po3 0.00004 0.00018 -0.00001
Po4 -0.00026 -0.00021 -0.00026
Po5 0.00061 0.00033 0.00040
Po6 0.00005 0.00128 -0.00071
Po7 -0.00030 -0.00100 0.00000
Po8 -0.00310 0.00104 -0.00314
Po9 -0.00013 0.00032 0.00011
Po10 -0.00064 0.00004 0.00036
Po11 0.00120 0.00072 -0.00039
Po12 -0.00024 -0.00033 -0.00025
Po13 0.04872 0.02715 0.00703
Po14 0.00031 -0.00021 -0.00070
Po15 0.00017 -0.00091 0.00011
Po16 -0.00017 0.00014 0.00008
Po17 -0.00014 -0.00102 0.00063
Po18 0.00038 -0.00026 0.00028
Po19 0.00028 0.00048 -0.00033
Po20 0.00012 0.00029 0.00030
Po21 -0.00011 -0.00041 0.00094
Po22 0.00035 -0.00024 0.00031
Po23 -0.00019 -0.00005 0.00000
Po24 0.00000 0.00035 0.00031
Po25 -0.00017 0.00005 -0.00044
Po26 -0.00037 0.00105 0.00083
Po27 0.00014 0.00012 -0.00037
Po28 -0.00037 -0.00018 0.00028
Po29 -0.00082 0.00346 -0.00040
Po30 0.00041 0.00021 -0.00044
Po31 -0.00049 0.00024 0.00028
Po32 0.00006 -0.00014 0.00012
Po33 -0.00549 0.00247 0.00040
Po34 -0.00439 0.00059 -0.00317
Po35 -0.00003 -0.00008 0.00025
Po36 0.00058 0.00024 -0.00021

Po13 moved by 0.00286 0.01472 -0.00015; energy -685347.284446
K1 -0.00052 0.00014 -0.00028
K2 -0.00107 0.00026 -0.00033
K3 0.00027 0.00013 0.00003
K4 0.00047 -0.00085 -0.00095
K5 -0.00091 0.00116 0.00380
K6 -0.00059 -0.00019 0.00053
K7 -0.00007 0.00012 0.00024
K8 0.00018 0.00012 0.00015
K9 -0.00082 -0.00055 0.00129
K10 0.00028 -0.00029 -0.00016
K11 0.00046 0.00050 0.00004
K12 -0.00065 -0.00011 0.00008
As1 -0.00010 -0.00051 -0.00089
As2 -0.00003 0.00054 -0.00014
As3 -0.00010 -0.00004 -0.00036
As4 0.00180 0.00355 -0.00045
As5 -0.00072 0.00098 0.00117
As6 -0.00012 0.00054 0.00022
As7 0.00051 0.00055 0.00019
As8 -0.00036 -0.00008 -0.00015
As9 0.00028 0.00046 0.00000
As10 0.00198 0.00519 0.00176
As11 0.04252 0.07057 0.02106
As12 -0.00042 -0.00083 -0.00034
Po1 -0.00009 0.00024 0.00055
Po2 0.00034 0.00013 -0.00020
Po3 0.00019 0.00028 0.00006
Po4 0.00007 -0.00028 0.00022
Po5 -0.00079 0.00030 -0.00068
Po6 0.00012 -0.00047 0.00147
Po7 -0.00044 -0.00054 -0.00009
Po8 -0.00125 0.00574 -0.00480
Po9 -0.00006 -0.00001 -0.00003
Po10 -0.00003 -0.00062 0.00004
Po11 0.00039 0.00018 -0.00020
Po12 0.00147 -0.00227 0.00138
Po13 -0.03792 -0.10326 -0.01459
Po14 0.00072 -0.00070 0.00015
Po15 -0.00006 -0.00095 0.00094
Po16 -0.00024 0.00015 -0.00005
Po17 0.00256 -0.00238 -0.00386
Po18 -0.00059 0.00087 -0.00039
Po19 0.00030 -0.00107 0.00173
Po20 -0.00003 0.00144 -0.00284
Po21 -0.00121 0.00300 -0.00124
Po22 -0.00026 0.00012 0.00019
Po23 -0.00009 -0.00007 0.00005
Po24 -0.00015 0.00048 -0.00008
Po25 -0.00041 -0.00065 0.00175
Po26 -0.00134 0.00101 0.00227
Po27 0.00072 -0.00041 0.00048
Po28 0.00000 -0.00047 -0.00012
Po29 -0.00319 0.00484 0.00163
Po30 -0.00041 0.00061 -0.00034
Po31 0.00006 -0.00002 -0.00025
Po32 0.00010 -0.00002 -0.00018
Po33 -0.00253 0.01666 -0.01165
Po34 0.00183 -0.00329 0.00195
Po35 0.00013 -0.00011 0.00010
Po36 -0.00016 0.00021 0.00012

Po13 moved by -0.00286 -0.01472 0.00015; energy -685347.284527
K1 -0.00015 0.00022 -0.00010
K2 0.00087 -0.00023 -0.00017
K3 -0.00039 0.00005 0.00008
K4 -0.00027 0.00029 0.00108
K5 0.00098 -0.00138 -0.00428
K6 0.00032 0.00008 -0.00076
K7 0.00002 -0.00024 -0.00014
K8 0.00044 0.00003 -0.00008
K9 0.00131 0.00059 -0.00129
K10 0.00000 -0.00021 0.00062
K11 -0.00058 -0.00067 -0.00011
K12 0.00091 0.00054 0.00031
As1 -0.00036 -0.00089 -0.00050
As2 -0.00019 0.00017 -0.00019
As3 0.00061 -0.00021 0.00029
As4 -0.00159 -0.00307 0.00159
As5 0.00109 -0.00077 -0.00070
As6 0.00012 0.00063 0.00035
As7 0.00085 -0.00014 0.00055
As8 0.00012 0.00004 0.00004
As9 -0.00009 -0.00023 0.00021
As10 -0.00199 -0.00527 -0.00246
As11 -0.03990 -0.06792 -0.02029
As12 -0.00146 0.00043 0.00026
Po1 -0.00006 0.00020 0.00025
Po2 0.00035 -0.00002 0.00001
Po3 -0.00020 0.00036 -0.00028
Po4 -0.00026 -0.00030 -0.00050
Po5 0.00072 0.00010 0.00048
Po6 0.00021 0.00104 -0.00115
Po7 -0.00020 -0.00100 -0.00038
Po8 0.00181 -0.00596 0.00359
Po9 0.00008 0.00033 0.00003
Po10 -0.00069 0.00011 0.00052
Po11 -0.00020 -0.00028 0.00051
Po12 -0.00232 0.00200 -0.00146
Po13 0.03546 0.10040 0.01436
Po14 -0.00048 0.00014 -0.00136
Po15 0.00039 0.00040 -0.00052
Po16 0.00026 0.00019 0.00022
Po17 -0.00205 0.00231 0.00376
Po18 0.00077 -0.00102 0.00056
Po19 0.00009 0.00138 -0.00179
Po20 0.00016 -0.00065 0.00239
Po21 0.00129 -0.00323 0.00180
Po22 0.00016 -0.00009 -0.00039
Po23 -0.00019 -0.00007 -0.00010
Po24 0.00003 -0.00009 0.00046
Po25 -0.00003 0.00054 -0.00208
Po26 0.00111 -0.00156 -0.00229
Po27 -0.00054 0.00066 -0.00038
Po28 -0.00045 -0.00005 0.00030
Po29 0.00345 -0.00495 -0.00165
Po30 0.00057 -0.00080 0.00060
Po31 -0.00029 0.00089 0.00039
Po32 0.00000 -0.00050 0.00062
Po33 0.00235 -0.01635 0.01130
Po34 -0.00221 0.00353 -0.00216
Po35 -0.00021 -0.00011 0.00022
Po36 0.00049 0.00062 -0.00019

Po13 moved by 0.00065 0.00610 0.01369; energy -685347.284687
K1 -0.00018 0.00026 -0.00010
K2 0.00075 -0.00003 -0.00005
K3 -0.00039 -0.00050 0.00011
K4 -0.00019 0.00017 0.00086
K5 -0.00274 0.00577 0.00897
K6 0.00063 -0.00035 -0.00004
K7 0.00005 -0.00017 -0.00019
K8 0.00039 -0.00008 -0.00021
K9 -0.00658 0.00218 0.00271
K10 0.00032 -0.00029 -0.00009
K11 -0.00093 -0.00072 -0.00010
K12 0.00009 -0.00003 0.00045
As1 -0.00025 -0.00072 -0.00053
As2 0.00040 0.00078 0.00016
As3 0.00036 -0.00025 0.00048
As4 -0.00049 -0.00077 -0.00299
As5 0.00083 -0.00105 -0.00046
As6 -0.00014 0.00031 0.00017
As7 0.00040 -0.00001 0.00069
As8 0.00004 0.00018 -0.00006
As9 0.00005 -0.00032 -0.00015
As10 0.00414 0.00668 0.00089
As11 0.02126 0.04098 0.01523
As12 -0.00115 0.00048 -0.00025
Po1 -0.00025 0.00014 0.00043
Po2 0.00029 0.00001 -0.00005
Po3 0.00005 -0.00002 0.00007
Po4 0.00014 -0.00007 -0.00001
Po5 -0.00049 0.00023 -0.00081
Po6 -0.00015 0.00227 -0.00210
Po7 -0.00019 -0.00099 -0.00030
Po8 0.00420 -0.00393 0.02529
Po9 -0.00032 0.00066 0.00049
Po10 -0.00048 0.00018 0.00048
Po11 0.00063 0.00049 0.00037
Po12 -0.00187 0.00045 -0.00079
Po13 -0.02150 -0.05395 -0.06418
Po14 -0.00053 0.00103 -0.00128
Po15 0.00031 -0.00003 -0.00019
Po16 0.00033 0.00053 0.00019
Po17 -0.00096 0.00088 0.00239
Po18 0.00110 -0.00169 0.00110
Po19 0.00031 0.00119 -0.00215
Po20 -0.00005 -0.00143 0.00319
Po21 0.00066 -0.00264 0.00290
Po22 0.00025 -0.00011 -0.00010
Po23 -0.00028 -0.00029 -0.00006
Po24 -0.00021 -0.00007 -0.00035
Po25 0.00008 0.00056 -0.00250
Po26 -0.00125 0.00217 0.00370
Po27 -0.00084 0.00094 -0.00045
Po28 -0.00025 -0.00042 0.00004
Po29 0.00108 0.00149 -0.00188
Po30 -0.00034 0.00096 -0.00036
Po31 -0.00042 0.00087 0.00112
Po32 0.00010 -0.00023 0.00011
Po33 0.00058 -0.00162 0.00616
Po34 0.00371 -0.00029 0.00411
Po35 -0.00002 -0.00009 -0.00003
Po36 -0.00008 0.00033 -0.00007

Po13 moved by -0.00065 -0.00610 -0.01369; energy -685347.284669
K1 -0.00049 0.00010 -0.00028
K2 -0.00094 0.00006 -0.00045
K3 0.00027 0.00068 0.00000
K4 0.00039 -0.00073 -0.00074
K5 0.00289 -0.00623 -0.00980
K6 -0.00090 0.00024 -0.00019
K7 -0.00011 0.00006 0.00028
K8 0.00023 0.00022 0.00028
K9 0.00692 -0.00211 -0.00268
K10 -0.00003 -0.00021 0.00055
K11 0.00082 0.00055 0.00002
K12 0.00020 0.00047 -0.00005
As1 -0.00021 -0.00068 -0.00086
As2 -0.00064 -0.00008 -0.00050
As3 0.00015 0.00000 -0.00054
As4 0.00073 0.00133 0.00397
As5 -0.00047 0.00127 0.00095
As6 0.00013 0.00086 0.00040
As7 0.00096 0.00041 0.00005
As8 -0.00028 -0.00022 -0.00005
As9 0.00014 0.00056 0.00037
As10 -0.00415 -0.00676 -0.00163
As11 -0.01996 -0.04008 -0.01564
As12 -0.00072 -0.00087 0.00017
Po1 0.00010 0.00030 0.00037
Po2 0.00040 0.00010 -0.00014
Po3 -0.00006 0.00066 -0.00029
Po4 -0.00033 -0.00050 -0.00027
Po5 0.00044 0.00016 0.00062
Po6 0.00050 -0.00173 0.00243
Po7 -0.00045 -0.00056 -0.00016
Po8 -0.00357 0.00337 -0.02563
Po9 0.00032 -0.00034 -0.00049
Po10 -0.00024 -0.00068 0.00008
Po11 -0.00043 -0.00058 -0.00004
Po12 0.00102 -0.00075 0.00071
Po13 0.02009 0.05376 0.06407
Po14 0.00077 -0.00159 0.00007
Po15 0.00002 -0.00051 0.00061
Po16 -0.00031 -0.00020 -0.00002
Po17 0.00145 -0.00093 -0.00246
Po18 -0.00092 0.00156 -0.00094
Po19 0.00007 -0.00088 0.00210
Po20 0.00018 0.00224 -0.00367
Po21 -0.00058 0.00242 -0.00235
Po22 -0.00034 0.00014 -0.00010
Po23 0.00000 0.00015 0.00002
Po24 0.00009 0.00045 0.00074
Po25 -0.00052 -0.00068 0.00218
Po26 0.00103 -0.00268 -0.00373
Po27 0.00102 -0.00069 0.00055
Po28 -0.00020 -0.00011 0.00014
Po29 -0.00076 -0.00171 0.00182
Po30 0.00050 -0.00115 0.00063
Po31 0.00020 -0.00001 -0.00099
Po32 -0.00001 -0.00030 0.00033
Po33 -0.00068 0.00142 -0.00585
Po34 -0.00407 0.00063 -0.00430
Po35 -0.00006 -0.00013 0.00034
Po36 0.00042 0.00050 0.00000

Po14 moved by 0.01500 -0.00006 -0.00023; energy -685347.284956
K1 -0.00026 0.00019 -0.00015
K2 -0.00007 0.00021 -0.00021
K3 -0.00046 -0.00016 0.00002
K4 -0.00004 -0.00022 -0.00010
K5 0.00407 -0.00253 0.00218
K6 -0.00098 -0.00057 -0.00193
K7 0.00006 -0.00013 0.00001
K8 0.00903 -0.00150 -0.00613
K9 0.00010 0.00037 0.00011
K10 0.00010 -0.00029 0.00027
K11 -0.00059 -0.00088 -0.00015
K12 0.00011 -0.00010 0.00033
As1 -0.00383 -0.00165 0.00152
As2 0.00021 0.00027 -0.00017
As3 0.00007 0.00013 0.00003
As4 0.00142 0.00030 -0.00102
As5 0.00106 0.00002 -0.00064
As6 0.02416 0.03675 0.00822
As7 0.00086 0.00042 0.00012
As8 -0.00016 0.00001 0.00004
As9 -0.00001 0.00009 -0.00009
As10 -0.00008 -0.00005 -0.00051
As11 0.00028 -0.00031 -0.00016
As12 -0.00120 -0.00039 0.00055
Po1 -0.00018 -0.00103 -0.00016
Po2 0.00031 0.00007 -0.00012
Po3 0.00001 0.00044 0.00019
Po4 -0.00058 -0.00074 0.00000
Po5 -0.00015 0.00000 -0.00027
Po6 -0.00019 -0.00020 0.00137
Po7 -0.00018 -0.00079 -0.00030
Po8 0.00005 -0.00041 0.00000
Po9 -0.00003 0.00012 -0.00020
Po10 -0.00058 -0.00043 0.00056
Po11 -0.00032 -0.00021 0.00005
Po12 0.00004 -0.00092 0.00062
Po13 -0.00030 0.00112 -0.00059
Po14 -0.04211 -0.02294 -0.00813
Po15 -0.00017 -0.00001 0.00027
Po16 0.00083 0.00049 -0.00064
Po17 -0.00002 0.00055 -0.00037
Po18 0.00386 0.00168 0.00005
Po19 0.00037 -0.00047 0.00092
Po20 -0.00001 0.00141 -0.00172
Po21 -0.00081 0.00088 -0.00047
Po22 0.00216 -0.00414 0.00007
Po23 0.00060 -0.00010 -0.00079
Po24 0.00002 0.00019 0.00026
Po25 -0.00038 -0.00032 0.00084
Po26 -0.00010 -0.00040 0.00011
Po27 0.00123 -0.00533 0.00266
Po28 -0.00073 -0.00006 -0.00037
Po29 -0.00050 0.00065 -0.00005
Po30 0.00016 -0.00016 0.00004
Po31 0.00009 0.00097 0.00013
Po32 0.00010 -0.00051 0.00043
Po33 0.00003 -0.00044 0.00027
Po34 -0.00014 0.00016 -0.00023
Po35 0.00366 0.00022 0.00342
Po36 0.00017 0.00065 0.00001

Po14 moved by -0.01500 0.00006 0.00023; energy -685347.284991
K1 -0.00040 0.00017 -0.00022
K2 -0.00012 -0.00018 -0.00029
K3 0.00035 0.00034 0.00009
K4 0.00025 -0.00034 0.00023
K5 -0.00415 0.00243 -0.00269
K6 0.00075 0.00043 0.00162
K7 -0.00012 0.00002 0.00008
K8 -0.00806 0.00159 0.00591
K9 0.00035 -0.00031 -0.00008
K10 0.00019 -0.00021 0.00019
K11 0.00047 0.00070 0.00007
K12 0.00017 0.00054 0.00006
As1 0.00342 0.00028 -0.00295
As2 -0.00045 0.00043 -0.00017
As3 0.00045 -0.00038 -0.00009
As4 -0.00121 0.00025 0.00211
As5 -0.00074 0.00018 0.00115
As6 -0.02433 -0.03635 -0.00800
As7 0.00048 -0.00002 0.00061
As8 -0.00008 -0.00005 -0.00014
As9 0.00021 0.00015 0.00032
As10 -0.00001 -0.00017 -0.00023
As11 -0.00011 -0.00027 -0.00059
As12 -0.00069 -0.00003 -0.00062
Po1 0.00003 0.00147 0.00098
Po2 0.00038 0.00004 -0.00007
Po3 -0.00003 0.00020 -0.00040
Po4 0.00038 0.00015 -0.00027
Po5 0.00010 0.00039 0.00008
Po6 0.00052 0.00079 -0.00105
Po7 -0.00047 -0.00076 -0.00017
Po8 0.00057 0.00028 -0.00135
Po9 0.00003 0.00021 0.00021
Po10 -0.00014 -0.00008 -0.00001
Po11 0.00054 0.00013 0.00027
Po12 -0.00089 0.00060 -0.00070
Po13 0.00011 -0.00014 0.00137
Po14 0.04222 0.02330 0.00764
Po15 0.00050 -0.00053 0.00015
Po16 -0.00082 -0.00014 0.00082
Po17 0.00052 -0.00061 0.00029
Po18 -0.00364 -0.00190 0.00020
Po19 0.00002 0.00077 -0.00095
Po20 0.00014 -0.00062 0.00127
Po21 0.00089 -0.00110 0.00105
Po22 -0.00222 0.00413 -0.00029
Po23 -0.00089 -0.00004 0.00075
Po24 -0.00014 0.00019 0.00012
Po25 -0.00006 0.00021 -0.00118
Po26 -0.00011 -0.00022 -0.00021
Po27 -0.00108 0.00562 -0.00259
Po28 0.00027 -0.00046 0.00054
Po29 0.00083 -0.00089 -0.00002
Po30 0.00001 -0.00005 0.00024
Po31 -0.00030 -0.00011 -0.00002
Po32 0.00000 -0.00002 0.00002
Po33 -0.00009 0.00017 0.00010
Po34 -0.00024 0.00012 0.00004
Po35 -0.00372 -0.00051 -0.00311
Po36 0.00017 0.00020 -0.00008

Po14 moved by 0.00286 0.01472 -0.00015; energy -685347.284492
K1 -0.00051 0.00013 -0.00054
K2 0.00000 -0.00028 -0.00013
K3 -0.00034 0.00039 -0.00008
K4 0.00023 -0.00044 -0.00001
K5 -0.00063 0.00001 -0.00011
K6 -0.00086 0.00148 0.00520
K7 -0.00017 0.00003 -0.00001
K8 -0.00011 -0.00026 0.00063
K9 0.00036 -0.00039 -0.00014
K10 0.00032 -0.00016 0.00025
K11 -0.00080 -0.00073 -0.00023
K12 -0.00014 0.00025 0.00024
As1 0.00043 0.00476 0.00224
As2 -0.00026 0.00034 -0.00069
As3 0.00017 -0.00019 -0.00024
As4 0.00044 0.00034 0.00066
As5 0.00121 0.00028 -0.00064
As6 0.03546 0.07303 0.02077
As7 0.00196 0.00054 0.00013
As8 -0.00024 0.00046 -0.00008
As9 0.00084 0.00016 0.00073
As10 0.00029 0.00006 0.00005
As11 -0.00021 -0.00053 -0.00077
As12 -0.00110 0.00013 0.00010
Po1 -0.00128 0.00192 0.00306
Po2 0.00030 0.00006 -0.00013
Po3 -0.00011 0.00045 0.00004
Po4 0.00045 0.00009 -0.00051
Po5 0.00022 0.00000 -0.00023
Po6 0.00051 0.00096 -0.00075
Po7 -0.00043 -0.00049 -0.00044
Po8 0.00045 0.00008 -0.00126
Po9 0.00017 0.00014 0.00013
Po10 0.00013 -0.00052 0.00006
Po11 -0.00008 -0.00009 0.00016
Po12 -0.00180 0.00237 -0.00196
Po13 -0.00018 0.00022 0.00180
Po14 -0.03025 -0.09964 -0.02087
Po15 -0.00012 -0.00029 0.00025
Po16 0.00043 -0.00012 -0.00036
Po17 -0.00046 0.00136 -0.00119
Po18 0.00050 0.01047 -0.00626
Po19 -0.00043 0.00239 -0.00238
Po20 -0.00008 -0.00096 0.00212
Po21 0.00119 -0.00302 0.00227
Po22 -0.00273 0.00418 0.00123
Po23 -0.00115 -0.00005 0.00099
Po24 -0.00031 0.00019 0.00015
Po25 -0.00004 0.00078 -0.00245
Po26 -0.00013 -0.00027 0.00012
Po27 -0.00315 0.00370 -0.00332
Po28 -0.00065 0.00031 -0.00059
Po29 0.00016 -0.00081 -0.00046
Po30 -0.00006 -0.00002 -0.00014
Po31 0.00007 0.00025 -0.00011
Po32 0.00002 -0.00100 0.00143
Po33 0.00006 0.00051 -0.00058
Po34 -0.00017 0.00033 -0.00007
Po35 0.00279 -0.00339 0.00345
Po36 -0.00012 0.00051 -0.00050

Po14 moved by -0.00286 -0.01472 0.00015; energy -685347.284502
K1 -0.00016 0.00023 0.00016
K2 -0.00019 0.00031 -0.00037
K3 0.00024 -0.00021 0.00020
K4 -0.00003 -0.00013 0.00013
K5 0.00067 -0.00022 -0.00031
K6 0.00058 -0.00157 -0.00533
K7 0.00011 -0.00014 0.00011
K8 0.00069 0.00042 -0.00053
K9 0.00009 0.00046 0.00016
K10 -0.00003 -0.00034 0.00021
K11 0.00070 0.00057 0.00017
K12 0.00043 0.00019 0.00016
As1 -0.00094 -0.00631 -0.00372
As2 0.00002 0.00036 0.00035
As3 0.00033 -0.00006 0.00017
As4 -0.00017 0.00021 0.00040
As5 -0.00086 -0.00006 0.00113
As6 -0.03775 -0.07555 -0.02194
As7 -0.00054 -0.00013 0.00061
As8 0.00000 -0.00050 -0.00002
As9 -0.00065 0.00007 -0.00052
As10 -0.00039 -0.00028 -0.00080
As11 0.00038 -0.00006 0.00003
As12 -0.00077 -0.00057 -0.00016
Po1 0.00116 -0.00155 -0.00231
Po2 0.00038 0.00004 -0.00007
Po3 0.00010 0.00020 -0.00024
Po4 -0.00062 -0.00065 0.00021
Po5 -0.00027 0.00040 0.00005
Po6 -0.00016 -0.00040 0.00106
Po7 -0.00020 -0.00106 -0.00003
Po8 0.00017 -0.00021 -0.00009
Po9 -0.00015 0.00019 -0.00012
Po10 -0.00082 0.00000 0.00051
Po11 0.00029 0.00001 0.00015
Po12 0.00093 -0.00265 0.00186
Po13 -0.00002 0.00078 -0.00103
Po14 0.03257 0.10346 0.02096
Po15 0.00045 -0.00025 0.00018
Po16 -0.00043 0.00047 0.00055
Po17 0.00090 -0.00136 0.00107
Po18 -0.00020 -0.01119 0.00692
Po19 0.00081 -0.00205 0.00228
Po20 0.00021 0.00176 -0.00258
Po21 -0.00110 0.00276 -0.00168
Po22 0.00269 -0.00422 -0.00146
Po23 0.00087 -0.00008 -0.00102
Po24 0.00018 0.00019 0.00024
Po25 -0.00040 -0.00088 0.00210
Po26 -0.00008 -0.00034 -0.00021
Po27 0.00338 -0.00347 0.00349
Po28 0.00021 -0.00085 0.00078
Po29 0.00017 0.00058 0.00041
Po30 0.00022 -0.00019 0.00043
Po31 -0.00029 0.00063 0.00023
Po32 0.00008 0.00050 -0.00100
Po33 -0.00013 -0.00077 0.00094
Po34 -0.00021 -0.00005 -0.00011
Po35 -0.00287 0.00323 -0.00315
Po36 0.00046 0.00032 0.00043

Po14 moved by 0.00065 0.00610 0.01369; energy -685347.284768
K1 -0.00022 0.00024 -0.00068
K2 0.00019 -0.00018 -0.00004
K3 -0.00020 -0.00003 0.00013
K4 -0.00009 -0.00023 -0.00018
K5 0.00108 -0.00099 0.00028
K6 -0.00214 0.00668 0.01311
K7 0.00004 -0.00003 0.00018
K8 -0.00587 0.00116 0.00351
K9 0.00019 0.00030 0.00005
K10 0.00011 -0.00026 0.00024
K11 -0.00060 -0.00058 0.00015
K12 0.00008 0.00016 0.00031
As1 0.00429 0.00620 0.00030
As2 0.00017 0.00042 -0.00020
As3 0.00025 0.00009 -0.00004
As4 -0.00047 0.00038 0.00092
As5 0.00019 0.00015 0.00072
As6 0.01995 0.04610 0.01848
As7 0.00059 -0.00039 0.00067
As8 -0.00023 -0.00024 0.00004
As9 0.00002 0.00006 -0.00001
As10 -0.00028 -0.00003 -0.00054
As11 0.00020 -0.00040 -0.00035
As12 -0.00088 -0.00225 0.00013
Po1 -0.00146 0.00408 0.00455
Po2 0.00031 0.00030 -0.00015
Po3 -0.00001 0.00062 0.00002
Po4 0.00099 0.00071 -0.00050
Po5 -0.00012 0.00000 -0.00016
Po6 0.00009 -0.00012 0.00078
Po7 -0.00034 -0.00082 -0.00017
Po8 0.00020 0.00022 -0.00096
Po9 -0.00014 0.00004 -0.00027
Po10 -0.00057 -0.00030 0.00044
Po11 -0.00021 -0.00018 0.00025
Po12 0.00072 -0.00214 0.00153
Po13 -0.00005 0.00104 0.00002
Po14 -0.01880 -0.05898 -0.05485
Po15 -0.00003 -0.00019 0.00060
Po16 -0.00043 -0.00043 -0.00015
Po17 0.00002 0.00052 -0.00018
Po18 0.00066 0.00068 0.00558
Po19 0.00069 -0.00060 0.00206
Po20 0.00019 0.00104 -0.00192
Po21 -0.00132 0.00138 -0.00011
Po22 -0.00079 0.00177 -0.00085
Po23 0.00058 -0.00001 -0.00091
Po24 -0.00006 0.00025 0.00036
Po25 -0.00044 -0.00094 0.00190
Po26 -0.00010 -0.00042 -0.00004
Po27 0.00126 -0.00341 0.00031
Po28 -0.00065 -0.00003 -0.00040
Po29 -0.00015 0.00036 0.00078
Po30 0.00002 0.00012 -0.00017
Po31 -0.00021 -0.00005 -0.00006
Po32 0.00014 -0.00093 0.00185
Po33 0.00011 -0.00088 0.00064
Po34 -0.00027 0.00031 -0.00022
Po35 0.00382 0.00025 0.00400
Po36 -0.00003 0.00043 -0.00078

Po14 moved by -0.00065 -0.00610 -0.01369; energy -685347.284687
K1 -0.00045 0.00012 0.00031
K2 -0.00038 0.00021 -0.00046
K3 0.00007 0.00021 -0.00002
K4 0.00029 -0.00033 0.00031
K5 -0.00102 0.00078 -0.00067
K6 0.00180 -0.00646 -0.01275
K7 -0.00010 -0.00008 -0.00010
K8 0.00661 -0.00100 -0.00346
K9 0.00025 -0.00024 -0.00003
K10 0.00018 -0.00024 0.00022
K11 0.00049 0.00040 -0.00022
K12 0.00020 0.00028 0.00009
As1 -0.00482 -0.00773 -0.00171
As2 -0.00041 0.00028 -0.00015
As3 0.00025 -0.00035 -0.00003
As4 0.00072 0.00017 0.00013
As5 0.00017 0.00006 -0.00024
As6 -0.02111 -0.04676 -0.01836
As7 0.00077 0.00079 0.00007
As8 -0.00002 0.00020 -0.00014
As9 0.00018 0.00018 0.00022
As10 0.00017 -0.00018 -0.00021
As11 -0.00003 -0.00018 -0.00039
As12 -0.00102 0.00187 -0.00018
Po1 0.00131 -0.00376 -0.00381
Po2 0.00038 -0.00020 -0.00004
Po3 0.00000 0.00002 -0.00023
Po4 -0.00117 -0.00128 0.00021
Po5 0.00007 0.00040 -0.00003
Po6 0.00025 0.00068 -0.00046
Po7 -0.00030 -0.00072 -0.00030
Po8 0.00042 -0.00035 -0.00038
Po9 0.00014 0.00029 0.00028
Po10 -0.00015 -0.00020 0.00013
Po11 0.00042 0.00010 0.00005
Po12 -0.00158 0.00185 -0.00161
Po13 -0.00015 -0.00004 0.00074
Po14 0.02021 0.06032 0.05363
Po15 0.00036 -0.00036 -0.00018
Po16 0.00045 0.00075 0.00033
Po17 0.00046 -0.00058 0.00012
Po18 -0.00046 -0.00087 -0.00535
Po19 -0.00031 0.00093 -0.00219
Po20 -0.00006 -0.00023 0.00146
Po21 0.00142 -0.00159 0.00065
Po22 0.00071 -0.00175 0.00066
Po23 -0.00087 -0.00013 0.00086
Po24 -0.00006 0.00014 0.00002
Po25 -0.00001 0.00084 -0.00224
Po26 -0.00011 -0.00019 -0.00005
Po27 -0.00108 0.00361 -0.00019
Po28 0.00019 -0.00050 0.00057
Po29 0.00048 -0.00059 -0.00082
Po30 0.00014 -0.00033 0.00045
Po31 -0.00001 0.00092 0.00019
Po32 -0.00004 0.00040 -0.00142
Po33 -0.00018 0.00061 -0.00027
Po34 -0.00011 -0.00002 0.00003
Po35 -0.00395 -0.00055 -0.00372
Po36 0.00036 0.00040 0.00071

Po15 moved by 0.01500 -0.00006 -0.00023; energy -685347.284974
K1 -0.00048 0.00012 -0.00050
K2 0.00011 -0.00026 -0.00035
K3 -0.00022 0.00056 0.00014
K4 0.00005 -0.00044 -0.00013
K5 0.00539 0.00594 -0.00186
K6 -0.00017 -0.00009 -0.00001
K7 -0.00004 -0.00010 0.00004
K8 0.00775 -0.00045 0.00236
K9 0.00017 -0.00071 -0.00011
K10 0.00006 -0.00010 0.00027
K11 -0.00011 -0.00048 -0.00015
K12 0.00038 0.00022 0.00030
As1 -0.00027 -0.00030 -0.00088
As2 0.00044 0.00034 -0.00013
As3 -0.00003 0.00007 0.00003
As4 -0.00230 0.00149 -0.00056
As5 0.00208 -0.00045 0.00175
As6 0.00277 0.00071 0.00102
As7 0.00055 -0.00010 0.00014
As8 -0.00005 -0.00059 -0.00024
As9 0.00011 0.00008 0.00036
As10 -0.00038 -0.00056 -0.00084
As11 0.00005 -0.00057 -0.00038
As12 -0.00086 -0.00015 -0.00010
Po1 -0.00018 0.00080 -0.00042
Po2 0.00069 0.00004 -0.00105
Po3 0.00159 0.00019 -0.00546
Po4 0.00051 -0.00109 0.00043
Po5 -0.00026 -0.00019 -0.00134
Po6 -0.00040 0.00038 0.00055
Po7 -0.00044 -0.00227 0.00149
Po8 0.00048 -0.00025 -0.00094
Po9 0.00171 0.00089 -0.00167
Po10 0.00036 -0.00061 0.00001
Po11 0.00428 -0.00242 -0.00298
Po12 -0.00027 -0.00020 0.00088
Po13 -0.00012 0.00027 0.00065
Po14 -0.00023 -0.00051 -0.00071
Po15 -0.03762 0.00110 0.00650
Po16 0.00119 0.00023 0.00287
Po17 0.00027 0.00029 0.00017
Po18 -0.00055 -0.00019 0.00027
Po19 0.00019 -0.00001 0.00000
Po20 -0.00007 0.00025 0.00016
Po21 0.00002 0.00008 -0.00014
Po22 0.00055 -0.00007 0.00025
Po23 0.00038 0.00057 0.00066
Po24 0.00417 0.00020 0.00015
Po25 -0.00010 -0.00010 -0.00036
Po26 -0.00060 0.00208 -0.00191
Po27 -0.00010 0.00011 0.00004
Po28 -0.00194 0.00034 0.00077
Po29 0.00021 -0.00023 0.00024
Po30 0.00231 -0.00292 0.00184
Po31 0.00384 -0.00016 0.00081
Po32 -0.00009 -0.00099 0.00156
Po33 0.00000 -0.00004 0.00000
Po34 -0.00044 0.00072 0.00007
Po35 0.00531 -0.00116 -0.00297
Po36 0.00034 0.00069 -0.00058

Po15 moved by -0.01500 0.00006 0.00023; energy -685347.285034
K1 -0.00020 0.00023 0.00012
K2 -0.00030 0.00029 -0.00014
K3 0.00010 -0.00039 -0.00004
K4 0.00015 -0.00012 0.00025
K5 -0.00516 -0.00593 0.00138
K6 -0.00010 -0.00002 -0.00023
K7 -0.00002 -0.00001 0.00005
K8 -0.00751 0.00064 -0.00242
K9 0.00028 0.00079 0.00014
K10 0.00023 -0.00040 0.00020
K11 -0.00001 0.00030 0.00008
K12 -0.00009 0.00023 0.00010
As1 -0.00016 -0.00112 -0.00048
As2 -0.00067 0.00036 -0.00021
As3 0.00055 -0.00032 -0.00007
As4 0.00259 -0.00094 0.00166
As5 -0.00172 0.00070 -0.00122
As6 -0.00269 0.00046 -0.00048
As7 0.00082 0.00051 0.00061
As8 -0.00021 0.00054 0.00012
As9 0.00008 0.00015 -0.00014
As10 0.00027 0.00033 0.00008
As11 0.00012 -0.00001 -0.00036
As12 -0.00103 -0.00023 0.00002
Po1 0.00002 -0.00035 0.00120
Po2 0.00001 0.00003 0.00092
Po3 -0.00158 0.00046 0.00519
Po4 -0.00073 0.00056 -0.00072
Po5 0.00022 0.00059 0.00114
Po6 0.00075 0.00022 -0.00020
Po7 -0.00019 0.00071 -0.00197
Po8 0.00013 0.00011 -0.00041
Po9 -0.00175 -0.00056 0.00171
Po10 -0.00106 0.00012 0.00053
Po11 -0.00410 0.00245 0.00343
Po12 -0.00058 -0.00013 -0.00097
Po13 -0.00009 0.00073 0.00011
Po14 0.00045 -0.00005 -0.00050
Po15 0.03773 -0.00182 -0.00579
Po16 -0.00114 0.00009 -0.00263
Po17 0.00022 -0.00037 -0.00025
Po18 0.00073 0.00003 -0.00010
Po19 0.00020 0.00032 -0.00008
Po20 0.00020 0.00056 -0.00065
Po21 0.00006 -0.00031 0.00073
Po22 -0.00066 0.00012 -0.00046
Po23 -0.00067 -0.00070 -0.00071
Po24 -0.00434 0.00019 0.00021
Po25 -0.00034 -0.00002 0.00005
Po26 0.00040 -0.00264 0.00172
Po27 0.00029 0.00016 0.00006
Po28 0.00150 -0.00088 -0.00060
Po29 0.00012 0.00000 -0.00028
Po30 -0.00214 0.00268 -0.00154
Po31 -0.00410 0.00098 -0.00061
Po32 0.00019 0.00047 -0.00111
Po33 -0.00006 -0.00022 0.00039
Po34 0.00006 -0.00042 -0.00026
Po35 -0.00503 0.00075 0.00295
Po36 0.00000 0.00011 0.00050

Po15 moved by 0.00286 0.01472 -0.00015; energy -685347.284987
K1 -0.00051 0.00025 -0.00034
K2 -0.00004 0.00058 -0.00019
K3 0.00072 -0.00006 -0.00054
K4 0.00026 -0.00027 0.00002
K5 0.00705 0.00540 -0.00215
K6 -0.00051 -0.00035 -0.00009
K7 -0.00015 -0.00016 0.00008
K8 0.00118 -0.00089 0.00060
K9 0.00050 -0.00009 0.00001
K10 0.00030 -0.00038 0.00007
K11 -0.00049 0.00124 0.00103
K12 -0.00131 0.00119 -0.00018
As1 0.00027 -0.00043 -0.00083
As2 -0.00086 0.00087 -0.00036
As3 0.00049 -0.00013 -0.00005
As4 0.00224 0.00075 0.00009
As5 -0.00387 -0.00399 -0.00270
As6 -0.00061 0.00094 -0.00025
As7 0.00031 0.00072 -0.00012
As8 -0.00079 0.00011 -0.00177
As9 -0.00034 -0.00024 0.00030
As10 0.00044 0.00031 0.00007
As11 -0.00005 -0.00018 -0.00061
As12 -0.00091 -0.00054 -0.00004
Po1 -0.00033 -0.00023 0.00163
Po2 -0.00067 -0.00092 0.00261
Po3 0.00232 -0.00220 0.00215
Po4 -0.00165 0.00095 0.00249
Po5 -0.00098 -0.00006 0.00157
Po6 0.00018 0.00201 0.00170
Po7 -0.00003 0.00259 -0.00447
Po8 0.00025 0.00070 -0.00004
Po9 -0.00220 -0.00159 0.00386
Po10 0.00013 -0.00060 -0.00007
Po11 -0.00262 0.00428 0.00559
Po12 -0.00022 0.00011 0.00054
Po13 0.00052 -0.00034 0.00102
Po14 0.00031 -0.00039 -0.00052
Po15 -0.00576 -0.03411 0.00361
Po16 0.00119 -0.00022 0.00223
Po17 0.00033 0.00029 0.00010
Po18 -0.00012 0.00070 0.00051
Po19 0.00020 0.00022 0.00021
Po20 0.00027 -0.00030 0.00014
Po21 0.00022 0.00002 -0.00007
Po22 0.00021 -0.00023 -0.00051
Po23 -0.00058 0.00056 0.00017
Po24 0.00123 0.01145 -0.00441
Po25 -0.00018 0.00014 -0.00036
Po26 0.00040 -0.00239 0.00136
Po27 0.00013 -0.00040 -0.00003
Po28 0.00261 -0.00173 -0.00246
Po29 0.00038 0.00014 0.00022
Po30 -0.00262 0.00416 -0.00246
Po31 0.00293 0.01246 -0.00628
Po32 0.00049 0.00056 -0.00209
Po33 -0.00042 -0.00040 -0.00012
Po34 -0.00061 0.00009 -0.00035
Po35 0.00102 0.00056 -0.00036
Po36 0.00039 -0.00049 0.00084

Po15 moved by -0.00286 -0.01472 0.00015; energy -685347.285075
K1 -0.00015 0.00011 -0.00004
K2 -0.00015 -0.00056 -0.00030
K3 -0.00084 0.00024 0.00065
K4 -0.00007 -0.00029 0.00010
K5 -0.00673 -0.00537 0.00164
K6 0.00023 0.00024 -0.00014
K7 0.00010 0.00005 0.00000
K8 -0.00055 0.00105 -0.00052
K9 -0.00005 0.00015 0.00002
K10 -0.00002 -0.00012 0.00039
K11 0.00039 -0.00144 -0.00111
K12 0.00160 -0.00076 0.00058
As1 -0.00073 -0.00098 -0.00056
As2 0.00062 -0.00018 0.00003
As3 0.00002 -0.00013 -0.00001
As4 -0.00201 -0.00018 0.00097
As5 0.00421 0.00425 0.00315
As6 0.00061 0.00023 0.00082
As7 0.00105 -0.00031 0.00086
As8 0.00056 -0.00015 0.00168
As9 0.00054 0.00048 -0.00008
As10 -0.00055 -0.00053 -0.00082
As11 0.00021 -0.00041 -0.00014
As12 -0.00098 0.00015 -0.00003
Po1 0.00018 0.00069 -0.00086
Po2 0.00136 0.00103 -0.00282
Po3 -0.00236 0.00285 -0.00231
Po4 0.00142 -0.00150 -0.00275
Po5 0.00093 0.00047 -0.00176
Po6 0.00016 -0.00147 -0.00142
Po7 -0.00061 -0.00416 0.00403
Po8 0.00038 -0.00083 -0.00131
Po9 0.00222 0.00193 -0.00388
Po10 -0.00086 0.00011 0.00064
Po11 0.00273 -0.00432 -0.00508
Po12 -0.00062 -0.00044 -0.00063
Po13 -0.00072 0.00134 -0.00025
Po14 -0.00008 -0.00017 -0.00069
Po15 0.00603 0.03326 -0.00330
Po16 -0.00114 0.00056 -0.00203
Po17 0.00016 -0.00036 -0.00018
Po18 0.00030 -0.00085 -0.00034
Po19 0.00019 0.00009 -0.00029
Po20 -0.00013 0.00112 -0.00065
Po21 -0.00015 -0.00024 0.00065
Po22 -0.00032 0.00027 0.00032
Po23 0.00027 -0.00069 -0.00024
Po24 -0.00157 -0.01049 0.00439
Po25 -0.00026 -0.00027 0.00007
Po26 -0.00061 0.00181 -0.00150
Po27 0.00005 0.00067 0.00013
Po28 -0.00304 0.00118 0.00259
Po29 -0.00005 -0.00036 -0.00026
Po30 0.00277 -0.00437 0.00273
Po31 -0.00302 -0.01210 0.00693
Po32 -0.00039 -0.00109 0.00255
Po33 0.00036 0.00013 0.00051
Po34 0.00023 0.00020 0.00017
Po35 -0.00108 -0.00084 0.00065
Po36 -0.00005 0.00132 -0.00092

Po15 moved by 0.00065 0.00610 0.01369; energy -685347.284960
K1 -0.00023 0.00008 -0.00024
K2 -0.00004 -0.00028 -0.00043
K3 -0.00058 -0.00013 0.00076
K4 -0.00002 -0.00019 0.00041
K5 0.00120 0.00040 -0.00152
K6 0.00037 -0.00002 0.00003
K7 0.00010 0.00001 0.00008
K8 0.00265 -0.00013 0.00025
K9 0.00005 0.00041 0.00032
K10 -0.00009 -0.00031 0.00032
K11 0.00015 0.00040 -0.00094
K12 0.00091 -0.00012 0.00046
As1 0.00042 -0.00147 0.00072
As2 -0.00088 0.00082 -0.00028
As3 -0.00011 -0.00024 -0.00106
As4 0.00142 0.00041 0.00358
As5 0.00280 -0.00082 0.00146
As6 -0.00193 0.00140 -0.00407
As7 0.00107 0.00000 0.00078
As8 0.00015 -0.00006 -0.00018
As9 0.00001 -0.00001 0.00042
As10 -0.00032 -0.00041 -0.00035
As11 0.00007 -0.00051 -0.00011
As12 -0.00081 -0.00050 0.00002
Po1 0.00050 0.00055 -0.00011
Po2 0.00073 0.00041 -0.00169
Po3 -0.00052 0.00188 0.00138
Po4 -0.00030 -0.00025 -0.00258
Po5 -0.00052 -0.00031 0.00108
Po6 0.00066 0.00231 0.00192
Po7 -0.00064 -0.00125 0.00158
Po8 0.00085 -0.00007 -0.00097
Po9 -0.00401 0.00163 0.00305
Po10 0.00033 -0.00029 -0.00014
Po11 -0.00603 0.00849 0.01426
Po12 -0.00036 0.00006 0.00133
Po13 0.00024 0.00082 -0.00007
Po14 0.00026 -0.00029 -0.00019
Po15 0.00409 -0.01264 -0.04568
Po16 0.00051 0.00025 0.00180
Po17 0.00057 0.00016 -0.00005
Po18 0.00007 0.00051 0.00035
Po19 0.00010 0.00037 0.00007
Po20 0.00006 0.00041 -0.00047
Po21 0.00024 -0.00020 0.00038
Po22 -0.00046 0.00015 -0.00083
Po23 -0.00014 0.00025 0.00008
Po24 0.00014 0.00098 0.00615
Po25 -0.00021 -0.00015 -0.00032
Po26 0.00010 0.00015 -0.00039
Po27 -0.00013 -0.00006 0.00018
Po28 0.00011 -0.00131 0.00178
Po29 0.00023 -0.00004 0.00008
Po30 0.00025 -0.00045 0.00107
Po31 0.00049 -0.00178 0.00729
Po32 -0.00024 -0.00025 0.00111
Po33 0.00001 -0.00019 0.00007
Po34 0.00022 0.00003 -0.00073
Po35 -0.00332 0.00053 0.00860
Po36 -0.00021 0.00090 0.00022

Po15 moved by -0.00065 -0.00610 -0.01369; energy -685347.284920
K1 -0.00044 0.00027 -0.00014
K2 -0.00015 0.00031 -0.00006
K3 0.00045 0.00030 -0.00064
K4 0.00022 -0.00037 -0.00029
K5 -0.00114 -0.00061 0.00110
K6 -0.00065 -0.00009 -0.00026
K7 -0.00015 -0.00011 0.00001
K8 -0.00207 0.00029 -0.00019
K9 0.00041 -0.00033 -0.00029
K10 0.00038 -0.00019 0.00014
K11 -0.00026 -0.00061 0.00086
K12 -0.00061 0.00055 -0.00006
As1 -0.00088 0.00007 -0.00212
As2 0.00065 -0.00013 -0.00006
As3 0.00062 -0.00001 0.00101
As4 -0.00112 0.00016 -0.00240
As5 -0.00239 0.00108 -0.00093
As6 0.00196 -0.00023 0.00471
As7 0.00029 0.00040 -0.00004
As8 -0.00040 0.00002 0.00006
As9 0.00019 0.00025 -0.00021
As10 0.00021 0.00018 -0.00041
As11 0.00009 -0.00008 -0.00063
As12 -0.00108 0.00011 -0.00010
Po1 -0.00066 -0.00010 0.00090
Po2 -0.00003 -0.00034 0.00155
Po3 0.00052 -0.00125 -0.00170
Po4 0.00009 -0.00030 0.00229
Po5 0.00049 0.00071 -0.00129
Po6 -0.00034 -0.00179 -0.00162
Po7 0.00000 -0.00030 -0.00207
Po8 -0.00023 -0.00007 -0.00038
Po9 0.00390 -0.00125 -0.00291
Po10 -0.00104 -0.00020 0.00070
Po11 0.00573 -0.00800 -0.01301
Po12 -0.00048 -0.00040 -0.00139
Po13 -0.00044 0.00019 0.00083
Po14 -0.00004 -0.00027 -0.00102
Po15 -0.00358 0.01178 0.04510
Po16 -0.00049 0.00010 -0.00160
Po17 -0.00008 -0.00024 -0.00004
Po18 0.00010 -0.00067 -0.00017
Po19 0.00029 -0.00007 -0.00015
Po20 0.00008 0.00040 -0.00001
Po21 -0.00017 0.00000 0.00022
Po22 0.00038 -0.00010 0.00063
Po23 -0.00015 -0.00040 -0.00013
Po24 -0.00027 -0.00055 -0.00576
Po25 -0.00023 0.00003 0.00003
Po26 -0.00031 -0.00074 0.00023
Po27 0.00031 0.00034 -0.00008
Po28 -0.00055 0.00079 -0.00166
Po29 0.00010 -0.00020 -0.00013
Po30 -0.00008 0.00021 -0.00075
Po31 -0.00076 0.00246 -0.00704
Po32 0.00034 -0.00028 -0.00065
Po33 -0.00007 -0.00006 0.00032
Po34 -0.00060 0.00025 0.00055
Po35 0.00358 -0.00081 -0.00856
Po36 0.00055 -0.00008 -0.00028

Po16 moved by 0.01500 -0.00006 -0.00023; energy -685347.284832
K1 -0.00117 0.00067 -0.00020
K2 -0.00012 0.00021 -0.00030
K3 0.00040 0.00027 0.00035
K4 0.00039 -0.00073 0.00014
K5 0.00007 -0.00027 -0.00012
K6 0.00036 0.00298 -0.00113
K7 -0.00021 -0.00028 0.00027
K8 0.00011 0.00006 -0.00002
K9 0.00011 -0.00008 0.00005
K10 0.00040 0.00002 -0.00014
K11 0.00011 -0.00010 -0.00013
K12 -0.00021 0.00107 0.00042
As1 -0.00033 -0.00065 -0.00037
As2 -0.00030 0.00035 -0.00049
As3 -0.00010 -0.00023 0.00025
As4 0.00680 -0.00496 0.00574
As5 0.02096 -0.00849 0.02033
As6 -0.00033 0.00020 -0.00033
As7 0.00041 0.00031 0.00027
As8 0.00299 -0.00077 0.00149
As9 -0.00050 0.00058 0.00125
As10 0.00070 0.00024 -0.00047
As11 -0.00007 -0.00031 -0.00033
As12 -0.00085 -0.00052 -0.00010
Po1 0.00002 0.00042 0.00043
Po2 0.00009 -0.00046 0.00004
Po3 0.00038 0.00053 -0.00025
Po4 0.00002 -0.00064 0.00025
Po5 -0.00039 0.00043 0.00009
Po6 -0.00038 0.00031 -0.00048
Po7 -0.00007 -0.00065 -0.00031
Po8 0.00155 -0.00193 -0.00073
Po9 -0.00003 0.00000 -0.00051
Po10 0.00136 -0.00023 -0.00173
Po11 0.00016 0.00027 -0.00039
Po12 0.00555 -0.00414 -0.00457
Po13 0.00008 0.00022 0.00085
Po14 0.00093 0.00001 -0.00124
Po15 0.00130 0.00068 0.00027
Po16 -0.05183 0.01759 -0.01615
Po17 0.00167 -0.00058 -0.00081
Po18 0.00577 0.00068 -0.00402
Po19 0.00023 -0.00067 0.00136
Po20 0.00007 0.00031 -0.00006
Po21 -0.00161 0.00302 -0.00105
Po22 0.00127 -0.00172 -0.00314
Po23 -0.00024 -0.00260 0.00022
Po24 0.00015 -0.00059 0.00030
Po25 -0.00051 0.00002 -0.00025
Po26 -0.00062 0.00050 0.00034
Po27 0.00104 -0.00135 0.00076
Po28 0.00040 -0.00070 0.00009
Po29 0.00096 -0.00041 0.00000
Po30 0.00024 0.00006 0.00033
Po31 0.00308 0.00151 0.00358
Po32 0.00003 -0.00011 0.00000
Po33 -0.00058 0.00018 0.00010
Po34 -0.00019 -0.00003 -0.00019
Po35 0.00019 0.00006 0.00029
Po36 0.00030 0.00040 0.00018

Po16 moved by -0.01500 0.00006 0.00023; energy -685347.284967
K1 0.00051 -0.00031 -0.00016
K2 -0.00007 -0.00019 -0.00019
K3 -0.00052 -0.00010 -0.00024
K4 -0.00019 0.00018 -0.00001
K5 -0.00002 0.00007 -0.00029
K6 -0.00064 -0.00305 0.00088
K7 0.00015 0.00016 -0.00017
K8 0.00051 0.00009 0.00009
K9 0.00033 0.00015 -0.00002
K10 -0.00012 -0.00053 0.00061
K11 -0.00022 -0.00007 0.00006
K12 0.00050 -0.00062 -0.00002
As1 -0.00012 -0.00076 -0.00103
As2 0.00006 0.00035 0.00014
As3 0.00061 -0.00001 -0.00034
As4 -0.00667 0.00560 -0.00484
As5 -0.02129 0.00914 -0.02093
As6 0.00032 0.00095 0.00088
As7 0.00095 0.00009 0.00047
As8 -0.00318 0.00069 -0.00157
As9 0.00068 -0.00033 -0.00101
As10 -0.00083 -0.00049 -0.00029
As11 0.00023 -0.00028 -0.00041
As12 -0.00102 0.00013 0.00003
Po1 -0.00017 0.00002 0.00037
Po2 0.00058 0.00055 -0.00023
Po3 -0.00039 0.00011 0.00003
Po4 -0.00021 0.00007 -0.00053
Po5 0.00033 -0.00003 -0.00027
Po6 0.00075 0.00027 0.00078
Po7 -0.00056 -0.00089 -0.00016
Po8 -0.00092 0.00183 -0.00062
Po9 0.00005 0.00033 0.00051
Po10 -0.00208 -0.00028 0.00235
Po11 -0.00002 -0.00033 0.00069
Po12 -0.00661 0.00402 0.00487
Po13 -0.00029 0.00079 -0.00009
Po14 -0.00071 -0.00054 0.00003
Po15 -0.00095 -0.00119 0.00017
Po16 0.05246 -0.01787 0.01751
Po17 -0.00119 0.00050 0.00073
Po18 -0.00526 -0.00094 0.00394
Po19 0.00016 0.00098 -0.00144
Po20 0.00007 0.00050 -0.00043
Po21 0.00167 -0.00322 0.00164
Po22 -0.00135 0.00170 0.00286
Po23 0.00004 0.00243 -0.00027
Po24 -0.00027 0.00094 0.00008
Po25 0.00006 -0.00015 -0.00005
Po26 0.00042 -0.00111 -0.00045
Po27 -0.00084 0.00160 -0.00066
Po28 -0.00084 0.00018 0.00009
Po29 -0.00063 0.00017 -0.00007
Po30 -0.00007 -0.00028 -0.00004
Po31 -0.00332 -0.00062 -0.00351
Po32 0.00007 -0.00042 0.00045
Po33 0.00051 -0.00044 0.00030
Po34 -0.00019 0.00033 0.00001
Po35 -0.00026 -0.00029 0.00003
Po36 0.00003 0.00043 -0.00026

Po16 moved by 0.00286 0.01472 -0.00015; energy -685347.284924
K1 0.00003 0.00066 0.00082
K2 -0.00008 0.00000 -0.00031
K3 -0.00036 0.00014 -0.00008
K4 0.00011 -0.00067 -0.00009
K5 0.00009 -0.00014 -0.00010
K6 0.00261 0.00825 -0.00375
K7 0.00005 -0.00004 0.00016
K8 0.00014 0.00010 0.00004
K9 0.00025 -0.00007 0.00012
K10 0.00017 -0.00019 0.00023
K11 -0.00003 -0.00016 -0.00012
K12 0.00112 0.00757 0.00321
As1 -0.00023 -0.00077 -0.00058
As2 -0.00012 0.00046 -0.00021
As3 0.00065 -0.00026 0.00022
As4 -0.00089 0.00147 -0.00075
As5 -0.00388 0.01221 -0.00802
As6 0.00020 0.00083 0.00075
As7 0.00069 0.00016 0.00031
As8 -0.00237 -0.00136 -0.00217
As9 0.00016 0.00011 0.00020
As10 0.00106 0.00068 -0.00084
As11 -0.00013 -0.00054 -0.00063
As12 -0.00106 -0.00031 0.00009
Po1 -0.00025 0.00007 0.00027
Po2 0.00029 0.00047 -0.00041
Po3 -0.00014 0.00034 -0.00016
Po4 -0.00021 -0.00018 -0.00021
Po5 0.00028 0.00012 -0.00011
Po6 0.00010 -0.00059 0.00002
Po7 -0.00032 -0.00068 -0.00017
Po8 -0.00198 0.00381 -0.00093
Po9 -0.00026 0.00009 0.00004
Po10 -0.00232 0.00184 0.00241
Po11 0.00050 -0.00009 0.00076
Po12 -0.00147 0.00271 0.00269
Po13 -0.00002 0.00042 0.00087
Po14 0.00058 -0.00058 -0.00122
Po15 0.00046 -0.00049 0.00047
Po16 0.00745 -0.04127 0.00648
Po17 -0.00005 0.00024 0.00032
Po18 0.00102 0.00127 -0.00093
Po19 0.00029 0.00018 -0.00006
Po20 0.00005 0.00048 -0.00059
Po21 0.00042 -0.00114 -0.00073
Po22 0.00001 0.00067 -0.00013
Po23 -0.00285 0.00753 -0.00298
Po24 0.00052 -0.00005 0.00073
Po25 -0.00030 -0.00018 0.00019
Po26 -0.00053 0.00032 0.00095
Po27 -0.00041 -0.00005 0.00034
Po28 -0.00040 -0.00033 0.00002
Po29 0.00014 0.00017 0.00049
Po30 0.00009 0.00005 0.00027
Po31 0.00015 -0.00314 0.00269
Po32 0.00012 -0.00010 0.00011
Po33 0.00040 -0.00042 -0.00010
Po34 -0.00015 -0.00014 -0.00006
Po35 0.00026 -0.00007 0.00009
Po36 0.00038 0.00058 0.00010

Po16 moved by -0.00286 -0.01472 0.00015; energy -685347.285063
K1 -0.00069 -0.00031 -0.00117
K2 -0.00011 0.00003 -0.00018
K3 0.00025 0.00003 0.00019
K4 0.00009 0.00011 0.00022
K5 -0.00004 -0.00007 -0.00032
K6 -0.00274 -0.00795 0.00332
K7 -0.00011 -0.00007 -0.00007
K8 0.00048 0.00004 0.00003
K9 0.00020 0.00014 -0.00009
K10 0.00012 -0.00031 0.00023
K11 -0.00009 -0.00001 0.00005
K12 -0.00085 -0.00748 -0.00299
As1 -0.00023 -0.00062 -0.00082
As2 -0.00011 0.00024 -0.00013
As3 -0.00015 0.00002 -0.00028
As4 0.00114 -0.00094 0.00176
As5 0.00427 -0.01210 0.00860
As6 -0.00021 0.00034 -0.00019
As7 0.00067 0.00024 0.00044
As8 0.00214 0.00124 0.00211
As9 0.00003 0.00012 0.00002
As10 -0.00121 -0.00093 0.00007
As11 0.00029 -0.00004 -0.00010
As12 -0.00081 -0.00008 -0.00016
Po1 0.00010 0.00037 0.00053
Po2 0.00038 -0.00036 0.00021
Po3 0.00013 0.00030 -0.00006
Po4 0.00001 -0.00039 -0.00007
Po5 -0.00034 0.00028 -0.00007
Po6 0.00022 0.00117 0.00033
Po7 -0.00033 -0.00087 -0.00031
Po8 0.00257 -0.00385 -0.00044
Po9 0.00027 0.00024 -0.00003
Po10 0.00168 -0.00235 -0.00192
Po11 -0.00029 0.00000 -0.00042
Po12 0.00058 -0.00312 -0.00274
Po13 -0.00018 0.00058 -0.00011
Po14 -0.00035 0.00003 0.00000
Po15 -0.00009 -0.00003 -0.00004
Po16 -0.00764 0.04180 -0.00621
Po17 0.00054 -0.00031 -0.00038
Po18 -0.00095 -0.00144 0.00118
Po19 0.00010 0.00013 -0.00001
Po20 0.00008 0.00032 0.00011
Po21 -0.00033 0.00091 0.00130
Po22 -0.00010 -0.00064 -0.00006
Po23 0.00274 -0.00764 0.00305
Po24 -0.00065 0.00042 -0.00036
Po25 -0.00014 0.00005 -0.00050
Po26 0.00032 -0.00093 -0.00105
Po27 0.00059 0.00031 -0.00025
Po28 -0.00004 -0.00020 0.00015
Po29 0.00020 -0.00041 -0.00052
Po30 0.00008 -0.00027 0.00002
Po31 -0.00038 0.00400 -0.00255
Po32 -0.00002 -0.00043 0.00034
Po33 -0.00047 0.00015 0.00049
Po34 -0.00023 0.00043 -0.00012
Po35 -0.00034 -0.00015 0.00022
Po36 -0.00004 0.00026 -0.00018

Po16 moved by 0.00065 0.00610 0.01369; energy -685347.284855
K1 0.00054 0.00089 0.00037
K2 -0.00006 -0.00001 -0.00038
K3 -0.00094 0.00023 -0.00021
K4 -0.00003 -0.00014 0.00003
K5 0.00014 -0.00012 -0.00021
K6 -0.00012 -0.00051 -0.00056
K7 -0.00002 -0.00029 0.00013
K8 0.00001 0.00011 -0.00001
K9 0.00035 -0.00005 0.00014
K10 -0.00024 -0.00047 0.00044
K11 -0.00001 -0.00010 -0.00019
K12 0.00092 0.00677 0.00242
As1 0.00031 -0.00097 -0.00094
As2 -0.00043 0.00077 -0.00038
As3 0.00069 -0.00069 0.00042
As4 -0.00026 0.00071 -0.00693
As5 0.01667 -0.00750 0.03356
As6 0.00072 0.00083 0.00164
As7 0.00082 0.00026 0.00042
As8 0.00187 -0.00103 0.00111
As9 -0.00058 0.00060 0.00082
As10 -0.00018 -0.00019 -0.00047
As11 0.00017 -0.00032 -0.00042
As12 -0.00099 -0.00019 0.00028
Po1 -0.00047 -0.00007 0.00024
Po2 0.00010 -0.00021 -0.00020
Po3 -0.00039 0.00030 -0.00017
Po4 -0.00027 0.00002 -0.00003
Po5 0.00049 0.00021 0.00047
Po6 0.00032 0.00003 0.00103
Po7 -0.00035 -0.00048 -0.00034
Po8 -0.00070 0.00208 -0.00148
Po9 -0.00020 -0.00009 -0.00054
Po10 -0.00507 0.00112 0.00333
Po11 -0.00011 0.00030 0.00339
Po12 -0.00353 0.00639 0.00975
Po13 -0.00007 0.00036 0.00073
Po14 -0.00038 -0.00070 -0.00092
Po15 0.00276 0.00111 0.00121
Po16 -0.01082 -0.00948 -0.06002
Po17 -0.00057 0.00063 -0.00006
Po18 -0.00232 -0.00070 0.00710
Po19 0.00019 0.00103 -0.00110
Po20 0.00005 0.00072 -0.00089
Po21 0.00085 -0.00366 0.00365
Po22 -0.00173 0.00200 0.00123
Po23 -0.00135 0.00037 -0.00098
Po24 0.00038 -0.00109 0.00060
Po25 -0.00060 -0.00009 0.00034
Po26 0.00027 -0.00029 -0.00043
Po27 0.00035 0.00100 -0.00207
Po28 0.00018 -0.00047 0.00024
Po29 -0.00004 0.00061 0.00130
Po30 0.00016 -0.00002 0.00023
Po31 0.00302 0.00122 0.00400
Po32 0.00009 -0.00029 0.00006
Po33 0.00026 -0.00080 0.00007
Po34 -0.00021 0.00010 -0.00011
Po35 0.00012 -0.00018 -0.00068
Po36 0.00024 0.00047 -0.00002

Po16 moved by -0.00065 -0.00610 -0.01369; energy -685347.284834
K1 -0.00118 -0.00051 -0.00070
K2 -0.00013 0.00003 -0.00012
K3 0.00084 -0.00005 0.00032
K4 0.00023 -0.00041 0.00010
K5 -0.00009 -0.00009 -0.00020
K6 -0.00017 0.00038 0.00034
K7 -0.00004 0.00017 -0.00003
K8 0.00061 0.00005 0.00008
K9 0.00009 0.00011 -0.00011
K10 0.00052 -0.00005 0.00002
K11 -0.00011 -0.00007 0.00013
K12 -0.00066 -0.00659 -0.00211
As1 -0.00078 -0.00042 -0.00046
As2 0.00019 -0.00006 0.00003
As3 -0.00017 0.00043 -0.00048
As4 0.00058 -0.00019 0.00801
As5 -0.01727 0.00822 -0.03410
As6 -0.00075 0.00033 -0.00108
As7 0.00054 0.00014 0.00033
As8 -0.00208 0.00093 -0.00122
As9 0.00076 -0.00035 -0.00058
As10 0.00009 -0.00002 -0.00029
As11 -0.00001 -0.00027 -0.00032
As12 -0.00088 -0.00018 -0.00036
Po1 0.00033 0.00052 0.00056
Po2 0.00058 0.00031 0.00001
Po3 0.00038 0.00034 -0.00004
Po4 0.00009 -0.00059 -0.00026
Po5 -0.00054 0.00018 -0.00064
Po6 0.00004 0.00057 -0.00070
Po7 -0.00028 -0.00107 -0.00013
Po8 0.00133 -0.00221 0.00012
Po9 0.00022 0.00043 0.00055
Po10 0.00422 -0.00160 -0.00265
Po11 0.00032 -0.00039 -0.00308
Po12 0.00225 -0.00635 -0.00905
Po13 -0.00013 0.00065 0.00003
Po14 0.00063 0.00017 -0.00031
Po15 -0.00245 -0.00164 -0.00083
Po16 0.01191 0.00926 0.06073
Po17 0.00104 -0.00071 -0.00002
Po18 0.00289 0.00049 -0.00731
Po19 0.00020 -0.00071 0.00101
Po20 0.00008 0.00010 0.00039
Po21 -0.00079 0.00339 -0.00299
Po22 0.00168 -0.00204 -0.00147
Po23 0.00107 -0.00043 0.00096
Po24 -0.00050 0.00145 -0.00023
Po25 0.00015 -0.00004 -0.00064
Po26 -0.00049 -0.00031 0.00036
Po27 -0.00020 -0.00072 0.00217
Po28 -0.00062 -0.00004 -0.00006
Po29 0.00038 -0.00086 -0.00137
Po30 0.00000 -0.00020 0.00005
Po31 -0.00329 -0.00030 -0.00393
Po32 0.00000 -0.00025 0.00039
Po33 -0.00032 0.00055 0.00033
Po34 -0.00017 0.00020 -0.00007
Po35 -0.00020 -0.00004 0.00101
Po36 0.00009 0.00037 -0.00006

Po17 moved by 0.01500 -0.00006 -0.00023; energy -685347.284913
K1 -0.00010 0.00044 -0.00045
K2 0.00061 0.00004 -0.00017
K3 -0.00006 0.00031 0.00007
K4 -0.00007 -0.00053 0.00018
K5 -0.00010 0.00132 -0.00067
K6 -0.00018 -0.00015 0.00001
K7 0.00039 -0.00062 0.00009
K8 0.00017 -0.00010 -0.00003
K9 0.00022 -0.00007 -0.00013
K10 -0.00005 0.00062 0.00107
K11 -0.00026 0.00118 0.00065
K12 0.00021 0.00026 0.00027
As1 0.00045 -0.00012 -0.00106
As2 -0.00035 0.00057 0.00101
As3 0.00360 -0.00009 0.00111
As4 -0.00037 0.00029 0.00018
As5 -0.00008 -0.00005 0.00029
As6 0.00029 0.00076 0.00033
As7 0.00729 -0.00222 0.00559
As8 -0.00043 -0.00022 0.00006
As9 -0.00001 0.00008 -0.00014
As10 -0.00032 -0.00032 -0.00031
As11 -0.00007 -0.00083 -0.00147
As12 0.02042 -0.01788 0.01738
Po1 -0.00081 0.00044 0.00111
Po2 0.00045 0.00013 -0.00009
Po3 -0.00004 0.00035 -0.00003
Po4 0.00169 0.00107 -0.00086
Po5 0.00050 0.00010 -0.00006
Po6 -0.00004 0.00058 -0.00020
Po7 -0.00076 -0.00137 -0.00042
Po8 0.00023 -0.00028 0.00014
Po9 0.00016 -0.00031 0.00028
Po10 -0.00185 -0.00300 0.00020
Po11 0.00084 -0.00035 0.00083
Po12 -0.00110 0.00108 0.00138
Po13 0.00026 0.00281 -0.00202
Po14 -0.00015 -0.00090 -0.00056
Po15 0.00019 -0.00018 0.00053
Po16 0.00144 -0.00042 -0.00060
Po17 -0.05196 0.03308 -0.00725
Po18 -0.00039 -0.00021 0.00103
Po19 0.00272 -0.00791 0.00039
Po20 -0.00039 0.00043 0.00029
Po21 0.00268 -0.00234 -0.00383
Po22 0.00068 -0.00032 -0.00058
Po23 0.00071 -0.00018 -0.00103
Po24 0.00003 0.00016 0.00029
Po25 -0.00008 0.00005 -0.00037
Po26 -0.00001 0.00006 -0.00020
Po27 0.00002 0.00068 -0.00048
Po28 -0.00039 -0.00017 0.00015
Po29 0.00127 -0.00320 -0.00327
Po30 0.00054 0.00018 0.00029
Po31 0.00005 0.00039 0.00004
Po32 0.00081 -0.00103 -0.00011
Po33 0.01144 -0.00244 -0.00842
Po34 -0.00023 0.00020 0.00018
Po35 0.00010 -0.00009 0.00014
Po36 0.00020 0.00027 -0.00073

Po17 moved by -0.01500 0.00006 0.00023; energy -685347.284884
K1 -0.00056 -0.00007 0.00006
K2 -0.00080 -0.00001 -0.00032
K3 -0.00006 -0.00013 0.00004
K4 0.00028 -0.00002 -0.00006
K5 0.00016 -0.00156 0.00028
K6 -0.00009 0.00004 -0.00024
K7 -0.00044 0.00049 0.00000
K8 0.00045 0.00025 0.00011
K9 0.00022 0.00013 0.00015
K10 0.00030 -0.00113 -0.00065
K11 0.00012 -0.00136 -0.00073
K12 0.00007 0.00018 0.00012
As1 -0.00090 -0.00126 -0.00033
As2 0.00012 0.00013 -0.00137
As3 -0.00313 -0.00011 -0.00119
As4 0.00061 0.00024 0.00086
As5 0.00043 0.00026 0.00019
As6 -0.00030 0.00040 0.00023
As7 -0.00586 0.00251 -0.00473
As8 0.00020 0.00017 -0.00014
As9 0.00020 0.00016 0.00035
As10 0.00021 0.00011 -0.00044
As11 0.00024 0.00026 0.00073
As12 -0.02166 0.01658 -0.01666
Po1 0.00066 0.00000 -0.00031
Po2 0.00023 -0.00003 -0.00010
Po3 0.00004 0.00029 -0.00020
Po4 -0.00179 -0.00165 0.00060
Po5 -0.00057 0.00029 -0.00013
Po6 0.00036 -0.00002 0.00053
Po7 0.00014 -0.00016 -0.00005
Po8 0.00039 0.00015 -0.00149
Po9 -0.00017 0.00064 -0.00028
Po10 0.00110 0.00248 0.00037
Po11 -0.00062 0.00027 -0.00051
Po12 0.00026 -0.00141 -0.00145
Po13 -0.00046 -0.00184 0.00281
Po14 0.00039 0.00035 -0.00066
Po15 0.00014 -0.00034 -0.00010
Po16 -0.00141 0.00077 0.00077
Po17 0.05197 -0.03213 0.00596
Po18 0.00057 0.00005 -0.00087
Po19 -0.00235 0.00815 -0.00046
Po20 0.00054 0.00036 -0.00077
Po21 -0.00241 0.00199 0.00415
Po22 -0.00077 0.00036 0.00039
Po23 -0.00101 0.00006 0.00098
Po24 -0.00016 0.00023 0.00010
Po25 -0.00037 -0.00018 0.00007
Po26 -0.00020 -0.00067 0.00010
Po27 0.00015 -0.00043 0.00056
Po28 -0.00006 -0.00035 0.00003
Po29 -0.00098 0.00302 0.00330
Po30 -0.00037 -0.00038 0.00000
Po31 -0.00027 0.00048 0.00009
Po32 -0.00070 0.00049 0.00056
Po33 -0.01187 0.00238 0.00931
Po34 -0.00016 0.00010 -0.00037
Po35 -0.00018 -0.00014 0.00017
Po36 0.00014 0.00057 0.00063

Po17 moved by 0.00286 0.01472 -0.00015; energy -685347.284990
K1 -0.00031 0.00030 -0.00014
K2 -0.00048 0.00012 -0.00034
K3 -0.00008 0.00011 0.00000
K4 0.00020 -0.00012 0.00021
K5 0.00147 0.00418 -0.00235
K6 -0.00008 -0.00001 -0.00012
K7 -0.00005 -0.00048 -0.00022
K8 0.00044 0.00010 0.00027
K9 -0.00001 -0.00003 -0.00002
K10 0.00078 0.00059 0.00161
K11 0.00138 0.00769 0.00336
K12 0.00015 0.00016 0.00009
As1 0.00043 -0.00055 -0.00095
As2 0.00015 0.00033 -0.00065
As3 -0.00258 0.00033 -0.00276
As4 -0.00031 -0.00023 -0.00007
As5 -0.00002 0.00009 0.00016
As6 -0.00046 0.00050 -0.00016
As7 -0.00253 -0.00257 0.00243
As8 0.00030 -0.00018 0.00023
As9 0.00014 0.00027 0.00002
As10 0.00009 -0.00002 -0.00009
As11 0.00046 -0.00010 0.00025
As12 -0.01301 0.02212 -0.01768
Po1 -0.00093 0.00076 0.00098
Po2 0.00029 0.00016 -0.00011
Po3 0.00017 0.00026 -0.00007
Po4 0.00134 -0.00085 0.00037
Po5 -0.00067 0.00040 0.00023
Po6 0.00016 0.00019 0.00019
Po7 -0.00036 -0.00064 -0.00031
Po8 0.00032 0.00069 -0.00157
Po9 0.00131 0.00043 0.00051
Po10 -0.00295 0.00562 -0.00177
Po11 0.00019 -0.00032 0.00048
Po12 0.00014 -0.00129 -0.00106
Po13 0.00098 -0.00156 0.00194
Po14 0.00065 0.00086 -0.00059
Po15 0.00050 0.00001 0.00036
Po16 -0.00024 0.00044 0.00052
Po17 0.02200 -0.05333 0.01093
Po18 0.00074 -0.00076 0.00031
Po19 -0.00513 0.00964 -0.00012
Po20 0.00010 0.00031 -0.00007
Po21 -0.00237 0.00388 0.00544
Po22 0.00005 0.00014 0.00034
Po23 -0.00177 0.00093 0.00178
Po24 -0.00015 0.00024 0.00039
Po25 -0.00028 -0.00011 -0.00017
Po26 -0.00033 -0.00045 -0.00020
Po27 -0.00029 -0.00012 -0.00071
Po28 0.00004 -0.00010 0.00017
Po29 0.00052 0.00079 0.00005
Po30 -0.00002 -0.00036 0.00006
Po31 -0.00005 0.00052 0.00006
Po32 0.00097 -0.00009 0.00067
Po33 -0.00075 0.00091 -0.00192
Po34 -0.00004 0.00039 -0.00011
Po35 -0.00019 -0.00032 0.00022
Po36 0.00001 0.00013 -0.00025

Po17 moved by -0.00286 -0.01472 0.00015; energy -685347.284863
K1 -0.00036 0.00006 -0.00024
K2 0.00029 -0.00009 -0.00016
K3 -0.00003 0.00007 0.00011
K4 0.00000 -0.00044 -0.00008
K5 -0.00151 -0.00464 0.00209
K6 -0.00019 -0.00010 -0.00012
K7 -0.00001 0.00036 0.00031
K8 0.00019 0.00004 -0.00020
K9 0.00046 0.00009 0.00005
K10 -0.00052 -0.00109 -0.00119
K11 -0.00146 -0.00751 -0.00326
K12 0.00013 0.00028 0.00031
As1 -0.00087 -0.00083 -0.00044
As2 -0.00036 0.00037 0.00029
As3 0.00304 -0.00048 0.00262
As4 0.00057 0.00077 0.00112
As5 0.00037 0.00013 0.00032
As6 0.00044 0.00065 0.00073
As7 0.00387 0.00301 -0.00173
As8 -0.00054 0.00013 -0.00032
As9 0.00006 -0.00003 0.00020
As10 -0.00018 -0.00021 -0.00065
As11 -0.00028 -0.00048 -0.00098
As12 0.01172 -0.02284 0.01806
Po1 0.00077 -0.00032 -0.00019
Po2 0.00040 -0.00005 -0.00008
Po3 -0.00017 0.00039 -0.00016
Po4 -0.00154 0.00026 -0.00065
Po5 0.00059 0.00000 -0.00042
Po6 0.00017 0.00038 0.00013
Po7 -0.00027 -0.00091 -0.00015
Po8 0.00029 -0.00081 0.00023
Po9 -0.00129 -0.00010 -0.00049
Po10 0.00212 -0.00618 0.00230
Po11 0.00001 0.00024 -0.00017
Po12 -0.00099 0.00097 0.00099
Po13 -0.00115 0.00254 -0.00117
Po14 -0.00040 -0.00141 -0.00062
Po15 -0.00017 -0.00054 0.00007
Po16 0.00025 -0.00009 -0.00036
Po17 -0.02222 0.05341 -0.01141
Po18 -0.00057 0.00062 -0.00014
Po19 0.00561 -0.00942 0.00009
Po20 0.00003 0.00050 -0.00040
Po21 0.00258 -0.00399 -0.00494
Po22 -0.00014 -0.00011 -0.00056
Po23 0.00144 -0.00107 -0.00180
Po24 0.00003 0.00014 -0.00001
Po25 -0.00016 -0.00002 -0.00014
Po26 0.00012 -0.00016 0.00011
Po27 0.00048 0.00036 0.00077
Po28 -0.00049 -0.00041 0.00001
Po29 -0.00022 -0.00103 -0.00010
Po30 0.00018 0.00015 0.00022
Po31 -0.00018 0.00035 0.00007
Po32 -0.00086 -0.00043 -0.00021
Po33 0.00085 -0.00114 0.00215
Po34 -0.00035 -0.00010 -0.00008
Po35 0.00011 0.00009 0.00009
Po36 0.00033 0.00070 0.00018

Po17 moved by 0.00065 0.00610 0.01369; energy -685347.284932
K1 -0.00056 0.00009 -0.00002
K2 -0.00086 0.00041 -0.00075
K3 -0.00012 0.00001 -0.00009
K4 0.00007 -0.00026 0.00036
K5 -0.00020 -0.00124 -0.00020
K6 0.00001 -0.00011 -0.00015
K7 -0.00021 0.00002 -0.00022
K8 0.00058 -0.00001 0.00027
K9 -0.00003 -0.00004 0.00008
K10 0.00152 0.00090 0.00179
K11 0.00112 0.00685 0.00251
K12 0.00014 0.00025 0.00013
As1 -0.00039 -0.00051 -0.00060
As2 -0.00051 0.00077 -0.00002
As3 0.00171 0.00007 0.00071
As4 -0.00013 -0.00033 0.00022
As5 0.00036 0.00013 0.00022
As6 0.00005 0.00055 0.00007
As7 0.00208 0.00145 0.00009
As8 0.00046 -0.00031 0.00047
As9 0.00002 0.00050 0.00001
As10 0.00074 -0.00038 -0.00043
As11 0.00126 0.00033 0.00199
As12 0.01266 -0.01263 0.02108
Po1 -0.00002 -0.00015 0.00057
Po2 0.00034 0.00014 -0.00002
Po3 0.00020 0.00044 0.00002
Po4 0.00020 -0.00003 0.00028
Po5 -0.00020 0.00002 0.00038
Po6 0.00064 -0.00019 -0.00128
Po7 -0.00069 -0.00102 -0.00059
Po8 0.00079 0.00113 -0.00302
Po9 0.00094 0.00017 0.00038
Po10 -0.00131 -0.00075 -0.00044
Po11 -0.00003 -0.00043 0.00050
Po12 -0.00045 -0.00194 0.00069
Po13 -0.00024 -0.00387 0.00513
Po14 0.00005 -0.00077 -0.00030
Po15 0.00050 -0.00006 0.00021
Po16 -0.00084 0.00077 0.00011
Po17 0.00439 -0.01197 -0.05542
Po18 0.00065 -0.00059 -0.00034
Po19 -0.00505 0.00729 -0.00207
Po20 -0.00019 0.00080 -0.00029
Po21 -0.00374 0.00717 0.01103
Po22 -0.00047 0.00047 0.00100
Po23 -0.00359 0.00077 0.00219
Po24 -0.00002 0.00012 -0.00005
Po25 -0.00040 -0.00015 0.00001
Po26 -0.00059 -0.00062 -0.00017
Po27 -0.00084 -0.00030 0.00014
Po28 0.00010 -0.00004 0.00042
Po29 -0.00078 0.00405 0.00162
Po30 -0.00037 -0.00067 -0.00023
Po31 -0.00023 0.00049 -0.00012
Po32 0.00105 -0.00046 0.00080
Po33 -0.00935 0.00277 0.01216
Po34 -0.00032 0.00060 -0.00077
Po35 -0.00031 -0.00023 0.00025
Po36 0.00043 0.00056 -0.00024

Po17 moved by -0.00065 -0.00610 -0.01369; energy -685347.284817
K1 -0.00010 0.00028 -0.00037
K2 0.00066 -0.00038 0.00025
K3 0.00000 0.00017 0.00020
K4 0.00013 -0.00029 -0.00023
K5 0.00026 0.00104 -0.00022
K6 -0.00028 0.00000 -0.00008
K7 0.00016 -0.00014 0.00031
K8 0.00004 0.00015 -0.00020
K9 0.00047 0.00011 -0.00005
K10 -0.00131 -0.00144 -0.00143
K11 -0.00121 -0.00677 -0.00251
K12 0.00014 0.00019 0.00027
As1 -0.00008 -0.00089 -0.00078
As2 0.00028 -0.00008 -0.00034
As3 -0.00121 -0.00027 -0.00077
As4 0.00039 0.00089 0.00081
As5 -0.00001 0.00008 0.00026
As6 -0.00006 0.00062 0.00049
As7 -0.00076 -0.00103 0.00064
As8 -0.00071 0.00028 -0.00058
As9 0.00018 -0.00027 0.00022
As10 -0.00085 0.00016 -0.00032
As11 -0.00107 -0.00091 -0.00273
As12 -0.01439 0.01200 -0.02108
Po1 -0.00012 0.00058 0.00021
Po2 0.00035 -0.00003 -0.00017
Po3 -0.00020 0.00020 -0.00024
Po4 -0.00040 -0.00058 -0.00056
Po5 0.00014 0.00037 -0.00057
Po6 -0.00032 0.00076 0.00160
Po7 0.00006 -0.00052 0.00012
Po8 -0.00016 -0.00126 0.00164
Po9 -0.00094 0.00016 -0.00038
Po10 0.00060 0.00013 0.00105
Po11 0.00022 0.00034 -0.00020
Po12 -0.00038 0.00163 -0.00078
Po13 0.00003 0.00482 -0.00429
Po14 0.00019 0.00023 -0.00092
Po15 -0.00016 -0.00047 0.00022
Po16 0.00088 -0.00042 0.00008
Po17 -0.00381 0.01225 0.05548
Po18 -0.00047 0.00043 0.00052
Po19 0.00545 -0.00703 0.00196
Po20 0.00033 0.00001 -0.00019
Po21 0.00430 -0.00780 -0.01123
Po22 0.00038 -0.00043 -0.00119
Po23 0.00339 -0.00090 -0.00228
Po24 -0.00010 0.00027 0.00043
Po25 -0.00005 0.00002 -0.00031
Po26 0.00038 0.00000 0.00007
Po27 0.00102 0.00054 -0.00010
Po28 -0.00055 -0.00048 -0.00026
Po29 0.00105 -0.00420 -0.00160
Po30 0.00053 0.00046 0.00051
Po31 0.00000 0.00038 0.00024
Po32 -0.00092 -0.00006 -0.00033
Po33 0.00857 -0.00287 -0.01110
Po34 -0.00007 -0.00030 0.00058
Po35 0.00022 0.00000 0.00006
Po36 -0.00009 0.00028 0.00016

Po18 moved by 0.01500 -0.00006 -0.00023; energy -685347.285057
K1 -0.00031 0.00006 -0.00038
K2 -0.00013 -0.00075 -0.00037
K3 0.00845 0.00019 0.00298
K4 -0.00007 -0.00032 -0.00025
K5 0.00040 -0.00013 -0.00002
K6 -0.00030 -0.00052 -0.00043
K7 -0.00008 0.00008 0.00010
K8 -0.00001 0.00056 0.00015
K9 0.00051 -0.00050 -0.00008
K10 0.00016 -0.00027 0.00024
K11 -0.00011 -0.00008 -0.00001
K12 0.00333 0.00399 -0.00066
As1 -0.00317 0.00043 -0.00167
As2 -0.00031 0.00046 -0.00027
As3 0.00065 -0.00029 -0.00001
As4 0.00037 0.00067 0.00032
As5 0.00335 -0.00029 0.00079
As6 0.00227 0.00042 0.00320
As7 0.00086 -0.00010 0.00018
As8 -0.00009 0.00005 0.00017
As9 0.00028 -0.00042 0.00017
As10 0.00009 -0.00011 -0.00050
As11 0.00003 -0.00050 -0.00045
As12 -0.00109 -0.00076 0.00015
Po1 0.00035 0.00000 -0.00004
Po2 0.00042 -0.00004 -0.00019
Po3 0.00022 0.00011 0.00058
Po4 0.00013 -0.00019 -0.00021
Po5 0.00046 -0.00004 -0.00023
Po6 0.00312 0.00097 -0.00157
Po7 -0.00058 -0.00072 -0.00031
Po8 0.00012 0.00046 -0.00154
Po9 0.00002 0.00049 0.00035
Po10 -0.00056 -0.00017 -0.00086
Po11 0.00026 -0.00022 0.00073
Po12 0.00054 -0.00087 -0.00471
Po13 -0.00037 -0.00012 0.00177
Po14 0.00387 -0.00055 -0.00018
Po15 -0.00048 -0.00036 0.00026
Po16 0.00536 0.00014 -0.00294
Po17 -0.00024 0.00073 0.00027
Po18 -0.03961 0.00476 0.00335
Po19 0.00019 0.00201 -0.00190
Po20 0.00014 -0.00101 0.00148
Po21 0.00184 -0.00321 0.00196
Po22 0.00447 -0.00277 -0.00389
Po23 -0.00205 0.00042 0.00108
Po24 -0.00014 0.00014 0.00029
Po25 0.00000 0.00008 -0.00137
Po26 -0.00011 -0.00050 -0.00014
Po27 0.00522 -0.00131 0.00120
Po28 0.00015 0.00036 0.00067
Po29 0.00100 -0.00188 0.00028
Po30 -0.00003 0.00000 -0.00024
Po31 -0.00027 0.00024 -0.00001
Po32 -0.00027 -0.00035 0.00064
Po33 0.00035 0.00019 -0.00046
Po34 -0.00003 0.00055 -0.00013
Po35 0.00120 0.00012 0.00278
Po36 0.00023 0.00066 -0.00010

Po18 moved by -0.01500 0.00006 0.00023; energy -685347.284924
K1 -0.00035 0.00030 0.00001
K2 -0.00006 0.00076 -0.00013
K3 -0.00815 -0.00003 -0.00272
K4 0.00027 -0.00024 0.00038
K5 -0.00035 -0.00007 -0.00039
K6 0.00002 0.00043 0.00020
K7 0.00002 -0.00020 -0.00001
K8 0.00064 -0.00041 -0.00008
K9 -0.00006 0.00056 0.00011
K10 0.00013 -0.00023 0.00022
K11 -0.00001 -0.00010 -0.00006
K12 -0.00318 -0.00371 0.00110
As1 0.00267 -0.00182 0.00023
As2 0.00006 0.00024 -0.00009
As3 -0.00014 0.00004 -0.00006
As4 -0.00014 -0.00011 0.00071
As5 -0.00309 0.00051 -0.00028
As6 -0.00227 0.00071 -0.00270
As7 0.00051 0.00049 0.00055
As8 -0.00014 -0.00009 -0.00028
As9 -0.00008 0.00067 0.00005
As10 -0.00020 -0.00011 -0.00025
As11 0.00014 -0.00009 -0.00029
As12 -0.00079 0.00037 -0.00022
Po1 -0.00049 0.00045 0.00084
Po2 0.00026 0.00014 0.00000
Po3 -0.00022 0.00053 -0.00078
Po4 -0.00032 -0.00039 -0.00008
Po5 -0.00052 0.00044 0.00006
Po6 -0.00275 -0.00040 0.00188
Po7 -0.00006 -0.00083 -0.00015
Po8 0.00050 -0.00060 0.00021
Po9 -0.00002 -0.00018 -0.00035
Po10 -0.00018 -0.00033 0.00144
Po11 -0.00005 0.00012 -0.00041
Po12 -0.00141 0.00057 0.00471
Po13 0.00017 0.00112 -0.00101
Po14 -0.00362 0.00007 -0.00113
Po15 0.00081 -0.00017 0.00016
Po16 -0.00569 0.00033 0.00345
Po17 0.00073 -0.00080 -0.00034
Po18 0.03988 -0.00478 -0.00337
Po19 0.00019 -0.00174 0.00189
Po20 -0.00001 0.00183 -0.00195
Po21 -0.00175 0.00301 -0.00139
Po22 -0.00446 0.00268 0.00346
Po23 0.00174 -0.00055 -0.00113
Po24 0.00001 0.00023 0.00008
Po25 -0.00045 -0.00018 0.00102
Po26 -0.00010 -0.00011 0.00005
Po27 -0.00503 0.00153 -0.00107
Po28 -0.00060 -0.00089 -0.00049
Po29 -0.00062 0.00159 -0.00034
Po30 0.00019 -0.00021 0.00051
Po31 0.00006 0.00063 0.00014
Po32 0.00037 -0.00018 -0.00018
Po33 -0.00042 -0.00043 0.00085
Po34 -0.00035 -0.00026 -0.00006
Po35 -0.00132 -0.00032 -0.00252
Po36 0.00011 0.00019 0.00002

Po18 moved by 0.00286 0.01472 -0.00015; energy -685347.285160
K1 -0.00013 0.00013 -0.00025
K2 0.00018 -0.00018 -0.00028
K3 0.00152 -0.00070 0.00092
K4 -0.00010 -0.00017 -0.00009
K5 -0.00152 0.00081 -0.00073
K6 -0.00040 0.00192 0.00128
K7 0.00018 -0.00016 -0.00017
K8 0.00120 -0.00003 -0.00057
K9 0.00007 0.00076 0.00026
K10 -0.00006 -0.00039 0.00026
K11 -0.00049 -0.00049 0.00002
K12 0.00472 0.00373 -0.00074
As1 0.00147 -0.00010 -0.00110
As2 0.00010 0.00034 -0.00012
As3 -0.00032 0.00017 -0.00031
As4 0.00038 0.00054 -0.00008
As5 -0.00079 0.00032 0.00053
As6 -0.00345 -0.00331 -0.00317
As7 0.00045 -0.00021 0.00085
As8 -0.00052 -0.00047 -0.00004
As9 -0.00043 0.00000 -0.00096
As10 -0.00060 0.00017 -0.00157
As11 0.00056 -0.00036 0.00004
As12 -0.00078 0.00107 -0.00050
Po1 -0.00003 0.00089 0.00124
Po2 0.00041 0.00025 -0.00008
Po3 0.00031 0.00026 0.00018
Po4 -0.00002 -0.00028 -0.00022
Po5 0.00010 0.00002 -0.00021
Po6 -0.00225 -0.00099 0.00406
Po7 -0.00022 -0.00093 -0.00040
Po8 0.00021 -0.00058 0.00038
Po9 0.00046 0.00092 0.00083
Po10 -0.00070 -0.00064 0.00157
Po11 -0.00017 -0.00024 0.00024
Po12 0.00148 -0.00280 0.00147
Po13 0.00000 0.00128 -0.00153
Po14 0.00251 0.01040 -0.00472
Po15 -0.00006 0.00051 0.00050
Po16 0.00188 0.00138 -0.00178
Po17 0.00001 -0.00056 -0.00022
Po18 -0.00297 -0.03210 0.00523
Po19 0.00035 -0.00172 0.00125
Po20 -0.00009 0.00305 -0.00409
Po21 -0.00208 0.00390 -0.00163
Po22 -0.00116 0.00307 0.00328
Po23 0.00298 -0.00139 -0.00326
Po24 0.00018 -0.00012 0.00046
Po25 -0.00086 -0.00068 0.00227
Po26 -0.00014 -0.00059 0.00037
Po27 -0.00077 0.01358 -0.00556
Po28 -0.00071 0.00043 0.00011
Po29 -0.00142 0.00110 0.00259
Po30 0.00016 0.00000 -0.00005
Po31 0.00015 0.00035 0.00016
Po32 0.00008 -0.00094 0.00099
Po33 -0.00011 -0.00054 0.00127
Po34 -0.00014 0.00045 -0.00022
Po35 0.00146 -0.00045 0.00249
Po36 -0.00007 0.00031 -0.00045

Po18 moved by -0.00286 -0.01472 0.00015; energy -685347.284932
K1 -0.00053 0.00023 -0.00013
K2 -0.00037 0.00021 -0.00022
K3 -0.00164 0.00086 -0.00082
K4 0.00029 -0.00039 0.00021
K5 0.00157 -0.00101 0.00032
K6 0.00011 -0.00196 -0.00150
K7 -0.00023 0.00005 0.00026
K8 -0.00057 0.00018 0.00064
K9 0.00038 -0.00069 -0.00023
K10 0.00035 -0.00012 0.00020
K11 0.00037 0.00032 -0.00009
K12 -0.00462 -0.00347 0.00120
As1 -0.00190 -0.00131 -0.00029
As2 -0.00034 0.00036 -0.00022
As3 0.00083 -0.00041 0.00024
As4 -0.00012 0.00002 0.00113
As5 0.00115 -0.00012 -0.00005
As6 0.00345 0.00444 0.00377
As7 0.00091 0.00061 -0.00011
As8 0.00027 0.00043 -0.00006
As9 0.00060 0.00023 0.00115
As10 0.00049 -0.00039 0.00081
As11 -0.00039 -0.00022 -0.00079
As12 -0.00111 -0.00147 0.00042
Po1 -0.00013 -0.00045 -0.00044
Po2 0.00028 -0.00014 -0.00011
Po3 -0.00032 0.00039 -0.00039
Po4 -0.00017 -0.00029 -0.00006
Po5 -0.00014 0.00037 0.00003
Po6 0.00255 0.00156 -0.00368
Po7 -0.00042 -0.00063 -0.00006
Po8 0.00040 0.00044 -0.00171
Po9 -0.00044 -0.00057 -0.00080
Po10 -0.00001 0.00011 -0.00102
Po11 0.00038 0.00016 0.00007
Po12 -0.00232 0.00248 -0.00158
Po13 -0.00020 -0.00028 0.00228
Po14 -0.00240 -0.01049 0.00305
Po15 0.00039 -0.00105 -0.00008
Po16 -0.00185 -0.00098 0.00197
Po17 0.00047 0.00049 0.00014
Po18 0.00300 0.03224 -0.00515
Po19 0.00003 0.00201 -0.00129
Po20 0.00022 -0.00221 0.00357
Po21 0.00217 -0.00414 0.00222
Po22 0.00118 -0.00303 -0.00361
Po23 -0.00326 0.00128 0.00324
Po24 -0.00031 0.00049 -0.00008
Po25 0.00041 0.00055 -0.00255
Po26 -0.00007 -0.00002 -0.00046
Po27 0.00126 -0.01400 0.00612
Po28 0.00028 -0.00097 0.00008
Po29 0.00179 -0.00133 -0.00266
Po30 0.00001 -0.00021 0.00033
Po31 -0.00037 0.00052 -0.00003
Po32 0.00002 0.00042 -0.00054
Po33 0.00004 0.00026 -0.00089
Po34 -0.00024 -0.00017 0.00003
Po35 -0.00157 0.00024 -0.00219
Po36 0.00041 0.00052 0.00038

Po18 moved by 0.00065 0.00610 0.01369; energy -685347.285005
K1 -0.00035 0.00030 0.00018
K2 -0.00034 0.00015 -0.00007
K3 0.00287 0.00014 0.00059
K4 0.00018 -0.00041 -0.00008
K5 0.00059 -0.00031 0.00005
K6 0.00006 0.00105 -0.00063
K7 -0.00025 -0.00008 0.00018
K8 -0.00005 -0.00017 0.00062
K9 0.00027 -0.00060 -0.00018
K10 0.00014 -0.00023 0.00027
K11 0.00054 -0.00012 0.00014
K12 0.00113 0.00068 -0.00071
As1 0.00079 -0.00036 0.00156
As2 -0.00062 0.00015 -0.00076
As3 -0.00030 0.00037 -0.00043
As4 0.00016 -0.00025 0.00181
As5 -0.00139 0.00080 -0.00359
As6 0.00317 -0.00059 0.00256
As7 0.00072 0.00004 0.00028
As8 -0.00007 -0.00034 0.00040
As9 0.00032 0.00008 0.00012
As10 0.00009 0.00011 -0.00033
As11 -0.00015 -0.00034 -0.00010
As12 -0.00081 -0.00065 0.00020
Po1 0.00057 0.00006 0.00010
Po2 0.00034 -0.00013 -0.00009
Po3 0.00023 0.00017 0.00099
Po4 0.00004 -0.00027 -0.00014
Po5 0.00005 0.00020 -0.00015
Po6 -0.00563 0.00211 0.00352
Po7 -0.00035 -0.00058 -0.00094
Po8 0.00093 -0.00001 -0.00086
Po9 0.00100 0.00112 0.00092
Po10 -0.00040 -0.00170 0.00094
Po11 -0.00046 -0.00006 -0.00014
Po12 -0.00132 0.00245 0.00173
Po13 -0.00020 0.00044 0.00076
Po14 0.00105 -0.00193 0.00592
Po15 0.00027 0.00043 0.00041
Po16 -0.00309 0.00046 0.00705
Po17 0.00102 -0.00024 -0.00060
Po18 0.00254 -0.00957 -0.04313
Po19 0.00020 0.00031 0.00000
Po20 -0.00011 0.00044 0.00097
Po21 0.00002 -0.00014 0.00058
Po22 -0.00495 0.00619 0.01125
Po23 0.00028 -0.00130 0.00207
Po24 -0.00017 0.00011 0.00042
Po25 0.00008 0.00018 -0.00140
Po26 -0.00033 -0.00032 0.00035
Po27 0.00060 0.00117 0.00662
Po28 -0.00022 0.00008 0.00021
Po29 0.00044 -0.00051 -0.00213
Po30 0.00029 -0.00017 0.00025
Po31 0.00006 0.00029 0.00036
Po32 -0.00023 -0.00004 -0.00006
Po33 -0.00041 0.00061 0.00016
Po34 0.00010 0.00039 -0.00011
Po35 0.00082 -0.00008 0.00214
Po36 0.00023 0.00042 -0.00005

Po18 moved by -0.00065 -0.00610 -0.01369; energy -685347.284919
K1 -0.00032 0.00006 -0.00054
K2 0.00015 -0.00014 -0.00043
K3 -0.00294 0.00002 -0.00047
K4 0.00002 -0.00014 0.00020
K5 -0.00055 0.00011 -0.00047
K6 -0.00035 -0.00109 0.00041
K7 0.00019 -0.00004 -0.00008
K8 0.00068 0.00033 -0.00057
K9 0.00018 0.00066 0.00020
K10 0.00014 -0.00028 0.00019
K11 -0.00066 -0.00006 -0.00021
K12 -0.00086 -0.00026 0.00112
As1 -0.00128 -0.00106 -0.00306
As2 0.00037 0.00055 0.00041
As3 0.00081 -0.00060 0.00035
As4 0.00010 0.00080 -0.00075
As5 0.00172 -0.00058 0.00401
As6 -0.00324 0.00171 -0.00204
As7 0.00065 0.00036 0.00046
As8 -0.00017 0.00029 -0.00050
As9 -0.00011 0.00016 0.00011
As10 -0.00018 -0.00033 -0.00041
As11 0.00032 -0.00024 -0.00064
As12 -0.00106 0.00026 -0.00028
Po1 -0.00072 0.00039 0.00070
Po2 0.00034 0.00024 -0.00010
Po3 -0.00024 0.00049 -0.00123
Po4 -0.00023 -0.00030 -0.00015
Po5 -0.00011 0.00019 -0.00003
Po6 0.00608 -0.00157 -0.00330
Po7 -0.00030 -0.00098 0.00046
Po8 -0.00030 -0.00013 -0.00049
Po9 -0.00096 -0.00077 -0.00089
Po10 -0.00033 0.00118 -0.00036
Po11 0.00065 -0.00003 0.00044
Po12 0.00046 -0.00273 -0.00172
Po13 0.00001 0.00055 0.00001
Po14 -0.00078 0.00154 -0.00721
Po15 0.00007 -0.00095 0.00000
Po16 0.00282 -0.00008 -0.00662
Po17 -0.00055 0.00017 0.00054
Po18 -0.00263 0.00960 0.04419
Po19 0.00018 -0.00001 -0.00006
Po20 0.00024 0.00037 -0.00144
Po21 0.00007 -0.00008 -0.00002
Po22 0.00540 -0.00657 -0.01231
Po23 -0.00059 0.00117 -0.00206
Po24 0.00004 0.00026 -0.00004
Po25 -0.00053 -0.00028 0.00105
Po26 0.00011 -0.00028 -0.00044
Po27 -0.00041 -0.00093 -0.00657
Po28 -0.00023 -0.00061 -0.00003
Po29 -0.00010 0.00026 0.00208
Po30 -0.00013 -0.00006 0.00003
Po31 -0.00028 0.00058 -0.00023
Po32 0.00032 -0.00049 0.00053
Po33 0.00035 -0.00086 0.00021
Po34 -0.00048 -0.00009 -0.00007
Po35 -0.00093 -0.00013 -0.00187
Po36 0.00010 0.00042 -0.00003

Po19 moved by 0.01500 -0.00006 -0.00023; energy -685347.285114
K1 -0.00067 -0.00012 -0.00013
K2 -0.00011 0.00005 -0.00011
K3 -0.00005 0.00006 0.00005
K4 0.00012 -0.00024 0.00004
K5 0.00697 -0.00153 -0.00487
K6 -0.00014 -0.00011 -0.00008
K7 -0.00098 -0.00126 -0.00287
K8 0.00567 -0.00292 0.00314
K9 0.00022 0.00008 -0.00003
K10 -0.00006 -0.00018 0.00012
K11 0.00006 -0.00011 0.00011
K12 0.00031 0.00016 -0.00001
As1 -0.00017 -0.00028 -0.00075
As2 -0.00008 0.00040 -0.00010
As3 0.00045 -0.00003 0.00002
As4 0.00017 0.00029 0.00070
As5 0.00027 0.00009 0.00024
As6 0.00048 0.00105 0.00011
As7 -0.00205 -0.00047 0.00305
As8 -0.00003 -0.00040 0.00019
As9 0.00055 0.00030 -0.00059
As10 -0.00006 -0.00006 -0.00039
As11 0.00014 -0.00024 -0.00027
As12 0.00611 -0.00656 -0.00798
Po1 0.00003 0.00002 0.00092
Po2 0.00036 0.00020 -0.00004
Po3 -0.00037 -0.00003 -0.00053
Po4 0.00023 0.00023 0.00013
Po5 0.00003 0.00027 -0.00003
Po6 0.00021 0.00059 0.00006
Po7 -0.00029 -0.00085 -0.00017
Po8 0.00025 0.00025 -0.00115
Po9 0.00002 0.00005 0.00012
Po10 -0.00111 -0.00003 -0.00008
Po11 0.00009 0.00013 -0.00006
Po12 -0.00050 -0.00241 0.00068
Po13 -0.00018 0.00061 0.00049
Po14 0.00029 -0.00091 0.00018
Po15 0.00016 -0.00026 0.00010
Po16 0.00003 0.00026 0.00004
Po17 0.00273 -0.00603 -0.00320
Po18 0.00010 0.00009 0.00002
Po19 -0.02271 0.01519 0.00927
Po20 -0.00033 0.00075 -0.00043
Po21 0.00388 0.00100 0.00176
Po22 -0.00013 -0.00003 -0.00016
Po23 -0.00009 0.00004 -0.00023
Po24 -0.00007 0.00032 0.00053
Po25 -0.00020 -0.00014 0.00020
Po26 -0.00010 -0.00030 -0.00009
Po27 -0.00048 0.00034 0.00052
Po28 -0.00016 -0.00056 -0.00007
Po29 0.00058 -0.00046 -0.00045
Po30 0.00021 -0.00049 0.00021
Po31 -0.00017 0.00041 0.00006
Po32 0.00051 0.00264 0.00136
Po33 -0.00069 -0.00014 0.00131
Po34 -0.00040 -0.00004 0.00007
Po35 0.00088 0.00092 -0.00047
Po36 0.00023 0.00040 -0.00045

Po19 moved by -0.01500 0.00006 0.00023; energy -685347.285114
K1 0.00000 0.00049 -0.00024
K2 -0.00008 -0.00002 -0.00039
K3 -0.00007 0.00012 0.00006
K4 0.00008 -0.00032 0.00009
K5 -0.00723 0.00138 0.00471
K6 -0.00014 0.00000 -0.00016
K7 0.00086 0.00114 0.00299
K8 -0.00490 0.00292 -0.00294
K9 0.00022 -0.00001 0.00006
K10 0.00034 -0.00033 0.00034
K11 -0.00017 -0.00006 -0.00018
K12 -0.00003 0.00027 0.00040
As1 -0.00029 -0.00111 -0.00065
As2 -0.00016 0.00030 -0.00024
As3 0.00005 -0.00023 -0.00009
As4 0.00008 0.00025 0.00034
As5 0.00009 0.00012 0.00025
As6 -0.00046 0.00011 0.00047
As7 0.00340 0.00077 -0.00240
As8 -0.00021 0.00036 -0.00030
As9 -0.00034 -0.00007 0.00079
As10 -0.00004 -0.00016 -0.00036
As11 0.00003 -0.00035 -0.00047
As12 -0.00799 0.00591 0.00767
Po1 -0.00018 0.00041 -0.00012
Po2 0.00032 -0.00009 -0.00014
Po3 0.00035 0.00064 0.00029
Po4 -0.00042 -0.00080 -0.00040
Po5 -0.00009 0.00013 -0.00015
Po6 0.00012 -0.00003 0.00027
Po7 -0.00035 -0.00070 -0.00030
Po8 0.00036 -0.00039 -0.00017
Po9 -0.00002 0.00028 -0.00010
Po10 0.00041 -0.00045 0.00066
Po11 0.00012 -0.00021 0.00037
Po12 -0.00030 0.00200 -0.00070
Po13 -0.00001 0.00041 0.00024
Po14 -0.00006 0.00034 -0.00139
Po15 0.00017 -0.00027 0.00033
Po16 0.00000 0.00008 0.00011
Po17 -0.00224 0.00600 0.00317
Po18 0.00006 -0.00021 0.00014
Po19 0.02330 -0.01443 -0.00953
Po20 0.00046 0.00007 -0.00006
Po21 -0.00383 -0.00120 -0.00120
Po22 0.00003 0.00006 -0.00005
Po23 -0.00019 -0.00017 0.00019
Po24 -0.00006 0.00005 -0.00015
Po25 -0.00024 0.00002 -0.00050
Po26 -0.00011 -0.00031 -0.00001
Po27 0.00067 -0.00010 -0.00043
Po28 -0.00030 0.00004 0.00023
Po29 -0.00026 0.00024 0.00042
Po30 -0.00004 0.00028 0.00009
Po31 -0.00006 0.00047 0.00007
Po32 -0.00043 -0.00313 -0.00088
Po33 0.00062 -0.00014 -0.00091
Po34 0.00001 0.00032 -0.00026
Po35 -0.00095 -0.00114 0.00077
Po36 0.00012 0.00044 0.00037

Po19 moved by 0.00286 0.01472 -0.00015; energy -685347.284733
K1 -0.00060 0.00032 -0.00026
K2 0.00002 0.00029 -0.00011
K3 0.00002 0.00015 0.00002
K4 0.00026 -0.00078 -0.00005
K5 -0.00022 -0.00040 0.00013
K6 -0.00022 -0.00008 -0.00007
K7 -0.00155 -0.00006 0.00349
K8 -0.00085 0.00053 -0.00034
K9 0.00030 -0.00008 -0.00003
K10 -0.00019 0.00010 -0.00005
K11 -0.00006 -0.00017 -0.00006
K12 0.00018 0.00010 -0.00011
As1 -0.00026 -0.00095 -0.00038
As2 -0.00016 0.00023 -0.00071
As3 0.00036 -0.00001 0.00047
As4 0.00056 0.00025 0.00100
As5 -0.00010 0.00045 0.00013
As6 0.00059 0.00086 0.00001
As7 0.00124 0.00494 0.00588
As8 0.00039 -0.00001 -0.00019
As9 -0.00011 0.00010 0.00023
As10 -0.00001 -0.00017 -0.00048
As11 -0.00002 -0.00024 -0.00055
As12 -0.00396 0.04450 0.04151
Po1 -0.00002 0.00035 0.00074
Po2 0.00022 -0.00012 0.00013
Po3 -0.00057 -0.00037 -0.00051
Po4 -0.00054 0.00003 -0.00050
Po5 -0.00012 0.00039 -0.00009
Po6 -0.00006 0.00079 -0.00014
Po7 -0.00032 -0.00033 -0.00058
Po8 0.00061 0.00037 -0.00212
Po9 -0.00014 -0.00003 0.00002
Po10 -0.00016 -0.00116 0.00060
Po11 0.00020 -0.00008 -0.00005
Po12 -0.00387 0.00401 -0.00334
Po13 -0.00040 -0.00064 0.00206
Po14 -0.00048 0.00193 -0.00230
Po15 0.00000 -0.00018 0.00039
Po16 -0.00079 0.00038 0.00097
Po17 -0.00717 0.00999 0.00257
Po18 0.00194 -0.00225 0.00114
Po19 0.00958 -0.08113 -0.03799
Po20 0.00014 -0.00010 0.00092
Po21 0.00201 0.01120 -0.00694
Po22 0.00028 0.00034 -0.00032
Po23 0.00111 -0.00076 -0.00084
Po24 -0.00017 -0.00001 0.00021
Po25 -0.00016 0.00009 -0.00060
Po26 -0.00033 0.00006 -0.00020
Po27 -0.00073 0.00211 -0.00127
Po28 -0.00020 -0.00007 0.00020
Po29 0.00015 -0.00002 0.00015
Po30 0.00038 -0.00037 0.00060
Po31 -0.00009 0.00047 -0.00009
Po32 0.00191 0.00285 0.00100
Po33 0.00109 0.00051 -0.00166
Po34 0.00003 0.00009 -0.00016
Po35 0.00109 0.00121 -0.00074
Po36 -0.00003 0.00058 -0.00071

Po19 moved by -0.00286 -0.01472 0.00015; energy -685347.284695
K1 -0.00006 0.00004 -0.00011
K2 -0.00021 -0.00025 -0.00039
K3 -0.00015 0.00003 0.00009
K4 -0.00006 0.00022 0.00017
K5 0.00031 0.00018 -0.00056
K6 -0.00006 -0.00003 -0.00016
K7 0.00151 -0.00004 -0.00344
K8 0.00148 -0.00039 0.00041
K9 0.00014 0.00015 0.00006
K10 0.00045 -0.00060 0.00051
K11 -0.00005 0.00000 -0.00001
K12 0.00011 0.00033 0.00050
As1 -0.00018 -0.00044 -0.00101
As2 -0.00008 0.00048 0.00037
As3 0.00014 -0.00025 -0.00054
As4 -0.00031 0.00029 0.00006
As5 0.00046 -0.00024 0.00034
As6 -0.00061 0.00027 0.00060
As7 0.00010 -0.00446 -0.00499
As8 -0.00064 -0.00003 0.00009
As9 0.00030 0.00013 -0.00002
As10 -0.00009 -0.00005 -0.00027
As11 0.00019 -0.00034 -0.00019
As12 0.00181 -0.04334 -0.03969
Po1 -0.00014 0.00007 0.00007
Po2 0.00046 0.00023 -0.00031
Po3 0.00059 0.00103 0.00029
Po4 0.00033 -0.00061 0.00021
Po5 0.00006 0.00001 -0.00009
Po6 0.00039 -0.00023 0.00048
Po7 -0.00032 -0.00121 0.00010
Po8 0.00000 -0.00052 0.00082
Po9 0.00015 0.00036 0.00000
Po10 -0.00053 0.00065 -0.00001
Po11 0.00002 0.00000 0.00035
Po12 0.00298 -0.00430 0.00320
Po13 0.00022 0.00164 -0.00132
Po14 0.00072 -0.00252 0.00111
Po15 0.00033 -0.00037 0.00003
Po16 0.00082 -0.00004 -0.00081
Po17 0.00749 -0.00989 -0.00251
Po18 -0.00179 0.00215 -0.00099
Po19 -0.00876 0.07905 0.03630
Po20 0.00000 0.00091 -0.00141
Po21 -0.00195 -0.01086 0.00699
Po22 -0.00038 -0.00031 0.00011
Po23 -0.00136 0.00062 0.00075
Po24 0.00005 0.00039 0.00018
Po25 -0.00028 -0.00022 0.00030
Po26 0.00012 -0.00068 0.00010
Po27 0.00092 -0.00189 0.00139
Po28 -0.00025 -0.00046 -0.00002
Po29 0.00018 -0.00020 -0.00018
Po30 -0.00022 0.00017 -0.00033
Po31 -0.00014 0.00040 0.00022
Po32 -0.00177 -0.00325 -0.00050
Po33 -0.00116 -0.00077 0.00202
Po34 -0.00042 0.00019 -0.00002
Po35 -0.00121 -0.00146 0.00108
Po36 0.00036 0.00025 0.00062

Po19 moved by 0.00065 0.00610 0.01369; energy -685347.284429
K1 -0.00041 -0.00004 -0.00008
K2 -0.00021 0.00015 -0.00009
K3 -0.00012 0.00009 0.00004
K4 0.00009 -0.00004 0.00017
K5 -0.00472 0.00073 0.00267
K6 0.00007 0.00013 -0.00010
K7 -0.00394 0.00463 0.00971
K8 0.00224 -0.00112 0.00141
K9 0.00005 0.00010 -0.00008
K10 -0.00022 -0.00037 0.00026
K11 0.00005 -0.00025 -0.00006
K12 0.00036 0.00012 -0.00009
As1 0.00022 -0.00117 -0.00052
As2 0.00000 0.00011 -0.00055
As3 -0.00003 0.00022 0.00013
As4 -0.00026 0.00019 0.00019
As5 0.00015 -0.00021 0.00014
As6 -0.00019 0.00052 0.00022
As7 0.00263 0.00459 0.00346
As8 -0.00009 0.00020 -0.00001
As9 -0.00025 0.00014 0.00019
As10 -0.00014 0.00001 -0.00046
As11 0.00035 -0.00024 -0.00022
As12 -0.00851 0.06155 0.06453
Po1 0.00014 0.00071 0.00076
Po2 0.00027 -0.00028 0.00017
Po3 -0.00040 0.00004 -0.00058
Po4 -0.00090 0.00035 -0.00020
Po5 -0.00022 0.00031 -0.00028
Po6 0.00028 -0.00040 0.00081
Po7 -0.00026 -0.00039 -0.00062
Po8 -0.00008 -0.00136 0.00183
Po9 -0.00012 0.00005 -0.00012
Po10 -0.00081 -0.00034 0.00132
Po11 0.00003 -0.00006 0.00015
Po12 0.00054 -0.00316 0.00064
Po13 0.00001 0.00159 -0.00178
Po14 0.00077 -0.00170 0.00185
Po15 0.00013 -0.00001 0.00030
Po16 0.00094 -0.00003 -0.00054
Po17 -0.00254 0.00416 -0.00081
Po18 -0.00090 0.00055 -0.00005
Po19 0.01229 -0.07231 -0.09158
Po20 -0.00003 0.00097 -0.00047
Po21 0.00157 -0.00025 0.00614
Po22 0.00004 0.00046 -0.00019
Po23 -0.00044 -0.00029 -0.00058
Po24 -0.00014 -0.00005 0.00041
Po25 -0.00020 0.00020 -0.00033
Po26 -0.00017 -0.00019 -0.00011
Po27 0.00081 -0.00093 0.00117
Po28 -0.00016 -0.00027 0.00033
Po29 -0.00020 0.00006 0.00048
Po30 0.00005 -0.00057 0.00023
Po31 -0.00003 0.00056 0.00007
Po32 0.00177 0.00158 0.00090
Po33 -0.00024 -0.00056 0.00058
Po34 -0.00018 -0.00007 -0.00027
Po35 0.00049 0.00051 -0.00015
Po36 0.00075 0.00109 -0.00033

Po19 moved by -0.00065 -0.00610 -0.01369; energy -685347.284490
K1 -0.00025 0.00040 -0.00030
K2 0.00002 -0.00012 -0.00041
K3 -0.00001 0.00009 0.00007
K4 0.00011 -0.00052 -0.00004
K5 0.00467 -0.00093 -0.00304
K6 -0.00034 -0.00024 -0.00013
K7 0.00406 -0.00497 -0.01012
K8 -0.00163 0.00126 -0.00136
K9 0.00040 -0.00003 0.00011
K10 0.00050 -0.00013 0.00019
K11 -0.00017 0.00008 -0.00002
K12 -0.00008 0.00032 0.00049
As1 -0.00067 -0.00023 -0.00087
As2 -0.00023 0.00059 0.00020
As3 0.00054 -0.00045 -0.00018
As4 0.00051 0.00036 0.00085
As5 0.00020 0.00042 0.00035
As6 0.00018 0.00064 0.00035
As7 -0.00125 -0.00407 -0.00262
As8 -0.00017 -0.00023 -0.00010
As9 0.00044 0.00009 0.00002
As10 0.00004 -0.00023 -0.00029
As11 -0.00018 -0.00034 -0.00053
As12 0.00620 -0.05813 -0.06133
Po1 -0.00028 -0.00027 0.00004
Po2 0.00042 0.00039 -0.00037
Po3 0.00041 0.00061 0.00036
Po4 0.00070 -0.00091 -0.00009
Po5 0.00016 0.00008 0.00009
Po6 0.00006 0.00096 -0.00048
Po7 -0.00038 -0.00116 0.00015
Po8 0.00070 0.00120 -0.00313
Po9 0.00012 0.00028 0.00013
Po10 0.00008 -0.00018 -0.00073
Po11 0.00018 -0.00001 0.00016
Po12 -0.00139 0.00290 -0.00071
Po13 -0.00020 -0.00059 0.00252
Po14 -0.00051 0.00104 -0.00292
Po15 0.00019 -0.00053 0.00013
Po16 -0.00092 0.00036 0.00071
Po17 0.00299 -0.00414 0.00077
Po18 0.00104 -0.00065 0.00020
Po19 -0.01161 0.06883 0.08857
Po20 0.00016 -0.00015 -0.00002
Po21 -0.00144 0.00004 -0.00569
Po22 -0.00014 -0.00043 -0.00002
Po23 0.00016 0.00016 0.00054
Po24 0.00002 0.00043 -0.00004
Po25 -0.00025 -0.00032 0.00003
Po26 -0.00004 -0.00043 0.00002
Po27 -0.00062 0.00114 -0.00104
Po28 -0.00029 -0.00026 -0.00016
Po29 0.00053 -0.00029 -0.00053
Po30 0.00011 0.00037 0.00004
Po31 -0.00019 0.00031 0.00005
Po32 -0.00164 -0.00208 -0.00046
Po33 0.00016 0.00030 -0.00019
Po34 -0.00021 0.00035 0.00008
Po35 -0.00057 -0.00072 0.00046
Po36 -0.00041 -0.00026 0.00025

Po20 moved by 0.01500 -0.00006 -0.00023; energy -685347.284875
K1 -0.00048 -0.00019 -0.00028
K2 -0.00016 -0.00020 -0.00037
K3 -0.00009 0.00006 0.00023
K4 0.00982 -0.00390 -0.00634
K5 0.00000 -0.00002 -0.00010
K6 -0.00018 -0.00002 -0.00018
K7 0.00176 -0.00096 0.00082
K8 0.00174 -0.00149 -0.00377
K9 0.00035 0.00019 0.00025
K10 -0.00003 0.00009 0.00008
K11 -0.00035 -0.00016 -0.00005
K12 0.00011 0.00019 0.00025
As1 -0.00030 -0.00091 -0.00108
As2 0.03260 0.04008 0.00798
As3 -0.00395 0.00039 0.00270
As4 0.00021 0.00029 0.00051
As5 0.00011 0.00004 0.00031
As6 0.00026 0.00062 0.00016
As7 0.00066 0.00013 0.00037
As8 -0.00030 -0.00054 0.00029
As9 -0.00006 0.00279 -0.00251
As10 -0.00004 -0.00007 -0.00030
As11 0.00045 0.00015 -0.00044
As12 -0.00067 -0.00015 0.00017
Po1 0.00024 0.00043 0.00005
Po2 0.00061 0.00022 -0.00046
Po3 -0.00010 0.00044 0.00000
Po4 0.00012 -0.00037 -0.00033
Po5 0.00413 -0.00060 0.00352
Po6 0.00626 -0.00254 0.00046
Po7 0.00018 -0.00251 -0.00106
Po8 0.00025 -0.00006 -0.00072
Po9 -0.00040 0.00003 0.00045
Po10 0.00069 -0.00403 0.00052
Po11 0.00021 -0.00015 -0.00014
Po12 -0.00046 -0.00022 0.00034
Po13 -0.00015 0.00045 0.00023
Po14 0.00007 -0.00044 -0.00037
Po15 0.00002 -0.00004 0.00011
Po16 0.00000 0.00016 0.00008
Po17 -0.00024 0.00009 -0.00035
Po18 0.00014 -0.00019 -0.00008
Po19 -0.00020 0.00028 -0.00018
Po20 -0.05580 -0.02688 -0.00511
Po21 -0.00003 -0.00002 0.00006
Po22 0.00009 0.00126 -0.00092
Po23 -0.00006 -0.00018 0.00016
Po24 0.00022 0.00138 0.00107
Po25 0.00377 -0.00151 0.00275
Po26 0.00006 -0.00023 -0.00013
Po27 -0.00016 0.00042 0.00001
Po28 -0.00114 -0.00046 0.00093
Po29 0.00038 -0.00034 0.00001
Po30 0.00010 -0.00023 -0.00032
Po31 0.00005 0.00036 0.00013
Po32 0.00007 -0.00029 0.00047
Po33 0.00015 -0.00095 0.00069
Po34 -0.00085 0.00011 -0.00073
Po35 0.00020 -0.00035 0.00024
Po36 0.00012 0.00054 -0.00004

Po20 moved by -0.01500 0.00006 0.00023; energy -685347.284864
K1 -0.00017 0.00057 -0.00010
K2 -0.00003 0.00022 -0.00013
K3 -0.00002 0.00012 -0.00012
K4 -0.00921 0.00318 0.00617
K5 0.00005 -0.00019 -0.00030
K6 -0.00010 -0.00009 -0.00005
K7 -0.00189 0.00089 -0.00076
K8 -0.00108 0.00164 0.00385
K9 0.00010 -0.00012 -0.00023
K10 0.00031 -0.00058 0.00037
K11 0.00023 -0.00001 -0.00003
K12 0.00017 0.00025 0.00015
As1 -0.00017 -0.00049 -0.00030
As2 -0.03348 -0.04071 -0.00880
As3 0.00450 -0.00060 -0.00276
As4 0.00004 0.00026 0.00054
As5 0.00024 0.00017 0.00018
As6 -0.00028 0.00055 0.00042
As7 0.00070 0.00027 0.00037
As8 0.00006 0.00049 -0.00040
As9 0.00023 -0.00252 0.00270
As10 -0.00007 -0.00015 -0.00045
As11 -0.00028 -0.00074 -0.00031
As12 -0.00121 -0.00024 -0.00024
Po1 -0.00039 0.00001 0.00075
Po2 0.00008 -0.00012 0.00027
Po3 0.00009 0.00020 -0.00023
Po4 -0.00031 -0.00020 0.00005
Po5 -0.00422 0.00093 -0.00371
Po6 -0.00590 0.00310 -0.00016
Po7 -0.00082 0.00093 0.00058
Po8 0.00037 -0.00008 -0.00062
Po9 0.00040 0.00029 -0.00043
Po10 -0.00142 0.00351 0.00005
Po11 0.00001 0.00007 0.00046
Po12 -0.00039 -0.00009 -0.00041
Po13 -0.00005 0.00055 0.00053
Po14 0.00017 -0.00011 -0.00085
Po15 0.00031 -0.00049 0.00031
Po16 0.00001 0.00018 0.00009
Po17 0.00072 -0.00015 0.00028
Po18 0.00003 0.00004 0.00025
Po19 0.00059 0.00003 0.00010
Po20 0.05613 0.02924 0.00527
Po21 0.00012 -0.00020 0.00051
Po22 -0.00018 -0.00122 0.00071
Po23 -0.00022 0.00003 -0.00020
Po24 -0.00034 -0.00097 -0.00066
Po25 -0.00412 0.00134 -0.00291
Po26 -0.00027 -0.00038 0.00003
Po27 0.00034 -0.00019 0.00010
Po28 0.00064 -0.00010 -0.00072
Po29 -0.00004 0.00011 -0.00005
Po30 0.00007 0.00001 0.00060
Po31 -0.00028 0.00051 0.00000
Po32 0.00003 -0.00024 -0.00003
Po33 -0.00022 0.00071 -0.00032
Po34 0.00047 0.00017 0.00055
Po35 -0.00027 0.00012 0.00009
Po36 0.00022 0.00030 -0.00003

Po20 moved by 0.00286 0.01472 -0.00015; energy -685347.284555
K1 -0.00081 0.00008 -0.00040
K2 0.00035 0.00048 -0.00008
K3 0.00011 0.00007 -0.00022
K4 -0.00145 -0.00071 0.00158
K5 -0.00006 0.00003 -0.00003
K6 -0.00014 0.00012 0.00012
K7 -0.00048 -0.00022 0.00070
K8 -0.00101 0.00099 0.00282
K9 0.00059 -0.00055 -0.00101
K10 0.00052 -0.00011 0.00013
K11 -0.00096 0.00003 0.00001
K12 -0.00001 0.00011 0.00015
As1 0.00032 -0.00048 -0.00046
As2 0.04158 0.06586 0.01547
As3 0.00216 0.00545 0.00199
As4 0.00022 0.00064 0.00044
As5 -0.00011 -0.00016 0.00018
As6 -0.00057 0.00056 -0.00030
As7 0.00068 0.00017 0.00046
As8 -0.00088 0.00121 0.00067
As9 0.00172 0.00386 -0.00142
As10 -0.00023 0.00004 -0.00060
As11 0.00026 -0.00012 -0.00024
As12 -0.00110 -0.00005 -0.00055
Po1 0.00032 0.00033 0.00018
Po2 0.00068 -0.00077 -0.00020
Po3 -0.00009 0.00038 -0.00016
Po4 0.00008 -0.00039 -0.00029
Po5 0.00166 -0.00359 0.00256
Po6 -0.00187 0.01617 -0.01061
Po7 -0.00166 0.00040 0.00082
Po8 0.00002 -0.00064 0.00101
Po9 -0.00015 0.00034 0.00016
Po10 -0.00433 0.00540 0.00256
Po11 0.00041 -0.00043 -0.00009
Po12 0.00050 -0.00097 0.00023
Po13 -0.00002 0.00152 -0.00212
Po14 0.00113 -0.00187 0.00078
Po15 -0.00001 -0.00091 0.00051
Po16 -0.00008 0.00027 0.00038
Po17 0.00018 -0.00011 0.00037
Po18 -0.00131 0.00283 -0.00115
Po19 0.00046 -0.00039 0.00078
Po20 -0.03752 -0.09730 -0.01046
Po21 -0.00035 0.00093 -0.00027
Po22 0.00218 -0.00258 -0.00326
Po23 -0.00035 0.00009 -0.00018
Po24 -0.00075 0.00047 0.00069
Po25 -0.00170 0.00486 -0.00340
Po26 -0.00037 -0.00003 0.00012
Po27 0.00162 -0.00172 0.00117
Po28 0.00107 0.00064 -0.00006
Po29 0.00020 -0.00045 -0.00030
Po30 0.00024 -0.00047 -0.00015
Po31 -0.00007 0.00092 -0.00030
Po32 0.00019 -0.00019 0.00013
Po33 -0.00029 -0.00082 0.00152
Po34 -0.00102 0.00052 -0.00088
Po35 0.00021 -0.00025 0.00040
Po36 0.00015 0.00050 0.00007

Po20 moved by -0.00286 -0.01472 0.00015; energy -685347.284447
K1 0.00017 0.00029 0.00003
K2 -0.00054 -0.00046 -0.00042
K3 -0.00023 0.00011 0.00034
K4 0.00160 0.00018 -0.00143
K5 0.00012 -0.00023 -0.00038
K6 -0.00013 -0.00023 -0.00036
K7 0.00043 0.00011 -0.00061
K8 0.00161 -0.00084 -0.00271
K9 -0.00014 0.00061 0.00104
K10 -0.00024 -0.00039 0.00032
K11 0.00085 -0.00021 -0.00009
K12 0.00029 0.00033 0.00024
As1 -0.00078 -0.00092 -0.00093
As2 -0.04440 -0.06818 -0.01703
As3 -0.00177 -0.00584 -0.00210
As4 0.00004 -0.00009 0.00062
As5 0.00047 0.00038 0.00031
As6 0.00057 0.00061 0.00087
As7 0.00068 0.00024 0.00027
As8 0.00063 -0.00124 -0.00076
As9 -0.00148 -0.00355 0.00155
As10 0.00013 -0.00026 -0.00015
As11 -0.00011 -0.00047 -0.00052
As12 -0.00078 -0.00034 0.00048
Po1 -0.00047 0.00011 0.00062
Po2 0.00001 0.00090 -0.00002
Po3 0.00009 0.00026 -0.00006
Po4 -0.00027 -0.00019 0.00000
Po5 -0.00172 0.00403 -0.00276
Po6 0.00239 -0.01614 0.01159
Po7 0.00104 -0.00204 -0.00136
Po8 0.00060 0.00050 -0.00234
Po9 0.00015 -0.00001 -0.00013
Po10 0.00368 -0.00603 -0.00202
Po11 -0.00019 0.00036 0.00040
Po12 -0.00135 0.00065 -0.00031
Po13 -0.00017 -0.00051 0.00287
Po14 -0.00090 0.00132 -0.00200
Po15 0.00034 0.00037 -0.00009
Po16 0.00010 0.00007 -0.00021
Po17 0.00029 0.00005 -0.00044
Po18 0.00150 -0.00297 0.00132
Po19 -0.00008 0.00071 -0.00085
Po20 0.03999 0.10172 0.01075
Po21 0.00044 -0.00116 0.00084
Po22 -0.00230 0.00262 0.00308
Po23 0.00007 -0.00023 0.00014
Po24 0.00062 -0.00007 -0.00029
Po25 0.00131 -0.00494 0.00299
Po26 0.00016 -0.00059 -0.00022
Po27 -0.00144 0.00194 -0.00106
Po28 -0.00147 -0.00114 0.00021
Po29 0.00013 0.00023 0.00026
Po30 -0.00008 0.00028 0.00044
Po31 -0.00015 -0.00006 0.00043
Po32 -0.00009 -0.00034 0.00031
Po33 0.00022 0.00056 -0.00114
Po34 0.00067 -0.00025 0.00072
Po35 -0.00028 0.00004 -0.00009
Po36 0.00019 0.00034 -0.00014

Po20 moved by 0.00065 0.00610 0.01369; energy -685347.284701
K1 -0.00017 0.00008 0.00005
K2 -0.00096 -0.00050 -0.00042
K3 0.00003 -0.00001 -0.00011
K4 -0.00748 0.00233 0.00330
K5 0.00017 -0.00032 -0.00043
K6 -0.00007 -0.00014 -0.00035
K7 0.00071 -0.00039 0.00001
K8 -0.00366 0.00473 0.00785
K9 -0.00009 0.00057 0.00091
K10 -0.00024 -0.00075 0.00012
K11 0.00071 -0.00009 0.00009
K12 0.00029 0.00030 0.00024
As1 -0.00058 -0.00058 -0.00099
As2 0.01994 0.03544 0.01317
As3 0.00458 0.00622 0.00055
As4 0.00004 -0.00021 0.00038
As5 0.00041 0.00041 0.00021
As6 0.00012 0.00040 0.00117
As7 0.00070 0.00026 0.00024
As8 0.00071 -0.00116 -0.00076
As9 -0.00044 -0.00111 -0.00285
As10 -0.00003 -0.00031 -0.00009
As11 0.00064 0.00030 0.00008
As12 -0.00128 -0.00054 0.00006
Po1 -0.00008 -0.00005 0.00056
Po2 -0.00001 0.00084 0.00068
Po3 0.00001 0.00024 -0.00026
Po4 -0.00025 -0.00026 -0.00020
Po5 0.00381 0.00018 0.00401
Po6 -0.00041 -0.00137 0.00702
Po7 -0.00157 0.00098 0.00304
Po8 0.00081 0.00060 -0.00289
Po9 -0.00001 0.00077 0.00017
Po10 0.00096 0.00144 -0.00265
Po11 0.00004 -0.00009 0.00029
Po12 -0.00170 0.00101 -0.00042
Po13 -0.00049 -0.00140 0.00386
Po14 -0.00087 0.00151 -0.00276
Po15 0.00046 -0.00026 -0.00004
Po16 0.00013 -0.00015 -0.00028
Po17 0.00072 -0.00001 0.00004
Po18 0.00111 -0.00274 0.00244
Po19 0.00015 0.00104 -0.00041
Po20 -0.01902 -0.04867 -0.05778
Po21 0.00077 -0.00159 0.00123
Po22 -0.00143 0.00099 0.00202
Po23 0.00036 0.00031 -0.00002
Po24 -0.00006 0.00035 0.00007
Po25 0.00381 -0.00306 0.02283
Po26 0.00020 -0.00040 -0.00032
Po27 -0.00112 0.00054 -0.00035
Po28 0.00080 0.00109 -0.00052
Po29 0.00017 0.00024 0.00037
Po30 -0.00024 0.00055 0.00068
Po31 -0.00023 0.00036 0.00024
Po32 -0.00003 -0.00014 -0.00004
Po33 -0.00028 0.00208 -0.00242
Po34 -0.00073 -0.00006 -0.00089
Po35 0.00004 -0.00010 0.00024
Po36 0.00014 0.00027 0.00006

Po20 moved by -0.00065 -0.00610 -0.01369; energy -685347.284766
K1 -0.00049 0.00028 -0.00043
K2 0.00077 0.00052 -0.00007
K3 -0.00015 0.00019 0.00022
K4 0.00782 -0.00290 -0.00319
K5 -0.00011 0.00011 0.00002
K6 -0.00020 0.00004 0.00011
K7 -0.00077 0.00028 0.00008
K8 0.00413 -0.00439 -0.00743
K9 0.00054 -0.00050 -0.00088
K10 0.00053 0.00025 0.00034
K11 -0.00083 -0.00008 -0.00016
K12 -0.00001 0.00014 0.00016
As1 0.00012 -0.00082 -0.00039
As2 -0.02120 -0.03590 -0.01366
As3 -0.00417 -0.00655 -0.00062
As4 0.00021 0.00075 0.00067
As5 -0.00005 -0.00020 0.00027
As6 -0.00012 0.00077 -0.00059
As7 0.00066 0.00014 0.00050
As8 -0.00096 0.00111 0.00065
As9 0.00064 0.00131 0.00314
As10 -0.00008 0.00009 -0.00066
As11 -0.00047 -0.00089 -0.00083
As12 -0.00060 0.00015 -0.00014
Po1 -0.00006 0.00049 0.00023
Po2 0.00070 -0.00072 -0.00088
Po3 -0.00002 0.00040 0.00004
Po4 0.00006 -0.00031 -0.00008
Po5 -0.00389 0.00017 -0.00419
Po6 0.00079 0.00187 -0.00663
Po7 0.00093 -0.00264 -0.00358
Po8 -0.00020 -0.00073 0.00154
Po9 0.00002 -0.00044 -0.00014
Po10 -0.00167 -0.00196 0.00324
Po11 0.00018 0.00001 0.00002
Po12 0.00085 -0.00131 0.00034
Po13 0.00030 0.00239 -0.00308
Po14 0.00109 -0.00205 0.00153
Po15 -0.00014 -0.00030 0.00046
Po16 -0.00012 0.00049 0.00045
Po17 -0.00023 -0.00005 -0.00011
Po18 -0.00092 0.00258 -0.00225
Po19 0.00024 -0.00072 0.00033
Po20 0.02030 0.05041 0.05810
Po21 -0.00069 0.00135 -0.00065
Po22 0.00133 -0.00099 -0.00222
Po23 -0.00064 -0.00045 -0.00001
Po24 -0.00007 0.00002 0.00030
Po25 -0.00428 0.00333 -0.02416
Po26 -0.00042 -0.00021 0.00023
Po27 0.00129 -0.00030 0.00045
Po28 -0.00121 -0.00161 0.00065
Po29 0.00016 -0.00047 -0.00042
Po30 0.00040 -0.00074 -0.00039
Po31 0.00000 0.00051 -0.00012
Po32 0.00012 -0.00039 0.00049
Po33 0.00021 -0.00233 0.00279
Po34 0.00035 0.00034 0.00071
Po35 -0.00012 -0.00012 0.00006
Po36 0.00020 0.00057 -0.00013

Po21 moved by 0.01500 -0.00006 -0.00023; energy -685347.284953
K1 0.00271 0.00440 -0.00080
K2 -0.00028 0.00005 -0.00032
K3 -0.00008 0.00014 0.00005
K4 0.00026 -0.00060 0.00006
K5 -0.00038 0.00031 -0.00024
K6 -0.00008 0.00006 -0.00002
K7 -0.00029 -0.00092 -0.00033
K8 0.00061 -0.00004 0.00019
K9 0.00003 0.00005 -0.00009
K10 0.01324 -0.00021 0.00323
K11 -0.00011 -0.00064 -0.00015
K12 0.00010 0.00012 -0.00002
As1 -0.00021 -0.00097 -0.00059
As2 -0.00023 0.00033 -0.00021
As3 0.00036 -0.00005 0.00003
As4 0.00021 -0.00003 0.00034
As5 0.00022 0.00010 0.00040
As6 -0.00013 -0.00008 0.00039
As7 0.00146 0.00087 0.00050
As8 0.00358 -0.00029 0.00056
As9 0.00082 0.00011 0.00024
As10 0.00045 -0.00024 -0.00005
As11 0.00027 -0.00013 -0.00025
As12 -0.00199 0.00115 0.00083
Po1 -0.00013 0.00011 0.00028
Po2 0.00006 -0.00029 -0.00008
Po3 0.00017 0.00042 0.00000
Po4 0.00017 -0.00013 0.00022
Po5 -0.00006 0.00031 -0.00008
Po6 0.00041 0.00017 -0.00022
Po7 -0.00044 -0.00077 -0.00062
Po8 0.00059 -0.00019 -0.00096
Po9 0.00005 0.00019 0.00004
Po10 0.00020 -0.00102 0.00016
Po11 0.00028 -0.00024 0.00056
Po12 0.00463 -0.00388 0.00217
Po13 0.00008 -0.00079 0.00159
Po14 -0.00075 0.00101 -0.00266
Po15 0.00016 -0.00007 0.00035
Po16 -0.00160 0.00089 0.00070
Po17 0.00272 -0.00312 -0.00326
Po18 0.00187 -0.00257 0.00107
Po19 0.00405 0.00150 0.00075
Po20 0.00001 0.00003 0.00072
Po21 -0.04448 0.00508 0.00924
Po22 -0.00050 0.00076 0.00005
Po23 0.01022 -0.00045 -0.00586
Po24 -0.00042 0.00021 -0.00002
Po25 -0.00056 0.00033 -0.00095
Po26 -0.00036 -0.00015 -0.00030
Po27 0.00122 -0.00141 -0.00538
Po28 -0.00028 -0.00018 0.00024
Po29 -0.00004 -0.00007 -0.00060
Po30 0.00009 0.00023 0.00075
Po31 -0.00007 0.00039 -0.00005
Po32 0.00003 -0.00084 0.00034
Po33 0.00197 0.00041 -0.00164
Po34 0.00032 0.00023 -0.00037
Po35 0.00007 0.00004 0.00002
Po36 -0.00020 0.00036 0.00009

Po21 moved by -0.01500 0.00006 0.00023; energy -685347.284954
K1 -0.00329 -0.00390 0.00039
K2 0.00009 -0.00002 -0.00018
K3 -0.00004 0.00004 0.00006
K4 -0.00007 0.00004 0.00007
K5 0.00043 -0.00053 -0.00017
K6 -0.00019 -0.00017 -0.00021
K7 0.00024 0.00079 0.00042
K8 0.00001 0.00018 -0.00012
K9 0.00041 0.00001 0.00012
K10 -0.01363 -0.00028 -0.00291
K11 0.00000 0.00049 0.00008
K12 0.00018 0.00032 0.00041
As1 -0.00024 -0.00042 -0.00079
As2 -0.00001 0.00038 -0.00014
As3 0.00015 -0.00020 -0.00009
As4 0.00004 0.00057 0.00071
As5 0.00013 0.00010 0.00008
As6 0.00012 0.00125 0.00018
As7 -0.00009 -0.00046 0.00023
As8 -0.00374 0.00025 -0.00069
As9 -0.00058 0.00010 0.00000
As10 -0.00055 0.00001 -0.00069
As11 -0.00009 -0.00045 -0.00048
As12 0.00013 -0.00155 -0.00093
Po1 -0.00002 0.00032 0.00052
Po2 0.00062 0.00040 -0.00011
Po3 -0.00017 0.00022 -0.00022
Po4 -0.00035 -0.00046 -0.00049
Po5 0.00000 0.00008 -0.00010
Po6 -0.00008 0.00038 0.00053
Po7 -0.00021 -0.00078 0.00014
Po8 0.00003 0.00005 -0.00036
Po9 -0.00002 0.00014 -0.00002
Po10 -0.00093 0.00056 0.00041
Po11 -0.00008 0.00015 -0.00025
Po12 -0.00550 0.00363 -0.00229
Po13 -0.00028 0.00178 -0.00082
Po14 0.00099 -0.00157 0.00142
Po15 0.00018 -0.00046 0.00008
Po16 0.00164 -0.00055 -0.00053
Po17 -0.00238 0.00317 0.00341
Po18 -0.00170 0.00241 -0.00091
Po19 -0.00365 -0.00119 -0.00079
Po20 0.00012 0.00078 -0.00120
Po21 0.04466 -0.00547 -0.00816
Po22 0.00041 -0.00072 -0.00026
Po23 -0.01005 0.00017 0.00538
Po24 0.00030 0.00017 0.00039
Po25 0.00011 -0.00045 0.00064
Po26 0.00015 -0.00045 0.00020
Po27 -0.00098 0.00162 0.00537
Po28 -0.00018 -0.00034 -0.00007
Po29 0.00035 -0.00013 0.00058
Po30 0.00010 -0.00043 -0.00045
Po31 -0.00015 0.00049 0.00018
Po32 0.00006 0.00032 0.00011
Po33 -0.00204 -0.00070 0.00201
Po34 -0.00071 0.00006 0.00018
Po35 -0.00014 -0.00025 0.00029
Po36 0.00054 0.00047 -0.00018

Po21 moved by 0.00286 0.01472 -0.00015; energy -685347.284946
K1 0.00449 0.00477 -0.00118
K2 -0.00033 -0.00011 -0.00017
K3 -0.00031 -0.00007 0.00014
K4 -0.00007 0.00044 0.00036
K5 0.00095 -0.00017 -0.00083
K6 0.00009 -0.00016 -0.00034
K7 -0.00087 0.00299 0.00179
K8 -0.00128 0.00083 -0.00039
K9 0.00003 0.00024 0.00001
K10 0.00308 -0.00160 0.00143
K11 0.00018 -0.00038 -0.00010
K12 0.00047 0.00013 0.00010
As1 -0.00029 -0.00063 -0.00112
As2 0.00023 0.00022 0.00016
As3 -0.00022 0.00010 -0.00104
As4 -0.00062 0.00064 -0.00117
As5 0.00028 -0.00043 0.00023
As6 0.00036 0.00131 0.00064
As7 -0.00015 -0.00095 -0.00026
As8 -0.00105 0.00060 -0.00015
As9 0.00009 0.00018 -0.00009
As10 -0.00056 0.00023 -0.00048
As11 0.00034 -0.00032 -0.00043
As12 -0.00105 -0.00289 -0.00422
Po1 0.00010 -0.00019 0.00045
Po2 0.00056 0.00011 -0.00004
Po3 -0.00044 -0.00001 -0.00027
Po4 -0.00018 -0.00013 0.00025
Po5 0.00007 0.00020 -0.00032
Po6 0.00041 -0.00010 0.00096
Po7 -0.00035 -0.00104 0.00017
Po8 -0.00052 -0.00083 0.00156
Po9 -0.00020 0.00020 -0.00005
Po10 -0.00160 0.00052 0.00304
Po11 -0.00011 0.00006 0.00073
Po12 -0.00159 0.01193 -0.00408
Po13 0.00018 0.00328 -0.00348
Po14 0.00097 -0.00311 0.00193
Po15 0.00036 -0.00014 0.00008
Po16 0.00272 -0.00134 -0.00304
Po17 -0.00135 0.00370 0.00553
Po18 -0.00266 0.00408 -0.00169
Po19 0.00197 0.01098 -0.00473
Po20 0.00012 0.00135 -0.00210
Po21 -0.00335 -0.03382 0.00472
Po22 -0.00027 -0.00025 -0.00034
Po23 0.00131 0.00179 -0.00158
Po24 0.00011 0.00026 0.00051
Po25 -0.00030 -0.00048 0.00084
Po26 -0.00001 -0.00026 -0.00058
Po27 0.00206 -0.00261 0.00097
Po28 -0.00042 -0.00036 -0.00003
Po29 -0.00043 -0.00062 0.00080
Po30 0.00078 0.00117 0.00148
Po31 -0.00011 0.00049 0.00033
Po32 0.00029 0.00095 0.00108
Po33 -0.00265 -0.00107 0.00424
Po34 0.00009 -0.00016 -0.00043
Po35 0.00028 -0.00001 0.00012
Po36 0.00038 0.00049 0.00009

Po21 moved by -0.00286 -0.01472 0.00015; energy -685347.285122
K1 -0.00496 -0.00418 0.00073
K2 0.00014 0.00014 -0.00033
K3 0.00019 0.00025 -0.00003
K4 0.00027 -0.00101 -0.00023
K5 -0.00090 -0.00004 0.00042
K6 -0.00036 0.00005 0.00010
K7 0.00086 -0.00320 -0.00173
K8 0.00190 -0.00069 0.00046
K9 0.00042 -0.00018 0.00002
K10 -0.00278 0.00112 -0.00095
K11 -0.00029 0.00021 0.00004
K12 -0.00019 0.00031 0.00030
As1 -0.00017 -0.00076 -0.00026
As2 -0.00047 0.00049 -0.00050
As3 0.00073 -0.00035 0.00097
As4 0.00089 -0.00009 0.00224
As5 0.00009 0.00065 0.00025
As6 -0.00036 -0.00013 -0.00006
As7 0.00150 0.00134 0.00100
As8 0.00079 -0.00064 0.00004
As9 0.00011 0.00005 0.00031
As10 0.00045 -0.00046 -0.00026
As11 -0.00017 -0.00027 -0.00032
As12 -0.00082 0.00256 0.00413
Po1 -0.00025 0.00061 0.00034
Po2 0.00013 0.00000 -0.00016
Po3 0.00043 0.00066 0.00004
Po4 0.00000 -0.00045 -0.00053
Po5 -0.00013 0.00019 0.00014
Po6 -0.00007 0.00067 -0.00065
Po7 -0.00029 -0.00052 -0.00064
Po8 0.00113 0.00070 -0.00292
Po9 0.00021 0.00013 0.00006
Po10 0.00086 -0.00103 -0.00245
Po11 0.00032 -0.00013 -0.00042
Po12 0.00044 -0.01170 0.00363
Po13 -0.00037 -0.00231 0.00428
Po14 -0.00072 0.00255 -0.00315
Po15 -0.00003 -0.00040 0.00034
Po16 -0.00270 0.00166 0.00318
Po17 0.00165 -0.00380 -0.00545
Po18 0.00281 -0.00419 0.00182
Po19 -0.00157 -0.01121 0.00514
Po20 0.00001 -0.00055 0.00162
Po21 0.00361 0.03350 -0.00421
Po22 0.00017 0.00029 0.00014
Po23 -0.00158 -0.00199 0.00150
Po24 -0.00023 0.00012 -0.00013
Po25 -0.00014 0.00037 -0.00116
Po26 -0.00020 -0.00035 0.00048
Po27 -0.00188 0.00286 -0.00081
Po28 -0.00004 -0.00017 0.00021
Po29 0.00076 0.00042 -0.00083
Po30 -0.00064 -0.00143 -0.00123
Po31 -0.00011 0.00038 -0.00020
Po32 -0.00019 -0.00146 -0.00064
Po33 0.00265 0.00080 -0.00393
Po34 -0.00050 0.00044 0.00025
Po35 -0.00036 -0.00021 0.00020
Po36 -0.00004 0.00035 -0.00018

Po21 moved by 0.00065 0.00610 0.01369; energy -685347.284846
K1 0.00063 0.00072 -0.00098
K2 0.00038 -0.00012 -0.00016
K3 -0.00016 -0.00006 0.00018
K4 0.00003 -0.00097 -0.00020
K5 -0.00014 0.00004 0.00035
K6 -0.00045 -0.00009 -0.00013
K7 0.00004 0.00222 -0.00022
K8 0.00041 -0.00002 0.00003
K9 0.00049 0.00004 0.00010
K10 0.00401 -0.00029 0.00021
K11 -0.00027 -0.00023 0.00007
K12 0.00022 0.00034 0.00060
As1 -0.00037 -0.00109 -0.00054
As2 -0.00013 0.00027 0.00014
As3 0.00050 -0.00013 0.00002
As4 0.00068 0.00064 0.00069
As5 0.00028 -0.00013 0.00075
As6 0.00002 0.00055 0.00050
As7 0.00250 0.00087 0.00056
As8 -0.00231 0.00094 -0.00449
As9 0.00017 -0.00038 0.00129
As10 -0.00065 0.00013 -0.00073
As11 -0.00059 -0.00059 -0.00180
As12 -0.00074 -0.00137 0.00823
Po1 0.00009 0.00019 -0.00001
Po2 0.00078 0.00025 -0.00014
Po3 -0.00013 0.00006 -0.00007
Po4 -0.00072 -0.00050 0.00000
Po5 0.00059 0.00029 -0.00034
Po6 0.00031 0.00143 -0.00002
Po7 -0.00057 -0.00128 0.00074
Po8 0.00062 0.00011 -0.00208
Po9 -0.00058 0.00010 0.00004
Po10 -0.00027 -0.00119 -0.00105
Po11 0.00023 0.00042 -0.00013
Po12 0.00022 0.00195 0.00560
Po13 -0.00054 0.00043 0.00195
Po14 -0.00021 0.00048 -0.00074
Po15 -0.00015 -0.00047 0.00037
Po16 0.00002 -0.00116 0.00244
Po17 -0.00426 0.00746 0.01164
Po18 0.00043 -0.00037 0.00050
Po19 0.00224 -0.00209 0.00681
Po20 -0.00010 0.00034 0.00012
Po21 0.00756 -0.01203 -0.04682
Po22 0.00027 -0.00035 -0.00034
Po23 -0.00647 0.00041 0.00922
Po24 0.00026 0.00042 0.00059
Po25 0.00035 -0.00002 -0.00042
Po26 -0.00008 0.00005 -0.00044
Po27 -0.00023 0.00267 0.00235
Po28 -0.00053 -0.00048 -0.00049
Po29 0.00001 -0.00154 0.00014
Po30 0.00096 0.00176 0.00120
Po31 -0.00021 0.00030 0.00012
Po32 -0.00043 -0.00088 0.00006
Po33 -0.00492 0.00180 0.00401
Po34 0.00009 -0.00030 -0.00013
Po35 0.00039 -0.00001 0.00019
Po36 0.00042 0.00050 0.00068

Po21 moved by -0.00065 -0.00610 -0.01369; energy -685347.285024
K1 -0.00129 -0.00035 0.00059
K2 -0.00057 0.00015 -0.00033
K3 0.00005 0.00024 -0.00007
K4 0.00018 0.00042 0.00033
K5 0.00017 -0.00026 -0.00075
K6 0.00018 -0.00001 -0.00010
K7 -0.00007 -0.00242 0.00030
K8 0.00023 0.00016 0.00005
K9 -0.00005 0.00002 -0.00007
K10 -0.00373 -0.00020 0.00027
K11 0.00015 0.00006 -0.00013
K12 0.00006 0.00009 -0.00021
As1 -0.00009 -0.00031 -0.00084
As2 -0.00011 0.00043 -0.00048
As3 0.00000 -0.00012 -0.00009
As4 -0.00044 -0.00009 0.00035
As5 0.00007 0.00035 -0.00028
As6 -0.00003 0.00062 0.00006
As7 -0.00107 -0.00043 0.00020
As8 0.00209 -0.00098 0.00447
As9 0.00003 0.00061 -0.00109
As10 0.00055 -0.00035 -0.00002
As11 0.00077 0.00000 0.00106
As12 -0.00114 0.00097 -0.00818
Po1 -0.00024 0.00025 0.00080
Po2 -0.00010 -0.00015 -0.00004
Po3 0.00013 0.00059 -0.00014
Po4 0.00052 -0.00008 -0.00028
Po5 -0.00066 0.00010 0.00016
Po6 0.00000 -0.00087 0.00036
Po7 -0.00007 -0.00025 -0.00123
Po8 -0.00001 -0.00027 0.00079
Po9 0.00061 0.00024 -0.00003
Po10 -0.00043 0.00067 0.00161
Po11 -0.00003 -0.00052 0.00045
Po12 -0.00110 -0.00224 -0.00561
Po13 0.00035 0.00058 -0.00121
Po14 0.00044 -0.00101 -0.00053
Po15 0.00049 -0.00005 0.00006
Po16 0.00002 0.00149 -0.00233
Po17 0.00416 -0.00710 -0.01083
Po18 -0.00026 0.00020 -0.00029
Po19 -0.00188 0.00220 -0.00676
Po20 0.00023 0.00046 -0.00058
Po21 -0.00724 0.01169 0.04647
Po22 -0.00034 0.00040 0.00011
Po23 0.00657 -0.00058 -0.00958
Po24 -0.00040 -0.00005 -0.00022
Po25 -0.00079 -0.00010 0.00010
Po26 -0.00012 -0.00066 0.00035
Po27 0.00044 -0.00244 -0.00237
Po28 0.00008 -0.00003 0.00068
Po29 0.00029 0.00134 -0.00016
Po30 -0.00082 -0.00200 -0.00094
Po31 -0.00001 0.00057 0.00001
Po32 0.00052 0.00034 0.00040
Po33 0.00476 -0.00205 -0.00355
Po34 -0.00047 0.00060 -0.00005
Po35 -0.00048 -0.00022 0.00013
Po36 -0.00009 0.00033 -0.00076

Po22 moved by 0.01500 -0.00006 -0.00023; energy -685347.284752
K1 -0.00015 0.00013 -0.00036
K2 -0.00059 0.00043 -0.00016
K3 -0.00067 0.00052 0.00004
K4 -0.00002 -0.00033 0.00001
K5 -0.00001 -0.00017 -0.00019
K6 0.00019 -0.00068 -0.00013
K7 -0.00001 -0.00014 0.00011
K8 0.00011 0.00168 -0.00071
K9 0.00011 -0.00030 0.00020
K10 0.00018 0.00007 0.00022
K11 0.00015 0.00000 0.00023
K12 0.00040 0.00050 -0.00012
As1 0.02093 -0.00900 0.01842
As2 -0.00062 -0.00016 -0.00098
As3 0.00011 -0.00033 0.00011
As4 0.00021 0.00013 0.00029
As5 0.00012 -0.00014 0.00061
As6 0.00720 -0.00330 0.00444
As7 0.00073 0.00021 0.00069
As8 -0.00027 -0.00020 -0.00002
As9 -0.00032 0.00014 -0.00016
As10 0.00289 -0.00178 0.00147
As11 -0.00069 0.00019 0.00092
As12 -0.00078 -0.00051 0.00009
Po1 0.00512 0.00410 0.00348
Po2 0.00041 0.00004 -0.00004
Po3 0.00139 0.00072 0.00051
Po4 0.00008 -0.00039 -0.00012
Po5 0.00021 0.00043 -0.00021
Po6 0.01393 -0.00037 -0.00860
Po7 -0.00006 -0.00042 -0.00045
Po8 0.00048 -0.00005 -0.00092
Po9 0.00053 0.00056 -0.00002
Po10 0.00127 -0.00438 -0.00362
Po11 -0.00037 0.00026 0.00038
Po12 -0.00134 0.00068 0.00000
Po13 -0.00049 0.00036 0.00079
Po14 0.00231 -0.00348 -0.00008
Po15 0.00076 -0.00011 -0.00035
Po16 0.00134 -0.00006 -0.00176
Po17 0.00097 -0.00010 -0.00054
Po18 0.00443 -0.00215 -0.00487
Po19 0.00012 0.00051 -0.00009
Po20 0.00018 0.00272 -0.00283
Po21 -0.00042 -0.00024 0.00071
Po22 -0.06159 0.01508 -0.00912
Po23 0.00128 -0.00045 -0.00060
Po24 -0.00001 0.00041 0.00041
Po25 -0.00018 -0.00038 0.00090
Po26 -0.00053 -0.00054 -0.00032
Po27 -0.00045 0.00108 0.00077
Po28 0.00017 -0.00078 0.00050
Po29 0.00032 -0.00101 0.00002
Po30 0.00067 -0.00061 0.00050
Po31 -0.00027 0.00056 0.00009
Po32 0.00039 0.00014 0.00057
Po33 -0.00020 0.00004 -0.00012
Po34 0.00023 0.00000 0.00018
Po35 -0.00042 0.00046 -0.00035
Po36 0.00054 0.00040 0.00018

Po22 moved by -0.01500 0.00006 0.00023; energy -685347.284900
K1 -0.00052 0.00022 -0.00001
K2 0.00040 -0.00038 -0.00033
K3 0.00056 -0.00034 0.00008
K4 0.00022 -0.00023 0.00011
K5 0.00007 -0.00003 -0.00022
K6 -0.00047 0.00059 -0.00011
K7 -0.00004 0.00003 -0.00002
K8 0.00049 -0.00155 0.00078
K9 0.00033 0.00036 -0.00017
K10 0.00011 -0.00058 0.00025
K11 -0.00027 -0.00017 -0.00031
K12 -0.00012 -0.00007 0.00052
As1 -0.02232 0.00805 -0.02098
As2 0.00038 0.00085 0.00063
As3 0.00041 0.00007 -0.00018
As4 0.00004 0.00042 0.00076
As5 0.00023 0.00036 -0.00014
As6 -0.00736 0.00453 -0.00405
As7 0.00063 0.00018 0.00004
As8 0.00003 0.00016 -0.00008
As9 0.00052 0.00010 0.00039
As10 -0.00296 0.00151 -0.00219
As11 0.00084 -0.00077 -0.00165
As12 -0.00109 0.00013 -0.00018
Po1 -0.00533 -0.00368 -0.00275
Po2 0.00027 0.00007 -0.00016
Po3 -0.00139 -0.00007 -0.00070
Po4 -0.00027 -0.00018 -0.00017
Po5 -0.00026 -0.00003 0.00002
Po6 -0.01300 0.00078 0.00834
Po7 -0.00058 -0.00113 -0.00002
Po8 0.00014 -0.00008 -0.00044
Po9 -0.00053 -0.00023 0.00003
Po10 -0.00199 0.00382 0.00412
Po11 0.00059 -0.00035 -0.00007
Po12 0.00052 -0.00099 -0.00008
Po13 0.00028 0.00064 -0.00002
Po14 -0.00209 0.00297 -0.00112
Po15 -0.00042 -0.00042 0.00075
Po16 -0.00133 0.00039 0.00196
Po17 -0.00048 0.00002 0.00045
Po18 -0.00446 0.00221 0.00539
Po19 0.00027 -0.00020 0.00001
Po20 -0.00005 -0.00188 0.00233
Po21 0.00049 0.00002 -0.00012
Po22 0.06219 -0.01556 0.01054
Po23 -0.00157 0.00030 0.00055
Po24 -0.00012 -0.00004 -0.00004
Po25 -0.00026 0.00025 -0.00120
Po26 0.00030 -0.00008 0.00022
Po27 0.00062 -0.00080 -0.00068
Po28 -0.00062 0.00025 -0.00032
Po29 0.00012 0.00076 -0.00005
Po30 -0.00050 0.00039 -0.00021
Po31 0.00006 0.00030 0.00004
Po32 -0.00030 -0.00069 -0.00011
Po33 0.00013 -0.00029 0.00051
Po34 -0.00061 0.00029 -0.00036
Po35 0.00028 -0.00065 0.00068
Po36 -0.00020 0.00043 -0.00026

Po22 moved by 0.00286 0.01472 -0.00015; energy -685347.284867
K1 -0.00021 0.00010 -0.00034
K2 0.00061 0.00790 0.00265
K3 0.00024 0.00022 0.00089
K4 -0.00015 -0.00031 0.00011
K5 0.00021 -0.00006 -0.00001
K6 -0.00013 -0.00037 -0.00032
K7 0.00010 -0.00010 0.00006
K8 0.00184 0.00879 -0.00442
K9 0.00032 0.00017 0.00020
K10 0.00006 -0.00020 0.00020
K11 -0.00043 0.00015 -0.00018
K12 0.00019 0.00032 0.00020
As1 -0.00315 0.00810 -0.00637
As2 0.00030 0.00076 0.00071
As3 0.00052 -0.00018 0.00060
As4 0.00016 0.00037 0.00056
As5 0.00060 0.00011 0.00039
As6 -0.00010 0.00165 0.00000
As7 0.00108 0.00033 0.00023
As8 -0.00025 -0.00006 -0.00013
As9 -0.00030 -0.00035 -0.00037
As10 -0.00274 -0.00233 -0.00261
As11 -0.00004 -0.00010 -0.00053
As12 -0.00113 -0.00055 0.00014
Po1 0.00289 -0.00064 0.00401
Po2 0.00033 0.00020 -0.00016
Po3 -0.00067 0.00000 -0.00082
Po4 -0.00025 -0.00050 0.00004
Po5 0.00012 0.00027 -0.00037
Po6 0.00118 0.00111 -0.00252
Po7 -0.00045 -0.00106 -0.00029
Po8 0.00008 -0.00028 -0.00050
Po9 -0.00053 0.00009 -0.00007
Po10 0.00055 0.00010 -0.00126
Po11 0.00051 0.00025 -0.00003
Po12 -0.00104 -0.00007 -0.00019
Po13 0.00008 0.00053 0.00029
Po14 -0.00353 0.00411 -0.00063
Po15 0.00018 -0.00046 0.00035
Po16 -0.00133 0.00111 0.00150
Po17 0.00005 0.00015 0.00028
Po18 -0.00167 0.00306 0.00444
Po19 0.00014 0.00056 0.00028
Po20 0.00133 -0.00196 0.00151
Po21 0.00067 -0.00055 0.00012
Po22 0.00317 -0.04077 0.00483
Po23 -0.00023 0.00009 0.00053
Po24 0.00015 0.00049 0.00042
Po25 -0.00024 0.00090 -0.00157
Po26 0.00008 0.00031 -0.00011
Po27 0.00056 -0.00060 -0.00163
Po28 -0.00004 -0.00057 0.00009
Po29 -0.00126 0.00829 -0.00181
Po30 0.00071 0.00055 0.00053
Po31 -0.00039 0.00056 -0.00011
Po32 0.00096 0.00079 0.00040
Po33 -0.00011 -0.00045 0.00019
Po34 -0.00052 -0.00018 0.00009
Po35 0.00043 -0.00018 0.00053
Po36 0.00053 0.00039 0.00001

Po22 moved by -0.00286 -0.01472 0.00015; energy -685347.285118
K1 -0.00045 0.00026 -0.00004
K2 -0.00079 -0.00822 -0.00332
K3 -0.00035 -0.00005 -0.00078
K4 0.00035 -0.00025 0.00001
K5 -0.00017 -0.00014 -0.00040
K6 -0.00014 0.00027 0.00009
K7 -0.00015 -0.00001 0.00003
K8 -0.00114 -0.00822 0.00425
K9 0.00013 -0.00010 -0.00018
K10 0.00022 -0.00031 0.00026
K11 0.00032 -0.00032 0.00011
K12 0.00009 0.00011 0.00020
As1 0.00276 -0.00961 0.00511
As2 -0.00054 -0.00005 -0.00105
As3 -0.00002 -0.00006 -0.00067
As4 0.00009 0.00017 0.00048
As5 -0.00025 0.00011 0.00009
As6 0.00011 -0.00051 0.00052
As7 0.00028 0.00005 0.00051
As8 0.00001 0.00002 0.00003
As9 0.00049 0.00058 0.00060
As10 0.00264 0.00206 0.00192
As11 0.00020 -0.00049 -0.00021
As12 -0.00074 0.00016 -0.00021
Po1 -0.00305 0.00107 -0.00323
Po2 0.00036 -0.00010 -0.00003
Po3 0.00070 0.00064 0.00062
Po4 0.00006 -0.00007 -0.00033
Po5 -0.00018 0.00013 0.00018
Po6 -0.00104 -0.00058 0.00301
Po7 -0.00019 -0.00049 -0.00018
Po8 0.00054 0.00015 -0.00085
Po9 0.00055 0.00024 0.00008
Po10 -0.00124 -0.00059 0.00183
Po11 -0.00031 -0.00034 0.00035
Po12 0.00019 -0.00023 0.00016
Po13 -0.00027 0.00047 0.00047
Po14 0.00372 -0.00462 -0.00057
Po15 0.00015 -0.00007 0.00007
Po16 0.00141 -0.00078 -0.00138
Po17 0.00043 -0.00021 -0.00034
Po18 0.00175 -0.00327 -0.00421
Po19 0.00025 -0.00025 -0.00036
Po20 -0.00121 0.00277 -0.00199
Po21 -0.00059 0.00033 0.00046
Po22 -0.00328 0.04107 -0.00514
Po23 -0.00005 -0.00023 -0.00057
Po24 -0.00028 -0.00012 -0.00005
Po25 -0.00020 -0.00103 0.00125
Po26 -0.00029 -0.00092 0.00001
Po27 -0.00037 0.00087 0.00172
Po28 -0.00041 0.00005 0.00010
Po29 0.00176 -0.00859 0.00189
Po30 -0.00057 -0.00076 -0.00026
Po31 0.00017 0.00030 0.00025
Po32 -0.00092 -0.00136 0.00007
Po33 0.00005 0.00018 0.00020
Po34 0.00013 0.00047 -0.00028
Po35 -0.00051 -0.00004 -0.00019
Po36 -0.00019 0.00044 -0.00009

Po22 moved by 0.00065 0.00610 0.01369; energy -685347.284765
K1 -0.00015 0.00012 -0.00038
K2 0.00029 0.00671 0.00172
K3 0.00073 0.00050 0.00067
K4 -0.00028 -0.00033 0.00011
K5 0.00013 -0.00016 -0.00010
K6 -0.00031 0.00026 -0.00006
K7 0.00011 -0.00009 -0.00003
K8 0.00029 -0.00101 -0.00033
K9 0.00019 -0.00011 0.00032
K10 0.00006 -0.00039 0.00012
K11 -0.00110 0.00034 -0.00035
K12 -0.00023 -0.00001 0.00037
As1 0.01616 -0.00732 0.03124
As2 0.00116 0.00089 0.00157
As3 0.00086 -0.00055 0.00003
As4 -0.00022 0.00062 0.00030
As5 0.00040 -0.00017 0.00051
As6 -0.00057 0.00108 -0.00700
As7 0.00045 0.00004 0.00075
As8 -0.00008 0.00000 -0.00002
As9 -0.00011 -0.00052 -0.00020
As10 0.00207 -0.00194 0.00093
As11 -0.00078 0.00040 0.00022
As12 -0.00091 -0.00035 0.00001
Po1 0.00476 0.00327 0.00384
Po2 0.00022 0.00005 -0.00026
Po3 0.00229 -0.00016 0.00188
Po4 -0.00018 -0.00028 -0.00019
Po5 0.00004 0.00009 -0.00110
Po6 -0.00642 0.00133 0.01022
Po7 -0.00072 -0.00107 -0.00018
Po8 0.00012 -0.00011 -0.00058
Po9 -0.00092 0.00008 -0.00052
Po10 -0.00204 0.00385 0.00172
Po11 0.00079 -0.00002 0.00048
Po12 -0.00065 -0.00061 0.00041
Po13 -0.00039 0.00085 0.00020
Po14 -0.00131 0.00287 -0.00195
Po15 0.00046 -0.00081 -0.00026
Po16 -0.00338 0.00109 0.00203
Po17 -0.00029 0.00055 0.00100
Po18 -0.00420 0.00544 0.01267
Po19 0.00013 0.00012 0.00010
Po20 -0.00011 -0.00343 0.00395
Po21 0.00045 -0.00053 0.00009
Po22 -0.00613 -0.01182 -0.06621
Po23 -0.00075 0.00022 0.00010
Po24 0.00003 0.00032 0.00018
Po25 -0.00005 0.00076 -0.00224
Po26 -0.00036 -0.00057 -0.00035
Po27 0.00023 -0.00140 0.00129
Po28 0.00008 -0.00031 0.00031
Po29 -0.00102 0.00151 -0.00053
Po30 0.00082 0.00037 0.00033
Po31 -0.00035 0.00055 0.00022
Po32 0.00003 -0.00094 0.00060
Po33 0.00058 -0.00050 -0.00111
Po34 0.00013 -0.00017 0.00036
Po35 -0.00047 0.00075 0.00317
Po36 0.00040 0.00063 -0.00008

Po22 moved by -0.00065 -0.00610 -0.01369; energy -685347.284832
K1 -0.00051 0.00024 0.00001
K2 -0.00048 -0.00693 -0.00228
K3 -0.00082 -0.00031 -0.00053
K4 0.00048 -0.00023 0.00001
K5 -0.00008 -0.00005 -0.00031
K6 0.00003 -0.00036 -0.00016
K7 -0.00017 -0.00002 0.00012
K8 0.00032 0.00113 0.00041
K9 0.00025 0.00017 -0.00030
K10 0.00022 -0.00012 0.00034
K11 0.00099 -0.00052 0.00028
K12 0.00050 0.00044 0.00004
As1 -0.01760 0.00636 -0.03358
As2 -0.00141 -0.00019 -0.00191
As3 -0.00034 0.00030 -0.00010
As4 0.00047 -0.00006 0.00074
As5 -0.00004 0.00038 -0.00001
As6 0.00062 0.00005 0.00762
As7 0.00092 0.00036 -0.00002
As8 -0.00016 -0.00004 -0.00009
As9 0.00030 0.00076 0.00042
As10 -0.00215 0.00166 -0.00168
As11 0.00093 -0.00098 -0.00095
As12 -0.00097 -0.00003 -0.00009
Po1 -0.00499 -0.00282 -0.00312
Po2 0.00047 0.00006 0.00007
Po3 -0.00228 0.00082 -0.00212
Po4 -0.00001 -0.00029 -0.00010
Po5 -0.00010 0.00030 0.00094
Po6 0.00742 -0.00083 -0.01049
Po7 0.00007 -0.00048 -0.00029
Po8 0.00050 -0.00001 -0.00077
Po9 0.00094 0.00025 0.00054
Po10 0.00135 -0.00440 -0.00119
Po11 -0.00058 -0.00008 -0.00016
Po12 -0.00020 0.00031 -0.00045
Po13 0.00019 0.00014 0.00057
Po14 0.00155 -0.00341 0.00072
Po15 -0.00014 0.00027 0.00068
Po16 0.00330 -0.00074 -0.00181
Po17 0.00077 -0.00062 -0.00109
Po18 0.00393 -0.00523 -0.01172
Po19 0.00027 0.00019 -0.00018
Po20 0.00026 0.00427 -0.00449
Po21 -0.00038 0.00032 0.00051
Po22 0.00683 0.01134 0.06671
Po23 0.00046 -0.00037 -0.00017
Po24 -0.00016 0.00006 0.00020
Po25 -0.00040 -0.00089 0.00195
Po26 0.00014 -0.00004 0.00025
Po27 -0.00007 0.00166 -0.00114
Po28 -0.00052 -0.00021 -0.00012
Po29 0.00137 -0.00166 0.00048
Po30 -0.00065 -0.00061 -0.00005
Po31 0.00014 0.00031 -0.00009
Po32 0.00007 0.00042 -0.00012
Po33 -0.00065 0.00025 0.00149
Po34 -0.00051 0.00047 -0.00054
Po35 0.00040 -0.00096 -0.00285
Po36 -0.00006 0.00020 0.00000

Po23 moved by 0.01500 -0.00006 -0.00023; energy -685347.284887
K1 -0.00066 0.00050 -0.00006
K2 0.00011 -0.00003 -0.00035
K3 0.00022 0.00027 -0.00024
K4 -0.00005 -0.00047 0.00010
K5 -0.00011 0.00003 -0.00027
K6 -0.00033 -0.00036 0.00008
K7 0.00026 0.00357 -0.00125
K8 0.00028 -0.00005 0.00002
K9 0.00053 -0.00034 0.00007
K10 0.00054 -0.00005 0.00051
K11 -0.00011 -0.00002 -0.00013
K12 -0.00061 0.00073 0.00024
As1 -0.00032 -0.00083 -0.00066
As2 -0.00013 0.00021 -0.00013
As3 0.00137 0.00045 0.00019
As4 -0.00044 0.00085 0.00171
As5 0.00358 -0.00050 0.00186
As6 -0.00061 0.00020 -0.00033
As7 0.00060 -0.00012 0.00019
As8 0.01872 -0.00935 0.01906
As9 0.00662 -0.00480 0.00488
As10 -0.00041 -0.00033 -0.00030
As11 -0.00015 -0.00027 -0.00081
As12 -0.00102 -0.00020 0.00050
Po1 -0.00006 0.00026 0.00041
Po2 0.00428 0.00198 0.00399
Po3 0.00005 0.00036 0.00005
Po4 -0.00003 -0.00010 -0.00032
Po5 0.00015 0.00018 -0.00020
Po6 -0.00041 0.00061 0.00009
Po7 -0.00171 -0.00006 -0.00011
Po8 -0.00009 -0.00026 -0.00050
Po9 0.00025 0.00020 -0.00010
Po10 0.00091 -0.00060 0.00051
Po11 0.00064 -0.00012 0.00050
Po12 0.00029 -0.00143 0.00092
Po13 -0.00005 0.00053 0.00022
Po14 0.00089 -0.00147 0.00069
Po15 0.00067 -0.00080 0.00043
Po16 -0.00019 -0.00262 0.00003
Po17 0.00104 -0.00187 -0.00306
Po18 -0.00182 0.00352 -0.00098
Po19 0.00024 0.00139 -0.00091
Po20 0.00016 0.00018 0.00041
Po21 0.00993 -0.00060 -0.00705
Po22 0.00138 -0.00036 -0.00067
Po23 -0.05365 0.01840 -0.01322
Po24 0.00107 0.00038 0.00033
Po25 0.00063 -0.00151 -0.00021
Po26 -0.00013 -0.00033 -0.00002
Po27 0.00589 -0.00530 -0.00401
Po28 -0.00014 -0.00003 -0.00061
Po29 0.00152 -0.00009 -0.00212
Po30 -0.00001 -0.00025 -0.00014
Po31 -0.00048 0.00004 0.00002
Po32 -0.00013 -0.00007 0.00010
Po33 0.00033 -0.00002 -0.00045
Po34 -0.00044 0.00029 0.00025
Po35 0.00060 -0.00035 0.00081
Po36 0.00056 0.00083 0.00005

Po23 moved by -0.01500 0.00006 0.00023; energy -685347.284892
K1 -0.00001 -0.00015 -0.00032
K2 -0.00030 0.00006 -0.00015
K3 -0.00034 -0.00009 0.00035
K4 0.00025 -0.00009 0.00003
K5 0.00016 -0.00025 -0.00014
K6 0.00006 0.00027 -0.00032
K7 -0.00030 -0.00373 0.00136
K8 0.00034 0.00020 0.00005
K9 -0.00009 0.00040 -0.00004
K10 -0.00025 -0.00045 -0.00004
K11 -0.00001 -0.00015 0.00005
K12 0.00088 -0.00029 0.00014
As1 -0.00014 -0.00057 -0.00073
As2 -0.00010 0.00049 -0.00022
As3 -0.00083 -0.00066 -0.00024
As4 0.00071 -0.00032 -0.00068
As5 -0.00327 0.00076 -0.00141
As6 0.00060 0.00096 0.00089
As7 0.00077 0.00052 0.00055
As8 -0.01834 0.00886 -0.01817
As9 -0.00631 0.00495 -0.00452
As10 0.00032 0.00011 -0.00043
As11 0.00032 -0.00031 0.00007
As12 -0.00086 -0.00018 -0.00059
Po1 -0.00009 0.00017 0.00038
Po2 -0.00359 -0.00188 -0.00411
Po3 -0.00006 0.00028 -0.00027
Po4 -0.00016 -0.00047 0.00004
Po5 -0.00021 0.00022 0.00002
Po6 0.00075 -0.00004 0.00022
Po7 0.00104 -0.00149 -0.00039
Po8 0.00072 0.00014 -0.00086
Po9 -0.00024 0.00013 0.00011
Po10 -0.00161 0.00010 0.00007
Po11 -0.00044 0.00004 -0.00019
Po12 -0.00116 0.00114 -0.00099
Po13 -0.00015 0.00046 0.00056
Po14 -0.00065 0.00090 -0.00190
Po15 -0.00035 0.00027 0.00000
Po16 0.00010 0.00299 0.00014
Po17 -0.00061 0.00186 0.00308
Po18 0.00202 -0.00367 0.00115
Po19 0.00015 -0.00112 0.00085
Po20 -0.00002 0.00062 -0.00087
Po21 -0.01027 0.00052 0.00802
Po22 -0.00147 0.00040 0.00046
Po23 0.05302 -0.01800 0.01194
Po24 -0.00121 0.00000 0.00002
Po25 -0.00109 0.00137 -0.00010
Po26 -0.00008 -0.00028 -0.00009
Po27 -0.00552 0.00534 0.00375
Po28 -0.00025 -0.00052 0.00078
Po29 -0.00121 -0.00012 0.00205
Po30 0.00017 0.00004 0.00044
Po31 0.00027 0.00084 0.00011
Po32 0.00023 -0.00046 0.00034
Po33 -0.00040 -0.00026 0.00082
Po34 0.00004 0.00000 -0.00043
Po35 -0.00067 0.00014 -0.00049
Po36 -0.00022 0.00001 -0.00013

Po23 moved by 0.00286 0.01472 -0.00015; energy -685347.285089
K1 0.00031 0.00594 0.00194
K2 -0.00009 -0.00005 -0.00040
K3 -0.00010 0.00020 0.00013
K4 0.00003 -0.00044 0.00021
K5 -0.00013 -0.00018 -0.00022
K6 -0.00002 -0.00008 0.00002
K7 0.00288 0.00902 -0.00440
K8 0.00040 0.00000 0.00015
K9 0.00021 -0.00039 -0.00011
K10 -0.00046 -0.00013 0.00009
K11 -0.00006 0.00002 -0.00012
K12 0.00047 0.00065 0.00098
As1 -0.00035 -0.00068 -0.00066
As2 -0.00017 0.00003 -0.00048
As3 0.00174 0.00118 -0.00043
As4 0.00005 0.00033 0.00033
As5 -0.00203 -0.00121 -0.00189
As6 0.00000 0.00056 0.00004
As7 0.00078 0.00030 0.00047
As8 -0.00382 0.01026 -0.00706
As9 -0.00085 0.00134 -0.00110
As10 0.00039 -0.00030 0.00005
As11 0.00023 -0.00015 -0.00023
As12 -0.00071 -0.00028 0.00044
Po1 -0.00004 0.00029 0.00037
Po2 0.00201 -0.00213 0.00327
Po3 0.00040 0.00048 -0.00001
Po4 0.00005 -0.00021 -0.00013
Po5 -0.00026 0.00011 0.00011
Po6 0.00049 -0.00013 -0.00019
Po7 -0.00152 -0.00002 0.00058
Po8 0.00025 -0.00017 -0.00036
Po9 0.00039 0.00012 0.00000
Po10 0.00029 0.00023 0.00101
Po11 -0.00037 -0.00025 0.00051
Po12 -0.00113 -0.00086 0.00059
Po13 -0.00011 0.00050 0.00011
Po14 0.00024 -0.00049 -0.00029
Po15 0.00089 0.00013 0.00035
Po16 -0.00258 0.00768 -0.00302
Po17 0.00029 0.00062 -0.00019
Po18 0.00017 -0.00079 -0.00086
Po19 0.00030 -0.00030 -0.00014
Po20 -0.00001 0.00054 0.00022
Po21 0.00179 0.00174 -0.00159
Po22 -0.00013 0.00017 0.00002
Po23 0.00762 -0.04161 0.00499
Po24 -0.00075 -0.00016 -0.00034
Po25 -0.00218 0.00309 -0.00026
Po26 -0.00023 -0.00014 -0.00023
Po27 -0.00137 0.00422 0.00472
Po28 0.00003 -0.00026 0.00044
Po29 -0.00296 0.00200 0.00293
Po30 0.00005 -0.00046 0.00014
Po31 0.00007 0.00095 -0.00001
Po32 0.00001 -0.00036 0.00025
Po33 -0.00005 -0.00124 -0.00046
Po34 0.00001 0.00038 -0.00011
Po35 -0.00037 -0.00014 -0.00002
Po36 0.00006 0.00048 -0.00012

Po23 moved by -0.00286 -0.01472 0.00015; energy -685347.284899
K1 -0.00098 -0.00532 -0.00218
K2 -0.00011 0.00008 -0.00010
K3 -0.00003 -0.00003 -0.00002
K4 0.00016 -0.00012 -0.00008
K5 0.00019 -0.00003 -0.00019
K6 -0.00025 -0.00003 -0.00025
K7 -0.00309 -0.00959 0.00475
K8 0.00022 0.00014 -0.00007
K9 0.00024 0.00046 0.00014
K10 0.00074 -0.00037 0.00036
K11 -0.00005 -0.00018 0.00005
K12 -0.00019 -0.00020 -0.00060
As1 -0.00011 -0.00072 -0.00072
As2 -0.00006 0.00066 0.00013
As3 -0.00116 -0.00137 0.00037
As4 0.00023 0.00021 0.00072
As5 0.00237 0.00150 0.00234
As6 0.00000 0.00062 0.00053
As7 0.00059 0.00011 0.00027
As8 0.00356 -0.01023 0.00688
As9 0.00103 -0.00109 0.00137
As10 -0.00049 0.00008 -0.00079
As11 -0.00006 -0.00043 -0.00051
As12 -0.00116 -0.00012 -0.00050
Po1 -0.00011 0.00014 0.00042
Po2 -0.00132 0.00225 -0.00348
Po3 -0.00041 0.00016 -0.00022
Po4 -0.00024 -0.00036 -0.00015
Po5 0.00021 0.00028 -0.00029
Po6 -0.00016 0.00070 0.00051
Po7 0.00089 -0.00151 -0.00105
Po8 0.00037 0.00004 -0.00098
Po9 -0.00039 0.00021 0.00002
Po10 -0.00101 -0.00073 -0.00046
Po11 0.00058 0.00017 -0.00019
Po12 0.00026 0.00054 -0.00067
Po13 -0.00009 0.00049 0.00066
Po14 -0.00001 -0.00007 -0.00092
Po15 -0.00055 -0.00067 0.00008
Po16 0.00244 -0.00738 0.00308
Po17 0.00018 -0.00069 0.00011
Po18 0.00000 0.00065 0.00104
Po19 0.00007 0.00063 0.00006
Po20 0.00015 0.00026 -0.00070
Po21 -0.00154 -0.00195 0.00208
Po22 0.00003 -0.00014 -0.00023
Po23 -0.00780 0.04139 -0.00507
Po24 0.00059 0.00054 0.00070
Po25 0.00177 -0.00329 -0.00003
Po26 0.00002 -0.00047 0.00013
Po27 0.00166 -0.00384 -0.00469
Po28 -0.00046 -0.00027 -0.00029
Po29 0.00323 -0.00224 -0.00293
Po30 0.00012 0.00024 0.00015
Po31 -0.00029 -0.00009 0.00015
Po32 0.00009 -0.00017 0.00019
Po33 0.00000 0.00095 0.00080
Po34 -0.00039 -0.00009 -0.00008
Po35 0.00029 -0.00009 0.00033
Po36 0.00028 0.00035 0.00005

Po23 moved by 0.00065 0.00610 0.01369; energy -685347.284879
K1 0.00027 0.00546 0.00130
K2 -0.00007 -0.00002 -0.00046
K3 -0.00042 0.00002 0.00023
K4 0.00025 -0.00035 0.00024
K5 -0.00030 -0.00030 -0.00020
K6 -0.00008 -0.00028 0.00001
K7 -0.00012 -0.00133 -0.00062
K8 0.00057 0.00002 0.00012
K9 -0.00003 0.00002 -0.00002
K10 -0.00122 -0.00011 -0.00003
K11 0.00000 0.00007 -0.00014
K12 0.00089 0.00075 0.00053
As1 -0.00022 -0.00074 -0.00046
As2 -0.00015 0.00040 -0.00031
As3 -0.00013 -0.00029 0.00000
As4 -0.00083 0.00075 0.00092
As5 0.00223 -0.00098 0.00146
As6 0.00022 0.00064 0.00040
As7 0.00087 0.00024 0.00085
As8 0.01615 -0.00702 0.03350
As9 0.00014 0.00034 -0.00680
As10 0.00057 -0.00052 0.00045
As11 0.00004 0.00001 -0.00032
As12 -0.00070 -0.00018 -0.00024
Po1 -0.00008 0.00018 0.00003
Po2 0.00474 0.00166 0.00414
Po3 0.00013 0.00053 -0.00014
Po4 0.00022 -0.00028 -0.00059
Po5 -0.00028 0.00012 -0.00004
Po6 0.00024 -0.00071 -0.00005
Po7 0.00001 -0.00028 -0.00018
Po8 -0.00007 0.00020 -0.00049
Po9 0.00058 0.00048 -0.00018
Po10 0.00015 0.00093 0.00140
Po11 0.00043 -0.00035 0.00079
Po12 -0.00065 0.00039 -0.00168
Po13 -0.00012 0.00057 0.00021
Po14 -0.00057 0.00074 -0.00185
Po15 0.00108 0.00000 0.00031
Po16 -0.00081 0.00050 -0.00089
Po17 -0.00068 0.00219 0.00150
Po18 0.00125 -0.00369 0.00315
Po19 0.00004 -0.00079 -0.00029
Po20 0.00019 0.00028 0.00001
Po21 -0.00485 0.00031 0.00984
Po22 -0.00065 0.00071 -0.00014
Po23 -0.00805 -0.01109 -0.06396
Po24 0.00200 -0.00028 0.00215
Po25 -0.00120 0.00160 -0.00080
Po26 -0.00038 -0.00008 -0.00012
Po27 -0.00301 0.00892 0.01067
Po28 -0.00127 0.00046 0.00265
Po29 -0.00538 0.00137 0.00370
Po30 0.00029 -0.00052 -0.00048
Po31 -0.00030 0.00005 -0.00027
Po32 0.00011 -0.00062 0.00050
Po33 -0.00072 -0.00076 0.00058
Po34 0.00028 0.00033 0.00017
Po35 -0.00030 -0.00013 0.00026
Po36 -0.00028 0.00045 -0.00035

Po23 moved by -0.00065 -0.00610 -0.01369; energy -685347.284753
K1 -0.00093 -0.00490 -0.00161
K2 -0.00011 0.00005 -0.00004
K3 0.00031 0.00017 -0.00013
K4 -0.00005 -0.00021 -0.00011
K5 0.00034 0.00009 -0.00020
K6 -0.00019 0.00018 -0.00024
K7 0.00008 0.00125 0.00069
K8 0.00006 0.00012 -0.00005
K9 0.00047 0.00004 0.00005
K10 0.00148 -0.00039 0.00048
K11 -0.00012 -0.00024 0.00007
K12 -0.00063 -0.00032 -0.00017
As1 -0.00024 -0.00066 -0.00093
As2 -0.00009 0.00031 -0.00004
As3 0.00064 0.00003 -0.00004
As4 0.00110 -0.00021 0.00010
As5 -0.00191 0.00125 -0.00097
As6 -0.00022 0.00052 0.00016
As7 0.00050 0.00016 -0.00011
As8 -0.01551 0.00649 -0.03263
As9 -0.00001 -0.00008 0.00697
As10 -0.00068 0.00031 -0.00121
As11 0.00013 -0.00059 -0.00041
As12 -0.00118 -0.00020 0.00015
Po1 -0.00007 0.00025 0.00076
Po2 -0.00397 -0.00158 -0.00424
Po3 -0.00013 0.00011 -0.00008
Po4 -0.00041 -0.00030 0.00030
Po5 0.00021 0.00027 -0.00014
Po6 0.00009 0.00127 0.00036
Po7 -0.00063 -0.00126 -0.00032
Po8 0.00070 -0.00032 -0.00086
Po9 -0.00056 -0.00014 0.00018
Po10 -0.00086 -0.00143 -0.00083
Po11 -0.00023 0.00026 -0.00048
Po12 -0.00019 -0.00072 0.00162
Po13 -0.00008 0.00042 0.00056
Po14 0.00082 -0.00130 0.00065
Po15 -0.00074 -0.00052 0.00012
Po16 0.00082 -0.00024 0.00105
Po17 0.00111 -0.00220 -0.00151
Po18 -0.00105 0.00357 -0.00305
Po19 0.00035 0.00109 0.00021
Po20 -0.00006 0.00051 -0.00046
Po21 0.00449 -0.00051 -0.00885
Po22 0.00057 -0.00067 -0.00006
Po23 0.00675 0.01166 0.06350
Po24 -0.00213 0.00064 -0.00174
Po25 0.00075 -0.00172 0.00049
Po26 0.00016 -0.00053 0.00003
Po27 0.00367 -0.00915 -0.01150
Po28 0.00082 -0.00098 -0.00247
Po29 0.00584 -0.00160 -0.00383
Po30 -0.00012 0.00031 0.00075
Po31 0.00008 0.00081 0.00039
Po32 -0.00002 0.00009 -0.00006
Po33 0.00067 0.00046 -0.00024
Po34 -0.00066 -0.00004 -0.00036
Po35 0.00021 -0.00009 0.00004
Po36 0.00062 0.00039 0.00027

Po24 moved by 0.01500 -0.00006 -0.00023; energy -685347.284921
K1 -0.00051 0.00028 -0.00011
K2 -0.00025 0.00021 -0.00003
K3 0.00020 0.00002 -0.00015
K4 0.00026 -0.00092 -0.00014
K5 0.01517 -0.00093 0.00507
K6 -0.00030 -0.00006 -0.00012
K7 -0.00044 -0.00014 0.00001
K8 0.00755 0.00663 -0.00196
K9 0.00029 -0.00005 -0.00034
K10 0.00047 -0.00009 0.00005
K11 -0.00005 -0.00005 0.00021
K12 -0.00041 0.00043 -0.00005
As1 -0.00043 -0.00069 -0.00098
As2 -0.00042 0.00046 -0.00009
As3 0.00057 -0.00023 0.00006
As4 0.00019 0.00011 0.00055
As5 -0.00065 -0.00080 -0.00056
As6 -0.00019 0.00052 0.00028
As7 0.00234 -0.00055 0.00100
As8 -0.00005 0.00067 -0.00098
As9 -0.00247 0.00147 -0.00104
As10 0.00026 0.00026 0.00006
As11 0.00034 -0.00030 -0.00037
As12 -0.00117 -0.00017 0.00003
Po1 -0.00009 -0.00016 0.00140
Po2 0.00069 -0.00087 0.00095
Po3 0.00027 -0.00020 0.00047
Po4 0.00698 -0.00219 -0.00670
Po5 -0.00035 0.00077 0.00027
Po6 -0.00001 0.00017 0.00016
Po7 -0.00035 0.00090 -0.00214
Po8 0.00028 0.00013 -0.00060
Po9 0.00032 -0.00103 0.00080
Po10 -0.00021 -0.00029 0.00020
Po11 -0.00023 0.00004 0.00011
Po12 -0.00050 -0.00018 0.00002
Po13 -0.00016 0.00042 0.00027
Po14 0.00020 -0.00054 -0.00049
Po15 0.00446 0.00032 -0.00011
Po16 0.00023 0.00072 0.00031
Po17 0.00034 -0.00015 0.00005
Po18 0.00001 0.00018 -0.00015
Po19 0.00018 0.00005 -0.00008
Po20 0.00033 -0.00035 0.00010
Po21 -0.00031 0.00012 0.00055
Po22 0.00000 0.00023 -0.00009
Po23 0.00102 -0.00094 0.00253
Po24 -0.04424 0.00621 0.00790
Po25 0.00000 0.00000 -0.00035
Po26 -0.00015 -0.00151 0.00127
Po27 0.00054 -0.00008 0.00033
Po28 0.00655 -0.00450 -0.00434
Po29 0.00047 -0.00018 -0.00036
Po30 0.00063 0.00178 -0.00086
Po31 0.00069 -0.00267 0.00207
Po32 -0.00036 0.00141 -0.00130
Po33 -0.00007 -0.00003 0.00039
Po34 -0.00012 -0.00063 -0.00173
Po35 0.00075 -0.00089 0.00083
Po36 0.00196 -0.00217 -0.00203

Po24 moved by -0.01500 0.00006 0.00023; energy -685347.284991
K1 -0.00016 0.00008 -0.00026
K2 0.00005 -0.00018 -0.00047
K3 -0.00032 0.00015 0.00026
K4 -0.00006 0.00034 0.00026
K5 -0.01441 0.00068 -0.00523
K6 0.00003 -0.00005 -0.00011
K7 0.00039 0.00003 0.00008
K8 -0.00720 -0.00676 0.00214
K9 0.00015 0.00011 0.00037
K10 -0.00018 -0.00040 0.00041
K11 -0.00006 -0.00012 -0.00029
K12 0.00070 0.00001 0.00045
As1 -0.00002 -0.00071 -0.00039
As2 0.00018 0.00023 -0.00025
As3 -0.00006 -0.00002 -0.00013
As4 0.00007 0.00044 0.00050
As5 0.00103 0.00104 0.00107
As6 0.00018 0.00064 0.00028
As7 -0.00101 0.00097 -0.00024
As8 -0.00018 -0.00071 0.00084
As9 0.00264 -0.00121 0.00122
As10 -0.00038 -0.00048 -0.00083
As11 -0.00018 -0.00028 -0.00038
As12 -0.00070 -0.00022 -0.00011
Po1 -0.00006 0.00060 -0.00062
Po2 0.00001 0.00100 -0.00120
Po3 -0.00029 0.00087 -0.00072
Po4 -0.00744 0.00182 0.00680
Po5 0.00030 -0.00037 -0.00047
Po6 0.00034 0.00040 0.00016
Po7 -0.00029 -0.00249 0.00173
Po8 0.00035 -0.00026 -0.00075
Po9 -0.00031 0.00138 -0.00082
Po10 -0.00050 -0.00021 0.00036
Po11 0.00041 -0.00009 0.00021
Po12 -0.00036 -0.00014 -0.00009
Po13 -0.00004 0.00058 0.00051
Po14 0.00004 -0.00002 -0.00071
Po15 -0.00406 -0.00093 0.00059
Po16 -0.00021 -0.00038 -0.00014
Po17 0.00015 0.00008 -0.00013
Po18 0.00016 -0.00033 0.00031
Po19 0.00021 0.00026 0.00000
Po20 -0.00019 0.00116 -0.00056
Po21 0.00039 -0.00035 0.00003
Po22 -0.00009 -0.00018 -0.00012
Po23 -0.00134 0.00081 -0.00261
Po24 0.04386 -0.00563 -0.00798
Po25 -0.00043 -0.00012 0.00005
Po26 -0.00006 0.00093 -0.00140
Po27 -0.00036 0.00034 -0.00022
Po28 -0.00688 0.00384 0.00430
Po29 -0.00014 -0.00006 0.00032
Po30 -0.00042 -0.00203 0.00118
Po31 -0.00097 0.00358 -0.00199
Po32 0.00045 -0.00195 0.00177
Po33 0.00000 -0.00025 -0.00002
Po34 -0.00027 0.00090 0.00155
Po35 -0.00080 0.00065 -0.00050
Po36 -0.00165 0.00303 0.00198

Po24 moved by 0.00286 0.01472 -0.00015; energy -685347.285033
K1 -0.00065 0.00035 -0.00034
K2 0.00002 0.00030 -0.00001
K3 -0.00043 0.00024 0.00029
K4 0.00005 -0.00053 0.00006
K5 0.00252 -0.00117 0.00079
K6 0.00003 0.00005 -0.00007
K7 -0.00003 -0.00006 0.00000
K8 0.00808 0.00604 -0.00211
K9 0.00013 0.00000 0.00007
K10 0.00026 -0.00020 0.00027
K11 -0.00004 -0.00020 -0.00041
K12 0.00088 -0.00024 0.00032
As1 -0.00025 -0.00092 -0.00046
As2 -0.00048 0.00010 -0.00003
As3 0.00011 -0.00014 -0.00034
As4 -0.00012 0.00027 0.00057
As5 0.00190 0.00228 0.00191
As6 -0.00003 0.00088 0.00008
As7 0.00044 0.00078 0.00052
As8 -0.00126 -0.00018 -0.00061
As9 0.00109 0.00074 -0.00015
As10 -0.00054 -0.00069 -0.00086
As11 -0.00020 -0.00038 -0.00030
As12 -0.00101 -0.00015 0.00006
Po1 0.00010 0.00095 -0.00102
Po2 0.00116 0.00192 -0.00137
Po3 -0.00084 0.00171 -0.00122
Po4 0.00013 -0.00095 -0.00072
Po5 0.00024 0.00006 -0.00112
Po6 -0.00020 -0.00028 0.00006
Po7 -0.00033 -0.00280 0.00102
Po8 0.00048 -0.00026 -0.00082
Po9 -0.00064 0.00310 -0.00167
Po10 0.00009 -0.00019 0.00042
Po11 0.00055 -0.00055 -0.00096
Po12 -0.00076 -0.00021 0.00007
Po13 -0.00027 0.00080 -0.00005
Po14 0.00013 -0.00033 -0.00052
Po15 0.00110 0.01052 -0.00376
Po16 -0.00071 0.00018 -0.00115
Po17 0.00023 -0.00001 -0.00013
Po18 0.00003 -0.00032 0.00010
Po19 0.00032 -0.00009 -0.00021
Po20 0.00126 0.00029 -0.00006
Po21 -0.00001 0.00001 0.00057
Po22 0.00018 0.00032 -0.00009
Po23 0.00026 -0.00064 0.00013
Po24 -0.00283 -0.02756 0.00506
Po25 -0.00003 0.00022 0.00003
Po26 -0.00027 0.00206 -0.00296
Po27 0.00001 0.00035 0.00016
Po28 -0.00468 0.00361 0.00594
Po29 0.00041 -0.00043 -0.00009
Po30 -0.00033 -0.00267 0.00356
Po31 -0.00447 0.00305 -0.00256
Po32 -0.00013 -0.00095 0.00173
Po33 0.00033 0.00058 0.00093
Po34 -0.00013 -0.00002 0.00033
Po35 -0.00138 0.00034 0.00078
Po36 0.00059 0.00101 0.00034

Po24 moved by -0.00286 -0.01472 0.00015; energy -685347.285118
K1 -0.00003 0.00001 -0.00004
K2 -0.00021 -0.00023 -0.00048
K3 0.00030 -0.00006 -0.00018
K4 0.00015 -0.00004 0.00007
K5 -0.00251 0.00094 -0.00121
K6 -0.00031 -0.00017 -0.00016
K7 -0.00002 -0.00005 0.00010
K8 -0.00779 -0.00611 0.00227
K9 0.00033 0.00006 -0.00004
K10 0.00004 -0.00029 0.00018
K11 -0.00008 0.00003 0.00033
K12 -0.00059 0.00068 0.00007
As1 -0.00020 -0.00048 -0.00092
As2 0.00026 0.00060 -0.00032
As3 0.00040 -0.00012 0.00029
As4 0.00039 0.00028 0.00049
As5 -0.00157 -0.00209 -0.00144
As6 0.00003 0.00029 0.00049
As7 0.00091 -0.00036 0.00022
As8 0.00100 0.00014 0.00044
As9 -0.00089 -0.00052 0.00035
As10 0.00043 0.00047 0.00010
As11 0.00036 -0.00019 -0.00046
As12 -0.00088 -0.00024 -0.00015
Po1 -0.00025 -0.00050 0.00179
Po2 -0.00046 -0.00173 0.00114
Po3 0.00084 -0.00108 0.00102
Po4 -0.00024 0.00036 0.00038
Po5 -0.00030 0.00033 0.00092
Po6 0.00052 0.00087 0.00025
Po7 -0.00030 0.00121 -0.00150
Po8 0.00014 0.00012 -0.00053
Po9 0.00064 -0.00272 0.00164
Po10 -0.00079 -0.00031 0.00014
Po11 -0.00035 0.00049 0.00130
Po12 -0.00009 -0.00012 -0.00014
Po13 0.00007 0.00020 0.00082
Po14 0.00010 -0.00023 -0.00068
Po15 -0.00049 -0.01166 0.00460
Po16 0.00075 0.00018 0.00134
Po17 0.00027 -0.00007 0.00004
Po18 0.00015 0.00017 0.00007
Po19 0.00007 0.00040 0.00013
Po20 -0.00115 0.00050 -0.00039
Po21 0.00008 -0.00021 0.00003
Po22 -0.00027 -0.00027 -0.00012
Po23 -0.00055 0.00047 -0.00015
Po24 0.00258 0.02870 -0.00507
Po25 -0.00041 -0.00034 -0.00034
Po26 0.00007 -0.00263 0.00279
Po27 0.00018 -0.00008 -0.00005
Po28 0.00435 -0.00408 -0.00584
Po29 -0.00007 0.00018 0.00004
Po30 0.00046 0.00247 -0.00324
Po31 0.00426 -0.00224 0.00283
Po32 0.00023 0.00043 -0.00129
Po33 -0.00039 -0.00083 -0.00052
Po34 -0.00026 0.00028 -0.00053
Po35 0.00133 -0.00057 -0.00048
Po36 -0.00023 -0.00020 -0.00040

Po24 moved by 0.00065 0.00610 0.01369; energy -685347.285002
K1 -0.00022 0.00011 -0.00010
K2 0.00023 0.00057 -0.00060
K3 -0.00006 -0.00002 -0.00005
K4 0.00010 0.00007 0.00024
K5 0.00450 -0.00058 0.00045
K6 -0.00024 -0.00012 -0.00011
K7 0.00029 -0.00001 0.00014
K8 0.00165 0.00073 -0.00099
K9 0.00033 0.00020 0.00037
K10 -0.00010 -0.00052 0.00056
K11 -0.00024 -0.00010 0.00001
K12 0.00003 0.00013 0.00022
As1 -0.00006 -0.00067 -0.00045
As2 -0.00060 0.00009 0.00012
As3 0.00034 -0.00017 0.00022
As4 0.00026 0.00003 0.00093
As5 0.00029 -0.00001 0.00002
As6 0.00004 0.00061 0.00029
As7 -0.00119 0.00306 -0.00307
As8 0.00103 0.00035 -0.00114
As9 0.00137 -0.00015 0.00337
As10 -0.00017 0.00001 -0.00077
As11 -0.00057 0.00003 -0.00052
As12 -0.00110 -0.00076 0.00027
Po1 -0.00028 -0.00002 0.00036
Po2 -0.00035 -0.00092 0.00173
Po3 0.00025 -0.00013 0.00032
Po4 -0.00569 0.00031 0.01190
Po5 0.00003 -0.00003 -0.00049
Po6 -0.00012 0.00005 0.00005
Po7 -0.00013 -0.00026 -0.00086
Po8 0.00022 -0.00009 -0.00068
Po9 -0.00012 0.00013 0.00066
Po10 0.00002 -0.00019 0.00023
Po11 0.00087 -0.00166 0.00105
Po12 -0.00064 -0.00020 0.00000
Po13 -0.00029 0.00039 -0.00023
Po14 0.00018 -0.00034 -0.00038
Po15 0.00044 0.00017 0.00631
Po16 -0.00020 0.00064 -0.00025
Po17 0.00031 0.00015 -0.00040
Po18 0.00017 0.00003 0.00022
Po19 0.00057 0.00001 0.00012
Po20 0.00133 0.00068 -0.00046
Po21 -0.00015 0.00027 0.00066
Po22 0.00025 0.00032 -0.00020
Po23 0.00015 -0.00077 0.00209
Po24 0.00695 -0.00850 -0.03983
Po25 0.00019 0.00013 -0.00027
Po26 0.00018 -0.00119 0.00133
Po27 0.00052 0.00008 0.00114
Po28 -0.00755 0.00627 0.01226
Po29 0.00040 -0.00035 -0.00029
Po30 -0.00394 0.00094 0.00188
Po31 0.00007 -0.00104 -0.00040
Po32 0.00094 -0.00169 0.00005
Po33 0.00039 0.00076 0.00107
Po34 -0.00084 -0.00027 0.00172
Po35 0.00016 0.00025 -0.00153
Po36 -0.00022 0.00321 0.00172

Po24 moved by -0.00065 -0.00610 -0.01369; energy -685347.284970
K1 -0.00045 0.00025 -0.00028
K2 -0.00042 -0.00051 0.00011
K3 -0.00007 0.00020 0.00016
K4 0.00010 -0.00064 -0.00012
K5 -0.00441 0.00036 -0.00087
K6 -0.00003 0.00001 -0.00012
K7 -0.00035 -0.00010 -0.00005
K8 -0.00101 -0.00058 0.00107
K9 0.00011 -0.00013 -0.00034
K10 0.00040 0.00003 -0.00011
K11 0.00012 -0.00007 -0.00009
K12 0.00027 0.00031 0.00018
As1 -0.00038 -0.00073 -0.00092
As2 0.00038 0.00060 -0.00047
As3 0.00016 -0.00008 -0.00028
As4 0.00000 0.00051 0.00014
As5 0.00009 0.00025 0.00049
As6 -0.00004 0.00057 0.00029
As7 0.00252 -0.00262 0.00375
As8 -0.00129 -0.00040 0.00101
As9 -0.00119 0.00039 -0.00327
As10 0.00006 -0.00024 0.00001
As11 0.00074 -0.00061 -0.00023
As12 -0.00078 0.00036 -0.00034
Po1 0.00013 0.00046 0.00042
Po2 0.00106 0.00109 -0.00198
Po3 -0.00028 0.00081 -0.00057
Po4 0.00504 -0.00078 -0.01173
Po5 -0.00008 0.00042 0.00029
Po6 0.00044 0.00051 0.00027
Po7 -0.00051 -0.00130 0.00042
Po8 0.00040 -0.00005 -0.00068
Po9 0.00014 0.00022 -0.00067
Po10 -0.00072 -0.00031 0.00032
Po11 -0.00067 0.00158 -0.00067
Po12 -0.00022 -0.00013 -0.00007
Po13 0.00008 0.00061 0.00099
Po14 0.00005 -0.00021 -0.00083
Po15 -0.00007 -0.00088 -0.00581
Po16 0.00022 -0.00030 0.00041
Po17 0.00016 -0.00022 0.00031
Po18 0.00001 -0.00021 -0.00005
Po19 -0.00016 0.00030 -0.00020
Po20 -0.00122 0.00011 0.00000
Po21 0.00022 -0.00048 -0.00008
Po22 -0.00034 -0.00027 -0.00001
Po23 -0.00045 0.00062 -0.00218
Po24 -0.00726 0.00922 0.04091
Po25 -0.00063 -0.00025 -0.00004
Po26 -0.00039 0.00062 -0.00148
Po27 -0.00036 0.00021 -0.00106
Po28 0.00770 -0.00730 -0.01297
Po29 -0.00008 0.00011 0.00025
Po30 0.00422 -0.00119 -0.00162
Po31 -0.00036 0.00197 0.00047
Po32 -0.00084 0.00116 0.00042
Po33 -0.00044 -0.00101 -0.00068
Po34 0.00046 0.00053 -0.00193
Po35 -0.00024 -0.00047 0.00182
Po36 0.00051 -0.00230 -0.00170

Po25 moved by 0.01500 -0.00006 -0.00023; energy -685347.284930
K1 -0.00047 0.00041 -0.00028
K2 -0.00021 -0.00009 -0.00006
K3 -0.00007 -0.00003 0.00003
K4 0.00259 -0.00160 0.00128
K5 -0.00005 -0.00018 -0.00047
K6 -0.00014 -0.00004 -0.00009
K7 0.01228 -0.00439 -0.00644
K8 0.00024 0.00022 0.00019
K9 -0.00014 -0.00050 -0.00273
K10 -0.00012 -0.00085 0.00013
K11 0.00002 -0.00008 -0.00001
K12 0.00011 0.00026 0.00013
As1 -0.00020 -0.00056 -0.00066
As2 -0.00113 0.00220 -0.00311
As3 0.00020 -0.00067 0.00018
As4 0.00032 0.00025 0.00057
As5 0.00024 0.00017 0.00026
As6 0.00017 0.00082 0.00040
As7 0.00066 0.00018 0.00042
As8 -0.00385 0.00029 0.00219
As9 0.02956 0.03886 0.00795
As10 0.00020 -0.00013 -0.00060
As11 0.00030 -0.00034 -0.00057
As12 -0.00090 -0.00021 -0.00011
Po1 -0.00005 0.00023 0.00025
Po2 0.00045 -0.00155 -0.00066
Po3 -0.00004 0.00030 -0.00027
Po4 -0.00011 -0.00043 -0.00033
Po5 -0.00091 -0.00034 0.00067
Po6 -0.00110 0.00130 0.00039
Po7 -0.00001 -0.00042 -0.00072
Po8 0.00000 0.00000 -0.00098
Po9 0.00009 0.00090 0.00044
Po10 -0.00014 -0.00016 0.00010
Po11 0.00022 -0.00010 -0.00006
Po12 -0.00056 0.00002 -0.00012
Po13 -0.00015 0.00029 0.00085
Po14 -0.00007 -0.00003 -0.00098
Po15 0.00029 -0.00025 0.00021
Po16 -0.00028 0.00013 -0.00030
Po17 0.00039 -0.00012 -0.00020
Po18 0.00035 -0.00082 0.00076
Po19 0.00021 0.00023 -0.00004
Po20 0.00399 -0.00180 0.00452
Po21 -0.00027 -0.00015 0.00095
Po22 -0.00002 0.00002 0.00012
Po23 0.00072 -0.00226 -0.00015
Po24 0.00017 0.00034 0.00056
Po25 -0.04721 -0.03114 -0.00770
Po26 0.00015 -0.00014 -0.00028
Po27 0.00041 0.00060 -0.00059
Po28 0.00447 0.00083 0.00450
Po29 0.00024 -0.00013 -0.00010
Po30 -0.00008 0.00013 0.00055
Po31 -0.00014 0.00042 0.00005
Po32 0.00011 -0.00037 0.00024
Po33 -0.00017 0.00027 -0.00004
Po34 -0.00016 -0.00003 -0.00003
Po35 -0.00047 -0.00015 -0.00010
Po36 0.00011 0.00038 -0.00012

Po25 moved by -0.01500 0.00006 0.00023; energy -685347.284943
K1 -0.00019 -0.00005 -0.00009
K2 0.00002 0.00012 -0.00044
K3 -0.00005 0.00021 0.00008
K4 -0.00227 0.00096 -0.00109
K5 0.00011 -0.00003 0.00006
K6 -0.00013 -0.00007 -0.00015
K7 -0.01289 0.00448 0.00686
K8 0.00038 -0.00007 -0.00013
K9 0.00053 0.00059 0.00281
K10 0.00039 0.00034 0.00033
K11 -0.00013 -0.00009 -0.00006
K12 0.00017 0.00018 0.00027
As1 -0.00026 -0.00084 -0.00073
As2 0.00089 -0.00156 0.00282
As3 0.00030 0.00044 -0.00023
As4 -0.00007 0.00029 0.00048
As5 0.00011 0.00004 0.00022
As6 -0.00017 0.00035 0.00017
As7 0.00070 0.00022 0.00032
As8 0.00357 -0.00036 -0.00231
As9 -0.02899 -0.03744 -0.00739
As10 -0.00029 -0.00009 -0.00016
As11 -0.00013 -0.00024 -0.00018
As12 -0.00098 -0.00018 0.00004
Po1 -0.00010 0.00020 0.00055
Po2 0.00024 0.00167 0.00048
Po3 0.00003 0.00035 0.00005
Po4 -0.00009 -0.00014 0.00004
Po5 0.00091 0.00078 -0.00088
Po6 0.00145 -0.00071 -0.00011
Po7 -0.00063 -0.00113 0.00026
Po8 0.00061 -0.00011 -0.00038
Po9 -0.00009 -0.00060 -0.00044
Po10 -0.00057 -0.00034 0.00045
Po11 -0.00001 0.00003 0.00037
Po12 -0.00029 -0.00033 0.00004
Po13 -0.00005 0.00070 -0.00007
Po14 0.00029 -0.00052 -0.00024
Po15 0.00004 -0.00029 0.00021
Po16 0.00030 0.00021 0.00047
Po17 0.00010 0.00006 0.00013
Po18 -0.00015 0.00063 -0.00057
Po19 0.00018 0.00010 -0.00004
Po20 -0.00396 0.00265 -0.00518
Po21 0.00036 -0.00009 -0.00037
Po22 -0.00008 0.00002 -0.00032
Po23 -0.00099 0.00212 0.00011
Po24 -0.00028 0.00004 -0.00019
Po25 0.04698 0.02953 0.00679
Po26 -0.00037 -0.00048 0.00018
Po27 -0.00026 -0.00029 0.00065
Po28 -0.00489 -0.00128 -0.00428
Po29 0.00009 -0.00009 0.00006
Po30 0.00024 -0.00032 -0.00026
Po31 -0.00008 0.00045 0.00008
Po32 -0.00001 -0.00016 0.00020
Po33 0.00011 -0.00053 0.00041
Po34 -0.00024 0.00031 -0.00016
Po35 0.00040 -0.00007 0.00042
Po36 0.00023 0.00045 0.00004

Po25 moved by 0.00286 0.01472 -0.00015; energy -685347.284499
K1 -0.00010 0.00012 -0.00021
K2 -0.00039 -0.00036 -0.00060
K3 0.00001 0.00016 0.00016
K4 -0.00019 0.00004 0.00017
K5 0.00000 -0.00020 -0.00035
K6 -0.00005 -0.00011 -0.00009
K7 -0.00224 -0.00009 0.00128
K8 0.00044 0.00006 -0.00029
K9 -0.00057 0.00070 0.00330
K10 -0.00071 -0.00076 -0.00001
K11 0.00014 -0.00011 -0.00004
K12 0.00000 0.00038 0.00018
As1 -0.00065 -0.00064 -0.00070
As2 -0.00018 0.00198 -0.00283
As3 -0.00037 0.00047 0.00068
As4 -0.00006 -0.00011 0.00045
As5 0.00027 0.00030 0.00015
As6 0.00043 0.00054 0.00049
As7 0.00072 0.00025 0.00025
As8 0.00241 0.00513 0.00131
As9 0.04152 0.07368 0.01650
As10 0.00040 0.00002 -0.00046
As11 0.00012 -0.00007 -0.00035
As12 -0.00105 -0.00028 0.00004
Po1 -0.00017 0.00036 0.00036
Po2 -0.00106 0.00238 0.00208
Po3 -0.00013 0.00019 -0.00011
Po4 0.00004 -0.00043 -0.00021
Po5 0.00087 0.00121 -0.00058
Po6 0.00149 0.00064 -0.00283
Po7 -0.00017 -0.00151 0.00068
Po8 0.00037 0.00039 -0.00090
Po9 -0.00049 0.00039 0.00010
Po10 0.00041 -0.00058 -0.00033
Po11 0.00023 0.00010 0.00002
Po12 -0.00082 0.00046 -0.00028
Po13 -0.00020 -0.00012 0.00143
Po14 -0.00020 0.00067 -0.00205
Po15 0.00015 -0.00005 0.00002
Po16 0.00004 0.00002 0.00003
Po17 0.00038 -0.00011 -0.00013
Po18 0.00028 -0.00088 0.00077
Po19 0.00012 0.00035 0.00017
Po20 -0.00069 0.00514 -0.00508
Po21 0.00037 -0.00063 0.00067
Po22 -0.00035 0.00105 0.00039
Po23 -0.00140 0.00303 0.00026
Po24 0.00005 0.00049 0.00034
Po25 -0.04085 -0.09447 -0.01522
Po26 0.00036 -0.00041 -0.00050
Po27 -0.00064 0.00165 -0.00133
Po28 0.00291 -0.00283 0.00403
Po29 0.00046 -0.00041 -0.00021
Po30 -0.00023 0.00010 0.00032
Po31 -0.00015 0.00037 0.00024
Po32 -0.00001 -0.00021 0.00025
Po33 -0.00031 0.00154 -0.00107
Po34 -0.00015 0.00008 0.00002
Po35 -0.00062 0.00045 -0.00038
Po36 0.00023 0.00045 -0.00002

Po25 moved by -0.00286 -0.01472 0.00015; energy -685347.284604
K1 -0.00057 0.00024 -0.00016
K2 0.00020 0.00038 0.00010
K3 -0.00013 0.00002 -0.00005
K4 0.00041 -0.00061 -0.00004
K5 0.00005 -0.00001 -0.00006
K6 -0.00022 0.00000 -0.00014
K7 0.00225 -0.00007 -0.00122
K8 0.00018 0.00008 0.00036
K9 0.00102 -0.00061 -0.00329
K10 0.00097 0.00025 0.00047
K11 -0.00025 -0.00006 -0.00003
K12 0.00028 0.00006 0.00021
As1 0.00019 -0.00076 -0.00069
As2 -0.00009 -0.00136 0.00258
As3 0.00089 -0.00073 -0.00076
As4 0.00032 0.00065 0.00060
As5 0.00008 -0.00008 0.00034
As6 -0.00043 0.00063 0.00009
As7 0.00064 0.00015 0.00048
As8 -0.00255 -0.00503 -0.00137
As9 -0.03871 -0.06991 -0.01497
As10 -0.00049 -0.00024 -0.00029
As11 0.00004 -0.00051 -0.00040
As12 -0.00083 -0.00012 -0.00011
Po1 0.00002 0.00008 0.00044
Po2 0.00172 -0.00219 -0.00221
Po3 0.00012 0.00045 -0.00011
Po4 -0.00023 -0.00015 -0.00008
Po5 -0.00096 -0.00084 0.00041
Po6 -0.00113 -0.00008 0.00317
Po7 -0.00047 -0.00007 -0.00112
Po8 0.00026 -0.00053 -0.00045
Po9 0.00051 -0.00006 -0.00010
Po10 -0.00112 0.00008 0.00089
Po11 -0.00002 -0.00018 0.00029
Po12 -0.00004 -0.00076 0.00021
Po13 0.00001 0.00111 -0.00065
Po14 0.00043 -0.00120 0.00080
Po15 0.00019 -0.00049 0.00040
Po16 -0.00002 0.00031 0.00014
Po17 0.00010 0.00005 0.00006
Po18 -0.00010 0.00070 -0.00057
Po19 0.00027 -0.00003 -0.00024
Po20 0.00076 -0.00433 0.00476
Po21 -0.00028 0.00039 -0.00009
Po22 0.00025 -0.00102 -0.00060
Po23 0.00107 -0.00308 -0.00030
Po24 -0.00017 -0.00010 0.00003
Po25 0.03776 0.09057 0.01333
Po26 -0.00057 -0.00021 0.00040
Po27 0.00079 -0.00129 0.00133
Po28 -0.00332 0.00230 -0.00382
Po29 -0.00012 0.00018 0.00016
Po30 0.00038 -0.00030 -0.00003
Po31 -0.00007 0.00050 -0.00011
Po32 0.00010 -0.00031 0.00019
Po33 0.00024 -0.00178 0.00142
Po34 -0.00024 0.00020 -0.00020
Po35 0.00053 -0.00066 0.00068
Po36 0.00011 0.00038 -0.00006

Po25 moved by 0.00065 0.00610 0.01369; energy -685347.284691
K1 -0.00042 0.00000 -0.00014
K2 0.00041 0.00028 -0.00048
K3 -0.00013 0.00011 -0.00009
K4 0.00111 -0.00100 0.00070
K5 -0.00015 0.00003 -0.00039
K6 -0.00019 0.00002 -0.00010
K7 -0.00821 0.00227 0.00300
K8 0.00045 -0.00009 0.00003
K9 -0.00225 0.00390 0.01032
K10 0.00016 -0.00031 0.00055
K11 -0.00052 -0.00011 -0.00007
K12 0.00010 0.00018 0.00017
As1 0.00002 -0.00076 -0.00038
As2 0.00057 0.00111 -0.00068
As3 0.00082 -0.00105 -0.00005
As4 0.00003 0.00039 0.00061
As5 0.00004 -0.00002 0.00026
As6 -0.00012 0.00062 -0.00013
As7 0.00065 0.00018 0.00039
As8 0.00439 0.00610 0.00031
As9 0.02128 0.03980 0.01684
As10 -0.00001 0.00021 -0.00050
As11 -0.00050 -0.00057 -0.00024
As12 -0.00082 0.00004 -0.00026
Po1 -0.00007 0.00043 0.00024
Po2 -0.00063 0.00320 0.00256
Po3 -0.00028 0.00056 0.00006
Po4 -0.00009 -0.00041 -0.00016
Po5 0.00026 0.00119 -0.00106
Po6 0.00093 -0.00490 0.00519
Po7 -0.00056 -0.00102 0.00076
Po8 -0.00008 -0.00009 0.00108
Po9 -0.00012 0.00028 -0.00031
Po10 -0.00131 0.00029 0.00113
Po11 0.00011 -0.00006 -0.00009
Po12 0.00042 -0.00113 0.00043
Po13 0.00008 0.00196 -0.00232
Po14 0.00095 -0.00217 0.00185
Po15 -0.00004 -0.00035 0.00004
Po16 -0.00005 0.00045 0.00042
Po17 0.00009 -0.00004 0.00008
Po18 -0.00096 0.00206 -0.00191
Po19 0.00048 -0.00025 0.00007
Po20 0.00262 -0.00105 0.02298
Po21 -0.00054 0.00074 -0.00028
Po22 0.00076 -0.00107 -0.00138
Po23 -0.00075 0.00117 -0.00050
Po24 -0.00021 0.00051 0.00003
Po25 -0.02297 -0.05017 -0.06609
Po26 -0.00038 -0.00044 0.00010
Po27 0.00093 0.00005 0.00103
Po28 0.00508 0.00125 0.00427
Po29 -0.00015 -0.00031 -0.00038
Po30 0.00002 -0.00028 0.00020
Po31 -0.00016 0.00053 -0.00004
Po32 0.00009 -0.00034 0.00036
Po33 0.00030 -0.00221 0.00221
Po34 -0.00021 0.00013 0.00021
Po35 -0.00036 -0.00030 -0.00016
Po36 0.00010 0.00040 -0.00033

Po25 moved by -0.00065 -0.00610 -0.01369; energy -685347.284669
K1 -0.00025 0.00036 -0.00024
K2 -0.00060 -0.00026 -0.00002
K3 0.00001 0.00007 0.00020
K4 -0.00092 0.00043 -0.00059
K5 0.00020 -0.00024 -0.00002
K6 -0.00008 -0.00013 -0.00013
K7 0.00805 -0.00238 -0.00293
K8 0.00017 0.00023 0.00003
K9 0.00280 -0.00403 -0.01081
K10 0.00013 -0.00019 -0.00008
K11 0.00040 -0.00006 0.00000
K12 0.00018 0.00026 0.00023
As1 -0.00048 -0.00064 -0.00101
As2 -0.00086 -0.00042 0.00027
As3 -0.00030 0.00081 -0.00002
As4 0.00023 0.00016 0.00044
As5 0.00032 0.00023 0.00023
As6 0.00012 0.00056 0.00071
As7 0.00071 0.00023 0.00035
As8 -0.00456 -0.00603 -0.00042
As9 -0.02015 -0.03828 -0.01650
As10 -0.00011 -0.00044 -0.00025
As11 0.00067 -0.00002 -0.00051
As12 -0.00106 -0.00043 0.00019
Po1 -0.00008 0.00000 0.00055
Po2 0.00131 -0.00299 -0.00271
Po3 0.00027 0.00008 -0.00029
Po4 -0.00011 -0.00016 -0.00013
Po5 -0.00033 -0.00081 0.00091
Po6 -0.00056 0.00539 -0.00484
Po7 -0.00009 -0.00055 -0.00121
Po8 0.00070 -0.00005 -0.00243
Po9 0.00014 0.00006 0.00032
Po10 0.00059 -0.00079 -0.00056
Po11 0.00010 -0.00002 0.00040
Po12 -0.00128 0.00083 -0.00051
Po13 -0.00027 -0.00097 0.00310
Po14 -0.00073 0.00164 -0.00309
Po15 0.00037 -0.00020 0.00038
Po16 0.00007 -0.00011 -0.00026
Po17 0.00039 -0.00003 -0.00016
Po18 0.00115 -0.00223 0.00212
Po19 -0.00010 0.00057 -0.00014
Po20 -0.00242 0.00149 -0.02244
Po21 0.00063 -0.00098 0.00086
Po22 -0.00086 0.00110 0.00117
Po23 0.00046 -0.00132 0.00045
Po24 0.00008 -0.00013 0.00033
Po25 0.02143 0.04915 0.06515
Po26 0.00017 -0.00017 -0.00020
Po27 -0.00076 0.00019 -0.00096
Po28 -0.00546 -0.00173 -0.00406
Po29 0.00049 0.00009 0.00034
Po30 0.00015 0.00007 0.00009
Po31 -0.00007 0.00034 0.00017
Po32 0.00001 -0.00019 0.00008
Po33 -0.00038 0.00197 -0.00185
Po34 -0.00018 0.00015 -0.00039
Po35 0.00028 0.00008 0.00047
Po36 0.00024 0.00044 0.00025

Po26 moved by 0.01500 -0.00006 -0.00023; energy -685347.284841
K1 -0.00044 0.00039 -0.00011
K2 -0.00020 0.00000 -0.00043
K3 0.00374 -0.00246 0.00196
K4 0.00004 -0.00062 0.00014
K5 0.00004 -0.00009 -0.00011
K6 -0.00013 0.00022 -0.00011
K7 -0.00042 -0.00020 -0.00002
K8 0.00028 0.00006 0.00007
K9 -0.00034 -0.00059 -0.00016
K10 0.00036 -0.00115 -0.00313
K11 0.00000 -0.00010 -0.00002
K12 0.00735 -0.00176 -0.00478
As1 -0.00021 -0.00075 -0.00078
As2 0.00001 0.00045 -0.00039
As3 0.00037 -0.00016 0.00007
As4 -0.00002 0.00003 0.00083
As5 -0.00032 0.00067 -0.00060
As6 -0.00006 0.00063 0.00032
As7 0.00062 0.00050 0.00038
As8 0.00039 0.00013 -0.00059
As9 0.00052 0.00006 -0.00017
As10 0.03405 0.04116 0.01015
As11 -0.00384 -0.00037 0.00190
As12 -0.00097 -0.00020 0.00001
Po1 -0.00034 0.00015 0.00081
Po2 0.00016 -0.00031 0.00045
Po3 0.00071 -0.00334 0.00197
Po4 -0.00008 -0.00046 -0.00017
Po5 -0.00062 0.00041 -0.00036
Po6 0.00020 0.00043 0.00009
Po7 -0.00042 -0.00042 -0.00083
Po8 0.00060 0.00004 -0.00095
Po9 -0.00018 0.00023 0.00015
Po10 -0.00015 -0.00034 0.00015
Po11 0.00021 -0.00007 0.00009
Po12 -0.00021 0.00058 0.00048
Po13 0.00016 -0.00085 -0.00035
Po14 0.00012 -0.00031 -0.00059
Po15 -0.00031 0.00032 0.00020
Po16 -0.00053 -0.00019 0.00070
Po17 0.00033 -0.00028 -0.00046
Po18 0.00009 -0.00011 -0.00015
Po19 0.00020 -0.00007 -0.00001
Po20 0.00024 0.00010 0.00023
Po21 -0.00021 0.00004 0.00026
Po22 -0.00046 0.00028 -0.00047
Po23 -0.00017 -0.00019 -0.00026
Po24 -0.00012 0.00007 0.00054
Po25 0.00004 0.00036 -0.00066
Po26 -0.05040 -0.02823 -0.01115
Po27 -0.00015 0.00049 0.00039
Po28 0.00026 -0.00001 -0.00030
Po29 0.00352 -0.00081 0.00399
Po30 0.00386 0.00170 -0.00110
Po31 0.00059 -0.00064 0.00180
Po32 0.00029 0.00032 -0.00068
Po33 0.00011 -0.00010 0.00067
Po34 0.00166 -0.00448 0.00023
Po35 0.00047 -0.00026 -0.00019
Po36 -0.00025 0.00011 0.00107

Po26 moved by -0.01500 0.00006 0.00023; energy -685347.284982
K1 -0.00022 -0.00003 -0.00026
K2 0.00002 0.00003 -0.00006
K3 -0.00398 0.00274 -0.00194
K4 0.00015 0.00005 -0.00002
K5 0.00002 -0.00012 -0.00030
K6 -0.00015 -0.00032 -0.00013
K7 0.00037 0.00010 0.00011
K8 0.00034 0.00009 0.00000
K9 0.00080 0.00066 0.00019
K10 -0.00001 0.00063 0.00354
K11 -0.00012 -0.00007 -0.00005
K12 -0.00676 0.00213 0.00494
As1 -0.00023 -0.00065 -0.00059
As2 -0.00024 0.00025 0.00006
As3 0.00014 -0.00009 -0.00013
As4 0.00028 0.00050 0.00022
As5 0.00066 -0.00044 0.00106
As6 0.00005 0.00055 0.00025
As7 0.00074 -0.00011 0.00036
As8 -0.00065 -0.00017 0.00050
As9 -0.00035 0.00018 0.00040
As10 -0.03469 -0.04266 -0.01147
As11 0.00406 -0.00019 -0.00267
As12 -0.00091 -0.00018 -0.00009
Po1 0.00019 0.00031 -0.00005
Po2 0.00053 0.00042 -0.00065
Po3 -0.00075 0.00404 -0.00224
Po4 -0.00011 -0.00012 -0.00013
Po5 0.00056 -0.00003 0.00015
Po6 0.00013 0.00014 0.00023
Po7 -0.00022 -0.00115 0.00037
Po8 0.00002 -0.00017 -0.00040
Po9 0.00018 0.00011 -0.00015
Po10 -0.00057 -0.00016 0.00041
Po11 0.00001 -0.00001 0.00022
Po12 -0.00063 -0.00087 -0.00052
Po13 -0.00036 0.00184 0.00112
Po14 0.00012 -0.00025 -0.00062
Po15 0.00065 -0.00087 0.00023
Po16 0.00051 0.00050 -0.00051
Po17 0.00016 0.00021 0.00039
Po18 0.00009 -0.00004 0.00031
Po19 0.00019 0.00038 -0.00006
Po20 -0.00011 0.00070 -0.00071
Po21 0.00029 -0.00026 0.00031
Po22 0.00037 -0.00024 0.00025
Po23 -0.00011 0.00005 0.00022
Po24 -0.00001 0.00032 -0.00016
Po25 -0.00047 -0.00049 0.00035
Po26 0.05044 0.02899 0.01193
Po27 0.00032 -0.00023 -0.00030
Po28 -0.00072 -0.00052 0.00047
Po29 -0.00319 0.00052 -0.00403
Po30 -0.00367 -0.00197 0.00144
Po31 -0.00079 0.00151 -0.00162
Po32 -0.00020 -0.00087 0.00117
Po33 -0.00018 -0.00017 -0.00028
Po34 -0.00204 0.00474 -0.00043
Po35 -0.00056 0.00005 0.00051
Po36 0.00059 0.00073 -0.00115

Po26 moved by 0.00286 0.01472 -0.00015; energy -685347.284470
K1 -0.00025 -0.00018 -0.00028
K2 -0.00001 -0.00007 -0.00026
K3 -0.00091 0.00037 0.00005
K4 -0.00011 -0.00020 0.00006
K5 -0.00010 -0.00025 -0.00048
K6 -0.00005 -0.00019 -0.00008
K7 -0.00027 0.00037 -0.00015
K8 0.00041 0.00013 0.00001
K9 -0.00046 -0.00039 -0.00021
K10 -0.00079 0.00051 0.00398
K11 -0.00008 -0.00018 -0.00022
K12 -0.00080 0.00015 0.00125
As1 0.00050 -0.00071 -0.00004
As2 0.00014 0.00035 0.00009
As3 0.00014 -0.00026 -0.00021
As4 -0.00033 0.00043 0.00090
As5 -0.00007 -0.00001 -0.00037
As6 -0.00013 0.00107 0.00044
As7 0.00078 -0.00023 0.00028
As8 -0.00023 0.00000 0.00028
As9 0.00072 0.00038 -0.00032
As10 0.04327 0.06931 0.02042
As11 0.00185 0.00474 0.00194
As12 -0.00093 -0.00013 -0.00014
Po1 0.00006 0.00157 -0.00203
Po2 0.00051 -0.00007 -0.00044
Po3 -0.00248 0.00263 -0.00302
Po4 0.00009 -0.00023 -0.00064
Po5 0.00010 -0.00023 -0.00042
Po6 0.00000 0.00017 0.00015
Po7 -0.00049 -0.00140 0.00120
Po8 0.00060 0.00000 -0.00049
Po9 -0.00010 0.00113 -0.00078
Po10 -0.00016 -0.00017 0.00009
Po11 0.00024 0.00003 -0.00003
Po12 -0.00092 -0.00033 0.00018
Po13 -0.00132 0.00175 0.00217
Po14 0.00003 -0.00024 -0.00075
Po15 0.00243 -0.00273 0.00173
Po16 0.00070 0.00057 -0.00004
Po17 0.00062 -0.00029 -0.00037
Po18 -0.00010 -0.00032 0.00014
Po19 0.00020 0.00049 -0.00008
Po20 0.00017 0.00060 -0.00037
Po21 0.00015 -0.00006 0.00066
Po22 -0.00035 0.00071 -0.00073
Po23 -0.00017 0.00008 0.00010
Po24 -0.00131 0.00277 -0.00184
Po25 0.00000 -0.00012 -0.00034
Po26 -0.03718 -0.09470 -0.02048
Po27 -0.00022 0.00021 -0.00003
Po28 0.00034 -0.00079 -0.00067
Po29 0.00163 -0.00393 0.00364
Po30 0.00011 0.01032 -0.00591
Po31 -0.00147 0.00235 -0.00165
Po32 -0.00033 -0.00137 0.00242
Po33 -0.00003 0.00025 0.00060
Po34 -0.00295 0.00529 0.00106
Po35 -0.00118 0.00026 0.00079
Po36 0.00052 0.00079 -0.00075

Po26 moved by -0.00286 -0.01472 0.00015; energy -685347.284578
K1 -0.00042 0.00054 -0.00010
K2 -0.00018 0.00010 -0.00024
K3 0.00076 -0.00018 0.00005
K4 0.00031 -0.00036 0.00006
K5 0.00016 0.00004 0.00007
K6 -0.00023 0.00009 -0.00015
K7 0.00023 -0.00048 0.00024
K8 0.00021 0.00001 0.00006
K9 0.00093 0.00047 0.00025
K10 0.00107 -0.00102 -0.00348
K11 -0.00003 0.00001 0.00015
K12 0.00105 0.00031 -0.00083
As1 -0.00096 -0.00069 -0.00136
As2 -0.00037 0.00035 -0.00043
As3 0.00037 0.00001 0.00015
As4 0.00058 0.00012 0.00016
As5 0.00043 0.00026 0.00082
As6 0.00013 0.00010 0.00014
As7 0.00058 0.00063 0.00045
As8 0.00000 -0.00004 -0.00038
As9 -0.00053 -0.00015 0.00054
As10 -0.04597 -0.07265 -0.02278
As11 -0.00177 -0.00547 -0.00276
As12 -0.00095 -0.00026 0.00006
Po1 -0.00021 -0.00110 0.00279
Po2 0.00018 0.00017 0.00026
Po3 0.00251 -0.00198 0.00286
Po4 -0.00028 -0.00034 0.00035
Po5 -0.00015 0.00063 0.00023
Po6 0.00034 0.00040 0.00017
Po7 -0.00015 -0.00016 -0.00166
Po8 0.00002 -0.00011 -0.00088
Po9 0.00010 -0.00079 0.00077
Po10 -0.00055 -0.00033 0.00047
Po11 -0.00002 -0.00011 0.00034
Po12 0.00006 0.00001 -0.00024
Po13 0.00114 -0.00081 -0.00146
Po14 0.00021 -0.00033 -0.00046
Po15 -0.00207 0.00216 -0.00129
Po16 -0.00068 -0.00022 0.00019
Po17 -0.00012 0.00023 0.00030
Po18 0.00028 0.00019 0.00004
Po19 0.00019 -0.00017 -0.00001
Po20 -0.00004 0.00020 -0.00011
Po21 -0.00006 -0.00017 -0.00007
Po22 0.00027 -0.00070 0.00054
Po23 -0.00012 -0.00021 -0.00014
Po24 0.00117 -0.00235 0.00218
Po25 -0.00043 -0.00001 0.00004
Po26 0.03947 0.09798 0.02156
Po27 0.00040 0.00004 0.00012
Po28 -0.00081 0.00028 0.00088
Po29 -0.00130 0.00376 -0.00370
Po30 0.00011 -0.01115 0.00670
Po31 0.00125 -0.00147 0.00178
Po32 0.00042 0.00084 -0.00195
Po33 -0.00004 -0.00052 -0.00021
Po34 0.00264 -0.00511 -0.00127
Po35 0.00110 -0.00048 -0.00047
Po36 -0.00018 0.00004 0.00067

Po26 moved by 0.00065 0.00610 0.01369; energy -685347.284802
K1 -0.00031 0.00040 -0.00016
K2 -0.00029 0.00002 -0.00056
K3 0.00079 -0.00074 0.00064
K4 -0.00003 -0.00042 0.00017
K5 0.00021 -0.00021 -0.00055
K6 -0.00008 -0.00027 -0.00005
K7 -0.00017 -0.00020 0.00013
K8 0.00024 0.00009 -0.00001
K9 -0.00014 -0.00028 0.00023
K10 -0.00346 0.00521 0.01238
K11 -0.00001 0.00009 0.00010
K12 -0.00529 0.00167 0.00328
As1 -0.00022 -0.00094 -0.00064
As2 -0.00049 0.00031 -0.00022
As3 0.00020 -0.00029 -0.00016
As4 0.00060 -0.00026 0.00054
As5 0.00064 -0.00024 0.00047
As6 -0.00016 0.00034 0.00028
As7 0.00068 0.00047 0.00044
As8 -0.00051 -0.00005 0.00006
As9 0.00020 0.00027 0.00036
As10 0.02437 0.04342 0.01757
As11 0.00504 0.00478 0.00040
As12 -0.00095 -0.00024 -0.00001
Po1 -0.00018 -0.00105 0.00245
Po2 0.00015 0.00064 -0.00063
Po3 0.00076 -0.00214 0.00004
Po4 -0.00028 -0.00027 0.00019
Po5 -0.00001 0.00058 0.00051
Po6 0.00011 0.00024 0.00005
Po7 -0.00032 -0.00019 -0.00043
Po8 0.00026 0.00011 -0.00009
Po9 0.00016 -0.00065 0.00058
Po10 -0.00039 -0.00023 0.00017
Po11 0.00004 0.00028 0.00028
Po12 -0.00078 -0.00026 -0.00042
Po13 -0.00136 0.00332 0.00387
Po14 0.00023 -0.00014 -0.00072
Po15 -0.00056 0.00036 -0.00014
Po16 0.00068 0.00121 -0.00079
Po17 0.00026 -0.00025 -0.00022
Po18 -0.00007 0.00023 0.00034
Po19 0.00016 0.00017 -0.00006
Po20 0.00003 0.00067 -0.00066
Po21 -0.00015 -0.00055 0.00025
Po22 -0.00041 0.00029 -0.00064
Po23 -0.00012 -0.00018 0.00004
Po24 0.00067 -0.00163 0.00198
Po25 -0.00035 -0.00048 0.00011
Po26 -0.02479 -0.05621 -0.05300
Po27 -0.00024 0.00020 0.00032
Po28 -0.00052 -0.00076 -0.00034
Po29 0.00393 -0.00007 0.00502
Po30 0.00072 0.00081 0.00539
Po31 0.00130 -0.00055 0.00435
Po32 0.00035 0.00044 -0.00136
Po33 0.00021 0.00055 0.00004
Po34 -0.00102 0.00264 -0.00114
Po35 0.00063 -0.00011 -0.00035
Po36 0.00006 0.00009 0.00035

Po26 moved by -0.00065 -0.00610 -0.01369; energy -685347.284684
K1 -0.00036 -0.00004 -0.00022
K2 0.00011 0.00001 0.00007
K3 -0.00089 0.00092 -0.00052
K4 0.00022 -0.00014 -0.00004
K5 -0.00016 0.00000 0.00015
K6 -0.00020 0.00016 -0.00018
K7 0.00012 0.00009 -0.00003
K8 0.00038 0.00006 0.00008
K9 0.00059 0.00034 -0.00020
K10 0.00361 -0.00545 -0.01136
K11 -0.00011 -0.00027 -0.00018
K12 0.00569 -0.00123 -0.00290
As1 -0.00023 -0.00046 -0.00074
As2 0.00025 0.00039 -0.00012
As3 0.00031 0.00004 0.00011
As4 -0.00035 0.00080 0.00051
As5 -0.00027 0.00047 0.00004
As6 0.00016 0.00083 0.00029
As7 0.00068 -0.00007 0.00030
As8 0.00027 0.00000 -0.00017
As9 0.00001 -0.00004 -0.00014
As10 -0.02574 -0.04524 -0.01865
As11 -0.00496 -0.00545 -0.00116
As12 -0.00093 -0.00015 -0.00007
Po1 0.00002 0.00151 -0.00169
Po2 0.00054 -0.00055 0.00046
Po3 -0.00077 0.00275 -0.00026
Po4 0.00009 -0.00030 -0.00047
Po5 -0.00004 -0.00019 -0.00070
Po6 0.00023 0.00034 0.00027
Po7 -0.00032 -0.00136 -0.00004
Po8 0.00036 -0.00023 -0.00128
Po9 -0.00016 0.00100 -0.00058
Po10 -0.00033 -0.00027 0.00039
Po11 0.00018 -0.00037 0.00002
Po12 -0.00008 -0.00007 0.00034
Po13 0.00116 -0.00244 -0.00317
Po14 0.00001 -0.00043 -0.00048
Po15 0.00089 -0.00088 0.00055
Po16 -0.00064 -0.00086 0.00094
Po17 0.00023 0.00018 0.00015
Po18 0.00025 -0.00037 -0.00016
Po19 0.00023 0.00015 -0.00002
Po20 0.00011 0.00014 0.00018
Po21 0.00022 0.00031 0.00033
Po22 0.00032 -0.00026 0.00043
Po23 -0.00017 0.00004 -0.00009
Po24 -0.00080 0.00204 -0.00162
Po25 -0.00009 0.00035 -0.00042
Po26 0.02600 0.05725 0.05294
Po27 0.00042 0.00006 -0.00022
Po28 0.00006 0.00022 0.00051
Po29 -0.00365 -0.00022 -0.00510
Po30 -0.00056 -0.00108 -0.00505
Po31 -0.00153 0.00147 -0.00440
Po32 -0.00026 -0.00097 0.00182
Po33 -0.00028 -0.00082 0.00035
Po34 0.00065 -0.00237 0.00098
Po35 -0.00072 -0.00011 0.00067
Po36 0.00028 0.00074 -0.00042

Po27 moved by 0.01500 -0.00006 -0.00023; energy -685347.284993
K1 -0.00014 -0.00054 -0.00041
K2 -0.00002 -0.00006 -0.00057
K3 0.00524 0.00610 -0.00106
K4 -0.00005 -0.00022 0.00013
K5 -0.00058 0.00013 -0.00043
K6 -0.00007 -0.00005 0.00013
K7 0.00033 0.00014 -0.00020
K8 0.00067 0.00001 -0.00014
K9 -0.00017 0.00024 0.00021
K10 -0.00038 -0.00034 0.00017
K11 -0.00017 -0.00009 -0.00005
K12 0.00947 0.00020 0.00312
As1 -0.00018 -0.00093 -0.00073
As2 0.00015 0.00026 -0.00005
As3 -0.00008 -0.00014 -0.00004
As4 0.00001 0.00012 0.00033
As5 -0.00009 0.00013 0.00029
As6 -0.00088 -0.00043 -0.00079
As7 0.00076 0.00034 0.00043
As8 -0.00275 0.00149 -0.00158
As9 0.00023 0.00059 -0.00015
As10 0.00301 -0.00073 -0.00003
As11 0.00075 -0.00039 -0.00035
As12 -0.00073 -0.00002 0.00007
Po1 -0.00014 0.00044 0.00044
Po2 0.00065 0.00020 -0.00013
Po3 0.00003 0.00043 -0.00019
Po4 0.00010 -0.00041 -0.00038
Po5 0.00006 0.00019 -0.00016
Po6 0.00060 -0.00109 0.00101
Po7 -0.00018 -0.00145 0.00023
Po8 0.00020 -0.00039 0.00013
Po9 -0.00016 0.00015 0.00003
Po10 -0.00062 0.00071 0.00082
Po11 0.00023 0.00030 -0.00004
Po12 -0.00005 -0.00143 0.00050
Po13 -0.00017 0.00114 -0.00092
Po14 0.00130 -0.00378 0.00220
Po15 -0.00003 -0.00019 -0.00006
Po16 0.00094 -0.00051 0.00068
Po17 0.00016 -0.00039 -0.00088
Po18 0.00520 -0.00201 0.00114
Po19 -0.00037 -0.00056 0.00108
Po20 -0.00022 0.00199 -0.00227
Po21 0.00120 0.00167 -0.00098
Po22 -0.00058 0.00062 -0.00020
Po23 0.00554 -0.00279 -0.00283
Po24 0.00039 0.00001 0.00070
Po25 0.00013 -0.00084 0.00110
Po26 -0.00036 -0.00058 -0.00029
Po27 -0.03827 0.00552 0.00545
Po28 0.00027 -0.00077 0.00186
Po29 0.00905 0.00067 -0.00608
Po30 -0.00031 -0.00012 0.00011
Po31 -0.00006 0.00029 0.00009
Po32 0.00001 -0.00054 0.00024
Po33 0.00103 -0.00332 -0.00147
Po34 -0.00019 0.00003 0.00007
Po35 0.00033 0.00031 0.00054
Po36 -0.00002 0.00069 0.00020

Po27 moved by -0.01500 0.00006 0.00023; energy -685347.285007
K1 -0.00052 0.00092 0.00004
K2 -0.00017 0.00009 0.00007
K3 -0.00519 -0.00570 0.00111
K4 0.00024 -0.00034 0.00000
K5 0.00062 -0.00034 0.00002
K6 -0.00021 -0.00005 -0.00035
K7 -0.00038 -0.00026 0.00029
K8 -0.00004 0.00013 0.00021
K9 0.00062 -0.00016 -0.00017
K10 0.00067 -0.00016 0.00029
K11 0.00005 -0.00008 -0.00002
K12 -0.00969 0.00024 -0.00287
As1 -0.00029 -0.00048 -0.00066
As2 -0.00039 0.00044 -0.00029
As3 0.00059 -0.00010 -0.00001
As4 0.00024 0.00043 0.00071
As5 0.00045 0.00010 0.00021
As6 0.00086 0.00158 0.00133
As7 0.00060 0.00006 0.00031
As8 0.00254 -0.00154 0.00151
As9 -0.00006 -0.00034 0.00038
As10 -0.00306 0.00051 -0.00076
As11 -0.00054 -0.00022 -0.00037
As12 -0.00115 -0.00037 -0.00014
Po1 -0.00001 0.00001 0.00036
Po2 0.00003 -0.00009 -0.00006
Po3 -0.00004 0.00021 -0.00002
Po4 -0.00029 -0.00017 0.00009
Po5 -0.00012 0.00020 -0.00002
Po6 -0.00027 0.00164 -0.00067
Po7 -0.00046 -0.00010 -0.00071
Po8 0.00042 0.00025 -0.00147
Po9 0.00017 0.00018 -0.00002
Po10 -0.00011 -0.00121 -0.00024
Po11 -0.00002 -0.00038 0.00035
Po12 -0.00078 0.00108 -0.00056
Po13 -0.00003 -0.00013 0.00167
Po14 -0.00102 0.00319 -0.00338
Po15 0.00036 -0.00035 0.00049
Po16 -0.00095 0.00088 -0.00052
Po17 0.00032 0.00035 0.00082
Po18 -0.00505 0.00196 -0.00102
Po19 0.00076 0.00086 -0.00113
Po20 0.00034 -0.00116 0.00175
Po21 -0.00114 -0.00186 0.00153
Po22 0.00052 -0.00060 -0.00001
Po23 -0.00592 0.00276 0.00300
Po24 -0.00052 0.00037 -0.00034
Po25 -0.00059 0.00070 -0.00136
Po26 0.00014 -0.00004 0.00019
Po27 0.03830 -0.00546 -0.00491
Po28 -0.00069 0.00023 -0.00166
Po29 -0.00826 -0.00103 0.00557
Po30 0.00047 -0.00009 0.00017
Po31 -0.00017 0.00058 0.00004
Po32 0.00008 0.00002 0.00020
Po33 -0.00106 0.00300 0.00181
Po34 -0.00020 0.00025 -0.00026
Po35 -0.00040 -0.00053 -0.00022
Po36 0.00038 0.00017 -0.00026

Po27 moved by 0.00286 0.01472 -0.00015; energy -685347.284954
K1 -0.00040 -0.00024 -0.00021
K2 -0.00015 -0.00008 -0.00013
K3 0.00685 0.00637 -0.00165
K4 -0.00017 -0.00017 -0.00008
K5 0.00093 -0.00040 0.00003
K6 -0.00017 -0.00025 -0.00058
K7 0.00009 0.00011 0.00010
K8 -0.00019 0.00016 0.00024
K9 0.00018 0.00130 0.00026
K10 0.00023 -0.00026 0.00021
K11 0.00009 -0.00008 0.00003
K12 0.00245 -0.00024 0.00109
As1 -0.00041 -0.00065 -0.00074
As2 -0.00020 0.00035 -0.00026
As3 0.00008 -0.00036 -0.00008
As4 0.00013 0.00014 0.00103
As5 0.00054 0.00047 -0.00024
As6 0.00159 0.00298 0.00239
As7 0.00068 0.00022 -0.00008
As8 0.00066 0.00093 -0.00084
As9 -0.00104 -0.00002 -0.00032
As10 -0.00086 0.00071 -0.00058
As11 -0.00052 -0.00028 -0.00048
As12 -0.00113 -0.00088 0.00000
Po1 0.00000 -0.00002 0.00016
Po2 0.00063 0.00028 0.00020
Po3 -0.00028 0.00025 -0.00016
Po4 0.00005 -0.00045 -0.00022
Po5 0.00042 0.00021 -0.00002
Po6 -0.00043 0.00273 -0.00066
Po7 0.00043 -0.00107 0.00014
Po8 0.00037 0.00038 -0.00147
Po9 -0.00044 -0.00010 -0.00002
Po10 -0.00030 -0.00069 -0.00063
Po11 0.00042 0.00040 0.00002
Po12 -0.00118 0.00192 -0.00106
Po13 -0.00010 0.00009 0.00126
Po14 -0.00514 0.00370 -0.00573
Po15 0.00010 -0.00078 0.00018
Po16 -0.00126 0.00015 0.00116
Po17 0.00077 -0.00043 -0.00051
Po18 -0.00054 0.01397 -0.00506
Po19 0.00027 0.00196 -0.00181
Po20 0.00032 -0.00117 0.00066
Po21 -0.00112 -0.00222 0.00392
Po22 0.00074 -0.00079 -0.00143
Po23 -0.00418 0.00443 0.00710
Po24 -0.00019 0.00040 0.00010
Po25 0.00027 0.00115 -0.00063
Po26 0.00020 -0.00034 -0.00004
Po27 -0.00177 -0.03433 0.00720
Po28 0.00036 -0.00090 0.00032
Po29 0.00333 -0.00031 -0.00244
Po30 0.00008 0.00027 0.00032
Po31 -0.00043 0.00029 0.00043
Po32 -0.00035 0.00007 -0.00025
Po33 0.00037 0.00006 0.00015
Po34 -0.00040 -0.00007 -0.00004
Po35 -0.00081 -0.00015 -0.00100
Po36 0.00055 0.00126 0.00079

Po27 moved by -0.00286 -0.01472 0.00015; energy -685347.285116
K1 -0.00027 0.00061 -0.00016
K2 -0.00004 0.00011 -0.00037
K3 -0.00666 -0.00593 0.00168
K4 0.00038 -0.00039 0.00021
K5 -0.00087 0.00019 -0.00044
K6 -0.00010 0.00014 0.00035
K7 -0.00015 -0.00022 0.00000
K8 0.00081 -0.00002 -0.00017
K9 0.00029 -0.00130 -0.00024
K10 0.00006 -0.00024 0.00024
K11 -0.00021 -0.00008 -0.00011
K12 -0.00215 0.00070 -0.00068
As1 -0.00004 -0.00075 -0.00064
As2 -0.00003 0.00036 -0.00008
As3 0.00043 0.00011 0.00002
As4 0.00012 0.00041 0.00002
As5 -0.00019 -0.00024 0.00073
As6 -0.00157 -0.00178 -0.00180
As7 0.00069 0.00019 0.00082
As8 -0.00091 -0.00094 0.00075
As9 0.00124 0.00026 0.00056
As10 0.00076 -0.00092 -0.00016
As11 0.00070 -0.00031 -0.00026
As12 -0.00074 0.00048 -0.00006
Po1 -0.00015 0.00046 0.00064
Po2 0.00006 -0.00019 -0.00039
Po3 0.00027 0.00040 -0.00006
Po4 -0.00025 -0.00012 -0.00006
Po5 -0.00047 0.00018 -0.00017
Po6 0.00077 -0.00220 0.00102
Po7 -0.00105 -0.00048 -0.00063
Po8 0.00025 -0.00052 0.00014
Po9 0.00045 0.00043 0.00003
Po10 -0.00042 0.00019 0.00119
Po11 -0.00021 -0.00049 0.00029
Po12 0.00032 -0.00223 0.00097
Po13 -0.00011 0.00091 -0.00049
Po14 0.00535 -0.00421 0.00437
Po15 0.00023 0.00024 0.00025
Po16 0.00126 0.00019 -0.00099
Po17 -0.00029 0.00040 0.00046
Po18 0.00037 -0.01340 0.00478
Po19 0.00011 -0.00168 0.00178
Po20 -0.00020 0.00201 -0.00114
Po21 0.00124 0.00198 -0.00338
Po22 -0.00084 0.00081 0.00119
Po23 0.00376 -0.00464 -0.00703
Po24 0.00006 -0.00003 0.00026
Po25 -0.00073 -0.00132 0.00034
Po26 -0.00041 -0.00027 -0.00006
Po27 0.00223 0.03369 -0.00663
Po28 -0.00080 0.00038 -0.00017
Po29 -0.00310 0.00004 0.00247
Po30 0.00009 -0.00049 -0.00004
Po31 0.00021 0.00058 -0.00032
Po32 0.00044 -0.00060 0.00069
Po33 -0.00042 -0.00032 0.00021
Po34 0.00001 0.00037 -0.00015
Po35 0.00071 -0.00008 0.00129
Po36 -0.00021 -0.00044 -0.00089

Po27 moved by 0.00065 0.00610 0.01369; energy -685347.284920
K1 -0.00045 0.00035 -0.00001
K2 0.00006 0.00007 0.00018
K3 0.00160 0.00097 -0.00096
K4 0.00020 -0.00034 0.00007
K5 0.00001 0.00003 -0.00028
K6 -0.00026 -0.00027 -0.00012
K7 -0.00029 -0.00013 0.00041
K8 0.00019 0.00003 -0.00009
K9 0.00045 0.00140 -0.00026
K10 0.00072 -0.00022 0.00036
K11 -0.00025 -0.00035 0.00006
K12 0.00306 0.00017 0.00086
As1 -0.00007 -0.00088 -0.00054
As2 -0.00003 0.00032 0.00014
As3 0.00005 -0.00034 0.00013
As4 0.00026 0.00034 0.00088
As5 0.00046 0.00023 0.00030
As6 0.00010 0.00069 0.00007
As7 0.00052 0.00016 0.00029
As8 0.00109 -0.00015 0.00176
As9 0.00122 0.00003 0.00006
As10 -0.00210 0.00100 -0.00463
As11 0.00043 -0.00072 0.00067
As12 -0.00126 0.00016 -0.00032
Po1 -0.00030 0.00024 0.00044
Po2 0.00077 0.00031 0.00001
Po3 -0.00021 0.00020 -0.00010
Po4 -0.00007 -0.00044 -0.00024
Po5 0.00036 0.00027 -0.00012
Po6 0.00036 0.00075 0.00064
Po7 0.00053 -0.00066 -0.00026
Po8 0.00016 -0.00019 -0.00050
Po9 -0.00044 0.00000 -0.00004
Po10 -0.00063 -0.00087 0.00004
Po11 0.00053 0.00033 -0.00007
Po12 0.00001 0.00009 0.00044
Po13 0.00028 0.00064 0.00012
Po14 0.00034 -0.00217 -0.00102
Po15 0.00014 -0.00054 0.00037
Po16 0.00007 0.00032 -0.00170
Po17 -0.00002 -0.00077 0.00022
Po18 0.00086 0.00015 0.00706
Po19 0.00070 -0.00038 0.00087
Po20 0.00014 0.00073 -0.00067
Po21 -0.00543 0.00077 0.00366
Po22 0.00099 -0.00201 0.00126
Po23 -0.00568 0.00731 0.01248
Po24 0.00014 0.00034 0.00121
Po25 -0.00058 -0.00066 0.00116
Po26 0.00034 -0.00044 0.00028
Po27 0.00493 -0.00914 -0.03652
Po28 -0.00012 -0.00084 0.00111
Po29 -0.00317 -0.00015 0.00919
Po30 0.00025 0.00071 0.00037
Po31 -0.00046 0.00021 0.00057
Po32 -0.00038 -0.00024 -0.00044
Po33 0.00002 0.00234 0.00161
Po34 -0.00075 -0.00016 -0.00070
Po35 -0.00023 0.00019 -0.00037
Po36 0.00081 0.00118 0.00065

Po27 moved by -0.00065 -0.00610 -0.01369; energy -685347.285111
K1 -0.00021 0.00002 -0.00037
K2 -0.00025 -0.00004 -0.00068
K3 -0.00172 -0.00079 0.00106
K4 0.00000 -0.00022 0.00006
K5 0.00003 -0.00023 -0.00013
K6 -0.00001 0.00016 -0.00010
K7 0.00024 0.00001 -0.00031
K8 0.00044 0.00011 0.00015
K9 0.00001 -0.00138 0.00029
K10 -0.00044 -0.00028 0.00010
K11 0.00013 0.00018 -0.00013
K12 -0.00282 0.00027 -0.00046
As1 -0.00038 -0.00052 -0.00086
As2 -0.00021 0.00038 -0.00048
As3 0.00046 0.00008 -0.00019
As4 -0.00001 0.00021 0.00016
As5 -0.00012 -0.00002 0.00019
As6 -0.00013 0.00046 0.00047
As7 0.00083 0.00024 0.00046
As8 -0.00132 0.00012 -0.00177
As9 -0.00101 0.00022 0.00018
As10 0.00200 -0.00122 0.00393
As11 -0.00026 0.00013 -0.00142
As12 -0.00062 -0.00055 0.00025
Po1 0.00015 0.00020 0.00036
Po2 -0.00008 -0.00020 -0.00019
Po3 0.00021 0.00045 -0.00012
Po4 -0.00012 -0.00012 -0.00005
Po5 -0.00043 0.00012 -0.00007
Po6 -0.00005 -0.00020 -0.00029
Po7 -0.00115 -0.00088 -0.00021
Po8 0.00046 0.00005 -0.00083
Po9 0.00046 0.00033 0.00005
Po10 -0.00008 0.00037 0.00052
Po11 -0.00033 -0.00043 0.00039
Po12 -0.00086 -0.00044 -0.00048
Po13 -0.00048 0.00037 0.00063
Po14 -0.00005 0.00156 -0.00014
Po15 0.00019 0.00003 0.00006
Po16 -0.00005 0.00003 0.00187
Po17 0.00049 0.00073 -0.00025
Po18 -0.00071 -0.00017 -0.00690
Po19 -0.00033 0.00068 -0.00092
Po20 0.00000 0.00009 0.00016
Po21 0.00541 -0.00096 -0.00305
Po22 -0.00107 0.00205 -0.00154
Po23 0.00482 -0.00694 -0.01157
Po24 -0.00026 0.00003 -0.00081
Po25 0.00012 0.00050 -0.00141
Po26 -0.00056 -0.00017 -0.00037
Po27 -0.00452 0.00895 0.03575
Po28 -0.00033 0.00031 -0.00091
Po29 0.00389 -0.00011 -0.00956
Po30 -0.00009 -0.00093 -0.00008
Po31 0.00023 0.00065 -0.00044
Po32 0.00049 -0.00029 0.00088
Po33 -0.00005 -0.00268 -0.00131
Po34 0.00037 0.00045 0.00052
Po35 0.00015 -0.00040 0.00069
Po36 -0.00047 -0.00036 -0.00074

Po28 moved by 0.01500 -0.00006 -0.00023; energy -685347.284845
K1 -0.00044 0.00000 -0.00015
K2 0.00009 -0.00028 -0.00027
K3 -0.00010 -0.00001 0.00009
K4 -0.00018 0.00029 0.00024
K5 -0.00067 0.00049 0.00004
K6 -0.00016 0.00006 -0.00018
K7 0.00036 0.00020 0.00034
K8 0.00064 0.00019 -0.00030
K9 0.00039 -0.00002 -0.00010
K10 0.00020 0.00319 -0.00090
K11 -0.00022 -0.00049 0.00021
K12 0.00000 0.00030 0.00014
As1 -0.00072 -0.00056 0.00036
As2 0.00094 0.00074 -0.00003
As3 0.00017 -0.00024 -0.00002
As4 0.00004 0.00014 0.00052
As5 -0.00040 -0.00008 -0.00027
As6 0.00286 -0.00044 0.00155
As7 0.00029 0.00032 0.00036
As8 0.00665 -0.00534 0.00529
As9 0.02133 -0.00867 0.01980
As10 -0.00053 -0.00041 -0.00103
As11 -0.00007 -0.00027 -0.00034
As12 -0.00113 -0.00021 -0.00022
Po1 -0.00046 0.00033 0.00021
Po2 0.00115 -0.00092 -0.00006
Po3 0.00139 -0.00181 0.00083
Po4 0.00140 -0.00002 -0.00145
Po5 0.00121 0.00035 0.00015
Po6 0.00050 0.00036 -0.00004
Po7 -0.00032 -0.00098 0.00030
Po8 0.00037 -0.00002 -0.00064
Po9 -0.00028 0.00039 -0.00001
Po10 -0.00025 -0.00024 0.00020
Po11 0.00114 -0.00051 -0.00035
Po12 -0.00034 -0.00014 0.00006
Po13 0.00005 0.00071 0.00026
Po14 -0.00039 -0.00062 -0.00088
Po15 -0.00158 0.00298 -0.00081
Po16 0.00063 -0.00013 0.00063
Po17 0.00008 0.00027 0.00019
Po18 0.00046 -0.00066 0.00033
Po19 0.00028 0.00016 0.00002
Po20 -0.00081 0.00186 0.00027
Po21 -0.00002 -0.00030 0.00005
Po22 0.00035 0.00014 0.00015
Po23 -0.00012 0.00016 -0.00131
Po24 0.00652 -0.00576 -0.00582
Po25 0.00446 0.00219 0.00428
Po26 0.00038 0.00021 -0.00061
Po27 0.00055 0.00063 -0.00009
Po28 -0.05672 0.01581 -0.01154
Po29 0.00040 0.00002 0.00010
Po30 0.00853 -0.00015 -0.00703
Po31 0.00052 -0.00060 0.00113
Po32 0.00030 -0.00047 -0.00004
Po33 0.00023 0.00013 0.00023
Po34 0.00017 -0.00179 -0.00201
Po35 0.00012 -0.00037 -0.00042
Po36 0.00080 -0.00009 -0.00141

Po28 moved by -0.01500 0.00006 0.00023; energy -685347.284881
K1 -0.00023 0.00037 -0.00023
K2 -0.00027 0.00031 -0.00023
K3 -0.00002 0.00019 0.00002
K4 0.00039 -0.00084 -0.00011
K5 0.00074 -0.00070 -0.00043
K6 -0.00012 -0.00016 -0.00005
K7 -0.00042 -0.00031 -0.00025
K8 -0.00002 -0.00006 0.00037
K9 0.00006 0.00009 0.00013
K10 0.00007 -0.00366 0.00134
K11 0.00010 0.00031 -0.00028
K12 0.00028 0.00014 0.00026
As1 0.00026 -0.00084 -0.00174
As2 -0.00121 -0.00008 -0.00032
As3 0.00034 -0.00001 -0.00004
As4 0.00023 0.00040 0.00054
As5 0.00076 0.00030 0.00077
As6 -0.00284 0.00157 -0.00096
As7 0.00107 0.00010 0.00036
As8 -0.00702 0.00539 -0.00555
As9 -0.02182 0.00939 -0.02065
As10 0.00042 0.00019 0.00026
As11 0.00024 -0.00032 -0.00041
As12 -0.00076 -0.00019 0.00015
Po1 0.00031 0.00010 0.00058
Po2 -0.00046 0.00105 -0.00013
Po3 -0.00137 0.00240 -0.00106
Po4 -0.00159 -0.00058 0.00120
Po5 -0.00129 0.00005 -0.00035
Po6 -0.00017 0.00021 0.00036
Po7 -0.00032 -0.00056 -0.00079
Po8 0.00025 -0.00010 -0.00071
Po9 0.00028 -0.00006 0.00003
Po10 -0.00046 -0.00026 0.00036
Po11 -0.00094 0.00043 0.00066
Po12 -0.00052 -0.00019 -0.00013
Po13 -0.00025 0.00029 0.00051
Po14 0.00061 0.00006 -0.00033
Po15 0.00190 -0.00352 0.00124
Po16 -0.00062 0.00047 -0.00046
Po17 0.00041 -0.00033 -0.00027
Po18 -0.00028 0.00050 -0.00016
Po19 0.00013 0.00015 -0.00010
Po20 0.00097 -0.00107 -0.00072
Po21 0.00010 0.00007 0.00053
Po22 -0.00044 -0.00009 -0.00036
Po23 -0.00022 -0.00028 0.00127
Po24 -0.00684 0.00638 0.00658
Po25 -0.00492 -0.00231 -0.00467
Po26 -0.00060 -0.00080 0.00050
Po27 -0.00036 -0.00036 0.00020
Po28 0.05688 -0.01696 0.01298
Po29 -0.00007 -0.00026 -0.00015
Po30 -0.00801 -0.00015 0.00698
Po31 -0.00075 0.00148 -0.00101
Po32 -0.00019 -0.00006 0.00048
Po33 -0.00030 -0.00040 0.00015
Po34 -0.00053 0.00203 0.00175
Po35 -0.00010 0.00017 0.00075
Po36 -0.00045 0.00093 0.00133

Po28 moved by 0.00286 0.01472 -0.00015; energy -685347.284978
K1 -0.00038 0.00005 -0.00007
K2 -0.00013 -0.00030 -0.00034
K3 0.00002 0.00009 0.00010
K4 0.00097 0.00532 0.00213
K5 0.00056 0.00023 0.00111
K6 -0.00012 -0.00002 -0.00018
K7 -0.00052 -0.00002 -0.00003
K8 0.00028 0.00006 0.00010
K9 0.00024 -0.00010 -0.00013
K10 0.00312 0.00999 -0.00447
K11 0.00014 0.00002 0.00002
K12 0.00000 0.00021 0.00016
As1 -0.00034 -0.00066 -0.00106
As2 0.00134 0.00156 -0.00075
As3 0.00018 -0.00050 -0.00040
As4 -0.00012 0.00039 0.00039
As5 0.00009 -0.00007 0.00006
As6 -0.00282 -0.00154 -0.00146
As7 0.00094 0.00010 0.00060
As8 -0.00111 0.00143 -0.00099
As9 -0.00346 0.01096 -0.00780
As10 0.00013 0.00002 0.00022
As11 0.00029 -0.00038 -0.00006
As12 -0.00084 -0.00019 -0.00001
Po1 -0.00001 -0.00002 0.00080
Po2 -0.00161 0.00282 -0.00006
Po3 -0.00094 0.00063 0.00071
Po4 -0.00192 0.00187 0.00249
Po5 0.00049 0.00025 0.00045
Po6 0.00038 0.00025 0.00018
Po7 -0.00031 -0.00067 0.00012
Po8 0.00028 0.00002 -0.00070
Po9 0.00039 0.00020 0.00007
Po10 -0.00066 -0.00035 0.00058
Po11 0.00012 -0.00023 0.00040
Po12 0.00003 0.00004 -0.00007
Po13 -0.00016 0.00034 0.00029
Po14 0.00022 0.00021 -0.00065
Po15 0.00042 -0.00121 -0.00046
Po16 -0.00030 0.00013 -0.00002
Po17 0.00030 0.00016 0.00017
Po18 0.00077 0.00039 0.00021
Po19 -0.00009 0.00040 -0.00013
Po20 -0.00028 0.00161 0.00091
Po21 0.00011 -0.00025 0.00005
Po22 -0.00048 -0.00017 0.00001
Po23 0.00012 -0.00007 0.00050
Po24 -0.00279 0.00362 0.00436
Po25 0.00171 -0.00241 0.00346
Po26 0.00024 -0.00079 -0.00044
Po27 -0.00032 -0.00032 -0.00033
Po28 0.00498 -0.04326 0.00421
Po29 0.00030 0.00012 0.00000
Po30 0.00103 0.00159 -0.00064
Po31 -0.00012 0.00048 0.00025
Po32 -0.00012 0.00014 -0.00014
Po33 -0.00025 -0.00035 -0.00008
Po34 0.00000 0.00075 -0.00061
Po35 -0.00021 0.00800 -0.00250
Po36 0.00027 -0.00057 -0.00051

Po28 moved by -0.00286 -0.01472 0.00015; energy -685347.284979
K1 -0.00029 0.00031 -0.00031
K2 -0.00006 0.00033 -0.00016
K3 -0.00013 0.00008 0.00000
K4 -0.00077 -0.00615 -0.00213
K5 -0.00050 -0.00046 -0.00150
K6 -0.00016 -0.00009 -0.00005
K7 0.00047 -0.00009 0.00012
K8 0.00034 0.00008 -0.00003
K9 0.00021 0.00017 0.00016
K10 -0.00268 -0.01000 0.00468
K11 -0.00025 -0.00019 -0.00009
K12 0.00028 0.00023 0.00024
As1 -0.00013 -0.00074 -0.00032
As2 -0.00164 -0.00093 0.00040
As3 0.00032 0.00026 0.00035
As4 0.00038 0.00016 0.00067
As5 0.00026 0.00027 0.00043
As6 0.00284 0.00267 0.00206
As7 0.00042 0.00030 0.00013
As8 0.00088 -0.00149 0.00083
As9 0.00368 -0.01084 0.00812
As10 -0.00024 -0.00024 -0.00097
As11 -0.00013 -0.00019 -0.00070
As12 -0.00105 -0.00020 -0.00007
Po1 -0.00013 0.00045 0.00000
Po2 0.00226 -0.00262 -0.00015
Po3 0.00093 0.00002 -0.00093
Po4 0.00180 -0.00246 -0.00285
Po5 -0.00052 0.00015 -0.00063
Po6 -0.00004 0.00033 0.00013
Po7 -0.00033 -0.00088 -0.00058
Po8 0.00034 -0.00015 -0.00066
Po9 -0.00038 0.00013 -0.00005
Po10 -0.00005 -0.00015 -0.00002
Po11 0.00010 0.00015 -0.00009
Po12 -0.00088 -0.00036 0.00000
Po13 -0.00004 0.00065 0.00049
Po14 0.00001 -0.00076 -0.00056
Po15 -0.00007 0.00066 0.00088
Po16 0.00032 0.00022 0.00020
Po17 0.00018 -0.00023 -0.00025
Po18 -0.00060 -0.00055 -0.00005
Po19 0.00047 -0.00010 0.00005
Po20 0.00039 -0.00082 -0.00138
Po21 -0.00003 0.00004 0.00052
Po22 0.00039 0.00021 -0.00022
Po23 -0.00041 -0.00008 -0.00053
Po24 0.00258 -0.00333 -0.00393
Po25 -0.00216 0.00226 -0.00376
Po26 -0.00045 0.00018 0.00033
Po27 0.00052 0.00059 0.00044
Po28 -0.00552 0.04288 -0.00402
Po29 0.00003 -0.00035 -0.00005
Po30 -0.00099 -0.00180 0.00102
Po31 -0.00011 0.00040 -0.00012
Po32 0.00021 -0.00066 0.00058
Po33 0.00019 0.00009 0.00047
Po34 -0.00037 -0.00046 0.00043
Po35 0.00027 -0.00832 0.00297
Po36 0.00005 0.00143 0.00048

Po28 moved by 0.00065 0.00610 0.01369; energy -685347.284798
K1 -0.00023 0.00015 -0.00005
K2 -0.00023 0.00001 -0.00022
K3 0.00004 0.00005 0.00007
K4 0.00072 0.00463 0.00147
K5 0.00127 0.00081 0.00115
K6 -0.00013 -0.00005 -0.00020
K7 -0.00114 -0.00002 -0.00010
K8 -0.00013 -0.00007 0.00025
K9 0.00033 -0.00004 -0.00021
K10 0.00018 -0.00102 -0.00060
K11 -0.00001 -0.00042 0.00015
K12 -0.00003 0.00015 0.00015
As1 -0.00097 -0.00030 -0.00017
As2 -0.00039 0.00029 -0.00019
As3 0.00031 -0.00005 -0.00011
As4 0.00006 0.00032 0.00063
As5 0.00035 0.00015 0.00029
As6 0.00232 -0.00095 0.00142
As7 0.00126 -0.00062 0.00120
As8 -0.00069 0.00040 -0.00716
As9 0.01665 -0.00684 0.03326
As10 0.00081 0.00003 0.00113
As11 0.00076 -0.00058 -0.00053
As12 -0.00085 -0.00018 -0.00017
Po1 -0.00050 0.00022 0.00110
Po2 -0.00041 0.00170 -0.00062
Po3 -0.00007 0.00165 -0.00179
Po4 -0.00461 0.00193 0.00292
Po5 0.00013 0.00083 0.00116
Po6 0.00053 0.00056 -0.00005
Po7 -0.00012 -0.00087 -0.00012
Po8 0.00017 -0.00009 -0.00087
Po9 0.00026 -0.00044 -0.00021
Po10 -0.00055 -0.00040 0.00032
Po11 -0.00019 0.00029 0.00039
Po12 -0.00028 0.00005 -0.00006
Po13 -0.00031 0.00026 0.00038
Po14 -0.00024 -0.00063 -0.00084
Po15 0.00099 -0.00324 0.00278
Po16 -0.00013 0.00011 0.00020
Po17 0.00033 0.00010 0.00035
Po18 0.00089 0.00004 0.00027
Po19 -0.00005 0.00039 0.00012
Po20 0.00070 0.00058 -0.00026
Po21 0.00019 -0.00031 -0.00032
Po22 0.00014 -0.00014 0.00017
Po23 -0.00063 0.00040 0.00262
Po24 -0.00546 0.00839 0.01258
Po25 0.00445 0.00180 0.00384
Po26 -0.00033 -0.00116 -0.00031
Po27 0.00152 -0.00015 0.00086
Po28 -0.00773 -0.01351 -0.06519
Po29 0.00020 -0.00002 -0.00063
Po30 -0.00469 0.00079 0.01062
Po31 -0.00070 0.00114 -0.00081
Po32 -0.00033 0.00067 -0.00003
Po33 -0.00057 -0.00029 -0.00037
Po34 -0.00108 0.00231 -0.00020
Po35 -0.00065 0.00096 -0.00075
Po36 -0.00111 0.00025 0.00128

Po28 moved by -0.00065 -0.00610 -0.01369; energy -685347.284798
K1 -0.00045 0.00021 -0.00033
K2 0.00004 0.00002 -0.00027
K3 -0.00017 0.00013 0.00004
K4 -0.00053 -0.00539 -0.00141
K5 -0.00117 -0.00099 -0.00149
K6 -0.00014 -0.00006 -0.00003
K7 0.00110 -0.00009 0.00019
K8 0.00074 0.00020 -0.00017
K9 0.00012 0.00011 0.00023
K10 0.00010 0.00048 0.00108
K11 -0.00011 0.00024 -0.00022
K12 0.00031 0.00030 0.00024
As1 0.00050 -0.00110 -0.00120
As2 0.00016 0.00041 -0.00017
As3 0.00020 -0.00020 0.00006
As4 0.00020 0.00022 0.00043
As5 0.00001 0.00007 0.00020
As6 -0.00229 0.00205 -0.00085
As7 0.00010 0.00101 -0.00044
As8 0.00051 -0.00046 0.00708
As9 -0.01736 0.00758 -0.03399
As10 -0.00093 -0.00025 -0.00189
As11 -0.00059 0.00000 -0.00022
As12 -0.00103 -0.00020 0.00009
Po1 0.00035 0.00022 -0.00030
Po2 0.00109 -0.00158 0.00042
Po3 0.00005 -0.00100 0.00157
Po4 0.00431 -0.00245 -0.00311
Po5 -0.00018 -0.00044 -0.00136
Po6 -0.00020 0.00001 0.00037
Po7 -0.00052 -0.00067 -0.00037
Po8 0.00045 -0.00004 -0.00048
Po9 -0.00025 0.00078 0.00022
Po10 -0.00016 -0.00010 0.00023
Po11 0.00039 -0.00037 -0.00009
Po12 -0.00058 -0.00037 -0.00001
Po13 0.00011 0.00073 0.00039
Po14 0.00047 0.00007 -0.00038
Po15 -0.00067 0.00268 -0.00232
Po16 0.00017 0.00024 -0.00002
Po17 0.00015 -0.00017 -0.00043
Po18 -0.00071 -0.00021 -0.00010
Po19 0.00045 -0.00008 -0.00019
Po20 -0.00058 0.00023 -0.00017
Po21 -0.00013 0.00009 0.00091
Po22 -0.00022 0.00018 -0.00038
Po23 0.00035 -0.00055 -0.00267
Po24 0.00481 -0.00760 -0.01134
Po25 -0.00497 -0.00190 -0.00422
Po26 0.00013 0.00058 0.00020
Po27 -0.00135 0.00042 -0.00078
Po28 0.00832 0.01225 0.06575
Po29 0.00013 -0.00022 0.00059
Po30 0.00531 -0.00103 -0.01078
Po31 0.00047 -0.00026 0.00094
Po32 0.00042 -0.00119 0.00047
Po33 0.00051 0.00003 0.00075
Po34 0.00073 -0.00209 -0.00004
Po35 0.00058 -0.00109 0.00110
Po36 0.00145 0.00059 -0.00135

Po29 moved by 0.01500 -0.00006 -0.00023; energy -685347.284955
K1 -0.00036 0.00044 -0.00016
K2 -0.00061 0.00074 0.00011
K3 -0.00037 0.00115 0.00051
K4 0.00013 -0.00034 0.00019
K5 0.00038 -0.00072 -0.00024
K6 -0.00026 -0.00022 -0.00017
K7 -0.00016 -0.00004 0.00008
K8 0.00016 -0.00029 0.00020
K9 0.00051 0.00241 -0.00087
K10 0.00040 -0.00027 0.00017
K11 0.00008 0.00011 -0.00032
K12 0.00051 0.00039 0.00041
As1 0.00291 -0.00155 0.00097
As2 -0.00032 0.00043 -0.00028
As3 0.00030 -0.00016 -0.00004
As4 -0.00004 0.00009 0.00037
As5 0.00152 0.00116 0.00007
As6 -0.00030 0.00109 0.00156
As7 0.00050 0.00019 0.00013
As8 0.00011 -0.00011 0.00038
As9 -0.00023 0.00006 -0.00038
As10 0.01712 -0.00826 0.01886
As11 0.00727 -0.00490 0.00502
As12 -0.00110 -0.00019 -0.00016
Po1 -0.00031 -0.00032 0.00030
Po2 0.00035 0.00019 -0.00011
Po3 0.00018 -0.00079 0.00016
Po4 -0.00015 -0.00004 0.00012
Po5 0.00015 -0.00004 0.00034
Po6 -0.00076 0.00138 0.00080
Po7 -0.00021 -0.00058 -0.00043
Po8 0.00061 0.00055 -0.00157
Po9 0.00011 0.00015 0.00017
Po10 0.00017 -0.00109 -0.00010
Po11 0.00020 -0.00021 0.00020
Po12 -0.00082 0.00063 -0.00013
Po13 0.00091 -0.00313 0.00299
Po14 -0.00055 -0.00015 -0.00099
Po15 0.00021 -0.00006 0.00018
Po16 0.00081 -0.00003 -0.00012
Po17 0.00140 0.00012 -0.00120
Po18 0.00089 -0.00188 0.00120
Po19 0.00062 0.00005 -0.00042
Po20 0.00028 0.00041 -0.00026
Po21 -0.00015 -0.00070 0.00040
Po22 0.00000 -0.00155 -0.00073
Po23 0.00115 -0.00355 -0.00469
Po24 0.00026 0.00037 0.00036
Po25 -0.00015 0.00022 -0.00062
Po26 0.00325 0.00052 0.00351
Po27 0.00853 0.00178 -0.00491
Po28 0.00001 -0.00017 0.00009
Po29 -0.04859 0.01574 -0.01746
Po30 0.00096 0.00091 0.00033
Po31 -0.00084 0.00073 0.00060
Po32 0.00021 -0.00018 0.00031
Po33 0.00321 -0.00081 -0.00325
Po34 -0.00046 0.00026 -0.00097
Po35 0.00024 -0.00021 -0.00005
Po36 0.00018 0.00028 -0.00043

Po29 moved by -0.01500 0.00006 0.00023; energy -685347.284896
K1 -0.00030 -0.00008 -0.00022
K2 0.00041 -0.00072 -0.00063
K3 0.00024 -0.00098 -0.00041
K4 0.00007 -0.00022 -0.00007
K5 -0.00033 0.00051 -0.00017
K6 -0.00001 0.00011 -0.00006
K7 0.00011 -0.00008 0.00001
K8 0.00047 0.00045 -0.00014
K9 -0.00006 -0.00238 0.00092
K10 -0.00012 -0.00023 0.00029
K11 -0.00020 -0.00027 0.00024
K12 -0.00023 0.00005 -0.00001
As1 -0.00340 0.00020 -0.00239
As2 0.00008 0.00027 -0.00007
As3 0.00021 -0.00009 -0.00002
As4 0.00030 0.00045 0.00067
As5 -0.00113 -0.00090 0.00043
As6 0.00030 0.00007 -0.00102
As7 0.00087 0.00022 0.00061
As8 -0.00036 0.00008 -0.00048
As9 0.00043 0.00018 0.00061
As10 -0.01676 0.00764 -0.01869
As11 -0.00698 0.00425 -0.00561
As12 -0.00078 -0.00021 0.00010
Po1 0.00017 0.00076 0.00050
Po2 0.00034 -0.00009 -0.00008
Po3 -0.00019 0.00146 -0.00039
Po4 -0.00005 -0.00053 -0.00040
Po5 -0.00020 0.00044 -0.00053
Po6 0.00111 -0.00084 -0.00048
Po7 -0.00043 -0.00097 -0.00005
Po8 0.00001 -0.00066 0.00021
Po9 -0.00009 0.00018 -0.00015
Po10 -0.00087 0.00060 0.00067
Po11 0.00000 0.00012 0.00011
Po12 -0.00004 -0.00096 0.00006
Po13 -0.00113 0.00407 -0.00219
Po14 0.00080 -0.00042 -0.00021
Po15 0.00012 -0.00047 0.00024
Po16 -0.00078 0.00037 0.00029
Po17 -0.00094 -0.00015 0.00113
Po18 -0.00075 0.00178 -0.00102
Po19 -0.00023 0.00027 0.00034
Po20 -0.00014 0.00041 -0.00023
Po21 0.00023 0.00046 0.00016
Po22 -0.00018 0.00158 0.00051
Po23 -0.00147 0.00346 0.00474
Po24 -0.00037 0.00000 0.00002
Po25 -0.00029 -0.00035 0.00032
Po26 -0.00345 -0.00115 -0.00356
Po27 -0.00880 -0.00138 0.00538
Po28 -0.00046 -0.00035 0.00009
Po29 0.04873 -0.01549 0.01609
Po30 -0.00080 -0.00115 -0.00005
Po31 0.00061 0.00012 -0.00046
Po32 -0.00013 -0.00035 0.00014
Po33 -0.00310 0.00036 0.00337
Po34 0.00013 0.00000 0.00079
Po35 -0.00032 -0.00001 0.00037
Po36 0.00017 0.00056 0.00036

Po29 moved by 0.00286 0.01472 -0.00015; energy -685347.285081
K1 -0.00031 0.00025 -0.00026
K2 0.00055 0.00059 0.00117
K3 0.00117 0.00731 0.00348
K4 0.00014 -0.00028 0.00014
K5 -0.00012 -0.00035 -0.00039
K6 -0.00008 -0.00021 0.00010
K7 -0.00014 -0.00022 0.00004
K8 0.00054 0.00009 0.00010
K9 0.00218 0.00577 -0.00279
K10 0.00012 -0.00034 0.00011
K11 -0.00015 0.00001 0.00003
K12 -0.00038 0.00029 -0.00002
As1 -0.00302 -0.00233 -0.00262
As2 -0.00010 0.00033 -0.00035
As3 0.00008 -0.00013 -0.00005
As4 -0.00001 0.00001 0.00025
As5 0.00186 0.00141 -0.00015
As6 -0.00017 0.00033 -0.00014
As7 0.00075 0.00023 0.00039
As8 0.00011 -0.00029 0.00018
As9 0.00032 0.00007 0.00053
As10 -0.00337 0.01378 -0.01027
As11 -0.00110 0.00162 -0.00145
As12 -0.00075 -0.00028 0.00016
Po1 -0.00020 0.00058 -0.00004
Po2 0.00008 -0.00012 -0.00018
Po3 0.00081 0.00019 0.00057
Po4 0.00013 -0.00031 -0.00016
Po5 -0.00028 0.00030 -0.00005
Po6 0.00053 -0.00030 -0.00064
Po7 -0.00038 -0.00052 -0.00046
Po8 0.00058 -0.00011 -0.00034
Po9 0.00049 0.00035 0.00001
Po10 -0.00044 0.00004 0.00069
Po11 -0.00017 -0.00046 0.00031
Po12 0.00007 -0.00088 -0.00018
Po13 -0.00337 0.00532 0.00030
Po14 0.00076 -0.00109 0.00017
Po15 0.00005 0.00005 0.00017
Po16 -0.00012 0.00048 0.00068
Po17 -0.00252 0.00151 0.00365
Po18 -0.00149 0.00111 -0.00071
Po19 -0.00006 0.00029 0.00002
Po20 -0.00011 0.00011 0.00028
Po21 0.00002 -0.00077 -0.00102
Po22 -0.00096 0.00836 -0.00238
Po23 0.00016 0.00135 -0.00031
Po24 -0.00006 -0.00007 0.00011
Po25 -0.00023 -0.00030 -0.00033
Po26 -0.00012 -0.00386 0.00236
Po27 0.00268 0.00011 -0.00095
Po28 -0.00004 -0.00004 0.00010
Po29 0.00626 -0.04206 0.00625
Po30 0.00017 -0.00081 0.00031
Po31 -0.00034 0.00092 0.00134
Po32 -0.00003 -0.00013 0.00035
Po33 0.00011 0.00254 0.00087
Po34 0.00035 0.00010 0.00079
Po35 -0.00040 -0.00011 0.00033
Po36 -0.00003 0.00055 -0.00008

Po29 moved by -0.00286 -0.01472 0.00015; energy -685347.284896
K1 -0.00036 0.00011 -0.00011
K2 -0.00075 -0.00054 -0.00168
K3 -0.00126 -0.00682 -0.00319
K4 0.00005 -0.00029 -0.00002
K5 0.00017 0.00015 -0.00001
K6 -0.00020 0.00010 -0.00033
K7 0.00009 0.00010 0.00005
K8 0.00008 0.00005 -0.00003
K9 -0.00185 -0.00601 0.00300
K10 0.00017 -0.00015 0.00035
K11 0.00004 -0.00018 -0.00010
K12 0.00065 0.00015 0.00041
As1 0.00253 0.00097 0.00120
As2 -0.00014 0.00037 0.00001
As3 0.00043 -0.00012 -0.00001
As4 0.00026 0.00053 0.00080
As5 -0.00146 -0.00116 0.00064
As6 0.00018 0.00084 0.00070
As7 0.00062 0.00016 0.00035
As8 -0.00034 0.00024 -0.00027
As9 -0.00012 0.00016 -0.00031
As10 0.00329 -0.01385 0.00947
As11 0.00126 -0.00219 0.00076
As12 -0.00113 -0.00011 -0.00024
Po1 0.00005 -0.00015 0.00084
Po2 0.00061 0.00022 -0.00001
Po3 -0.00081 0.00046 -0.00079
Po4 -0.00032 -0.00026 -0.00013
Po5 0.00023 0.00009 -0.00014
Po6 -0.00020 0.00087 0.00098
Po7 -0.00026 -0.00102 -0.00002
Po8 0.00004 -0.00001 -0.00102
Po9 -0.00048 -0.00002 0.00001
Po10 -0.00028 -0.00054 -0.00012
Po11 0.00038 0.00037 0.00001
Po12 -0.00091 0.00056 0.00012
Po13 0.00324 -0.00443 0.00046
Po14 -0.00052 0.00052 -0.00136
Po15 0.00027 -0.00057 0.00025
Po16 0.00013 -0.00014 -0.00053
Po17 0.00297 -0.00159 -0.00369
Po18 0.00163 -0.00123 0.00086
Po19 0.00045 0.00001 -0.00009
Po20 0.00024 0.00069 -0.00075
Po21 0.00007 0.00054 0.00156
Po22 0.00073 -0.00826 0.00203
Po23 -0.00044 -0.00151 0.00024
Po24 -0.00006 0.00044 0.00027
Po25 -0.00021 0.00018 0.00002
Po26 -0.00007 0.00326 -0.00246
Po27 -0.00238 0.00017 0.00098
Po28 -0.00041 -0.00049 0.00008
Po29 -0.00600 0.04159 -0.00623
Po30 -0.00004 0.00059 -0.00005
Po31 0.00014 -0.00005 -0.00120
Po32 0.00014 -0.00039 0.00010
Po33 -0.00006 -0.00281 -0.00061
Po34 -0.00073 0.00019 -0.00099
Po35 0.00031 -0.00011 -0.00002
Po36 0.00037 0.00029 0.00001

Po29 moved by 0.00065 0.00610 0.01369; energy -685347.284874
K1 -0.00035 0.00020 -0.00031
K2 0.00102 0.00103 0.00105
K3 0.00094 0.00679 0.00263
K4 0.00025 -0.00027 0.00005
K5 -0.00030 0.00019 -0.00020
K6 0.00003 -0.00012 0.00011
K7 -0.00040 -0.00022 0.00002
K8 0.00042 -0.00026 0.00026
K9 0.00014 -0.00103 0.00000
K10 0.00015 -0.00038 -0.00002
K11 -0.00026 -0.00008 0.00003
K12 -0.00095 0.00026 -0.00004
As1 0.00189 -0.00225 0.00064
As2 -0.00009 0.00029 -0.00037
As3 0.00021 -0.00016 0.00011
As4 0.00022 0.00036 0.00051
As5 0.00002 -0.00005 0.00025
As6 -0.00083 0.00058 0.00059
As7 0.00062 0.00040 0.00019
As8 0.00025 -0.00049 -0.00042
As9 0.00076 -0.00032 0.00112
As10 0.01562 -0.00927 0.03426
As11 0.00009 0.00001 -0.00756
As12 -0.00079 -0.00088 0.00059
Po1 -0.00050 -0.00007 0.00014
Po2 0.00001 -0.00008 -0.00020
Po3 0.00058 -0.00095 0.00032
Po4 0.00008 -0.00028 0.00014
Po5 -0.00049 0.00037 0.00016
Po6 0.00001 -0.00050 0.00091
Po7 -0.00050 -0.00068 -0.00041
Po8 0.00024 -0.00043 0.00015
Po9 0.00033 0.00030 -0.00005
Po10 -0.00041 0.00040 0.00042
Po11 -0.00022 -0.00025 0.00007
Po12 0.00002 -0.00166 -0.00001
Po13 -0.00120 0.00407 -0.00223
Po14 0.00041 -0.00102 0.00071
Po15 0.00036 0.00004 0.00021
Po16 -0.00002 0.00078 0.00148
Po17 -0.00387 0.00127 0.00295
Po18 -0.00034 0.00287 -0.00347
Po19 -0.00032 0.00045 0.00042
Po20 0.00002 0.00002 0.00049
Po21 -0.00049 0.00050 -0.00049
Po22 -0.00038 0.00175 -0.00075
Po23 -0.00197 0.00379 0.00255
Po24 -0.00039 0.00008 -0.00011
Po25 -0.00031 -0.00034 -0.00049
Po26 0.00353 0.00091 0.00454
Po27 -0.00461 -0.00108 0.01024
Po28 -0.00005 -0.00017 -0.00053
Po29 -0.01217 -0.00934 -0.06048
Po30 0.00281 0.00134 0.00122
Po31 0.00059 0.00078 -0.00025
Po32 0.00005 -0.00003 0.00026
Po33 0.00083 0.00179 0.00564
Po34 -0.00053 0.00095 0.00310
Po35 0.00031 -0.00027 0.00039
Po36 -0.00006 0.00040 -0.00053

Po29 moved by -0.00065 -0.00610 -0.01369; energy -685347.284819
K1 -0.00032 0.00017 -0.00007
K2 -0.00126 -0.00103 -0.00163
K3 -0.00104 -0.00635 -0.00242
K4 -0.00005 -0.00029 0.00008
K5 0.00034 -0.00041 -0.00021
K6 -0.00030 0.00001 -0.00034
K7 0.00035 0.00010 0.00008
K8 0.00020 0.00041 -0.00020
K9 0.00031 0.00111 0.00002
K10 0.00014 -0.00011 0.00048
K11 0.00015 -0.00009 -0.00011
K12 0.00122 0.00018 0.00043
As1 -0.00237 0.00090 -0.00203
As2 -0.00014 0.00042 0.00003
As3 0.00030 -0.00009 -0.00017
As4 0.00004 0.00019 0.00053
As5 0.00031 0.00025 0.00025
As6 0.00083 0.00059 -0.00004
As7 0.00074 0.00000 0.00056
As8 -0.00049 0.00045 0.00032
As9 -0.00055 0.00055 -0.00091
As10 -0.01481 0.00849 -0.03392
As11 0.00002 -0.00055 0.00678
As12 -0.00109 0.00050 -0.00068
Po1 0.00036 0.00052 0.00067
Po2 0.00067 0.00019 0.00001
Po3 -0.00058 0.00162 -0.00054
Po4 -0.00027 -0.00029 -0.00042
Po5 0.00042 0.00002 -0.00035
Po6 0.00033 0.00108 -0.00062
Po7 -0.00014 -0.00086 -0.00006
Po8 0.00038 0.00030 -0.00151
Po9 -0.00031 0.00004 0.00006
Po10 -0.00029 -0.00089 0.00014
Po11 0.00043 0.00016 0.00024
Po12 -0.00088 0.00133 -0.00006
Po13 0.00099 -0.00311 0.00305
Po14 -0.00017 0.00045 -0.00191
Po15 -0.00002 -0.00056 0.00021
Po16 0.00004 -0.00044 -0.00129
Po17 0.00445 -0.00134 -0.00310
Po18 0.00052 -0.00298 0.00362
Po19 0.00071 -0.00014 -0.00050
Po20 0.00012 0.00078 -0.00096
Po21 0.00060 -0.00074 0.00101
Po22 0.00027 -0.00179 0.00051
Po23 0.00161 -0.00388 -0.00251
Po24 0.00027 0.00030 0.00048
Po25 -0.00014 0.00020 0.00019
Po26 -0.00368 -0.00155 -0.00457
Po27 0.00429 0.00142 -0.00969
Po28 -0.00040 -0.00035 0.00069
Po29 0.01186 0.00971 0.05943
Po30 -0.00265 -0.00158 -0.00090
Po31 -0.00079 0.00008 0.00034
Po32 0.00004 -0.00050 0.00018
Po33 -0.00066 -0.00238 -0.00569
Po34 0.00013 -0.00066 -0.00329
Po35 -0.00040 0.00005 -0.00008
Po36 0.00040 0.00044 0.00045

Po30 moved by 0.01500 -0.00006 -0.00023; energy -685347.284953
K1 -0.00016 -0.00022 -0.00024
K2 -0.00030 -0.00009 -0.00053
K3 0.00017 0.00004 0.00017
K4 0.00264 0.00328 -0.00064
K5 -0.00002 -0.00022 -0.00041
K6 -0.00020 -0.00078 -0.00023
K7 0.01306 0.00045 0.00368
K8 0.00032 0.00013 0.00000
K9 0.00015 0.00002 0.00004
K10 0.00003 -0.00083 0.00000
K11 -0.00004 0.00004 -0.00002
K12 -0.00003 0.00062 0.00027
As1 -0.00007 -0.00127 -0.00063
As2 -0.00007 0.00027 -0.00016
As3 0.00028 -0.00017 0.00004
As4 0.00008 0.00016 0.00058
As5 -0.00001 -0.00037 0.00000
As6 0.00000 0.00040 0.00062
As7 0.00120 -0.00043 0.00013
As8 0.00032 0.00016 -0.00022
As9 0.00330 -0.00033 0.00054
As10 0.00162 -0.00045 0.00117
As11 -0.00231 0.00098 -0.00106
As12 -0.00085 -0.00011 -0.00007
Po1 0.00045 0.00013 -0.00027
Po2 0.00014 0.00044 -0.00101
Po3 0.00524 -0.00301 0.00173
Po4 0.00035 -0.00103 -0.00183
Po5 0.00060 -0.00070 0.00046
Po6 -0.00003 0.00017 0.00009
Po7 -0.00054 -0.00153 0.00103
Po8 0.00036 -0.00025 -0.00079
Po9 0.00033 0.00037 -0.00085
Po10 -0.00029 -0.00011 0.00010
Po11 -0.00010 0.00063 0.00038
Po12 -0.00035 -0.00013 0.00011
Po13 -0.00044 0.00007 0.00013
Po14 0.00019 -0.00044 -0.00060
Po15 0.00238 -0.00339 0.00166
Po16 0.00016 0.00014 0.00018
Po17 0.00068 -0.00023 -0.00046
Po18 -0.00001 0.00002 0.00027
Po19 0.00033 0.00042 -0.00020
Po20 0.00009 0.00056 -0.00067
Po21 0.00002 0.00058 0.00093
Po22 0.00055 0.00054 0.00044
Po23 -0.00022 -0.00009 0.00023
Po24 0.00038 -0.00038 -0.00405
Po25 -0.00038 -0.00034 -0.00010
Po26 0.00370 -0.00094 0.00065
Po27 -0.00030 0.00021 0.00021
Po28 0.00786 -0.00083 -0.00548
Po29 0.00106 -0.00014 0.00289
Po30 -0.04593 0.00641 0.00669
Po31 -0.00085 0.00301 -0.00241
Po32 -0.00059 -0.00133 0.00252
Po33 0.00044 -0.00011 0.00083
Po34 0.00596 -0.00309 -0.00556
Po35 -0.00164 0.00096 0.00094
Po36 0.00129 0.00211 -0.00121

Po30 moved by -0.01500 0.00006 0.00023; energy -685347.284928
K1 -0.00051 0.00058 -0.00014
K2 0.00012 0.00012 0.00004
K3 -0.00029 0.00014 -0.00006
K4 -0.00253 -0.00397 0.00080
K5 0.00008 0.00002 0.00001
K6 -0.00007 0.00065 -0.00001
K7 -0.01248 -0.00055 -0.00341
K8 0.00030 0.00002 0.00007
K9 0.00030 0.00005 -0.00002
K10 0.00026 0.00034 0.00046
K11 -0.00008 -0.00022 -0.00006
K12 0.00032 -0.00017 0.00013
As1 -0.00039 -0.00011 -0.00076
As2 -0.00016 0.00042 -0.00019
As3 0.00024 -0.00009 -0.00009
As4 0.00017 0.00038 0.00047
As5 0.00038 0.00059 0.00049
As6 0.00000 0.00078 -0.00005
As7 0.00015 0.00083 0.00060
As8 -0.00061 -0.00018 0.00009
As9 -0.00319 0.00058 -0.00028
As10 -0.00173 0.00019 -0.00195
As11 0.00244 -0.00157 0.00028
As12 -0.00104 -0.00027 0.00000
Po1 -0.00061 0.00034 0.00103
Po2 0.00056 -0.00035 0.00084
Po3 -0.00522 0.00361 -0.00190
Po4 -0.00054 0.00044 0.00154
Po5 -0.00063 0.00105 -0.00064
Po6 0.00036 0.00040 0.00023
Po7 -0.00010 -0.00002 -0.00151
Po8 0.00026 0.00013 -0.00056
Po9 -0.00033 -0.00002 0.00085
Po10 -0.00042 -0.00039 0.00046
Po11 0.00031 -0.00072 -0.00007
Po12 -0.00050 -0.00020 -0.00017
Po13 0.00024 0.00093 0.00064
Po14 0.00004 -0.00013 -0.00061
Po15 -0.00206 0.00288 -0.00126
Po16 -0.00015 0.00020 -0.00001
Po17 -0.00020 0.00015 0.00039
Po18 0.00019 -0.00018 -0.00010
Po19 0.00007 -0.00012 0.00012
Po20 0.00006 0.00024 0.00020
Po21 0.00003 -0.00082 -0.00035
Po22 -0.00063 -0.00052 -0.00063
Po23 -0.00005 -0.00006 -0.00027
Po24 -0.00054 0.00078 0.00449
Po25 -0.00005 0.00022 -0.00021
Po26 -0.00387 0.00040 -0.00082
Po27 0.00048 0.00006 -0.00011
Po28 -0.00872 0.00043 0.00607
Po29 -0.00077 -0.00006 -0.00299
Po30 0.04597 -0.00650 -0.00680
Po31 0.00063 -0.00219 0.00263
Po32 0.00068 0.00081 -0.00208
Po33 -0.00049 -0.00015 -0.00043
Po34 -0.00627 0.00324 0.00515
Po35 0.00155 -0.00117 -0.00063
Po36 -0.00093 -0.00127 0.00115

Po30 moved by 0.00286 0.01472 -0.00015; energy -685347.285112
K1 -0.00050 0.00072 0.00002
K2 -0.00025 0.00011 -0.00041
K3 -0.00154 0.00095 -0.00036
K4 0.00411 0.00320 -0.00083
K5 0.00029 -0.00013 -0.00023
K6 0.00004 -0.00031 -0.00014
K7 0.00288 -0.00116 0.00122
K8 0.00009 -0.00009 0.00007
K9 -0.00014 -0.00018 0.00000
K10 -0.00031 0.00198 0.00170
K11 0.00006 -0.00016 -0.00023
K12 0.00101 0.00012 -0.00028
As1 -0.00083 -0.00081 -0.00243
As2 -0.00064 0.00036 -0.00128
As3 0.00060 -0.00030 0.00042
As4 -0.00010 0.00029 0.00044
As5 0.00079 0.00069 0.00048
As6 -0.00034 0.00004 0.00061
As7 0.00025 0.00067 0.00058
As8 -0.00012 0.00014 -0.00053
As9 -0.00071 0.00061 0.00023
As10 -0.00444 -0.00322 -0.00449
As11 0.00160 -0.00024 -0.00084
As12 -0.00097 -0.00021 -0.00008
Po1 -0.00100 -0.00112 0.00312
Po2 0.00024 -0.00033 0.00074
Po3 -0.00109 0.01261 -0.00544
Po4 -0.00081 -0.00070 0.00101
Po5 -0.00126 0.00143 0.00259
Po6 -0.00010 0.00038 -0.00003
Po7 -0.00008 0.00029 -0.00217
Po8 0.00092 -0.00057 -0.00060
Po9 0.00001 -0.00071 0.00089
Po10 -0.00010 -0.00017 0.00001
Po11 -0.00010 -0.00006 0.00003
Po12 -0.00091 -0.00048 -0.00013
Po13 -0.00046 0.00119 0.00115
Po14 0.00009 -0.00021 -0.00040
Po15 -0.00219 0.00393 -0.00188
Po16 0.00021 0.00029 0.00014
Po17 0.00060 -0.00038 -0.00060
Po18 0.00018 0.00003 0.00002
Po19 -0.00016 0.00000 -0.00047
Po20 -0.00003 0.00009 0.00053
Po21 0.00039 0.00129 0.00187
Po22 -0.00040 0.00086 0.00023
Po23 -0.00030 -0.00040 -0.00027
Po24 0.00194 -0.00286 0.00170
Po25 -0.00004 0.00003 -0.00041
Po26 0.00238 0.01024 -0.00391
Po27 0.00001 0.00053 0.00079
Po28 0.00142 0.00133 -0.00087
Po29 0.00136 -0.00100 0.00245
Po30 -0.00260 -0.03146 0.00306
Po31 0.00073 -0.00142 0.00098
Po32 0.00054 0.00251 -0.00381
Po33 0.00032 0.00010 0.00050
Po34 -0.00211 0.00421 0.00443
Po35 0.00345 -0.00160 -0.00264
Po36 -0.00184 -0.00092 0.00375

Po30 moved by -0.00286 -0.01472 0.00015; energy -685347.284989
K1 -0.00017 -0.00035 -0.00040
K2 0.00006 -0.00008 -0.00009
K3 0.00142 -0.00077 0.00046
K4 -0.00408 -0.00394 0.00102
K5 -0.00023 -0.00008 -0.00018
K6 -0.00031 0.00020 -0.00010
K7 -0.00295 0.00102 -0.00115
K8 0.00053 0.00023 0.00000
K9 0.00059 0.00024 0.00003
K10 0.00057 -0.00241 -0.00122
K11 -0.00018 -0.00001 0.00015
K12 -0.00072 0.00032 0.00067
As1 0.00035 -0.00060 0.00101
As2 0.00040 0.00033 0.00094
As3 -0.00009 0.00004 -0.00048
As4 0.00036 0.00026 0.00061
As5 -0.00044 -0.00047 0.00001
As6 0.00032 0.00113 -0.00004
As7 0.00111 -0.00026 0.00016
As8 -0.00012 -0.00017 0.00042
As9 0.00091 -0.00038 -0.00002
As10 0.00435 0.00297 0.00376
As11 -0.00140 -0.00036 0.00010
As12 -0.00091 -0.00018 0.00001
Po1 0.00084 0.00157 -0.00230
Po2 0.00045 0.00042 -0.00090
Po3 0.00137 -0.01246 0.00564
Po4 0.00062 0.00011 -0.00131
Po5 0.00125 -0.00104 -0.00279
Po6 0.00043 0.00020 0.00035
Po7 -0.00056 -0.00183 0.00167
Po8 -0.00031 0.00045 -0.00075
Po9 0.00000 0.00105 -0.00087
Po10 -0.00061 -0.00033 0.00056
Po11 0.00031 -0.00003 0.00028
Po12 0.00006 0.00015 0.00006
Po13 0.00025 -0.00020 -0.00037
Po14 0.00015 -0.00035 -0.00081
Po15 0.00253 -0.00448 0.00231
Po16 -0.00020 0.00005 0.00003
Po17 -0.00010 0.00031 0.00052
Po18 0.00000 -0.00018 0.00015
Po19 0.00056 0.00031 0.00038
Po20 0.00017 0.00072 -0.00100
Po21 -0.00030 -0.00146 -0.00126
Po22 0.00034 -0.00084 -0.00041
Po23 0.00002 0.00026 0.00022
Po24 -0.00205 0.00324 -0.00137
Po25 -0.00041 -0.00016 0.00010
Po26 -0.00265 -0.01031 0.00331
Po27 0.00016 -0.00027 -0.00069
Po28 -0.00186 -0.00182 0.00105
Po29 -0.00106 0.00079 -0.00250
Po30 0.00255 0.03138 -0.00272
Po31 -0.00096 0.00227 -0.00080
Po32 -0.00044 -0.00302 0.00421
Po33 -0.00038 -0.00036 -0.00010
Po34 0.00186 -0.00394 -0.00480
Po35 -0.00354 0.00139 0.00299
Po36 0.00214 0.00174 -0.00376

Po30 moved by 0.00065 0.00610 0.01369; energy -685347.284930
K1 -0.00034 -0.00049 -0.00038
K2 0.00000 -0.00001 -0.00036
K3 0.00066 -0.00032 0.00029
K4 0.00101 0.00024 -0.00084
K5 0.00000 0.00001 0.00017
K6 -0.00029 0.00016 0.00006
K7 0.00368 0.00014 0.00013
K8 0.00032 -0.00001 0.00007
K9 0.00081 0.00016 0.00015
K10 0.00043 0.00122 -0.00034
K11 -0.00029 -0.00011 0.00004
K12 -0.00033 0.00008 0.00087
As1 0.00009 -0.00082 -0.00082
As2 0.00021 0.00034 -0.00009
As3 0.00016 -0.00018 0.00035
As4 0.00002 0.00012 0.00078
As5 0.00004 -0.00024 0.00035
As6 0.00004 0.00064 0.00101
As7 0.00022 0.00009 0.00030
As8 0.00043 -0.00075 0.00123
As9 -0.00190 0.00098 -0.00389
As10 0.00212 -0.00074 0.00080
As11 0.00101 0.00013 0.00285
As12 -0.00113 -0.00032 -0.00014
Po1 0.00037 0.00061 -0.00116
Po2 0.00092 0.00037 -0.00066
Po3 0.00003 -0.00006 0.00682
Po4 -0.00074 -0.00028 0.00049
Po5 0.00048 0.00014 -0.00217
Po6 -0.00009 0.00015 -0.00001
Po7 -0.00065 -0.00109 0.00063
Po8 0.00076 0.00002 -0.00104
Po9 -0.00036 0.00078 0.00005
Po10 0.00008 -0.00012 0.00000
Po11 0.00038 -0.00005 -0.00050
Po12 -0.00043 -0.00036 0.00002
Po13 0.00029 0.00027 0.00042
Po14 0.00000 -0.00050 -0.00072
Po15 0.00068 -0.00111 0.00132
Po16 0.00026 0.00031 0.00015
Po17 0.00050 -0.00028 -0.00059
Po18 -0.00021 -0.00015 0.00023
Po19 0.00009 0.00050 -0.00031
Po20 -0.00038 0.00008 0.00074
Po21 0.00075 0.00161 0.00146
Po22 0.00011 0.00066 0.00005
Po23 -0.00048 -0.00017 -0.00077
Po24 -0.00018 0.00233 0.00134
Po25 0.00024 0.00008 -0.00027
Po26 -0.00023 -0.00155 0.00617
Po27 0.00005 0.00048 0.00050
Po28 -0.00628 0.00096 0.01084
Po29 0.00081 -0.00034 0.00187
Po30 0.00601 -0.01203 -0.04625
Po31 -0.00023 0.00150 -0.00096
Po32 -0.00020 -0.00076 0.00168
Po33 0.00027 0.00036 0.00160
Po34 -0.00656 0.00725 0.01272
Po35 0.00065 -0.00111 0.00106
Po36 -0.00361 0.00118 0.00265

Po30 moved by -0.00065 -0.00610 -0.01369; energy -685347.284931
K1 -0.00033 0.00085 0.00000
K2 -0.00018 0.00004 -0.00014
K3 -0.00079 0.00050 -0.00019
K4 -0.00082 -0.00082 0.00098
K5 0.00006 -0.00022 -0.00058
K6 0.00001 -0.00028 -0.00030
K7 -0.00371 -0.00026 -0.00005
K8 0.00030 0.00014 0.00000
K9 -0.00036 -0.00009 -0.00013
K10 -0.00016 -0.00165 0.00081
K11 0.00017 -0.00006 -0.00011
K12 0.00062 0.00037 -0.00048
As1 -0.00054 -0.00058 -0.00057
As2 -0.00044 0.00035 -0.00025
As3 0.00036 -0.00007 -0.00040
As4 0.00024 0.00042 0.00027
As5 0.00032 0.00046 0.00015
As6 -0.00004 0.00052 -0.00042
As7 0.00113 0.00031 0.00043
As8 -0.00067 0.00071 -0.00133
As9 0.00207 -0.00074 0.00404
As10 -0.00227 0.00047 -0.00159
As11 -0.00088 -0.00073 -0.00373
As12 -0.00074 -0.00006 0.00006
Po1 -0.00053 -0.00014 0.00190
Po2 -0.00023 -0.00028 0.00048
Po3 -0.00001 0.00067 -0.00704
Po4 0.00055 -0.00030 -0.00078
Po5 -0.00052 0.00024 0.00198
Po6 0.00040 0.00041 0.00032
Po7 0.00001 -0.00046 -0.00111
Po8 -0.00014 -0.00015 -0.00030
Po9 0.00037 -0.00042 -0.00005
Po10 -0.00078 -0.00038 0.00055
Po11 -0.00017 -0.00003 0.00081
Po12 -0.00043 0.00003 -0.00008
Po13 -0.00049 0.00075 0.00034
Po14 0.00023 -0.00007 -0.00050
Po15 -0.00035 0.00060 -0.00093
Po16 -0.00024 0.00004 0.00003
Po17 -0.00002 0.00020 0.00051
Po18 0.00039 -0.00001 -0.00006
Po19 0.00029 -0.00019 0.00022
Po20 0.00052 0.00072 -0.00120
Po21 -0.00067 -0.00180 -0.00085
Po22 -0.00019 -0.00062 -0.00025
Po23 0.00019 0.00001 0.00071
Po24 0.00003 -0.00190 -0.00086
Po25 -0.00067 -0.00020 -0.00005
Po26 0.00009 0.00109 -0.00636
Po27 0.00013 -0.00020 -0.00040
Po28 0.00545 -0.00148 -0.01036
Po29 -0.00050 0.00012 -0.00195
Po30 -0.00606 0.01215 0.04740
Po31 0.00000 -0.00065 0.00115
Po32 0.00030 0.00023 -0.00122
Po33 -0.00033 -0.00062 -0.00123
Po34 0.00675 -0.00745 -0.01377
Po35 -0.00075 0.00087 -0.00071
Po36 0.00403 -0.00038 -0.00280

Po31 moved by 0.01500 -0.00006 -0.00023; energy -685347.284993
K1 -0.00045 0.00020 -0.00031
K2 -0.00016 0.00025 -0.00014
K3 0.00882 -0.00244 -0.00644
K4 0.00015 -0.00027 0.00016
K5 -0.00008 -0.00046 -0.00013
K6 -0.00048 -0.00052 -0.00027
K7 -0.00007 -0.00009 0.00006
K8 -0.00013 -0.00013 0.00002
K9 0.00024 0.00039 -0.00006
K10 0.00024 -0.00032 0.00022
K11 0.00051 -0.00136 -0.00305
K12 0.00315 -0.00158 0.00166
As1 0.00079 -0.00046 -0.00173
As2 -0.00033 0.00043 -0.00019
As3 0.00053 -0.00012 0.00007
As4 -0.00411 0.00012 0.00361
As5 0.03101 0.03942 0.00850
As6 0.00054 0.00013 -0.00031
As7 0.00096 0.00025 0.00055
As8 -0.00022 0.00001 -0.00026
As9 0.00009 0.00025 0.00015
As10 -0.00022 0.00083 -0.00134
As11 0.00002 -0.00038 0.00001
As12 -0.00099 -0.00037 0.00003
Po1 -0.00035 -0.00017 0.00108
Po2 0.00009 -0.00026 0.00086
Po3 0.00019 -0.00010 0.00064
Po4 -0.00083 0.00008 -0.00018
Po5 -0.00010 0.00014 0.00011
Po6 0.00020 0.00025 0.00017
Po7 -0.00029 0.00026 -0.00168
Po8 0.00041 -0.00172 -0.00132
Po9 -0.00040 -0.00029 0.00126
Po10 -0.00043 -0.00049 0.00007
Po11 0.00151 -0.00402 0.00049
Po12 -0.00051 0.00010 0.00043
Po13 0.00028 0.00061 -0.00004
Po14 0.00029 -0.00013 -0.00078
Po15 0.00411 0.00208 -0.00047
Po16 0.00320 -0.00014 0.00348
Po17 0.00040 0.00000 -0.00018
Po18 -0.00007 0.00023 0.00014
Po19 0.00014 0.00020 0.00003
Po20 0.00023 0.00041 -0.00038
Po21 0.00008 -0.00013 0.00018
Po22 -0.00022 -0.00023 -0.00026
Po23 -0.00052 0.00018 -0.00032
Po24 0.00078 -0.00439 0.00244
Po25 -0.00025 -0.00010 -0.00018
Po26 0.00057 -0.00178 0.00204
Po27 0.00014 -0.00021 -0.00018
Po28 0.00039 -0.00040 -0.00052
Po29 -0.00054 -0.00022 0.00082
Po30 -0.00064 0.00089 -0.00038
Po31 -0.04805 -0.02568 -0.00729
Po32 -0.00010 0.00035 -0.00069
Po33 -0.00016 0.00035 0.00039
Po34 -0.00021 0.00016 -0.00007
Po35 0.00067 0.00017 -0.00069
Po36 0.00015 0.00025 0.00017

Po31 moved by -0.01500 0.00006 0.00023; energy -685347.284867
K1 -0.00022 0.00016 -0.00007
K2 -0.00003 -0.00021 -0.00036
K3 -0.00930 0.00272 0.00686
K4 0.00005 -0.00030 -0.00004
K5 0.00014 0.00025 -0.00027
K6 0.00019 0.00041 0.00004
K7 0.00002 -0.00002 0.00003
K8 0.00074 0.00027 0.00005
K9 0.00021 -0.00033 0.00009
K10 0.00004 -0.00018 0.00023
K11 -0.00069 0.00121 0.00302
K12 -0.00277 0.00194 -0.00120
As1 -0.00121 -0.00094 0.00031
As2 0.00009 0.00028 -0.00015
As3 -0.00002 -0.00014 -0.00013
As4 0.00433 0.00041 -0.00252
As5 -0.03021 -0.03807 -0.00757
As6 -0.00053 0.00104 0.00087
As7 0.00039 0.00014 0.00018
As8 -0.00003 -0.00005 0.00014
As9 0.00010 -0.00002 0.00007
As10 0.00013 -0.00107 0.00062
As11 0.00014 -0.00020 -0.00076
As12 -0.00089 -0.00002 -0.00011
Po1 0.00020 0.00060 -0.00027
Po2 0.00059 0.00034 -0.00100
Po3 -0.00019 0.00075 -0.00085
Po4 0.00064 -0.00064 -0.00008
Po5 0.00004 0.00026 -0.00028
Po6 0.00013 0.00032 0.00015
Po7 -0.00034 -0.00179 0.00117
Po8 0.00020 0.00160 -0.00003
Po9 0.00041 0.00061 -0.00124
Po10 -0.00029 -0.00001 0.00048
Po11 -0.00130 0.00397 -0.00017
Po12 -0.00033 -0.00041 -0.00050
Po13 -0.00048 0.00039 0.00081
Po14 -0.00008 -0.00043 -0.00042
Po15 -0.00381 -0.00254 0.00082
Po16 -0.00318 0.00055 -0.00330
Po17 0.00008 -0.00006 0.00011
Po18 0.00025 -0.00037 0.00003
Po19 0.00025 0.00012 -0.00011
Po20 -0.00010 0.00039 -0.00010
Po21 0.00000 -0.00010 0.00039
Po22 0.00012 0.00027 0.00004
Po23 0.00024 -0.00032 0.00028
Po24 -0.00088 0.00473 -0.00204
Po25 -0.00019 -0.00003 -0.00012
Po26 -0.00081 0.00117 -0.00218
Po27 0.00004 0.00048 0.00028
Po28 -0.00083 -0.00013 0.00068
Po29 0.00090 0.00002 -0.00088
Po30 0.00079 -0.00109 0.00066
Po31 0.04772 0.02525 0.00660
Po32 0.00020 -0.00086 0.00112
Po33 0.00010 -0.00063 -0.00002
Po34 -0.00019 0.00013 -0.00012
Po35 -0.00074 -0.00039 0.00100
Po36 0.00019 0.00057 -0.00024

Po31 moved by 0.00286 0.01472 -0.00015; energy -685347.284564
K1 -0.00019 0.00008 -0.00014
K2 -0.00006 -0.00018 -0.00026
K3 -0.00126 -0.00029 0.00121
K4 -0.00004 -0.00034 -0.00022
K5 -0.00025 -0.00007 -0.00018
K6 -0.00067 -0.00034 -0.00036
K7 0.00007 0.00001 0.00003
K8 0.00002 0.00037 -0.00009
K9 0.00033 -0.00006 0.00003
K10 0.00004 -0.00027 0.00005
K11 -0.00130 0.00148 0.00363
K12 0.00003 0.00004 0.00052
As1 -0.00031 -0.00076 -0.00036
As2 -0.00013 0.00020 -0.00018
As3 0.00003 -0.00006 -0.00054
As4 0.00149 0.00565 0.00267
As5 0.04156 0.07150 0.01903
As6 0.00060 0.00072 -0.00020
As7 0.00050 -0.00009 0.00023
As8 0.00071 -0.00006 0.00071
As9 -0.00008 0.00056 0.00009
As10 -0.00015 0.00036 -0.00155
As11 -0.00039 -0.00010 0.00017
As12 -0.00078 -0.00017 -0.00007
Po1 0.00032 0.00026 -0.00014
Po2 0.00062 0.00130 -0.00252
Po3 -0.00147 0.00233 -0.00214
Po4 0.00018 -0.00072 -0.00078
Po5 0.00016 0.00018 -0.00041
Po6 0.00001 -0.00010 0.00036
Po7 -0.00071 -0.00221 0.00213
Po8 -0.00078 0.00121 0.00122
Po9 0.00048 0.00059 -0.00084
Po10 -0.00002 -0.00046 0.00013
Po11 -0.00220 0.00450 0.00142
Po12 -0.00058 -0.00002 0.00033
Po13 0.00018 0.00002 0.00099
Po14 0.00067 -0.00055 -0.00105
Po15 0.00022 0.01285 -0.00802
Po16 0.00166 -0.00369 0.00317
Po17 0.00022 0.00007 -0.00004
Po18 -0.00014 -0.00006 -0.00003
Po19 0.00016 0.00021 0.00009
Po20 0.00002 0.00091 -0.00057
Po21 0.00000 -0.00005 0.00009
Po22 0.00005 0.00007 -0.00006
Po23 -0.00062 0.00058 -0.00074
Po24 -0.00304 0.00257 -0.00233
Po25 -0.00024 -0.00013 -0.00003
Po26 -0.00107 0.00152 -0.00166
Po27 -0.00005 -0.00006 -0.00018
Po28 -0.00112 -0.00004 0.00066
Po29 0.00033 0.00028 0.00032
Po30 0.00252 -0.00224 0.00212
Po31 -0.03599 -0.09787 -0.01606
Po32 -0.00004 -0.00076 0.00194
Po33 -0.00024 0.00018 0.00012
Po34 0.00014 0.00016 -0.00033
Po35 0.00058 -0.00045 -0.00067
Po36 -0.00001 0.00145 -0.00071

Po31 moved by -0.00286 -0.01472 0.00015; energy -685347.284495
K1 -0.00048 0.00028 -0.00023
K2 -0.00013 0.00021 -0.00024
K3 0.00119 0.00044 -0.00114
K4 0.00024 -0.00022 0.00034
K5 0.00030 -0.00014 -0.00023
K6 0.00037 0.00022 0.00012
K7 -0.00012 -0.00012 0.00006
K8 0.00058 -0.00023 0.00016
K9 0.00012 0.00013 0.00000
K10 0.00024 -0.00024 0.00041
K11 0.00121 -0.00167 -0.00379
K12 0.00026 0.00039 -0.00011
As1 -0.00015 -0.00064 -0.00104
As2 -0.00011 0.00051 -0.00016
As3 0.00049 -0.00019 0.00048
As4 -0.00115 -0.00495 -0.00156
As5 -0.03873 -0.06807 -0.01710
As6 -0.00060 0.00045 0.00078
As7 0.00086 0.00049 0.00051
As8 -0.00095 0.00002 -0.00080
As9 0.00027 -0.00032 0.00012
As10 0.00003 -0.00062 0.00086
As11 0.00056 -0.00048 -0.00093
As12 -0.00110 -0.00022 -0.00001
Po1 -0.00048 0.00018 0.00094
Po2 0.00006 -0.00122 0.00238
Po3 0.00148 -0.00172 0.00195
Po4 -0.00038 0.00015 0.00051
Po5 -0.00022 0.00022 0.00023
Po6 0.00032 0.00068 -0.00005
Po7 0.00008 0.00067 -0.00263
Po8 0.00137 -0.00127 -0.00251
Po9 -0.00048 -0.00025 0.00086
Po10 -0.00070 -0.00004 0.00043
Po11 0.00237 -0.00449 -0.00109
Po12 -0.00027 -0.00031 -0.00041
Po13 -0.00037 0.00095 -0.00020
Po14 -0.00045 -0.00001 -0.00015
Po15 -0.00002 -0.01279 0.00789
Po16 -0.00164 0.00398 -0.00297
Po17 0.00026 -0.00013 -0.00002
Po18 0.00032 -0.00008 0.00020
Po19 0.00023 0.00011 -0.00017
Po20 0.00011 -0.00011 0.00009
Po21 0.00008 -0.00017 0.00048
Po22 -0.00015 -0.00005 -0.00015
Po23 0.00032 -0.00070 0.00068
Po24 0.00288 -0.00217 0.00264
Po25 -0.00021 0.00001 -0.00028
Po26 0.00085 -0.00215 0.00156
Po27 0.00023 0.00032 0.00027
Po28 0.00068 -0.00049 -0.00050
Po29 0.00001 -0.00051 -0.00036
Po30 -0.00239 0.00206 -0.00185
Po31 0.03344 0.09483 0.01525
Po32 0.00014 0.00024 -0.00151
Po33 0.00018 -0.00046 0.00025
Po34 -0.00053 0.00013 0.00015
Po35 -0.00064 0.00022 0.00095
Po36 0.00036 -0.00063 0.00065

Po31 moved by 0.00065 0.00610 0.01369; energy -685347.284714
K1 -0.00055 0.00019 -0.00045
K2 -0.00008 0.00015 -0.00024
K3 -0.00747 0.00185 0.00410
K4 0.00026 -0.00022 -0.00034
K5 -0.00005 -0.00019 -0.00011
K6 -0.00044 -0.00030 0.00006
K7 -0.00004 -0.00004 0.00002
K8 0.00020 -0.00005 0.00017
K9 0.00034 -0.00013 0.00009
K10 0.00025 -0.00016 0.00041
K11 -0.00341 0.00537 0.00910
K12 0.00086 -0.00034 0.00065
As1 -0.00092 -0.00081 -0.00027
As2 -0.00009 0.00040 -0.00030
As3 0.00048 -0.00004 0.00013
As4 0.00520 0.00623 0.00080
As5 0.02120 0.04121 0.01620
As6 0.00012 0.00091 0.00063
As7 0.00029 0.00021 0.00013
As8 -0.00024 -0.00017 -0.00011
As9 0.00001 -0.00010 0.00019
As10 0.00055 -0.00048 0.00012
As11 0.00052 -0.00100 -0.00041
As12 -0.00089 -0.00020 -0.00012
Po1 -0.00036 0.00067 0.00005
Po2 0.00015 -0.00126 0.00229
Po3 0.00095 -0.00136 0.00148
Po4 -0.00010 0.00004 0.00061
Po5 -0.00013 0.00020 0.00012
Po6 0.00005 0.00029 -0.00023
Po7 -0.00002 -0.00008 -0.00195
Po8 -0.00078 0.00304 0.00233
Po9 -0.00029 -0.00003 0.00051
Po10 -0.00051 -0.00041 0.00029
Po11 -0.00043 0.00179 -0.00099
Po12 -0.00029 0.00008 0.00013
Po13 -0.00018 0.00004 0.00184
Po14 0.00040 -0.00057 -0.00083
Po15 0.00084 -0.00121 0.00683
Po16 0.00390 0.00046 0.00426
Po17 0.00021 0.00001 -0.00021
Po18 -0.00006 0.00002 0.00029
Po19 0.00018 0.00003 0.00009
Po20 0.00010 0.00026 -0.00004
Po21 -0.00009 0.00018 0.00015
Po22 0.00003 -0.00012 0.00015
Po23 -0.00037 0.00012 -0.00060
Po24 0.00055 -0.00151 -0.00018
Po25 -0.00024 0.00008 -0.00028
Po26 0.00112 -0.00138 0.00444
Po27 0.00006 0.00041 0.00031
Po28 0.00035 -0.00019 -0.00057
Po29 0.00072 0.00114 -0.00070
Po30 -0.00120 0.00023 -0.00053
Po31 -0.02043 -0.05298 -0.05010
Po32 0.00039 0.00005 -0.00008
Po33 -0.00002 0.00023 -0.00020
Po34 -0.00045 0.00049 0.00010
Po35 -0.00052 -0.00068 0.00050
Po36 0.00037 -0.00037 0.00032

Po31 moved by -0.00065 -0.00610 -0.01369; energy -685347.284838
K1 -0.00012 0.00017 0.00007
K2 -0.00011 -0.00012 -0.00026
K3 0.00719 -0.00167 -0.00395
K4 -0.00006 -0.00034 0.00046
K5 0.00010 -0.00002 -0.00030
K6 0.00017 0.00020 -0.00029
K7 -0.00002 -0.00008 0.00007
K8 0.00042 0.00019 -0.00011
K9 0.00011 0.00020 -0.00006
K10 0.00004 -0.00034 0.00005
K11 0.00343 -0.00582 -0.00960
K12 -0.00059 0.00078 -0.00026
As1 0.00046 -0.00059 -0.00112
As2 -0.00015 0.00030 -0.00005
As3 0.00004 -0.00021 -0.00018
As4 -0.00485 -0.00557 0.00026
As5 -0.01976 -0.03954 -0.01545
As6 -0.00014 0.00026 -0.00006
As7 0.00107 0.00019 0.00061
As8 -0.00001 0.00012 0.00000
As9 0.00018 0.00034 0.00003
As10 -0.00067 0.00026 -0.00090
As11 -0.00035 0.00042 -0.00033
As12 -0.00099 -0.00018 0.00004
Po1 0.00020 -0.00022 0.00074
Po2 0.00054 0.00133 -0.00243
Po3 -0.00095 0.00198 -0.00168
Po4 -0.00010 -0.00061 -0.00089
Po5 0.00007 0.00020 -0.00030
Po6 0.00029 0.00028 0.00056
Po7 -0.00062 -0.00147 0.00146
Po8 0.00140 -0.00306 -0.00362
Po9 0.00030 0.00037 -0.00050
Po10 -0.00021 -0.00009 0.00027
Po11 0.00062 -0.00186 0.00128
Po12 -0.00056 -0.00040 -0.00021
Po13 -0.00002 0.00094 -0.00105
Po14 -0.00018 0.00001 -0.00037
Po15 -0.00053 0.00076 -0.00647
Po16 -0.00384 -0.00006 -0.00405
Po17 0.00028 -0.00007 0.00015
Po18 0.00024 -0.00017 -0.00012
Po19 0.00021 0.00029 -0.00017
Po20 0.00003 0.00054 -0.00044
Po21 0.00017 -0.00041 0.00042
Po22 -0.00012 0.00015 -0.00036
Po23 0.00009 -0.00025 0.00056
Po24 -0.00067 0.00193 0.00054
Po25 -0.00020 -0.00020 -0.00003
Po26 -0.00131 0.00073 -0.00436
Po27 0.00011 -0.00016 -0.00023
Po28 -0.00079 -0.00034 0.00074
Po29 -0.00042 -0.00137 0.00069
Po30 0.00136 -0.00045 0.00082
Po31 0.01907 0.05234 0.05017
Po32 -0.00030 -0.00057 0.00052
Po33 -0.00004 -0.00049 0.00058
Po34 0.00006 -0.00020 -0.00028
Po35 0.00044 0.00047 -0.00021
Po36 -0.00003 0.00119 -0.00039

Po32 moved by 0.01500 -0.00006 -0.00023; energy -685347.285061
K1 -0.00012 0.00014 -0.00015
K2 0.00907 -0.00162 -0.00570
K3 -0.00005 0.00013 0.00006
K4 0.00003 -0.00030 0.00005
K5 0.00005 -0.00008 -0.00006
K6 -0.00034 -0.00021 -0.00014
K7 0.00015 -0.00009 -0.00008
K8 0.00034 0.00007 0.00010
K9 -0.00003 0.00002 -0.00006
K10 0.00003 -0.00017 0.00021
K11 0.00384 -0.00173 0.00184
K12 -0.00069 -0.00088 -0.00196
As1 0.00084 0.00121 -0.00203
As2 -0.00011 0.00031 -0.00011
As3 0.00031 -0.00009 -0.00022
As4 0.00019 0.00039 0.00046
As5 0.00018 0.00011 0.00023
As6 -0.00019 0.00070 0.00055
As7 0.00724 -0.00760 -0.00879
As8 0.00005 0.00023 0.00014
As9 0.00005 0.00017 0.00014
As10 -0.00009 -0.00010 -0.00075
As11 0.00006 -0.00053 -0.00006
As12 -0.00274 0.00099 0.00370
Po1 0.00298 0.00025 0.00074
Po2 0.00024 -0.00036 0.00055
Po3 0.00043 -0.00007 0.00037
Po4 0.00179 -0.00558 -0.00138
Po5 0.00021 0.00014 -0.00007
Po6 0.00021 0.00020 -0.00004
Po7 -0.00030 -0.00045 -0.00128
Po8 0.00032 -0.00001 -0.00064
Po9 0.00014 -0.00039 0.00048
Po10 -0.00055 -0.00019 0.00021
Po11 -0.00026 0.00012 -0.00015
Po12 -0.00024 -0.00033 0.00010
Po13 -0.00011 0.00056 0.00042
Po14 0.00017 -0.00033 -0.00051
Po15 0.00001 0.00024 -0.00034
Po16 -0.00001 0.00024 0.00011
Po17 0.00101 0.00074 0.00063
Po18 -0.00024 0.00002 -0.00023
Po19 0.00067 0.00192 0.00099
Po20 0.00008 0.00054 -0.00038
Po21 0.00001 0.00011 -0.00032
Po22 0.00028 0.00090 -0.00052
Po23 -0.00032 -0.00007 0.00005
Po24 -0.00043 0.00007 0.00124
Po25 -0.00016 -0.00013 -0.00008
Po26 0.00016 -0.00076 0.00050
Po27 0.00004 -0.00026 -0.00024
Po28 0.00002 -0.00048 -0.00024
Po29 0.00034 -0.00024 0.00003
Po30 -0.00059 0.00057 -0.00042
Po31 -0.00025 0.00034 0.00050
Po32 -0.02924 0.01220 0.01122
Po33 -0.00005 -0.00019 0.00045
Po34 -0.00001 0.00132 -0.00046
Po35 -0.00019 -0.00002 0.00031
Po36 0.00580 -0.00171 0.00106

Po32 moved by -0.01500 0.00006 0.00023; energy -685347.285071
K1 -0.00055 0.00022 -0.00023
K2 -0.00884 0.00157 0.00493
K3 -0.00007 0.00005 0.00005
K4 0.00017 -0.00026 0.00007
K5 0.00001 -0.00012 -0.00035
K6 0.00006 0.00010 -0.00009
K7 -0.00020 -0.00002 0.00018
K8 0.00028 0.00007 -0.00003
K9 0.00048 0.00004 0.00009
K10 0.00025 -0.00033 0.00025
K11 -0.00410 0.00166 -0.00199
K12 0.00103 0.00131 0.00233
As1 -0.00135 -0.00260 0.00063
As2 -0.00013 0.00039 -0.00024
As3 0.00020 -0.00016 0.00015
As4 0.00007 0.00016 0.00059
As5 0.00018 0.00010 0.00026
As6 0.00019 0.00047 0.00002
As7 -0.00593 0.00820 0.00974
As8 -0.00030 -0.00027 -0.00025
As9 0.00014 0.00007 0.00008
As10 -0.00002 -0.00011 0.00001
As11 0.00011 -0.00006 -0.00069
As12 0.00086 -0.00135 -0.00372
Po1 -0.00310 0.00014 0.00018
Po2 0.00045 0.00045 -0.00072
Po3 -0.00043 0.00069 -0.00058
Po4 -0.00202 0.00498 0.00106
Po5 -0.00026 0.00025 -0.00011
Po6 0.00013 0.00036 0.00035
Po7 -0.00033 -0.00111 0.00081
Po8 0.00030 -0.00011 -0.00070
Po9 -0.00016 0.00078 -0.00050
Po10 -0.00016 -0.00031 0.00036
Po11 0.00047 -0.00021 0.00046
Po12 -0.00061 0.00001 -0.00017
Po13 -0.00009 0.00044 0.00034
Po14 0.00007 -0.00022 -0.00070
Po15 0.00033 -0.00078 0.00076
Po16 0.00002 0.00010 0.00006
Po17 -0.00055 -0.00082 -0.00074
Po18 0.00042 -0.00015 0.00041
Po19 -0.00026 -0.00162 -0.00109
Po20 0.00005 0.00026 -0.00010
Po21 0.00006 -0.00034 0.00090
Po22 -0.00039 -0.00086 0.00034
Po23 0.00004 -0.00006 -0.00010
Po24 0.00031 0.00032 -0.00088
Po25 -0.00028 0.00000 -0.00022
Po26 -0.00037 0.00016 -0.00061
Po27 0.00013 0.00052 0.00033
Po28 -0.00047 -0.00005 0.00041
Po29 0.00000 0.00001 -0.00007
Po30 0.00074 -0.00078 0.00071
Po31 0.00002 0.00051 -0.00036
Po32 0.02918 -0.01294 -0.01065
Po33 -0.00002 -0.00009 -0.00007
Po34 -0.00036 -0.00104 0.00029
Po35 0.00011 -0.00020 0.00000
Po36 -0.00548 0.00257 -0.00119

Po32 moved by 0.00286 0.01472 -0.00015; energy -685347.284657
K1 -0.00007 -0.00043 -0.00096
K2 0.00048 -0.00086 -0.00016
K3 -0.00017 0.00016 0.00015
K4 -0.00008 -0.00031 -0.00003
K5 -0.00004 0.00022 0.00001
K6 0.00020 0.00047 -0.00012
K7 0.00024 -0.00015 -0.00045
K8 0.00056 0.00024 -0.00002
K9 -0.00061 0.00012 -0.00014
K10 0.00003 -0.00016 0.00031
K11 -0.00110 0.00013 0.00041
K12 -0.00099 0.00016 0.00222
As1 0.00229 0.00306 -0.00093
As2 -0.00012 0.00048 -0.00038
As3 -0.00015 -0.00051 -0.00030
As4 -0.00006 0.00027 0.00042
As5 0.00014 0.00010 0.00010
As6 -0.00029 0.00127 0.00099
As7 -0.00331 0.03986 0.03690
As8 0.00007 0.00037 0.00017
As9 -0.00012 0.00003 0.00008
As10 -0.00074 -0.00039 -0.00090
As11 0.00093 -0.00044 0.00000
As12 0.00042 0.00576 0.00654
Po1 -0.00032 0.00592 -0.00337
Po2 -0.00015 -0.00089 0.00215
Po3 0.00166 -0.00114 0.00099
Po4 -0.00831 0.00929 0.00137
Po5 0.00008 0.00006 -0.00052
Po6 0.00011 0.00024 0.00002
Po7 0.00011 0.00060 -0.00319
Po8 0.00027 0.00004 -0.00070
Po9 -0.00051 -0.00024 0.00089
Po10 -0.00018 -0.00024 0.00046
Po11 0.00034 -0.00038 0.00103
Po12 -0.00005 -0.00063 0.00031
Po13 -0.00022 0.00077 0.00032
Po14 -0.00013 -0.00100 -0.00098
Po15 -0.00059 0.00081 -0.00029
Po16 0.00015 0.00032 0.00000
Po17 -0.00035 0.00043 -0.00022
Po18 -0.00005 -0.00072 0.00058
Po19 0.00310 0.00294 0.00084
Po20 0.00005 0.00051 -0.00017
Po21 -0.00054 0.00122 -0.00102
Po22 0.00042 0.00118 -0.00138
Po23 0.00001 -0.00020 -0.00035
Po24 0.00150 -0.00086 -0.00074
Po25 -0.00032 -0.00001 -0.00025
Po26 0.00055 -0.00162 0.00134
Po27 -0.00020 0.00044 -0.00014
Po28 -0.00036 0.00014 0.00084
Po29 0.00028 -0.00002 0.00019
Po30 -0.00113 0.00301 -0.00179
Po31 0.00047 -0.00020 0.00074
Po32 0.00568 -0.08226 -0.02844
Po33 0.00000 -0.00044 0.00039
Po34 0.00294 -0.00207 -0.00285
Po35 -0.00008 0.00010 0.00012
Po36 -0.00174 0.01542 -0.01005

Po32 moved by -0.00286 -0.01472 0.00015; energy -685347.284713
K1 -0.00060 0.00079 0.00058
K2 -0.00072 0.00088 -0.00032
K3 0.00005 0.00002 -0.00004
K4 0.00028 -0.00025 0.00016
K5 0.00009 -0.00044 -0.00042
K6 -0.00047 -0.00058 -0.00011
K7 -0.00029 0.00004 0.00055
K8 0.00005 -0.00010 0.00008
K9 0.00107 -0.00005 0.00017
K10 0.00025 -0.00034 0.00015
K11 0.00097 -0.00029 -0.00049
K12 0.00126 0.00029 -0.00180
As1 -0.00272 -0.00437 -0.00053
As2 -0.00011 0.00022 0.00004
As3 0.00065 0.00025 0.00023
As4 0.00033 0.00028 0.00064
As5 0.00021 0.00011 0.00038
As6 0.00028 -0.00009 -0.00041
As7 0.00506 -0.04128 -0.03803
As8 -0.00031 -0.00041 -0.00027
As9 0.00031 0.00020 0.00013
As10 0.00064 0.00017 0.00015
As11 -0.00076 -0.00013 -0.00075
As12 -0.00228 -0.00625 -0.00677
Po1 0.00018 -0.00538 0.00403
Po2 0.00082 0.00098 -0.00229
Po3 -0.00166 0.00174 -0.00119
Po4 0.00824 -0.00999 -0.00179
Po5 -0.00014 0.00034 0.00033
Po6 0.00023 0.00034 0.00030
Po7 -0.00074 -0.00213 0.00268
Po8 0.00035 -0.00017 -0.00065
Po9 0.00051 0.00057 -0.00087
Po10 -0.00054 -0.00027 0.00012
Po11 -0.00014 0.00031 -0.00075
Po12 -0.00081 0.00032 -0.00038
Po13 0.00003 0.00022 0.00045
Po14 0.00036 0.00044 -0.00023
Po15 0.00093 -0.00134 0.00070
Po16 -0.00014 0.00002 0.00017
Po17 0.00085 -0.00049 0.00016
Po18 0.00023 0.00058 -0.00040
Po19 -0.00277 -0.00273 -0.00099
Po20 0.00009 0.00029 -0.00031
Po21 0.00064 -0.00147 0.00162
Po22 -0.00049 -0.00112 0.00116
Po23 -0.00030 0.00007 0.00030
Po24 -0.00163 0.00125 0.00115
Po25 -0.00013 -0.00012 -0.00006
Po26 -0.00076 0.00101 -0.00145
Po27 0.00037 -0.00019 0.00023
Po28 -0.00009 -0.00067 -0.00067
Po29 0.00005 -0.00020 -0.00023
Po30 0.00129 -0.00322 0.00207
Po31 -0.00069 0.00107 -0.00059
Po32 -0.00607 0.08419 0.03057
Po33 -0.00007 0.00018 -0.00001
Po34 -0.00337 0.00234 0.00270
Po35 0.00001 -0.00032 0.00020
Po36 0.00213 -0.01512 0.01062

Po32 moved by 0.00065 0.00610 0.01369; energy -685347.284507
K1 -0.00058 0.00086 0.00067
K2 -0.00598 0.00118 0.00224
K3 0.00013 -0.00008 -0.00019
K4 0.00029 -0.00017 0.00014
K5 0.00011 -0.00002 -0.00003
K6 -0.00100 -0.00083 -0.00004
K7 0.00007 -0.00021 -0.00022
K8 0.00002 -0.00036 0.00013
K9 0.00077 0.00007 0.00006
K10 0.00024 -0.00034 0.00006
K11 0.00201 -0.00079 0.00080
K12 -0.00280 0.00430 0.00586
As1 -0.00214 -0.00141 -0.00337
As2 -0.00024 0.00017 0.00002
As3 0.00072 0.00042 0.00052
As4 -0.00025 0.00009 0.00047
As5 -0.00006 -0.00012 0.00006
As6 0.00086 -0.00054 -0.00040
As7 -0.00981 0.05441 0.05546
As8 -0.00014 -0.00069 -0.00036
As9 0.00013 0.00028 0.00000
As10 0.00009 -0.00019 0.00015
As11 -0.00075 0.00012 -0.00104
As12 0.00199 0.00443 0.00266
Po1 0.00359 -0.00424 0.01887
Po2 0.00034 0.00092 -0.00227
Po3 -0.00166 0.00147 -0.00125
Po4 -0.00147 0.00129 -0.00328
Po5 0.00010 0.00035 0.00041
Po6 0.00003 0.00103 0.00070
Po7 -0.00114 -0.00316 0.00350
Po8 0.00018 0.00009 -0.00068
Po9 0.00018 0.00243 -0.00226
Po10 -0.00073 -0.00025 -0.00015
Po11 0.00082 -0.00039 0.00081
Po12 -0.00002 -0.00071 0.00020
Po13 -0.00006 0.00022 0.00041
Po14 0.00023 0.00052 0.00037
Po15 0.00110 -0.00223 0.00191
Po16 -0.00014 0.00016 -0.00008
Po17 -0.00033 0.00059 0.00023
Po18 0.00041 0.00029 -0.00030
Po19 0.00241 0.00175 0.00070
Po20 0.00028 0.00031 -0.00042
Po21 -0.00010 0.00122 -0.00076
Po22 0.00044 0.00055 -0.00031
Po23 -0.00018 -0.00008 0.00010
Po24 -0.00080 0.00143 -0.00112
Po25 -0.00025 -0.00001 -0.00006
Po26 -0.00072 0.00136 -0.00204
Po27 -0.00003 -0.00017 -0.00048
Po28 -0.00054 -0.00037 0.00031
Po29 0.00029 0.00003 0.00005
Po30 0.00174 -0.00296 0.00256
Po31 -0.00071 0.00193 -0.00071
Po32 0.01208 -0.06357 -0.08484
Po33 0.00004 -0.00047 0.00034
Po34 -0.00110 0.00156 0.00145
Po35 0.00043 0.00036 0.00006
Po36 0.00162 -0.00185 0.00442

Po32 moved by -0.00065 -0.00610 -0.01369; energy -685347.284494
K1 -0.00009 -0.00050 -0.00105
K2 0.00588 -0.00116 -0.00275
K3 -0.00024 0.00026 0.00031
K4 -0.00009 -0.00040 -0.00002
K5 -0.00007 -0.00019 -0.00038
K6 0.00072 0.00072 -0.00018
K7 -0.00012 0.00010 0.00031
K8 0.00060 0.00051 -0.00006
K9 -0.00033 0.00000 -0.00003
K10 0.00005 -0.00016 0.00040
K11 -0.00214 0.00063 -0.00085
K12 0.00298 -0.00370 -0.00517
As1 0.00173 0.00003 0.00198
As2 0.00000 0.00054 -0.00037
As3 -0.00022 -0.00068 -0.00059
As4 0.00052 0.00045 0.00058
As5 0.00041 0.00033 0.00043
As6 -0.00088 0.00170 0.00099
As7 0.01177 -0.05765 -0.05747
As8 -0.00010 0.00065 0.00027
As9 0.00006 -0.00004 0.00021
As10 -0.00020 -0.00002 -0.00090
As11 0.00093 -0.00070 0.00030
As12 -0.00388 -0.00489 -0.00280
Po1 -0.00380 0.00511 -0.01877
Po2 0.00034 -0.00084 0.00213
Po3 0.00167 -0.00087 0.00106
Po4 0.00125 -0.00184 0.00297
Po5 -0.00016 0.00004 -0.00059
Po6 0.00031 -0.00045 -0.00038
Po7 0.00052 0.00163 -0.00400
Po8 0.00044 -0.00022 -0.00067
Po9 -0.00018 -0.00208 0.00227
Po10 0.00001 -0.00026 0.00072
Po11 -0.00062 0.00032 -0.00052
Po12 -0.00083 0.00039 -0.00027
Po13 -0.00015 0.00077 0.00036
Po14 0.00001 -0.00109 -0.00159
Po15 -0.00077 0.00170 -0.00150
Po16 0.00015 0.00018 0.00025
Po17 0.00082 -0.00068 -0.00030
Po18 -0.00023 -0.00043 0.00047
Po19 -0.00205 -0.00148 -0.00079
Po20 -0.00015 0.00050 -0.00006
Po21 0.00018 -0.00144 0.00134
Po22 -0.00054 -0.00054 0.00011
Po23 -0.00010 -0.00006 -0.00015
Po24 0.00070 -0.00106 0.00147
Po25 -0.00020 -0.00012 -0.00024
Po26 0.00051 -0.00196 0.00191
Po27 0.00019 0.00043 0.00058
Po28 0.00008 -0.00015 -0.00012
Po29 0.00004 -0.00026 -0.00010
Po30 -0.00158 0.00276 -0.00228
Po31 0.00048 -0.00107 0.00087
Po32 -0.01242 0.06627 0.08837
Po33 -0.00010 0.00021 0.00005
Po34 0.00071 -0.00132 -0.00163
Po35 -0.00051 -0.00057 0.00026
Po36 -0.00130 0.00266 -0.00432

Po33 moved by 0.01500 -0.00006 -0.00023; energy -685347.284921
K1 -0.00034 0.00019 -0.00018
K2 0.01428 -0.00170 0.00483
K3 -0.00007 -0.00076 -0.00017
K4 0.00012 -0.00024 0.00002
K5 0.00004 -0.00008 0.00008
K6 -0.00043 0.00020 -0.00017
K7 -0.00028 -0.00008 -0.00033
K8 0.00038 -0.00004 0.00007
K9 0.00020 0.00043 -0.00002
K10 0.00013 -0.00038 -0.00017
K11 0.00467 0.00524 -0.00158
K12 -0.00009 0.00012 0.00022
As1 -0.00008 -0.00057 -0.00060
As2 -0.00020 -0.00040 -0.00026
As3 -0.00001 -0.00011 0.00019
As4 -0.00013 -0.00030 0.00034
As5 0.00031 0.00008 0.00027
As6 -0.00006 0.00052 0.00012
As7 0.00053 0.00008 0.00051
As8 0.00004 -0.00016 -0.00014
As9 0.00032 0.00027 0.00021
As10 -0.00218 0.00172 -0.00143
As11 -0.00045 -0.00133 0.00004
As12 0.00111 -0.00057 -0.00016
Po1 -0.00009 -0.00004 0.00037
Po2 0.00027 0.00009 -0.00022
Po3 -0.00001 0.00030 -0.00025
Po4 0.00010 -0.00029 -0.00004
Po5 0.00036 0.00102 0.00000
Po6 0.00062 0.00075 -0.00006
Po7 -0.00029 -0.00077 -0.00031
Po8 -0.00103 0.00176 -0.00187
Po9 -0.00036 0.00016 0.00023
Po10 -0.00086 0.00045 0.00045
Po11 0.00058 0.00005 0.00033
Po12 -0.00019 -0.00106 0.00024
Po13 0.00537 -0.00293 0.00229
Po14 0.00018 -0.00018 -0.00050
Po15 0.00020 -0.00066 0.00043
Po16 -0.00053 0.00073 0.00019
Po17 0.01208 -0.00330 -0.00949
Po18 0.00048 -0.00025 -0.00028
Po19 -0.00048 0.00146 -0.00082
Po20 0.00024 0.00008 -0.00033
Po21 0.00202 -0.00332 -0.00378
Po22 -0.00020 -0.00003 0.00062
Po23 0.00022 -0.00015 -0.00076
Po24 -0.00010 0.00056 0.00047
Po25 -0.00035 -0.00030 0.00030
Po26 0.00003 -0.00033 0.00022
Po27 0.00116 0.00032 -0.00009
Po28 0.00003 -0.00053 -0.00039
Po29 0.00333 -0.00063 0.00084
Po30 0.00054 0.00015 0.00030
Po31 -0.00025 0.00025 0.00017
Po32 0.00004 -0.00023 0.00028
Po33 -0.04276 0.00489 0.00555
Po34 0.00186 -0.00070 0.00387
Po35 0.00004 -0.00003 0.00013
Po36 -0.00009 0.00060 0.00023

Po33 moved by -0.01500 0.00006 0.00023; energy -685347.285013
K1 -0.00033 0.00018 -0.00019
K2 -0.01511 0.00184 -0.00556
K3 -0.00005 0.00096 0.00028
K4 0.00007 -0.00032 0.00012
K5 0.00002 -0.00013 -0.00049
K6 0.00016 -0.00030 -0.00007
K7 0.00022 -0.00004 0.00042
K8 0.00024 0.00018 -0.00001
K9 0.00024 -0.00036 0.00004
K10 0.00015 -0.00012 0.00063
K11 -0.00469 -0.00525 0.00144
K12 0.00038 0.00032 0.00018
As1 -0.00038 -0.00083 -0.00079
As2 -0.00003 0.00111 -0.00008
As3 0.00052 -0.00014 -0.00025
As4 0.00038 0.00083 0.00069
As5 0.00004 0.00013 0.00021
As6 0.00005 0.00065 0.00045
As7 0.00082 0.00029 0.00025
As8 -0.00028 0.00011 0.00004
As9 -0.00012 -0.00004 0.00001
As10 0.00208 -0.00195 0.00074
As11 0.00059 0.00078 -0.00077
As12 -0.00294 0.00019 0.00004
Po1 -0.00006 0.00047 0.00043
Po2 0.00042 0.00002 0.00003
Po3 0.00001 0.00035 0.00003
Po4 -0.00028 -0.00028 -0.00025
Po5 -0.00044 -0.00062 -0.00021
Po6 -0.00029 -0.00019 0.00037
Po7 -0.00035 -0.00077 -0.00016
Po8 0.00166 -0.00187 0.00043
Po9 0.00038 0.00018 -0.00022
Po10 0.00015 -0.00095 0.00012
Po11 -0.00036 -0.00014 -0.00001
Po12 -0.00068 0.00075 -0.00033
Po13 -0.00561 0.00391 -0.00143
Po14 0.00005 -0.00037 -0.00072
Po15 0.00013 0.00013 -0.00001
Po16 0.00055 -0.00038 -0.00002
Po17 -0.01121 0.00299 0.00885
Po18 -0.00030 0.00009 0.00045
Po19 0.00087 -0.00113 0.00071
Po20 -0.00011 0.00071 -0.00012
Po21 -0.00190 0.00304 0.00432
Po22 0.00010 0.00007 -0.00083
Po23 -0.00051 0.00003 0.00072
Po24 -0.00002 -0.00016 -0.00009
Po25 -0.00009 0.00018 -0.00062
Po26 -0.00024 -0.00028 -0.00033
Po27 -0.00100 -0.00006 0.00017
Po28 -0.00048 0.00001 0.00056
Po29 -0.00311 0.00048 -0.00079
Po30 -0.00038 -0.00038 -0.00003
Po31 0.00002 0.00062 -0.00005
Po32 0.00007 -0.00030 0.00016
Po33 0.04287 -0.00526 -0.00438
Po34 -0.00220 0.00095 -0.00400
Po35 -0.00012 -0.00019 0.00018
Po36 0.00043 0.00023 -0.00031

Po33 moved by 0.00286 0.01472 -0.00015; energy -685347.284987
K1 -0.00028 0.00016 -0.00002
K2 0.00125 -0.00135 0.00025
K3 -0.00008 -0.00024 0.00002
K4 -0.00016 0.00008 0.00053
K5 0.00006 0.00152 0.00022
K6 -0.00031 0.00028 -0.00046
K7 0.00005 -0.00015 -0.00003
K8 0.00031 0.00013 -0.00009
K9 0.00035 0.00022 -0.00019
K10 0.00024 -0.00030 0.00038
K11 0.00604 0.00525 -0.00222
K12 0.00004 0.00001 0.00018
As1 -0.00036 -0.00068 -0.00105
As2 0.00031 0.00055 0.00022
As3 0.00050 -0.00011 0.00041
As4 -0.00040 -0.00051 0.00014
As5 -0.00005 -0.00023 -0.00002
As6 0.00004 0.00034 0.00041
As7 0.00061 0.00007 0.00064
As8 -0.00024 0.00019 -0.00008
As9 -0.00028 -0.00036 -0.00023
As10 0.00092 -0.00023 -0.00048
As11 -0.00211 -0.00032 -0.00338
As12 -0.00150 0.00105 0.00022
Po1 -0.00013 0.00026 0.00067
Po2 0.00030 0.00007 -0.00017
Po3 -0.00016 0.00023 -0.00011
Po4 0.00002 -0.00010 -0.00026
Po5 -0.00005 0.00057 -0.00061
Po6 0.00066 0.00179 -0.00143
Po7 -0.00015 -0.00096 -0.00026
Po8 0.00153 0.00052 -0.00695
Po9 -0.00039 0.00018 0.00008
Po10 -0.00024 -0.00059 -0.00039
Po11 0.00051 0.00009 0.00061
Po12 -0.00180 0.00280 -0.00128
Po13 -0.00159 0.01657 -0.00809
Po14 -0.00018 0.00044 -0.00170
Po15 0.00026 -0.00063 0.00031
Po16 0.00020 -0.00007 -0.00048
Po17 0.00019 0.00084 0.00062
Po18 0.00048 -0.00057 0.00100
Po19 0.00005 0.00105 -0.00094
Po20 -0.00069 -0.00018 0.00243
Po21 0.00102 -0.00177 0.00202
Po22 0.00009 -0.00033 -0.00021
Po23 0.00004 -0.00119 -0.00033
Po24 0.00004 0.00093 0.00087
Po25 0.00011 0.00149 -0.00309
Po26 -0.00003 0.00007 0.00057
Po27 -0.00276 0.00098 0.00249
Po28 0.00008 -0.00058 -0.00006
Po29 0.00020 0.00257 0.00118
Po30 0.00020 0.00018 0.00058
Po31 0.00035 0.00063 0.00035
Po32 -0.00001 -0.00056 0.00000
Po33 -0.00332 -0.02952 0.01582
Po34 -0.00002 -0.00128 0.00118
Po35 0.00004 0.00015 0.00004
Po36 0.00024 0.00056 0.00017

Po33 moved by -0.00286 -0.01472 0.00015; energy -685347.285143
K1 -0.00038 0.00020 -0.00035
K2 -0.00137 0.00138 -0.00071
K3 -0.00004 0.00041 0.00009
K4 0.00035 -0.00064 -0.00040
K5 0.00001 -0.00181 -0.00065
K6 0.00004 -0.00038 0.00023
K7 -0.00010 0.00003 0.00013
K8 0.00031 0.00001 0.00016
K9 0.00008 -0.00015 0.00023
K10 0.00004 -0.00020 0.00008
K11 -0.00588 -0.00518 0.00204
K12 0.00024 0.00043 0.00022
As1 -0.00010 -0.00072 -0.00034
As2 -0.00053 0.00017 -0.00054
As3 0.00001 -0.00014 -0.00048
As4 0.00065 0.00106 0.00090
As5 0.00040 0.00044 0.00050
As6 -0.00005 0.00082 0.00016
As7 0.00075 0.00034 0.00010
As8 0.00001 -0.00024 -0.00002
As9 0.00048 0.00059 0.00044
As10 -0.00105 0.00003 -0.00027
As11 0.00228 -0.00024 0.00260
As12 -0.00039 -0.00144 -0.00031
Po1 -0.00002 0.00017 0.00012
Po2 0.00038 0.00004 -0.00003
Po3 0.00015 0.00042 -0.00011
Po4 -0.00022 -0.00048 -0.00003
Po5 -0.00002 -0.00018 0.00042
Po6 -0.00033 -0.00120 0.00173
Po7 -0.00049 -0.00058 -0.00022
Po8 -0.00094 -0.00068 0.00572
Po9 0.00040 0.00016 -0.00006
Po10 -0.00047 0.00009 0.00095
Po11 -0.00029 -0.00017 -0.00030
Po12 0.00093 -0.00308 0.00116
Po13 0.00160 -0.01616 0.00950
Po14 0.00042 -0.00099 0.00046
Po15 0.00007 0.00008 0.00012
Po16 -0.00018 0.00042 0.00065
Po17 0.00027 -0.00096 -0.00065
Po18 -0.00031 0.00042 -0.00082
Po19 0.00034 -0.00075 0.00087
Po20 0.00080 0.00099 -0.00286
Po21 -0.00091 0.00156 -0.00140
Po22 -0.00018 0.00038 0.00001
Po23 -0.00033 0.00107 0.00029
Po24 -0.00018 -0.00057 -0.00050
Po25 -0.00055 -0.00157 0.00271
Po26 -0.00017 -0.00068 -0.00067
Po27 0.00294 -0.00072 -0.00240
Po28 -0.00054 0.00006 0.00024
Po29 0.00002 -0.00278 -0.00110
Po30 -0.00003 -0.00038 -0.00030
Po31 -0.00057 0.00024 -0.00022
Po32 0.00011 0.00003 0.00044
Po33 0.00291 0.02957 -0.01617
Po34 -0.00036 0.00157 -0.00137
Po35 -0.00012 -0.00036 0.00027
Po36 0.00010 0.00027 -0.00025

Po33 moved by 0.00065 0.00610 0.01369; energy -685347.284923
K1 -0.00051 0.00007 -0.00015
K2 0.00370 -0.00100 0.00018
K3 0.00006 0.00058 0.00036
K4 0.00017 -0.00053 -0.00028
K5 0.00059 0.00037 -0.00085
K6 0.00005 -0.00011 0.00019
K7 -0.00016 -0.00018 0.00006
K8 0.00002 0.00020 -0.00006
K9 0.00018 -0.00036 0.00036
K10 0.00037 -0.00014 0.00070
K11 0.00145 0.00053 -0.00128
K12 0.00050 0.00021 0.00035
As1 -0.00017 -0.00064 -0.00110
As2 -0.00026 -0.00044 -0.00032
As3 0.00028 -0.00006 0.00042
As4 0.00064 0.00099 0.00150
As5 -0.00010 0.00015 0.00058
As6 0.00013 0.00065 0.00067
As7 0.00061 -0.00051 0.00068
As8 -0.00072 0.00023 0.00003
As9 0.00000 0.00031 -0.00008
As10 0.00022 0.00001 0.00220
As11 0.00315 -0.00324 0.00108
As12 -0.00260 0.00262 -0.00292
Po1 -0.00007 0.00043 0.00077
Po2 0.00028 0.00012 -0.00043
Po3 -0.00014 0.00028 -0.00025
Po4 -0.00014 0.00008 -0.00041
Po5 0.00066 0.00079 -0.00003
Po6 0.00074 -0.00036 0.00169
Po7 -0.00020 -0.00082 -0.00030
Po8 0.00053 -0.00284 0.00287
Po9 -0.00053 0.00002 0.00007
Po10 0.00006 -0.00125 0.00102
Po11 0.00031 0.00020 -0.00004
Po12 0.00024 0.00004 0.00048
Po13 -0.00101 -0.00333 0.00757
Po14 0.00008 -0.00070 -0.00029
Po15 0.00003 -0.00066 0.00024
Po16 0.00002 -0.00021 -0.00017
Po17 -0.00779 0.00018 0.01242
Po18 -0.00037 0.00084 -0.00001
Po19 0.00119 -0.00142 0.00079
Po20 0.00017 0.00130 -0.00227
Po21 -0.00122 0.00342 0.00311
Po22 -0.00029 -0.00008 -0.00149
Po23 -0.00066 -0.00099 0.00055
Po24 0.00018 0.00113 0.00104
Po25 -0.00025 -0.00052 0.00116
Po26 0.00036 0.00014 -0.00010
Po27 -0.00265 0.00075 0.00249
Po28 -0.00007 -0.00065 -0.00040
Po29 -0.00302 0.00250 0.00591
Po30 0.00072 0.00017 0.00165
Po31 0.00026 0.00043 -0.00018
Po32 0.00026 -0.00025 0.00021
Po33 0.00384 0.00119 -0.04344
Po34 0.00045 -0.00040 0.00307
Po35 0.00027 0.00015 0.00005
Po36 0.00020 0.00062 0.00033

Po33 moved by -0.00065 -0.00610 -0.01369; energy -685347.285072
K1 -0.00015 0.00030 -0.00023
K2 -0.00390 0.00105 -0.00067
K3 -0.00018 -0.00039 -0.00025
K4 0.00003 -0.00002 0.00041
K5 -0.00053 -0.00062 0.00043
K6 -0.00031 0.00000 -0.00042
K7 0.00010 0.00006 0.00003
K8 0.00060 -0.00005 0.00013
K9 0.00025 0.00042 -0.00032
K10 -0.00008 -0.00036 -0.00024
K11 -0.00159 -0.00071 0.00119
K12 -0.00021 0.00023 0.00005
As1 -0.00029 -0.00075 -0.00029
As2 0.00003 0.00113 -0.00002
As3 0.00023 -0.00019 -0.00048
As4 -0.00039 -0.00046 -0.00046
As5 0.00046 0.00006 -0.00010
As6 -0.00015 0.00052 -0.00011
As7 0.00074 0.00092 0.00004
As8 0.00048 -0.00028 -0.00012
As9 0.00020 -0.00008 0.00031
As10 -0.00031 -0.00021 -0.00284
As11 -0.00295 0.00265 -0.00178
As12 0.00074 -0.00306 0.00287
Po1 -0.00008 0.00000 0.00002
Po2 0.00041 -0.00001 0.00024
Po3 0.00014 0.00037 0.00003
Po4 -0.00004 -0.00065 0.00013
Po5 -0.00072 -0.00038 -0.00016
Po6 -0.00042 0.00094 -0.00136
Po7 -0.00044 -0.00072 -0.00018
Po8 0.00011 0.00269 -0.00429
Po9 0.00055 0.00032 -0.00006
Po10 -0.00077 0.00075 -0.00048
Po11 -0.00010 -0.00029 0.00035
Po12 -0.00111 -0.00033 -0.00056
Po13 0.00080 0.00404 -0.00652
Po14 0.00016 0.00015 -0.00093
Po15 0.00031 0.00013 0.00018
Po16 0.00001 0.00055 0.00033
Po17 0.00896 -0.00032 -0.01307
Po18 0.00054 -0.00101 0.00021
Po19 -0.00079 0.00174 -0.00088
Po20 -0.00004 -0.00050 0.00181
Po21 0.00137 -0.00373 -0.00265
Po22 0.00020 0.00012 0.00126
Po23 0.00035 0.00088 -0.00054
Po24 -0.00031 -0.00076 -0.00067
Po25 -0.00019 0.00040 -0.00147
Po26 -0.00056 -0.00075 0.00001
Po27 0.00275 -0.00048 -0.00238
Po28 -0.00038 0.00013 0.00058
Po29 0.00303 -0.00240 -0.00546
Po30 -0.00054 -0.00039 -0.00133
Po31 -0.00048 0.00045 0.00030
Po32 -0.00017 -0.00028 0.00025
Po33 -0.00434 -0.00132 0.04346
Po34 -0.00078 0.00067 -0.00316
Po35 -0.00035 -0.00037 0.00027
Po36 0.00013 0.00022 -0.00040

Po34 moved by 0.01500 -0.00006 -0.00023; energy -685347.284834
K1 -0.00043 -0.00007 -0.00009
K2 -0.00016 0.00009 -0.00024
K3 -0.00007 -0.00005 0.00008
K4 0.00035 0.00002 -0.00021
K5 0.00016 -0.00020 -0.00033
K6 -0.00056 0.00073 0.00015
K7 -0.00075 0.00042 0.00012
K8 0.00035 0.00025 -0.00002
K9 0.00054 0.00014 0.00022
K10 0.00048 -0.00088 0.00018
K11 -0.00010 -0.00008 -0.00001
K12 0.00017 0.00246 -0.00058
As1 -0.00071 -0.00075 -0.00115
As2 0.00311 -0.00089 0.00141
As3 -0.00024 0.00044 0.00138
As4 0.00082 0.00023 0.00087
As5 0.00004 -0.00005 0.00035
As6 -0.00020 0.00049 0.00026
As7 0.00064 -0.00026 0.00181
As8 -0.00011 -0.00010 -0.00035
As9 -0.00015 -0.00009 0.00038
As10 0.00626 -0.00471 0.00375
As11 0.02227 -0.00967 0.02218
As12 -0.00104 -0.00057 -0.00037
Po1 -0.00017 -0.00005 0.00141
Po2 0.00049 0.00021 -0.00042
Po3 -0.00049 0.00085 0.00052
Po4 0.00170 -0.00251 -0.00434
Po5 -0.00032 -0.00096 -0.00007
Po6 0.00108 0.00005 0.00052
Po7 -0.00082 -0.00086 0.00037
Po8 -0.00059 0.00060 -0.00095
Po9 -0.00005 0.00001 0.00015
Po10 -0.00007 -0.00028 0.00051
Po11 0.00127 0.00013 0.00008
Po12 -0.00037 -0.00006 -0.00005
Po13 0.00409 0.00175 0.00378
Po14 0.00017 -0.00027 -0.00070
Po15 -0.00008 -0.00064 0.00086
Po16 0.00001 0.00021 0.00004
Po17 0.00020 0.00013 -0.00024
Po18 0.00025 -0.00005 0.00039
Po19 -0.00001 0.00043 -0.00013
Po20 -0.00060 -0.00033 -0.00046
Po21 0.00056 0.00009 0.00048
Po22 0.00038 -0.00039 0.00040
Po23 -0.00038 0.00018 0.00039
Po24 0.00003 0.00022 -0.00057
Po25 -0.00018 -0.00002 -0.00020
Po26 0.00176 -0.00353 0.00041
Po27 0.00008 -0.00008 -0.00047
Po28 0.00014 -0.00016 -0.00096
Po29 -0.00015 0.00048 -0.00068
Po30 0.00610 -0.00336 -0.00603
Po31 -0.00013 0.00078 -0.00037
Po32 0.00021 0.00297 -0.00225
Po33 0.00196 -0.00036 0.00083
Po34 -0.06029 0.02146 -0.01230
Po35 0.00121 -0.00035 -0.00040
Po36 0.01233 -0.00321 -0.00933

Po34 moved by -0.01500 0.00006 0.00023; energy -685347.284837
K1 -0.00024 0.00041 -0.00029
K2 -0.00003 -0.00005 -0.00026
K3 -0.00005 0.00023 0.00002
K4 -0.00015 -0.00059 0.00034
K5 -0.00010 -0.00001 -0.00008
K6 0.00029 -0.00080 -0.00037
K7 0.00071 -0.00053 -0.00002
K8 0.00027 -0.00011 0.00009
K9 -0.00008 -0.00008 -0.00020
K10 -0.00019 0.00039 0.00028
K11 -0.00002 -0.00009 -0.00006
K12 0.00009 -0.00201 0.00097
As1 0.00026 -0.00065 -0.00023
As2 -0.00331 0.00154 -0.00171
As3 0.00075 -0.00068 -0.00142
As4 -0.00059 0.00030 0.00017
As5 0.00032 0.00026 0.00014
As6 0.00019 0.00068 0.00031
As7 0.00073 0.00065 -0.00106
As8 -0.00013 0.00006 0.00025
As9 0.00034 0.00033 -0.00018
As10 -0.00649 0.00457 -0.00468
As11 -0.02301 0.00962 -0.02412
As12 -0.00085 0.00018 0.00029
Po1 0.00001 0.00049 -0.00061
Po2 0.00020 -0.00010 0.00022
Po3 0.00047 -0.00019 -0.00075
Po4 -0.00184 0.00190 0.00399
Po5 0.00034 0.00136 -0.00011
Po6 -0.00074 0.00052 -0.00020
Po7 0.00017 -0.00069 -0.00083
Po8 0.00123 -0.00073 -0.00039
Po9 0.00007 0.00031 -0.00014
Po10 -0.00064 -0.00022 0.00005
Po11 -0.00108 -0.00022 0.00022
Po12 -0.00048 -0.00027 -0.00002
Po13 -0.00436 -0.00076 -0.00309
Po14 0.00007 -0.00029 -0.00051
Po15 0.00041 0.00010 -0.00042
Po16 0.00001 0.00013 0.00013
Po17 0.00029 -0.00020 0.00016
Po18 -0.00008 -0.00010 -0.00022
Po19 0.00040 -0.00011 0.00005
Po20 0.00072 0.00112 -0.00001
Po21 -0.00049 -0.00032 0.00010
Po22 -0.00047 0.00043 -0.00061
Po23 0.00010 -0.00033 -0.00043
Po24 -0.00015 0.00016 0.00095
Po25 -0.00026 -0.00010 -0.00011
Po26 -0.00196 0.00296 -0.00050
Po27 0.00009 0.00034 0.00055
Po28 -0.00060 -0.00038 0.00117
Po29 0.00043 -0.00069 0.00065
Po30 -0.00610 0.00336 0.00663
Po31 -0.00010 0.00009 0.00050
Po32 -0.00010 -0.00345 0.00268
Po33 -0.00200 0.00009 -0.00042
Po34 0.06062 -0.02181 0.01374
Po35 -0.00129 0.00013 0.00070
Po36 -0.01157 0.00385 0.00872

Po34 moved by 0.00286 0.01472 -0.00015; energy -685347.284987
K1 -0.00024 0.00029 -0.00001
K2 -0.00037 -0.00006 -0.00023
K3 0.00007 -0.00005 0.00028
K4 0.00010 -0.00023 0.00015
K5 0.00003 -0.00019 -0.00024
K6 0.00088 0.00907 0.00296
K7 0.00047 0.00035 0.00122
K8 0.00027 0.00010 0.00000
K9 -0.00014 0.00015 -0.00018
K10 0.00009 -0.00060 -0.00007
K11 0.00011 -0.00010 0.00004
K12 0.00202 0.00719 -0.00351
As1 -0.00042 -0.00103 -0.00103
As2 -0.00224 -0.00102 -0.00170
As3 0.00012 -0.00004 -0.00018
As4 0.00095 0.00073 0.00027
As5 0.00000 -0.00012 0.00006
As6 -0.00020 0.00055 0.00007
As7 0.00119 0.00036 0.00072
As8 -0.00012 0.00015 -0.00001
As9 0.00054 0.00004 0.00037
As10 -0.00020 0.00131 -0.00109
As11 -0.00302 0.01113 -0.00759
As12 -0.00079 -0.00012 0.00018
Po1 -0.00021 0.00068 -0.00071
Po2 0.00024 -0.00019 0.00010
Po3 0.00026 -0.00021 -0.00124
Po4 0.00075 0.00020 -0.00108
Po5 -0.00192 0.00711 -0.00293
Po6 0.00122 0.00057 0.00059
Po7 -0.00026 -0.00069 -0.00035
Po8 -0.00064 0.00079 -0.00030
Po9 -0.00018 0.00043 0.00024
Po10 -0.00085 -0.00017 0.00076
Po11 0.00064 -0.00014 0.00069
Po12 -0.00014 -0.00006 0.00001
Po13 0.00027 -0.00261 0.00202
Po14 0.00015 -0.00010 -0.00053
Po15 0.00067 -0.00050 0.00026
Po16 -0.00017 -0.00007 0.00015
Po17 0.00029 0.00023 0.00030
Po18 0.00052 0.00017 0.00027
Po19 -0.00002 0.00019 -0.00026
Po20 -0.00009 0.00067 -0.00067
Po21 0.00022 -0.00039 -0.00002
Po22 -0.00012 -0.00036 -0.00021
Po23 -0.00005 0.00019 0.00015
Po24 -0.00079 0.00019 -0.00034
Po25 -0.00039 -0.00009 -0.00015
Po26 -0.00429 0.00520 0.00025
Po27 -0.00003 -0.00011 -0.00028
Po28 -0.00196 0.00074 0.00188
Po29 0.00025 -0.00007 0.00073
Po30 -0.00177 0.00391 0.00484
Po31 -0.00010 0.00052 0.00034
Po32 0.00126 -0.00205 0.00229
Po33 -0.00047 -0.00145 0.00035
Po34 0.00949 -0.04200 0.00345
Po35 -0.00016 -0.00020 0.00050
Po36 -0.00071 0.00184 -0.00157

Po34 moved by -0.00286 -0.01472 0.00015; energy -685347.284993
K1 -0.00042 0.00007 -0.00037
K2 0.00018 0.00009 -0.00027
K3 -0.00019 0.00024 -0.00017
K4 0.00010 -0.00033 -0.00003
K5 0.00003 -0.00002 -0.00017
K6 -0.00117 -0.00960 -0.00337
K7 -0.00052 -0.00048 -0.00111
K8 0.00035 0.00003 0.00007
K9 0.00059 -0.00009 0.00022
K10 0.00020 0.00011 0.00053
K11 -0.00023 -0.00007 -0.00011
K12 -0.00163 -0.00640 0.00370
As1 -0.00004 -0.00038 -0.00036
As2 0.00201 0.00166 0.00139
As3 0.00037 -0.00021 0.00013
As4 -0.00074 -0.00022 0.00078
As5 0.00036 0.00034 0.00044
As6 0.00019 0.00062 0.00051
As7 0.00016 0.00005 -0.00001
As8 -0.00012 -0.00019 -0.00010
As9 -0.00034 0.00020 -0.00016
As10 0.00011 -0.00155 0.00030
As11 0.00324 -0.01182 0.00693
As12 -0.00109 -0.00027 -0.00025
Po1 0.00006 -0.00023 0.00150
Po2 0.00045 0.00030 -0.00029
Po3 -0.00026 0.00085 0.00101
Po4 -0.00095 -0.00074 0.00082
Po5 0.00201 -0.00670 0.00286
Po6 -0.00090 0.00000 -0.00028
Po7 -0.00037 -0.00086 -0.00013
Po8 0.00127 -0.00092 -0.00106
Po9 0.00019 -0.00010 -0.00022
Po10 0.00015 -0.00034 -0.00020
Po11 -0.00042 0.00006 -0.00037
Po12 -0.00071 -0.00026 -0.00008
Po13 -0.00048 0.00358 -0.00125
Po14 0.00008 -0.00047 -0.00068
Po15 -0.00035 -0.00004 0.00016
Po16 0.00019 0.00042 0.00002
Po17 0.00020 -0.00030 -0.00039
Po18 -0.00034 -0.00032 -0.00011
Po19 0.00042 0.00013 0.00018
Po20 0.00022 0.00015 0.00019
Po21 -0.00014 0.00016 0.00060
Po22 0.00002 0.00040 0.00001
Po23 -0.00024 -0.00034 -0.00020
Po24 0.00067 0.00020 0.00075
Po25 -0.00006 -0.00004 -0.00015
Po26 0.00401 -0.00572 -0.00034
Po27 0.00020 0.00037 0.00037
Po28 0.00156 -0.00127 -0.00175
Po29 0.00007 -0.00016 -0.00075
Po30 0.00183 -0.00417 -0.00447
Po31 -0.00013 0.00035 -0.00021
Po32 -0.00118 0.00150 -0.00186
Po33 0.00046 0.00118 0.00008
Po34 -0.00992 0.04256 -0.00371
Po35 0.00008 -0.00002 -0.00019
Po36 0.00090 -0.00100 0.00164

Po34 moved by 0.00065 0.00610 0.01369; energy -685347.284767
K1 -0.00038 0.00008 0.00006
K2 -0.00061 0.00006 -0.00033
K3 0.00004 0.00005 0.00019
K4 -0.00024 -0.00051 0.00028
K5 0.00019 -0.00020 -0.00032
K6 0.00050 0.00740 0.00179
K7 0.00116 0.00075 0.00098
K8 0.00023 0.00003 -0.00007
K9 -0.00089 0.00022 -0.00028
K10 -0.00012 0.00010 0.00025
K11 0.00021 -0.00008 -0.00009
K12 0.00018 -0.00101 -0.00004
As1 -0.00030 -0.00133 -0.00090
As2 0.00248 -0.00057 0.00140
As3 -0.00053 0.00040 0.00048
As4 -0.00024 0.00010 0.00081
As5 0.00021 0.00018 0.00022
As6 0.00010 0.00059 0.00038
As7 0.00105 0.00063 -0.00083
As8 -0.00051 0.00042 -0.00006
As9 0.00051 -0.00015 0.00047
As10 -0.00054 0.00014 -0.00731
As11 0.01863 -0.00721 0.03147
As12 -0.00085 -0.00034 0.00070
Po1 0.00007 0.00098 -0.00158
Po2 0.00022 -0.00020 0.00028
Po3 0.00031 -0.00106 0.00104
Po4 -0.00083 0.00179 0.00152
Po5 -0.00099 0.00024 -0.00090
Po6 0.00107 0.00002 0.00070
Po7 -0.00051 -0.00032 -0.00056
Po8 0.00061 -0.00018 -0.00126
Po9 0.00029 0.00075 -0.00125
Po10 -0.00004 -0.00035 0.00097
Po11 0.00028 0.00040 0.00117
Po12 -0.00034 0.00010 -0.00009
Po13 0.00274 0.00058 0.00436
Po14 0.00001 -0.00016 -0.00071
Po15 0.00053 -0.00062 -0.00032
Po16 -0.00016 0.00012 0.00007
Po17 0.00050 0.00000 -0.00054
Po18 0.00023 -0.00009 0.00018
Po19 0.00026 0.00006 -0.00027
Po20 -0.00057 -0.00011 -0.00090
Po21 -0.00016 -0.00050 0.00025
Po22 0.00017 0.00000 0.00023
Po23 0.00022 -0.00005 0.00032
Po24 -0.00185 0.00090 0.00160
Po25 -0.00022 0.00002 0.00010
Po26 -0.00160 0.00309 -0.00148
Po27 0.00018 0.00006 -0.00069
Po28 -0.00275 0.00000 0.00098
Po29 -0.00054 0.00089 0.00311
Po30 -0.00582 0.00725 0.01383
Po31 -0.00008 0.00023 0.00048
Po32 0.00024 -0.00361 0.00383
Po33 0.00336 -0.00016 0.00294
Po34 -0.00659 -0.01327 -0.06881
Po35 -0.00068 0.00026 0.00049
Po36 -0.00785 0.00319 0.01171

Po34 moved by -0.00065 -0.00610 -0.01369; energy -685347.284779
K1 -0.00029 0.00028 -0.00043
K2 0.00043 -0.00003 -0.00017
K3 -0.00017 0.00013 -0.00008
K4 0.00043 -0.00006 -0.00014
K5 -0.00014 -0.00001 -0.00009
K6 -0.00078 -0.00777 -0.00208
K7 -0.00117 -0.00084 -0.00084
K8 0.00039 0.00011 0.00013
K9 0.00135 -0.00016 0.00031
K10 0.00040 -0.00060 0.00022
K11 -0.00033 -0.00009 0.00001
K12 0.00009 0.00143 0.00046
As1 -0.00016 -0.00007 -0.00048
As2 -0.00268 0.00122 -0.00172
As3 0.00103 -0.00064 -0.00052
As4 0.00051 0.00045 0.00024
As5 0.00015 0.00003 0.00027
As6 -0.00011 0.00058 0.00020
As7 0.00033 -0.00025 0.00158
As8 0.00026 -0.00045 -0.00006
As9 -0.00031 0.00037 -0.00023
As10 0.00049 -0.00039 0.00660
As11 -0.01944 0.00711 -0.03311
As12 -0.00103 -0.00005 -0.00078
Po1 -0.00023 -0.00055 0.00240
Po2 0.00047 0.00032 -0.00048
Po3 -0.00033 0.00169 -0.00122
Po4 0.00069 -0.00241 -0.00186
Po5 0.00094 0.00023 0.00072
Po6 -0.00074 0.00055 -0.00039
Po7 -0.00014 -0.00124 0.00011
Po8 0.00000 0.00006 -0.00007
Po9 -0.00028 -0.00043 0.00125
Po10 -0.00066 -0.00015 -0.00041
Po11 -0.00008 -0.00048 -0.00087
Po12 -0.00052 -0.00042 0.00002
Po13 -0.00302 0.00045 -0.00368
Po14 0.00023 -0.00040 -0.00050
Po15 -0.00020 0.00009 0.00073
Po16 0.00018 0.00023 0.00010
Po17 -0.00002 -0.00007 0.00047
Po18 -0.00006 -0.00006 -0.00001
Po19 0.00013 0.00025 0.00019
Po20 0.00070 0.00090 0.00042
Po21 0.00023 0.00027 0.00033
Po22 -0.00025 0.00004 -0.00042
Po23 -0.00050 -0.00010 -0.00036
Po24 0.00172 -0.00051 -0.00118
Po25 -0.00022 -0.00015 -0.00042
Po26 0.00140 -0.00369 0.00137
Po27 -0.00001 0.00021 0.00080
Po28 0.00218 -0.00053 -0.00073
Po29 0.00088 -0.00111 -0.00315
Po30 0.00554 -0.00701 -0.01276
Po31 -0.00015 0.00064 -0.00035
Po32 -0.00014 0.00310 -0.00342
Po33 -0.00341 -0.00011 -0.00259
Po34 0.00701 0.01299 0.06931
Po35 0.00059 -0.00048 -0.00019
Po36 0.00880 -0.00243 -0.01245

Po35 moved by 0.01500 -0.00006 -0.00023; energy -685347.284929
K1 -0.00010 -0.00018 -0.00012
K2 -0.00015 -0.00004 -0.00023
K3 -0.00032 0.00011 -0.00004
K4 -0.00066 0.00016 0.00008
K5 -0.00053 0.00080 0.00009
K6 0.00001 -0.00012 -0.00027
K7 0.00025 0.00019 -0.00029
K8 0.00068 0.00023 0.00038
K9 0.00021 0.00021 0.00001
K10 0.00002 -0.00055 0.00045
K11 -0.00001 0.00187 -0.00081
K12 0.00020 0.00010 0.00026
As1 0.00697 -0.00535 0.00466
As2 -0.00060 0.00035 -0.00002
As3 0.00031 -0.00033 -0.00040
As4 -0.00020 0.00046 0.00091
As5 -0.00025 -0.00032 -0.00045
As6 0.02384 -0.00826 0.02125
As7 0.00091 -0.00009 0.00036
As8 -0.00070 0.00041 0.00116
As9 0.00275 -0.00137 0.00166
As10 -0.00071 -0.00031 -0.00101
As11 -0.00005 -0.00044 -0.00044
As12 -0.00093 -0.00040 0.00009
Po1 0.00163 -0.00205 0.00008
Po2 0.00013 0.00017 -0.00025
Po3 0.00714 -0.00428 -0.00647
Po4 0.00027 -0.00033 -0.00064
Po5 0.00247 -0.00012 -0.00240
Po6 0.00076 0.00063 -0.00050
Po7 -0.00030 -0.00087 -0.00013
Po8 0.00052 0.00013 -0.00065
Po9 -0.00010 0.00046 -0.00045
Po10 -0.00081 0.00010 0.00044
Po11 0.00138 -0.00223 -0.00230
Po12 -0.00001 -0.00006 -0.00027
Po13 -0.00011 0.00067 0.00033
Po14 0.00383 0.00188 0.00247
Po15 0.00516 -0.00018 -0.00386
Po16 0.00023 0.00044 0.00015
Po17 0.00038 -0.00022 -0.00026
Po18 0.00131 0.00118 0.00037
Po19 0.00113 0.00117 0.00005
Po20 0.00030 0.00060 -0.00025
Po21 0.00015 0.00020 0.00062
Po22 -0.00037 0.00054 -0.00086
Po23 0.00048 -0.00053 -0.00013
Po24 0.00070 -0.00133 0.00108
Po25 -0.00065 -0.00055 -0.00026
Po26 0.00044 -0.00157 0.00123
Po27 0.00045 -0.00068 0.00020
Po28 -0.00016 -0.00053 -0.00047
Po29 0.00046 -0.00053 0.00053
Po30 -0.00152 0.00381 -0.00078
Po31 0.00060 0.00091 -0.00072
Po32 -0.00009 -0.00027 0.00075
Po33 0.00005 -0.00006 0.00050
Po34 0.00106 -0.00023 -0.00069
Po35 -0.05738 0.01588 -0.01383
Po36 -0.00043 0.00069 0.00012

Po35 moved by -0.01500 0.00006 0.00023; energy -685347.284797
K1 -0.00057 0.00053 -0.00025
K2 -0.00004 0.00007 -0.00026
K3 0.00020 0.00006 0.00015
K4 0.00084 -0.00073 0.00004
K5 0.00058 -0.00103 -0.00051
K6 -0.00029 0.00001 0.00003
K7 -0.00030 -0.00029 0.00038
K8 -0.00006 -0.00009 -0.00031
K9 0.00024 -0.00014 0.00002
K10 0.00028 0.00006 0.00001
K11 -0.00009 -0.00205 0.00074
K12 0.00009 0.00033 0.00014
As1 -0.00727 0.00385 -0.00588
As2 0.00037 0.00034 -0.00030
As3 0.00020 0.00008 0.00035
As4 0.00045 0.00009 0.00015
As5 0.00062 0.00055 0.00096
As6 -0.02294 0.00898 -0.01950
As7 0.00045 0.00048 0.00038
As8 0.00046 -0.00045 -0.00128
As9 -0.00257 0.00165 -0.00147
As10 0.00060 0.00009 0.00025
As11 0.00020 -0.00014 -0.00031
As12 -0.00095 0.00002 -0.00016
Po1 -0.00177 0.00243 0.00071
Po2 0.00057 -0.00006 0.00006
Po3 -0.00689 0.00475 0.00580
Po4 -0.00046 -0.00024 0.00037
Po5 -0.00250 0.00052 0.00216
Po6 -0.00044 -0.00007 0.00083
Po7 -0.00035 -0.00069 -0.00033
Po8 0.00011 -0.00027 -0.00069
Po9 0.00007 -0.00014 0.00050
Po10 0.00010 -0.00059 0.00012
Po11 -0.00116 0.00221 0.00266
Po12 -0.00084 -0.00026 0.00020
Po13 -0.00010 0.00033 0.00044
Po14 -0.00355 -0.00243 -0.00363
Po15 -0.00516 -0.00025 0.00451
Po16 -0.00022 -0.00009 0.00002
Po17 0.00011 0.00014 0.00018
Po18 -0.00115 -0.00136 -0.00023
Po19 -0.00072 -0.00083 -0.00014
Po20 -0.00017 0.00020 -0.00022
Po21 -0.00007 -0.00041 -0.00004
Po22 0.00034 -0.00052 0.00064
Po23 -0.00077 0.00038 0.00008
Po24 -0.00084 0.00174 -0.00070
Po25 0.00022 0.00044 -0.00005
Po26 -0.00064 0.00095 -0.00133
Po27 -0.00027 0.00097 -0.00010
Po28 -0.00038 -0.00002 0.00064
Po29 -0.00012 0.00030 -0.00058
Po30 0.00170 -0.00401 0.00104
Po31 -0.00082 -0.00007 0.00086
Po32 0.00019 -0.00025 -0.00030
Po33 -0.00011 -0.00020 -0.00011
Po34 -0.00143 0.00052 0.00051
Po35 0.05629 -0.01550 0.01299
Po36 0.00077 0.00014 -0.00020

Po35 moved by 0.00286 0.01472 -0.00015; energy -685347.284998
K1 -0.00035 -0.00009 -0.00033
K2 0.00003 0.00007 -0.00015
K3 -0.00019 0.00008 0.00007
K4 0.00053 0.00007 0.00135
K5 0.00111 0.00925 0.00363
K6 -0.00008 -0.00018 -0.00020
K7 0.00001 -0.00007 -0.00003
K8 -0.00001 0.00010 -0.00006
K9 0.00023 0.00006 0.00002
K10 0.00025 -0.00019 0.00027
K11 0.00157 0.00836 -0.00392
K12 0.00020 0.00019 0.00029
As1 -0.00080 0.00000 -0.00101
As2 0.00021 0.00034 -0.00010
As3 0.00017 -0.00005 -0.00013
As4 0.00010 0.00027 0.00066
As5 0.00031 0.00032 0.00058
As6 -0.00392 0.01230 -0.00734
As7 0.00046 -0.00022 0.00013
As8 -0.00014 -0.00002 -0.00009
As9 -0.00262 -0.00173 -0.00147
As10 -0.00014 -0.00020 -0.00059
As11 -0.00010 -0.00025 -0.00040
As12 -0.00058 -0.00026 -0.00028
Po1 -0.00238 0.00337 0.00033
Po2 0.00034 -0.00007 0.00029
Po3 -0.00170 0.00254 0.00235
Po4 -0.00022 -0.00034 0.00005
Po5 -0.00075 0.00180 0.00076
Po6 0.00010 0.00039 -0.00002
Po7 -0.00033 -0.00072 -0.00058
Po8 0.00016 -0.00021 -0.00077
Po9 -0.00039 -0.00045 0.00049
Po10 -0.00010 -0.00033 0.00027
Po11 0.00056 0.00062 -0.00014
Po12 -0.00065 -0.00016 -0.00014
Po13 -0.00013 0.00054 0.00039
Po14 0.00118 -0.00325 0.00188
Po15 0.00030 0.00062 -0.00033
Po16 0.00022 0.00023 0.00002
Po17 0.00029 -0.00028 -0.00011
Po18 0.00051 -0.00024 0.00031
Po19 0.00141 0.00151 0.00008
Po20 -0.00011 0.00034 -0.00017
Po21 0.00021 0.00002 0.00042
Po22 0.00045 -0.00005 0.00070
Po23 -0.00027 -0.00014 -0.00007
Po24 -0.00067 0.00049 0.00052
Po25 -0.00034 0.00041 -0.00062
Po26 -0.00015 -0.00016 0.00004
Po27 0.00058 -0.00012 0.00043
Po28 -0.00054 0.00795 -0.00264
Po29 0.00012 -0.00018 -0.00009
Po30 0.00079 -0.00104 -0.00041
Po31 0.00030 0.00014 -0.00054
Po32 0.00012 -0.00007 0.00074
Po33 0.00007 0.00012 0.00042
Po34 -0.00018 0.00002 0.00022
Po35 0.00464 -0.04202 0.00503
Po36 0.00033 0.00055 0.00004

Po35 moved by -0.00286 -0.01472 0.00015; energy -685347.284977
K1 -0.00032 0.00045 -0.00005
K2 -0.00022 -0.00005 -0.00034
K3 0.00007 0.00010 0.00004
K4 -0.00034 -0.00061 -0.00124
K5 -0.00104 -0.00903 -0.00383
K6 -0.00020 0.00007 -0.00003
K7 -0.00006 -0.00004 0.00012
K8 0.00062 0.00004 0.00012
K9 0.00021 0.00001 0.00001
K10 0.00004 -0.00031 0.00019
K11 -0.00178 -0.00895 0.00408
K12 0.00009 0.00025 0.00011
As1 0.00033 -0.00138 -0.00033
As2 -0.00045 0.00036 -0.00023
As3 0.00034 -0.00020 0.00007
As4 0.00016 0.00027 0.00041
As5 0.00005 -0.00010 -0.00009
As6 0.00387 -0.01100 0.00780
As7 0.00089 0.00062 0.00060
As8 -0.00010 -0.00002 -0.00001
As9 0.00280 0.00200 0.00165
As10 0.00003 -0.00002 -0.00017
As11 0.00026 -0.00034 -0.00035
As12 -0.00130 -0.00011 0.00021
Po1 0.00226 -0.00300 0.00049
Po2 0.00034 0.00018 -0.00048
Po3 0.00169 -0.00182 -0.00253
Po4 0.00002 -0.00024 -0.00033
Po5 0.00061 -0.00138 -0.00087
Po6 0.00024 0.00018 0.00034
Po7 -0.00031 -0.00082 0.00010
Po8 0.00046 0.00008 -0.00058
Po9 0.00041 0.00075 -0.00051
Po10 -0.00061 -0.00016 0.00028
Po11 -0.00034 -0.00070 0.00042
Po12 -0.00020 -0.00016 0.00007
Po13 -0.00008 0.00046 0.00037
Po14 -0.00094 0.00269 -0.00307
Po15 0.00014 -0.00116 0.00065
Po16 -0.00020 0.00012 0.00016
Po17 0.00020 0.00021 0.00003
Po18 -0.00036 0.00007 -0.00016
Po19 -0.00099 -0.00117 -0.00017
Po20 0.00026 0.00047 -0.00030
Po21 -0.00013 -0.00024 0.00016
Po22 -0.00054 0.00009 -0.00092
Po23 -0.00001 -0.00001 0.00002
Po24 0.00055 -0.00012 -0.00015
Po25 -0.00009 -0.00053 0.00032
Po26 -0.00005 -0.00046 -0.00013
Po27 -0.00039 0.00040 -0.00032
Po28 -0.00006 -0.00837 0.00264
Po29 0.00021 -0.00006 0.00004
Po30 -0.00065 0.00084 0.00068
Po31 -0.00051 0.00073 0.00068
Po32 -0.00001 -0.00045 -0.00028
Po33 -0.00013 -0.00039 -0.00003
Po34 -0.00021 0.00026 -0.00040
Po35 -0.00452 0.04142 -0.00483
Po36 0.00001 0.00028 -0.00012

Po35 moved by 0.00065 0.00610 0.01369; energy -685347.284801
K1 -0.00047 0.00027 -0.00018
K2 -0.00001 0.00002 -0.00015
K3 -0.00036 0.00003 0.00004
K4 0.00108 0.00048 0.00103
K5 0.00094 0.00799 0.00248
K6 0.00002 -0.00016 -0.00033
K7 -0.00046 -0.00032 0.00020
K8 -0.00068 0.00018 -0.00016
K9 0.00020 0.00007 -0.00007
K10 0.00014 -0.00047 0.00031
K11 -0.00001 -0.00058 -0.00036
K12 0.00026 0.00023 0.00013
As1 -0.00050 0.00026 -0.00786
As2 0.00049 -0.00002 0.00042
As3 -0.00024 0.00034 -0.00037
As4 0.00063 -0.00015 0.00018
As5 0.00102 0.00023 0.00135
As6 0.01718 -0.00685 0.03286
As7 0.00059 0.00014 0.00029
As8 -0.00075 0.00053 0.00057
As9 0.00201 -0.00133 0.00170
As10 0.00019 -0.00017 -0.00023
As11 0.00005 -0.00020 -0.00010
As12 -0.00083 -0.00024 0.00011
Po1 -0.00111 0.00181 -0.00017
Po2 -0.00002 -0.00007 0.00046
Po3 -0.00472 0.00582 0.01018
Po4 -0.00050 0.00032 0.00110
Po5 -0.00491 0.00185 0.00255
Po6 0.00008 -0.00026 -0.00049
Po7 -0.00029 -0.00048 -0.00083
Po8 -0.00011 -0.00027 -0.00076
Po9 -0.00071 -0.00031 0.00136
Po10 0.00040 -0.00030 0.00079
Po11 -0.00110 0.00227 0.00051
Po12 -0.00089 -0.00014 -0.00012
Po13 -0.00020 0.00047 0.00022
Po14 0.00349 0.00091 0.00295
Po15 -0.00277 0.00026 0.00904
Po16 0.00020 0.00010 -0.00077
Po17 0.00025 -0.00007 0.00001
Po18 0.00268 0.00153 0.00132
Po19 0.00009 -0.00007 0.00005
Po20 0.00005 0.00059 -0.00022
Po21 -0.00002 -0.00008 0.00037
Po22 -0.00026 0.00042 0.00310
Po23 0.00037 -0.00036 0.00016
Po24 0.00024 0.00082 -0.00161
Po25 -0.00049 -0.00030 -0.00044
Po26 -0.00047 0.00044 -0.00085
Po27 0.00062 -0.00107 0.00016
Po28 -0.00088 0.00063 -0.00081
Po29 -0.00006 0.00007 0.00008
Po30 0.00118 -0.00336 0.00201
Po31 -0.00074 -0.00032 0.00051
Po32 0.00022 -0.00025 0.00034
Po33 -0.00002 -0.00013 0.00022
Po34 -0.00073 0.00053 0.00024
Po35 -0.00991 -0.01125 -0.06218
Po36 0.00058 -0.00006 -0.00033

Po35 moved by -0.00065 -0.00610 -0.01369; energy -685347.284851
K1 -0.00020 0.00009 -0.00020
K2 -0.00017 0.00001 -0.00034
K3 0.00024 0.00014 0.00007
K4 -0.00091 -0.00107 -0.00096
K5 -0.00086 -0.00790 -0.00281
K6 -0.00030 0.00005 0.00010
K7 0.00040 0.00021 -0.00011
K8 0.00128 -0.00003 0.00023
K9 0.00025 0.00000 0.00010
K10 0.00015 -0.00003 0.00015
K11 -0.00010 0.00043 0.00028
K12 0.00003 0.00021 0.00027
As1 -0.00001 -0.00163 0.00644
As2 -0.00074 0.00073 -0.00078
As3 0.00077 -0.00060 0.00033
As4 -0.00037 0.00069 0.00088
As5 -0.00064 -0.00001 -0.00086
As6 -0.01622 0.00755 -0.03136
As7 0.00077 0.00026 0.00045
As8 0.00052 -0.00058 -0.00071
As9 -0.00185 0.00163 -0.00149
As10 -0.00029 -0.00005 -0.00053
As11 0.00011 -0.00038 -0.00064
As12 -0.00106 -0.00014 -0.00018
Po1 0.00096 -0.00138 0.00098
Po2 0.00071 0.00019 -0.00065
Po3 0.00522 -0.00542 -0.01119
Po4 0.00031 -0.00089 -0.00137
Po5 0.00497 -0.00149 -0.00281
Po6 0.00027 0.00084 0.00081
Po7 -0.00035 -0.00108 0.00037
Po8 0.00072 0.00014 -0.00059
Po9 0.00070 0.00062 -0.00135
Po10 -0.00111 -0.00020 -0.00025
Po11 0.00129 -0.00229 -0.00017
Po12 0.00003 -0.00018 0.00005
Po13 0.00000 0.00053 0.00054
Po14 -0.00320 -0.00151 -0.00409
Po15 0.00269 -0.00070 -0.00822
Po16 -0.00018 0.00025 0.00092
Po17 0.00024 -0.00001 -0.00009
Po18 -0.00249 -0.00169 -0.00111
Po19 0.00030 0.00036 -0.00014
Po20 0.00008 0.00022 -0.00026
Po21 0.00010 -0.00014 0.00020
Po22 0.00016 -0.00038 -0.00332
Po23 -0.00067 0.00021 -0.00022
Po24 -0.00036 -0.00045 0.00200
Po25 0.00006 0.00017 0.00014
Po26 0.00027 -0.00106 0.00075
Po27 -0.00044 0.00135 -0.00006
Po28 0.00042 -0.00126 0.00096
Po29 0.00038 -0.00031 -0.00014
Po30 -0.00101 0.00319 -0.00176
Po31 0.00051 0.00116 -0.00035
Po32 -0.00012 -0.00028 0.00011
Po33 -0.00004 -0.00013 0.00017
Po34 0.00035 -0.00024 -0.00042
Po35 0.00870 0.01137 0.06198
Po36 -0.00025 0.00089 0.00025

Po36 moved by 0.01500 -0.00006 -0.00023; energy -685347.284955
K1 -0.00036 0.00015 -0.00028
K2 -0.00011 0.00037 -0.00037
K3 -0.00008 0.00007 0.00008
K4 0.00001 -0.00034 0.00006
K5 -0.00027 -0.00011 -0.00023
K6 0.00279 0.00348 -0.00103
K7 0.00007 -0.00012 -0.00023
K8 0.00027 -0.00053 -0.00009
K9 0.01324 0.00008 0.00408
K10 0.00006 -0.00007 0.00019
K11 -0.00054 0.00003 -0.00015
K12 0.00010 0.00025 0.00049
As1 -0.00033 -0.00152 0.00004
As2 0.00000 0.00042 -0.00019
As3 0.00003 -0.00040 -0.00011
As4 0.00026 0.00034 0.00075
As5 0.00019 0.00016 0.00026
As6 0.00005 0.00065 0.00029
As7 0.00004 0.00230 -0.00146
As8 -0.00013 0.00013 -0.00003
As9 0.00035 -0.00010 -0.00001
As10 0.00070 -0.00003 0.00010
As11 0.00363 -0.00057 -0.00136
As12 -0.00053 0.00039 -0.00070
Po1 -0.00224 0.00016 -0.00106
Po2 0.00032 -0.00026 0.00030
Po3 0.00056 -0.00019 0.00009
Po4 0.00321 -0.00378 -0.00286
Po5 -0.00100 0.00068 -0.00016
Po6 -0.00006 0.00013 0.00024
Po7 0.00008 -0.00109 -0.00005
Po8 0.00027 -0.00035 -0.00080
Po9 0.00052 -0.00018 0.00003
Po10 0.00019 -0.00024 0.00049
Po11 0.00024 -0.00020 0.00042
Po12 -0.00056 -0.00023 -0.00005
Po13 -0.00052 0.00025 0.00025
Po14 0.00011 -0.00057 -0.00068
Po15 0.00033 -0.00008 -0.00030
Po16 0.00014 0.00036 0.00007
Po17 0.00028 -0.00019 0.00031
Po18 0.00015 -0.00033 0.00026
Po19 0.00027 -0.00004 0.00068
Po20 0.00002 0.00038 -0.00025
Po21 -0.00033 0.00018 0.00045
Po22 0.00032 0.00031 0.00000
Po23 0.00024 -0.00027 -0.00044
Po24 0.00179 0.00023 -0.00034
Po25 -0.00028 0.00000 -0.00026
Po26 -0.00053 0.00013 -0.00034
Po27 -0.00012 0.00054 0.00055
Po28 0.00040 -0.00029 -0.00137
Po29 0.00017 -0.00032 -0.00017
Po30 0.00111 -0.00238 -0.00308
Po31 -0.00013 0.00026 0.00036
Po32 0.00573 -0.00317 0.00274
Po33 -0.00029 -0.00002 0.00019
Po34 0.01155 -0.00298 -0.00828
Po35 -0.00064 0.00017 0.00052
Po36 -0.04075 0.00834 0.01247

Po36 moved by -0.01500 0.00006 0.00023; energy -685347.285004
K1 -0.00031 0.00020 -0.00011
K2 -0.00006 -0.00034 -0.00013
K3 -0.00004 0.00011 0.00003
K4 0.00018 -0.00023 0.00006
K5 0.00032 -0.00010 -0.00017
K6 -0.00313 -0.00370 0.00085
K7 -0.00012 0.00000 0.00032
K8 0.00034 0.00066 0.00015
K9 -0.01218 -0.00003 -0.00386
K10 0.00023 -0.00042 0.00027
K11 0.00042 -0.00020 0.00007
K12 0.00017 0.00020 -0.00009
As1 -0.00011 0.00014 -0.00140
As2 -0.00023 0.00029 -0.00015
As3 0.00048 0.00014 0.00005
As4 0.00001 0.00020 0.00030
As5 0.00017 0.00006 0.00023
As6 -0.00006 0.00052 0.00029
As7 0.00130 -0.00187 0.00223
As8 -0.00012 -0.00017 -0.00008
As9 -0.00015 0.00034 0.00022
As10 -0.00086 -0.00017 -0.00089
As11 -0.00353 -0.00001 0.00068
As12 -0.00137 -0.00079 0.00064
Po1 0.00207 0.00025 0.00196
Po2 0.00037 0.00037 -0.00047
Po3 -0.00055 0.00081 -0.00029
Po4 -0.00325 0.00306 0.00237
Po5 0.00094 -0.00029 -0.00004
Po6 0.00039 0.00043 0.00007
Po7 -0.00071 -0.00044 -0.00045
Po8 0.00036 0.00022 -0.00055
Po9 -0.00052 0.00049 -0.00001
Po10 -0.00089 -0.00026 0.00007
Po11 -0.00002 0.00011 -0.00011
Po12 -0.00030 -0.00009 -0.00002
Po13 0.00032 0.00075 0.00053
Po14 0.00012 0.00001 -0.00053
Po15 -0.00001 -0.00044 0.00072
Po16 -0.00012 -0.00001 0.00009
Po17 0.00019 0.00013 -0.00040
Po18 0.00002 0.00018 -0.00009
Po19 0.00013 0.00035 -0.00076
Po20 0.00011 0.00041 -0.00021
Po21 0.00041 -0.00040 0.00014
Po22 -0.00041 -0.00027 -0.00021
Po23 -0.00052 0.00012 0.00040
Po24 -0.00189 0.00015 0.00075
Po25 -0.00016 -0.00013 -0.00005
Po26 0.00034 -0.00077 0.00026
Po27 0.00028 -0.00029 -0.00046
Po28 -0.00085 -0.00027 0.00152
Po29 0.00016 0.00009 0.00014
Po30 -0.00102 0.00225 0.00342
Po31 -0.00009 0.00060 -0.00023
Po32 -0.00559 0.00273 -0.00243
Po33 0.00023 -0.00025 0.00020
Po34 -0.01236 0.00345 0.00866
Po35 0.00056 -0.00039 -0.00021
Po36 0.04092 -0.00749 -0.01328

Po36 moved by 0.00286 0.01472 -0.00015; energy -685347.285137
K1 -0.00048 0.00053 0.00029
K2 -0.00021 0.00023 -0.00039
K3 0.00005 0.00016 -0.00003
K4 0.00019 -0.00019 0.00018
K5 -0.00006 -0.00025 -0.00023
K6 0.00393 0.00388 -0.00179
K7 -0.00002 -0.00013 0.00009
K8 0.00021 -0.00027 0.00004
K9 0.00296 -0.00084 0.00100
K10 0.00024 -0.00036 0.00014
K11 -0.00009 0.00019 -0.00026
K12 -0.00013 0.00201 0.00064
As1 -0.00060 -0.00125 -0.00122
As2 -0.00014 0.00023 0.00004
As3 0.00076 0.00044 0.00047
As4 -0.00003 0.00021 0.00006
As5 0.00014 -0.00017 0.00027
As6 -0.00014 0.00003 -0.00001
As7 0.00012 -0.00013 -0.00179
As8 -0.00031 -0.00053 -0.00045
As9 0.00009 0.00019 0.00018
As10 0.00014 -0.00003 0.00024
As11 -0.00116 0.00071 -0.00099
As12 -0.00076 -0.00019 -0.00071
Po1 0.00106 0.00057 -0.00460
Po2 0.00076 0.00222 -0.00369
Po3 -0.00138 0.00252 -0.00131
Po4 -0.00199 0.00267 0.00438
Po5 0.00051 -0.00012 -0.00048
Po6 0.00007 0.00034 0.00024
Po7 -0.00147 -0.00175 0.00280
Po8 0.00029 0.00006 -0.00045
Po9 0.00038 0.00181 -0.00189
Po10 -0.00067 -0.00009 -0.00017
Po11 -0.00017 0.00030 0.00098
Po12 -0.00041 -0.00023 -0.00002
Po13 -0.00001 0.00021 0.00037
Po14 0.00033 -0.00028 -0.00062
Po15 0.00050 -0.00119 0.00105
Po16 0.00002 0.00037 0.00006
Po17 0.00011 -0.00031 0.00030
Po18 0.00033 -0.00027 0.00017
Po19 0.00020 0.00029 0.00075
Po20 0.00017 0.00045 -0.00043
Po21 -0.00009 0.00002 0.00037
Po22 0.00001 0.00005 0.00016
Po23 0.00033 -0.00012 -0.00009
Po24 -0.00224 0.00133 0.00267
Po25 -0.00026 -0.00001 -0.00021
Po26 -0.00050 0.00021 -0.00065
Po27 0.00032 0.00102 0.00061
Po28 -0.00059 -0.00118 0.00003
Po29 0.00003 0.00000 -0.00013
Po30 0.00196 -0.00223 0.00099
Po31 -0.00029 0.00146 -0.00118
Po32 -0.00113 0.01509 -0.00891
Po33 0.00010 0.00000 0.00035
Po34 -0.00126 0.00165 0.00043
Po35 0.00011 0.00002 -0.00033
Po36 0.00017 -0.02938 0.01268

Po36 moved by -0.00286 -0.01472 0.00015; energy -685347.284996
K1 -0.00019 -0.00017 -0.00067
K2 0.00003 -0.00021 -0.00011
K3 -0.00017 0.00002 0.00014
K4 0.00000 -0.00038 -0.00006
K5 0.00012 0.00004 -0.00017
K6 -0.00441 -0.00420 0.00166
K7 -0.00003 0.00002 0.00000
K8 0.00040 0.00040 0.00002
K9 -0.00253 0.00088 -0.00099
K10 0.00005 -0.00013 0.00032
K11 -0.00003 -0.00035 0.00019
K12 0.00039 -0.00148 -0.00022
As1 0.00014 -0.00016 -0.00017
As2 -0.00010 0.00047 -0.00039
As3 -0.00026 -0.00072 -0.00055
As4 0.00029 0.00033 0.00100
As5 0.00022 0.00039 0.00021
As6 0.00013 0.00114 0.00058
As7 0.00124 0.00045 0.00246
As8 0.00007 0.00050 0.00035
As9 0.00010 0.00006 0.00004
As10 -0.00024 -0.00019 -0.00099
As11 0.00133 -0.00129 0.00023
As12 -0.00111 -0.00019 0.00064
Po1 -0.00120 -0.00007 0.00530
Po2 -0.00008 -0.00216 0.00358
Po3 0.00139 -0.00192 0.00114
Po4 0.00195 -0.00318 -0.00475
Po5 -0.00058 0.00052 0.00030
Po6 0.00026 0.00023 0.00007
Po7 0.00086 0.00021 -0.00332
Po8 0.00033 -0.00018 -0.00090
Po9 -0.00037 -0.00151 0.00196
Po10 -0.00003 -0.00041 0.00074
Po11 0.00040 -0.00041 -0.00070
Po12 -0.00044 -0.00009 -0.00005
Po13 -0.00020 0.00079 0.00041
Po14 -0.00010 -0.00028 -0.00057
Po15 -0.00016 0.00066 -0.00063
Po16 0.00000 -0.00003 0.00011
Po17 0.00037 0.00025 -0.00038
Po18 -0.00015 0.00012 0.00000
Po19 0.00019 0.00001 -0.00083
Po20 -0.00004 0.00034 -0.00004
Po21 0.00016 -0.00025 0.00021
Po22 -0.00011 -0.00002 -0.00036
Po23 -0.00061 -0.00003 0.00003
Po24 0.00206 -0.00091 -0.00227
Po25 -0.00018 -0.00012 -0.00010
Po26 0.00030 -0.00083 0.00053
Po27 -0.00013 -0.00074 -0.00049
Po28 0.00015 0.00063 0.00013
Po29 0.00030 -0.00023 0.00009
Po30 -0.00182 0.00199 -0.00073
Po31 0.00007 -0.00060 0.00133
Po32 0.00110 -0.01515 0.00881
Po33 -0.00016 -0.00026 0.00003
Po34 0.00091 -0.00134 -0.00065
Po35 -0.00019 -0.00024 0.00064
Po36 0.00033 0.02999 -0.01214

Po36 moved by 0.00065 0.00610 0.01369; energy -685347.284933
K1 -0.00031 -0.00007 -0.00058
K2 0.00000 -0.00031 0.00014
K3 -0.00019 0.00008 0.00002
K4 0.00000 -0.00029 0.00011
K5 0.00015 -0.00016 -0.00023
K6 0.00080 0.00010 -0.00074
K7 0.00003 0.00005 0.00030
K8 0.00037 0.00032 0.00018
K9 0.00406 -0.00032 0.00050
K10 0.00020 -0.00030 0.00033
K11 -0.00026 -0.00009 0.00002
K12 0.00047 0.00084 -0.00017
As1 -0.00011 -0.00017 -0.00041
As2 -0.00006 0.00033 -0.00008
As3 0.00028 -0.00045 -0.00012
As4 0.00007 0.00011 0.00027
As5 0.00024 0.00010 0.00043
As6 -0.00032 0.00064 0.00058
As7 0.00113 -0.00214 0.00881
As8 -0.00005 0.00012 -0.00054
As9 -0.00030 0.00014 0.00047
As10 0.00058 -0.00092 0.00030
As11 -0.00253 0.00096 -0.00398
As12 0.00058 0.00048 -0.00007
Po1 -0.00052 -0.00050 0.00427
Po2 0.00022 -0.00037 0.00108
Po3 0.00038 -0.00029 0.00059
Po4 -0.00560 0.00561 0.01036
Po5 0.00057 -0.00055 0.00057
Po6 -0.00006 0.00015 0.00020
Po7 0.00011 -0.00003 -0.00152
Po8 0.00032 0.00012 -0.00032
Po9 -0.00027 -0.00048 0.00151
Po10 -0.00031 -0.00013 0.00001
Po11 0.00039 -0.00024 -0.00073
Po12 -0.00058 -0.00024 0.00005
Po13 0.00012 0.00050 0.00028
Po14 0.00024 -0.00071 -0.00116
Po15 -0.00019 0.00027 0.00043
Po16 0.00021 0.00034 0.00005
Po17 -0.00044 -0.00023 -0.00005
Po18 0.00013 -0.00053 0.00027
Po19 -0.00017 -0.00032 0.00022
Po20 0.00011 0.00052 -0.00026
Po21 0.00013 0.00004 0.00099
Po22 0.00017 0.00003 -0.00005
Po23 0.00012 -0.00019 -0.00031
Po24 -0.00279 0.00133 0.00269
Po25 -0.00032 -0.00001 -0.00047
Po26 0.00077 -0.00098 0.00045
Po27 0.00041 0.00124 0.00062
Po28 -0.00163 -0.00085 0.00158
Po29 -0.00026 -0.00004 -0.00055
Po30 -0.00025 0.00287 0.00179
Po31 0.00001 0.00020 0.00018
Po32 0.00053 -0.00353 0.00503
Po33 0.00029 0.00007 0.00055
Po34 -0.00944 0.00109 0.01311
Po35 0.00018 -0.00002 -0.00037
Po36 0.01263 -0.00324 -0.04665

Po36 moved by -0.00065 -0.00610 -0.01369; energy -685347.284986
K1 -0.00036 0.00042 0.00020
K2 -0.00017 0.00034 -0.00064
K3 0.00006 0.00009 0.00009
K4 0.00020 -0.00028 0.00001
K5 -0.00010 -0.00005 -0.00018
K6 -0.00106 -0.00020 0.00052
K7 -0.00008 -0.00016 -0.00020
K8 0.00026 -0.00018 -0.00012
K9 -0.00358 0.00037 -0.00049
K10 0.00009 -0.00019 0.00014
K11 0.00013 -0.00008 -0.00010
K12 -0.00019 -0.00035 0.00057
As1 -0.00034 -0.00123 -0.00096
As2 -0.00017 0.00037 -0.00026
As3 0.00024 0.00019 0.00008
As4 0.00020 0.00043 0.00079
As5 0.00012 0.00011 0.00006
As6 0.00031 0.00053 -0.00001
As7 0.00024 0.00254 -0.00828
As8 -0.00020 -0.00016 0.00043
As9 0.00049 0.00010 -0.00026
As10 -0.00068 0.00071 -0.00105
As11 0.00268 -0.00153 0.00317
As12 -0.00252 -0.00090 -0.00002
Po1 0.00035 0.00092 -0.00339
Po2 0.00046 0.00047 -0.00124
Po3 -0.00037 0.00093 -0.00081
Po4 0.00595 -0.00652 -0.01130
Po5 -0.00062 0.00094 -0.00073
Po6 0.00038 0.00041 0.00011
Po7 -0.00074 -0.00150 0.00100
Po8 0.00030 -0.00025 -0.00102
Po9 0.00028 0.00077 -0.00149
Po10 -0.00040 -0.00037 0.00054
Po11 -0.00018 0.00016 0.00103
Po12 -0.00028 -0.00009 -0.00012
Po13 -0.00032 0.00050 0.00048
Po14 -0.00001 0.00016 -0.00004
Po15 0.00053 -0.00078 -0.00004
Po16 -0.00019 0.00001 0.00013
Po17 0.00093 0.00016 -0.00004
Po18 0.00004 0.00037 -0.00010
Po19 0.00058 0.00064 -0.00032
Po20 0.00003 0.00028 -0.00020
Po21 -0.00006 -0.00026 -0.00041
Po22 -0.00025 0.00002 -0.00016
Po23 -0.00040 0.00003 0.00025
Po24 0.00275 -0.00101 -0.00237
Po25 -0.00013 -0.00011 0.00016
Po26 -0.00097 0.00034 -0.00053
Po27 -0.00023 -0.00095 -0.00051
Po28 0.00119 0.00030 -0.00142
Po29 0.00058 -0.00020 0.00049
Po30 0.00035 -0.00298 -0.00141
Po31 -0.00024 0.00066 -0.00004
Po32 -0.00039 0.00328 -0.00483
Po33 -0.00034 -0.00033 -0.00016
Po34 0.00847 -0.00078 -0.01278
Po35 -0.00027 -0.00020 0.00069
Po36 -0.01232 0.00410 0.04710
```

The force constants are Φ(iα, jβ) = −ΔF(jβ)/Δu(iα), with the forces at rest taken off. In the first cell the force on K1 changes by -0.02864 eV/Å along its shift, so its spring that way is 0.02864/0.015 = 1.909 eV/Å² from this one sense. The two senses are averaged, and symmetry supplies the other atoms.

An exact Φ is symmetric, and each row sums to zero over the atoms, since moving the whole crystal costs nothing. The raw one is asymmetric by 0.00011 eV/Å² in root mean square and 0.002 at most, and its sums miss zero by up to 0.00023. Both faults were taken out. That repair, weighted by the masses and applied to a mode's eigenvector, measures the mode's noise, which is taken as no less than the root-mean-square asymmetry divided by the mode's mean mass, weighted by the squared displacements. For the lowest mode its size is 1.35e-06 eV/Å²/amu, which is worth 521.47 × √1.35e-06 = 0.6 cm⁻¹. A mode whose frequency is under its own noise can't be told from zero.

Each site's own block of Φ gives the springs that hold it when all other atoms stand still, and the frequencies at which it would rattle alone:

| Site | Atoms | Principal springs (eV/Å²) | Lone frequencies (cm⁻¹) |
| --- | --- | --- | --- |
| K1 | 1 | 0.75 1.62 2.05 | 72 106 120 |
| K2 | 1 | 0.87 1.53 2.60 | 78 103 135 |
| K3 | 1 | 0.85 1.83 2.19 | 77 113 123 |
| K4 | 1 | 0.78 1.61 2.08 | 74 106 120 |
| K5 | 1 | 0.79 1.56 2.98 | 74 104 144 |
| K6 | 1 | 0.78 1.90 1.95 | 73 115 117 |
| K7 | 1 | 0.71 1.89 2.42 | 70 115 130 |
| K8 | 1 | 0.94 1.64 2.38 | 81 107 129 |
| K9 | 1 | 0.84 1.43 1.98 | 76 100 117 |
| K10 | 1 | 0.81 1.85 2.58 | 75 113 134 |
| K11 | 1 | 0.84 1.76 2.10 | 77 111 121 |
| K12 | 1 | 0.67 1.38 1.79 | 69 98 111 |
| As1 | 1 | 5.21 7.78 9.12 | 137 168 182 |
| As2 | 1 | 5.70 7.90 8.66 | 144 169 177 |
| As3 | 1 | 5.18 7.89 8.65 | 137 169 177 |
| As4 | 1 | 5.21 7.86 8.75 | 138 169 178 |
| As5 | 1 | 5.39 7.89 8.71 | 140 169 178 |
| As6 | 1 | 5.44 7.97 9.05 | 141 170 181 |
| As7 | 1 | 5.85 6.85 10.51 | 146 158 195 |
| As8 | 1 | 5.11 8.01 8.78 | 136 170 179 |
| As9 | 1 | 5.52 7.91 8.93 | 142 169 180 |
| As10 | 1 | 5.30 8.19 8.96 | 139 172 180 |
| As11 | 1 | 5.53 7.81 8.86 | 142 168 179 |
| As12 | 1 | 5.89 7.29 10.78 | 146 163 198 |
| Po1 | 1 | 1.77 3.86 7.75 | 48 71 100 |
| Po2 | 1 | 1.94 3.94 7.57 | 50 72 99 |
| Po3 | 1 | 1.43 2.99 3.32 | 43 62 66 |
| Po4 | 1 | 1.52 3.64 6.16 | 44 69 90 |
| Po5 | 1 | 2.08 3.64 6.06 | 52 69 89 |
| Po6 | 1 | 1.66 2.82 4.07 | 46 61 73 |
| Po7 | 1 | 2.71 3.73 7.67 | 59 70 100 |
| Po8 | 1 | 1.85 4.18 7.44 | 49 74 98 |
| Po9 | 1 | 1.43 2.91 3.93 | 43 62 72 |
| Po10 | 1 | 1.63 3.20 6.07 | 46 65 89 |
| Po11 | 1 | 2.04 3.89 5.97 | 52 71 88 |
| Po12 | 1 | 1.61 2.59 2.88 | 46 58 61 |
| Po13 | 1 | 2.42 3.93 7.72 | 56 72 100 |
| Po14 | 1 | 2.24 2.86 7.67 | 54 61 100 |
| Po15 | 1 | 2.20 2.47 3.53 | 54 57 68 |
| Po16 | 1 | 2.02 3.27 5.87 | 51 65 87 |
| Po17 | 1 | 1.55 3.95 6.39 | 45 72 91 |
| Po18 | 1 | 1.99 2.82 3.41 | 51 61 67 |
| Po19 | 1 | 1.32 2.89 8.37 | 42 61 104 |
| Po20 | 1 | 2.75 3.74 7.56 | 60 70 99 |
| Po21 | 1 | 2.09 2.90 3.83 | 52 61 71 |
| Po22 | 1 | 2.38 4.01 5.73 | 56 72 86 |
| Po23 | 1 | 2.05 3.68 5.70 | 52 69 86 |
| Po24 | 1 | 1.73 2.76 3.49 | 47 60 67 |
| Po25 | 1 | 2.05 3.99 7.37 | 52 72 98 |
| Po26 | 1 | 2.33 2.77 7.71 | 55 60 100 |
| Po27 | 1 | 1.85 2.83 3.07 | 49 61 63 |
| Po28 | 1 | 2.31 3.80 5.74 | 55 70 86 |
| Po29 | 1 | 2.04 3.13 5.72 | 52 64 86 |
| Po30 | 1 | 2.00 3.02 3.73 | 51 63 70 |
| Po31 | 1 | 2.41 2.90 7.31 | 56 61 98 |
| Po32 | 1 | 1.76 3.41 7.97 | 48 67 102 |
| Po33 | 1 | 1.45 2.97 4.12 | 43 62 73 |
| Po34 | 1 | 2.07 4.16 6.13 | 52 74 89 |
| Po35 | 1 | 2.29 3.56 5.68 | 55 68 86 |
| Po36 | 1 | 1.39 2.94 4.24 | 43 62 74 |

### The modes

Where an element has no stable isotope, one isotope's mass is used: Po-209. Dividing Φ by the square roots of the two masses gives the dynamical matrix, whose eigenvalues are the squared frequencies. Three are the crystal's rigid translations, which leaves 177 optical modes. The matrix was first split by the point group's representations, so that each mode has a label however close two frequencies lie. By symmetry the optical modes are 177A, allowed in both Raman and infrared spectra.

For the highest mode the eigenvalue is 0.2662 eV/Å²/amu, and 521.47 × √0.2662 = 269.1 cm⁻¹. The number of atoms that take part is the inverse of the sum of the squares of their shares of the kinetic energy.

| Mode | cm⁻¹ | THz | Symmetry | Allowed in | Atoms taking part | Kinetic energy and motion |
| --- | --- | --- | --- | --- | --- | --- |
| 1 | 10.7 | 0.32 | A | Raman and infrared | 29.2 | Po 85% |
| 2 | 11.6 | 0.35 | A | Raman and infrared | 20.5 | Po 83% |
| 3 | 13.7 | 0.41 | A | Raman and infrared | 30.4 | Po 89% |
| 4 | 15.9 | 0.48 | A | Raman and infrared | 23.5 | Po 85% |
| 5 | 17.5 | 0.53 | A | Raman and infrared | 26.5 | Po 87% |
| 6 | 18.9 | 0.57 | A | Raman and infrared | 31.3 | Po 84% |
| 7 | 19.5 | 0.59 | A | Raman and infrared | 27.8 | Po 91% |
| 8 | 20.4 | 0.61 | A | Raman and infrared | 27.1 | Po 88% |
| 9 | 21.2 | 0.64 | A | Raman and infrared | 30.6 | Po 88% |
| 10 | 21.6 | 0.65 | A | Raman and infrared | 24.2 | Po 85% |
| 11 | 22.5 | 0.67 | A | Raman and infrared | 28.8 | Po 89% |
| 12 | 23.3 | 0.70 | A | Raman and infrared | 25.9 | Po 87% |
| 13 | 24.2 | 0.73 | A | Raman and infrared | 25.1 | Po 83% |
| 14 | 24.4 | 0.73 | A | Raman and infrared | 29.3 | Po 88% |
| 15 | 25.3 | 0.76 | A | Raman and infrared | 18.3 | Po 88% |
| 16 | 25.5 | 0.76 | A | Raman and infrared | 24.2 | Po 88% |
| 17 | 26.5 | 0.80 | A | Raman and infrared | 28.5 | Po 87% |
| 18 | 26.8 | 0.80 | A | Raman and infrared | 33.7 | Po 86% |
| 19 | 27.4 | 0.82 | A | Raman and infrared | 28.1 | Po 88% |
| 20 | 28.0 | 0.84 | A | Raman and infrared | 29.8 | Po 88% |
| 21 | 29.1 | 0.87 | A | Raman and infrared | 20.6 | Po 87% |
| 22 | 30.1 | 0.90 | A | Raman and infrared | 20.4 | Po 87% |
| 23 | 31.1 | 0.93 | A | Raman and infrared | 32.5 | Po 88% |
| 24 | 31.8 | 0.95 | A | Raman and infrared | 18.4 | Po 88% |
| 25 | 32.8 | 0.98 | A | Raman and infrared | 26.8 | Po 88% |
| 26 | 34.1 | 1.02 | A | Raman and infrared | 27.7 | Po 86% |
| 27 | 34.5 | 1.04 | A | Raman and infrared | 29.4 | Po 84% |
| 28 | 35.0 | 1.05 | A | Raman and infrared | 20.5 | Po 86% |
| 29 | 35.8 | 1.07 | A | Raman and infrared | 31.3 | Po 85% |
| 30 | 36.8 | 1.10 | A | Raman and infrared | 31.1 | Po 84% |
| 31 | 37.1 | 1.11 | A | Raman and infrared | 31.3 | Po 89% |
| 32 | 37.4 | 1.12 | A | Raman and infrared | 19.1 | Po 86% |
| 33 | 38.1 | 1.14 | A | Raman and infrared | 30.5 | Po 85% |
| 34 | 39.5 | 1.18 | A | Raman and infrared | 27.2 | Po 84% |
| 35 | 40.5 | 1.22 | A | Raman and infrared | 25.1 | Po 82% |
| 36 | 41.2 | 1.24 | A | Raman and infrared | 24.6 | Po 89% |
| 37 | 41.7 | 1.25 | A | Raman and infrared | 19.3 | Po 89% |
| 38 | 42.4 | 1.27 | A | Raman and infrared | 31.5 | Po 88% |
| 39 | 43.0 | 1.29 | A | Raman and infrared | 31.7 | Po 84% |
| 40 | 43.3 | 1.30 | A | Raman and infrared | 25.7 | Po 85% |
| 41 | 43.8 | 1.31 | A | Raman and infrared | 26.9 | Po 83% |
| 42 | 44.3 | 1.33 | A | Raman and infrared | 16.1 | Po 86% |
| 43 | 45.3 | 1.36 | A | Raman and infrared | 28.1 | Po 84% |
| 44 | 45.4 | 1.36 | A | Raman and infrared | 27.5 | Po 86% |
| 45 | 46.0 | 1.38 | A | Raman and infrared | 28.0 | Po 88% |
| 46 | 46.5 | 1.39 | A | Raman and infrared | 27.3 | Po 84% |
| 47 | 47.2 | 1.42 | A | Raman and infrared | 21.8 | Po 84% |
| 48 | 47.8 | 1.43 | A | Raman and infrared | 24.8 | Po 83% |
| 49 | 48.6 | 1.46 | A | Raman and infrared | 28.4 | Po 78%, As 16% |
| 50 | 49.0 | 1.47 | A | Raman and infrared | 28.5 | Po 84% |
| 51 | 49.8 | 1.49 | A | Raman and infrared | 23.3 | Po 85% |
| 52 | 50.1 | 1.50 | A | Raman and infrared | 30.0 | Po 83% |
| 53 | 51.2 | 1.53 | A | Raman and infrared | 22.6 | Po 87% |
| 54 | 51.8 | 1.55 | A | Raman and infrared | 24.5 | Po 84% |
| 55 | 52.0 | 1.56 | A | Raman and infrared | 29.2 | Po 84% |
| 56 | 52.7 | 1.58 | A | Raman and infrared | 25.6 | Po 84% |
| 57 | 53.3 | 1.60 | A | Raman and infrared | 24.3 | Po 85% |
| 58 | 54.2 | 1.63 | A | Raman and infrared | 26.9 | Po 79%, As 17% |
| 59 | 54.5 | 1.63 | A | Raman and infrared | 21.6 | Po 85% |
| 60 | 55.4 | 1.66 | A | Raman and infrared | 24.6 | Po 71%, As 25% |
| 61 | 55.5 | 1.66 | A | Raman and infrared | 27.8 | Po 83% |
| 62 | 56.4 | 1.69 | A | Raman and infrared | 30.5 | Po 81% |
| 63 | 56.9 | 1.71 | A | Raman and infrared | 25.4 | Po 61%, As 34% |
| 64 | 58.3 | 1.75 | A | Raman and infrared | 30.9 | Po 81% |
| 65 | 58.6 | 1.76 | A | Raman and infrared | 20.3 | Po 84% |
| 66 | 58.9 | 1.77 | A | Raman and infrared | 31.7 | Po 69%, As 23% |
| 67 | 59.2 | 1.78 | A | Raman and infrared | 32.7 | Po 83% |
| 68 | 59.8 | 1.79 | A | Raman and infrared | 19.5 | Po 85% |
| 69 | 60.3 | 1.81 | A | Raman and infrared | 33.0 | Po 80% |
| 70 | 61.0 | 1.83 | A | Raman and infrared | 30.7 | Po 83% |
| 71 | 61.2 | 1.83 | A | Raman and infrared | 25.5 | Po 83% |
| 72 | 61.8 | 1.85 | A | Raman and infrared | 28.3 | Po 71%, As 23% |
| 73 | 61.9 | 1.85 | A | Raman and infrared | 35.4 | Po 77%, As 16% |
| 74 | 62.1 | 1.86 | A | Raman and infrared | 33.8 | Po 80%, As 16% |
| 75 | 62.7 | 1.88 | A | Raman and infrared | 31.2 | Po 66%, As 28% |
| 76 | 64.1 | 1.92 | A | Raman and infrared | 31.3 | Po 82% |
| 77 | 64.3 | 1.93 | A | Raman and infrared | 29.9 | Po 86% |
| 78 | 64.7 | 1.94 | A | Raman and infrared | 27.5 | Po 76% |
| 79 | 64.8 | 1.94 | A | Raman and infrared | 21.0 | Po 86% |
| 80 | 65.5 | 1.96 | A | Raman and infrared | 29.2 | Po 77%, As 20% |
| 81 | 65.9 | 1.97 | A | Raman and infrared | 25.7 | Po 77% |
| 82 | 66.4 | 1.99 | A | Raman and infrared | 26.2 | Po 83% |
| 83 | 66.7 | 2.00 | A | Raman and infrared | 26.5 | Po 81% |
| 84 | 67.3 | 2.02 | A | Raman and infrared | 29.6 | Po 81% |
| 85 | 68.6 | 2.06 | A | Raman and infrared | 26.7 | Po 80% |
| 86 | 68.7 | 2.06 | A | Raman and infrared | 24.3 | Po 87% |
| 87 | 69.5 | 2.08 | A | Raman and infrared | 26.5 | Po 73%, As 17% |
| 88 | 70.3 | 2.11 | A | Raman and infrared | 26.3 | Po 70%, As 22% |
| 89 | 70.7 | 2.12 | A | Raman and infrared | 30.8 | Po 80% |
| 90 | 71.3 | 2.14 | A | Raman and infrared | 28.3 | Po 76% |
| 91 | 71.9 | 2.16 | A | Raman and infrared | 28.7 | Po 83% |
| 92 | 72.1 | 2.16 | A | Raman and infrared | 23.3 | Po 74%, K 15% |
| 93 | 73.1 | 2.19 | A | Raman and infrared | 26.9 | Po 74% |
| 94 | 74.0 | 2.22 | A | Raman and infrared | 22.6 | Po 68%, K 26% |
| 95 | 74.7 | 2.24 | A | Raman and infrared | 24.3 | Po 63%, K 22% |
| 96 | 75.2 | 2.26 | A | Raman and infrared | 21.6 | Po 73%, K 22% |
| 97 | 75.7 | 2.27 | A | Raman and infrared | 18.8 | Po 68%, K 26% |
| 98 | 76.0 | 2.28 | A | Raman and infrared | 30.7 | Po 64%, K 28% |
| 99 | 77.6 | 2.33 | A | Raman and infrared | 22.8 | Po 69%, K 25% |
| 100 | 78.3 | 2.35 | A | Raman and infrared | 19.4 | Po 82% |
| 101 | 78.6 | 2.36 | A | Raman and infrared | 26.9 | Po 64%, K 31% |
| 102 | 79.0 | 2.37 | A | Raman and infrared | 24.9 | Po 62%, K 34% |
| 103 | 79.4 | 2.38 | A | Raman and infrared | 24.5 | Po 77%, K 17% |
| 104 | 80.1 | 2.40 | A | Raman and infrared | 29.0 | Po 78%, K 17% |
| 105 | 80.3 | 2.41 | A | Raman and infrared | 23.0 | Po 66%, K 31% |
| 106 | 80.9 | 2.42 | A | Raman and infrared | 23.1 | Po 65%, K 30% |
| 107 | 81.4 | 2.44 | A | Raman and infrared | 22.3 | Po 82%, K 16% |
| 108 | 81.6 | 2.45 | A | Raman and infrared | 20.7 | Po 70%, K 27% |
| 109 | 82.7 | 2.48 | A | Raman and infrared | 21.8 | Po 64%, K 32% |
| 110 | 83.2 | 2.49 | A | Raman and infrared | 20.1 | Po 74%, K 22% |
| 111 | 83.9 | 2.51 | A | Raman and infrared | 13.7 | Po 63%, K 36% |
| 112 | 84.5 | 2.53 | A | Raman and infrared | 31.3 | Po 72%, K 23% |
| 113 | 85.7 | 2.57 | A | Raman and infrared | 22.1 | Po 60%, K 38% |
| 114 | 85.9 | 2.58 | A | Raman and infrared | 9.8 | Po 72%, K 26% |
| 115 | 87.0 | 2.61 | A | Raman and infrared | 13.0 | Po 53%, K 45% |
| 116 | 87.4 | 2.62 | A | Raman and infrared | 20.0 | Po 62%, K 36% |
| 117 | 89.4 | 2.68 | A | Raman and infrared | 18.0 | Po 75%, K 22% |
| 118 | 89.6 | 2.69 | A | Raman and infrared | 16.8 | K 49%, Po 48% |
| 119 | 90.4 | 2.71 | A | Raman and infrared | 20.0 | Po 60%, K 38% |
| 120 | 91.2 | 2.73 | A | Raman and infrared | 19.2 | Po 54%, K 45% |
| 121 | 91.8 | 2.75 | A | Raman and infrared | 20.6 | Po 63%, K 35% |
| 122 | 93.2 | 2.79 | A | Raman and infrared | 15.7 | Po 78%, K 20% |
| 123 | 93.8 | 2.81 | A | Raman and infrared | 16.2 | Po 78%, K 21% |
| 124 | 103.7 | 3.11 | A | Raman and infrared | 1.5 | K 84%, Po 15% |
| 125 | 105.8 | 3.17 | A | Raman and infrared | 1.7 | K 83%, Po 17% |
| 126 | 109.7 | 3.29 | A | Raman and infrared | 2.0 | K 82%, Po 16% |
| 127 | 110.7 | 3.32 | A | Raman and infrared | 2.3 | K 84%, Po 15% |
| 128 | 111.4 | 3.34 | A | Raman and infrared | 4.9 | K 85% |
| 129 | 112.3 | 3.37 | A | Raman and infrared | 2.6 | K 86% |
| 130 | 113.1 | 3.39 | A | Raman and infrared | 3.9 | K 83%, Po 16% |
| 131 | 114.9 | 3.44 | A | Raman and infrared | 1.5 | K 91% |
| 132 | 116.0 | 3.48 | A | Raman and infrared | 1.7 | K 87% |
| 133 | 118.5 | 3.55 | A | Raman and infrared | 2.4 | K 87% |
| 134 | 119.1 | 3.57 | A | Raman and infrared | 1.9 | K 88% |
| 135 | 119.6 | 3.59 | A | Raman and infrared | 1.5 | K 88% |
| 136 | 120.8 | 3.62 | A | Raman and infrared | 1.7 | K 88% |
| 137 | 121.6 | 3.64 | A | Raman and infrared | 1.6 | K 88% |
| 138 | 122.9 | 3.69 | A | Raman and infrared | 1.7 | K 87% |
| 139 | 124.7 | 3.74 | A | Raman and infrared | 4.4 | K 88% |
| 140 | 124.8 | 3.74 | A | Raman and infrared | 3.0 | K 89% |
| 141 | 126.1 | 3.78 | A | Raman and infrared | 3.1 | K 88% |
| 142 | 128.4 | 3.85 | A | Raman and infrared | 1.8 | K 87% |
| 143 | 132.4 | 3.97 | A | Raman and infrared | 1.4 | K 90% |
| 144 | 134.4 | 4.03 | A | Raman and infrared | 1.4 | K 88% |
| 145 | 137.3 | 4.12 | A | Raman and infrared | 1.4 | K 90% |
| 146 | 139.0 | 4.17 | A | Raman and infrared | 1.3 | K 89% |
| 147 | 146.0 | 4.38 | A | Raman and infrared | 2.1 | K 72%, As 19% |
| 148 | 147.5 | 4.42 | A | Raman and infrared | 6.2 | As 71%, Po 25%; shifts As₂ groups, stretching As–Po |
| 149 | 148.8 | 4.46 | A | Raman and infrared | 9.4 | As 67%, Po 24%; shifts As₂ groups, stretching As–Po |
| 150 | 149.8 | 4.49 | A | Raman and infrared | 10.6 | As 69%, Po 25%; shifts As₂ groups, stretching As–Po |
| 151 | 150.8 | 4.52 | A | Raman and infrared | 6.4 | As 70%, Po 26%; shifts As₂ groups, stretching As–Po |
| 152 | 152.7 | 4.58 | A | Raman and infrared | 10.5 | As 73%, Po 26%; shifts As₂ groups, stretching As–Po |
| 153 | 159.0 | 4.77 | A | Raman and infrared | 7.5 | As 81%, Po 19%; turns As₂ groups, stretching As–Po |
| 154 | 159.9 | 4.79 | A | Raman and infrared | 13.0 | As 80%, Po 19%; turns As₂ groups, stretching As–Po |
| 155 | 160.7 | 4.82 | A | Raman and infrared | 9.0 | As 81%, Po 19%; turns As₂ groups, stretching As–Po |
| 156 | 161.6 | 4.84 | A | Raman and infrared | 6.5 | As 80%, Po 19%; turns As₂ groups, stretching As–Po |
| 157 | 162.9 | 4.88 | A | Raman and infrared | 7.9 | As 80%, Po 20%; turns As₂ groups, stretching As–Po |
| 158 | 163.5 | 4.90 | A | Raman and infrared | 7.7 | As 76%, Po 23%; stretches As–Po |
| 159 | 165.3 | 4.95 | A | Raman and infrared | 3.8 | As 78%, Po 20%; turns As₂ groups, stretching As–Po |
| 160 | 179.8 | 5.39 | A | Raman and infrared | 1.9 | As 74%, Po 24%; stretches As–Po |
| 161 | 186.4 | 5.59 | A | Raman and infrared | 2.1 | As 73%, Po 25%; stretches As–Po |
| 162 | 188.0 | 5.63 | A | Raman and infrared | 3.4 | As 77%, Po 23%; shifts As₂ groups, stretching As–Po |
| 163 | 188.5 | 5.65 | A | Raman and infrared | 6.3 | As 77%, Po 23%; shifts As₂ groups, stretching As–Po |
| 164 | 189.5 | 5.68 | A | Raman and infrared | 7.9 | As 77%, Po 22%; shifts As₂ groups, stretching As–Po |
| 165 | 190.4 | 5.71 | A | Raman and infrared | 6.1 | As 77%, Po 23%; shifts As₂ groups, stretching As–Po |
| 166 | 190.9 | 5.72 | A | Raman and infrared | 4.4 | As 78%, Po 21%; shifts As₂ groups, stretching As–Po |
| 167 | 191.8 | 5.75 | A | Raman and infrared | 3.6 | As 81%, Po 19%; turns As₂ groups, stretching As–Po |
| 168 | 192.5 | 5.77 | A | Raman and infrared | 5.5 | As 82%, Po 18%; turns As₂ groups, stretching As–Po |
| 169 | 192.8 | 5.78 | A | Raman and infrared | 6.4 | As 82%, Po 18%; turns As₂ groups, stretching As–Po |
| 170 | 194.2 | 5.82 | A | Raman and infrared | 4.8 | As 83%, Po 17%; turns As₂ groups, stretching As–Po |
| 171 | 196.2 | 5.88 | A | Raman and infrared | 2.1 | As 81%, Po 18%; turns As₂ groups, stretching As–Po |
| 172 | 240.6 | 7.21 | A | Raman and infrared | 2.1 | As 100%; stretches As–As |
| 173 | 242.1 | 7.26 | A | Raman and infrared | 2.1 | As 100%; stretches As–As |
| 174 | 243.8 | 7.31 | A | Raman and infrared | 2.1 | As 100%; stretches As–As |
| 175 | 244.2 | 7.32 | A | Raman and infrared | 2.1 | As 100%; stretches As–As |
| 176 | 246.8 | 7.40 | A | Raman and infrared | 2.1 | As 100%; stretches As–As |
| 177 | 269.1 | 8.07 | A | Raman and infrared | 2.0 | As 99%; stretches As–As |

The eigenvectors of the lowest and highest modes follow, weighted by mass and of unit length, with one partner of any degenerate set:

| Atom | 11 cm⁻¹ (A) | 12 cm⁻¹ (A) | 14 cm⁻¹ (A) | 247 cm⁻¹ (A) | 269 cm⁻¹ (A) |
| --- | --- | --- | --- | --- | --- |
| K1 | 0.077 0.036 -0.013 | -0.022 0.050 0.025 | -0.021 0.035 -0.062 | 0.000 0.002 -0.002 | 0.000 0.001 -0.001 |
| K2 | -0.061 -0.016 0.046 | 0.038 0.020 0.028 | 0.004 -0.068 0.051 | 0.002 -0.003 0.002 | 0.047 0.026 0.007 |
| K3 | -0.030 0.004 -0.004 | -0.028 -0.062 0.053 | 0.014 -0.014 -0.017 | 0.000 0.000 -0.001 | 0.000 0.001 -0.001 |
| K4 | 0.053 0.080 -0.010 | 0.046 -0.014 -0.009 | -0.026 0.038 -0.062 | 0.001 0.000 0.000 | 0.000 -0.001 0.000 |
| K5 | -0.042 -0.024 0.014 | 0.061 -0.015 0.019 | -0.007 -0.017 0.024 | 0.000 0.004 -0.001 | -0.067 -0.035 -0.005 |
| K6 | -0.007 -0.027 -0.006 | -0.090 -0.008 0.058 | 0.023 0.045 -0.105 | 0.000 -0.001 0.001 | 0.000 -0.001 0.001 |
| K7 | 0.049 0.052 -0.034 | 0.013 0.032 -0.023 | -0.034 0.004 0.064 | -0.001 -0.002 0.001 | -0.004 0.000 0.003 |
| K8 | -0.058 -0.010 0.007 | 0.036 0.028 -0.038 | 0.027 -0.021 -0.015 | -0.010 -0.007 -0.002 | -0.001 0.002 0.000 |
| K9 | -0.041 0.000 0.045 | -0.063 -0.059 -0.001 | 0.028 -0.049 0.071 | -0.001 -0.001 0.000 | -0.001 -0.001 -0.003 |
| K10 | 0.043 0.065 -0.061 | 0.001 -0.003 0.001 | -0.018 -0.002 0.054 | 0.002 0.001 0.000 | 0.001 0.001 0.003 |
| K11 | -0.048 -0.019 -0.008 | 0.064 0.006 -0.049 | 0.033 0.013 -0.051 | 0.009 0.006 0.003 | 0.000 0.000 0.000 |
| K12 | 0.005 -0.039 -0.011 | -0.065 -0.011 -0.030 | -0.026 0.011 0.028 | 0.001 0.002 -0.002 | 0.002 0.001 0.000 |
| As1 | -0.050 -0.061 -0.026 | 0.076 0.081 0.089 | 0.043 -0.049 -0.049 | 0.532 -0.051 -0.451 | 0.014 0.010 -0.003 |
| As2 | 0.080 0.052 0.023 | 0.029 0.022 -0.005 | 0.013 -0.030 -0.030 | 0.012 -0.003 -0.011 | -0.003 0.001 0.004 |
| As3 | 0.089 0.068 0.024 | 0.006 0.000 -0.014 | 0.008 -0.025 -0.038 | -0.013 0.007 0.010 | 0.009 0.002 -0.001 |
| As4 | -0.024 -0.041 -0.006 | -0.092 -0.099 -0.102 | 0.050 -0.030 -0.022 | -0.015 0.003 0.013 | -0.008 0.000 0.002 |
| As5 | -0.029 -0.038 -0.014 | -0.076 -0.088 -0.093 | 0.034 -0.016 -0.049 | 0.014 -0.010 -0.016 | 0.003 -0.001 -0.005 |
| As6 | -0.054 -0.061 -0.032 | 0.069 0.086 0.078 | 0.035 -0.038 -0.063 | -0.527 0.068 0.456 | -0.012 -0.005 0.001 |
| As7 | -0.062 -0.054 -0.021 | 0.031 0.049 -0.002 | -0.041 0.015 0.067 | 0.008 0.005 -0.002 | -0.575 -0.302 0.252 |
| As8 | 0.081 0.094 0.064 | 0.009 0.021 0.018 | -0.033 0.031 0.024 | 0.060 -0.019 -0.051 | -0.001 -0.002 0.002 |
| As9 | 0.073 0.088 0.056 | 0.021 0.028 0.024 | -0.034 0.022 0.033 | -0.070 0.014 0.047 | 0.002 -0.001 0.000 |
| As10 | -0.019 -0.018 -0.017 | -0.058 -0.053 0.030 | -0.025 0.014 0.056 | 0.025 0.001 -0.007 | 0.000 0.001 0.000 |
| As11 | -0.037 -0.044 -0.025 | -0.065 -0.039 0.014 | -0.025 0.040 0.041 | -0.015 0.004 0.013 | -0.001 0.001 -0.002 |
| As12 | -0.061 -0.055 -0.025 | 0.036 0.037 -0.006 | -0.056 0.056 0.072 | -0.010 -0.004 0.001 | 0.590 0.310 -0.244 |
| Po1 | -0.150 -0.073 -0.040 | 0.251 0.098 0.091 | 0.106 -0.102 -0.054 | -0.023 -0.020 0.007 | -0.003 -0.002 0.000 |
| Po2 | 0.202 0.120 0.103 | 0.012 0.027 0.057 | -0.105 0.090 -0.006 | -0.003 0.001 0.002 | 0.000 0.000 0.001 |
| Po3 | 0.138 0.132 -0.009 | 0.102 0.047 0.035 | -0.023 -0.104 -0.126 | -0.004 0.003 -0.005 | -0.001 0.000 0.000 |
| Po4 | -0.106 -0.042 0.003 | 0.045 0.032 -0.030 | -0.161 -0.035 0.150 | 0.001 0.003 0.000 | 0.003 0.017 -0.015 |
| Po5 | 0.154 0.089 0.008 | 0.048 0.057 -0.006 | 0.100 0.015 -0.106 | 0.000 0.001 0.003 | 0.000 0.000 0.000 |
| Po6 | -0.053 -0.120 0.002 | 0.091 0.013 -0.013 | 0.037 -0.197 -0.112 | -0.005 0.000 -0.002 | -0.001 -0.001 0.000 |
| Po7 | 0.188 0.070 0.074 | -0.064 0.019 0.048 | -0.008 -0.042 -0.037 | 0.000 -0.001 -0.001 | -0.002 -0.001 -0.001 |
| Po8 | -0.033 -0.077 0.010 | -0.318 -0.095 -0.094 | 0.128 -0.073 -0.034 | 0.001 0.001 0.000 | 0.001 0.001 0.001 |
| Po9 | 0.003 -0.054 -0.012 | -0.136 -0.091 -0.023 | -0.005 -0.122 -0.114 | 0.001 0.000 -0.001 | 0.001 -0.001 0.001 |
| Po10 | 0.221 0.127 -0.033 | 0.011 -0.003 -0.031 | 0.139 0.012 -0.163 | 0.001 -0.001 0.000 | -0.005 0.004 -0.004 |
| Po11 | -0.009 -0.016 -0.014 | -0.223 -0.173 -0.093 | 0.083 -0.038 -0.046 | -0.002 0.000 0.000 | 0.004 -0.005 0.005 |
| Po12 | 0.185 0.110 -0.027 | -0.025 -0.010 -0.057 | 0.021 -0.101 -0.165 | 0.000 0.000 0.001 | -0.001 0.001 -0.001 |
| Po13 | -0.127 -0.052 0.015 | -0.129 -0.018 -0.079 | -0.002 0.061 0.009 | 0.001 0.000 0.000 | 0.001 0.000 -0.001 |
| Po14 | -0.133 -0.090 -0.025 | 0.204 0.108 0.115 | 0.071 -0.071 -0.125 | 0.024 0.012 -0.012 | 0.003 0.003 0.000 |
| Po15 | -0.084 -0.079 -0.026 | 0.011 0.015 -0.068 | 0.037 -0.056 -0.066 | 0.003 -0.002 0.004 | 0.001 0.002 0.000 |
| Po16 | -0.019 -0.072 -0.044 | -0.141 -0.067 -0.089 | 0.141 0.027 -0.138 | 0.000 0.000 -0.002 | 0.000 0.000 0.001 |
| Po17 | -0.122 -0.071 -0.005 | 0.016 0.018 -0.008 | -0.124 0.008 0.068 | 0.000 -0.002 0.001 | -0.002 -0.015 0.012 |
| Po18 | -0.060 -0.057 -0.027 | -0.006 -0.042 0.050 | 0.062 -0.066 -0.103 | 0.003 -0.003 0.004 | 0.001 -0.003 0.002 |
| Po19 | -0.148 -0.061 -0.076 | 0.108 0.067 -0.007 | 0.022 0.086 0.137 | 0.001 0.001 -0.001 | -0.012 0.000 0.007 |
| Po20 | 0.131 0.052 0.135 | 0.094 0.009 -0.026 | 0.017 -0.070 0.002 | 0.000 0.000 -0.001 | 0.000 0.000 0.001 |
| Po21 | 0.065 0.090 -0.010 | 0.020 0.062 -0.028 | -0.030 0.035 0.082 | -0.001 0.000 0.000 | 0.002 -0.002 0.009 |
| Po22 | -0.082 -0.055 -0.022 | 0.161 0.087 0.086 | 0.074 -0.066 -0.085 | -0.001 -0.001 0.025 | 0.000 0.000 -0.002 |
| Po23 | 0.145 0.131 0.068 | 0.047 0.091 0.014 | -0.096 0.015 0.067 | 0.000 0.001 0.003 | 0.000 0.000 -0.001 |
| Po24 | -0.072 -0.069 0.016 | 0.129 0.084 0.022 | -0.053 0.104 0.142 | 0.000 0.001 -0.001 | 0.004 0.000 0.003 |
| Po25 | 0.175 0.106 0.132 | 0.058 0.046 0.000 | -0.129 0.080 0.046 | 0.004 0.003 -0.001 | 0.000 0.001 -0.001 |
| Po26 | 0.001 -0.021 -0.086 | -0.088 -0.064 -0.015 | -0.065 0.041 0.100 | -0.003 -0.003 0.000 | 0.000 -0.001 0.000 |
| Po27 | -0.006 -0.003 0.052 | -0.150 -0.114 0.023 | -0.074 0.021 0.101 | 0.000 -0.001 0.001 | 0.000 0.001 -0.001 |
| Po28 | 0.168 0.164 0.042 | 0.032 -0.003 0.024 | -0.116 0.022 0.104 | 0.006 -0.003 0.004 | 0.000 0.000 0.000 |
| Po29 | -0.074 -0.019 0.013 | -0.121 -0.096 0.068 | -0.103 -0.020 0.128 | -0.005 0.003 -0.005 | 0.000 0.000 0.001 |
| Po30 | 0.089 0.134 -0.035 | 0.019 -0.007 0.022 | -0.053 0.033 0.103 | 0.000 -0.002 0.000 | 0.000 0.000 0.000 |
| Po31 | -0.064 -0.058 -0.015 | -0.174 -0.128 -0.116 | 0.052 -0.028 -0.080 | -0.001 0.003 0.001 | 0.000 0.000 0.000 |
| Po32 | -0.171 -0.062 -0.075 | 0.097 0.029 0.065 | 0.018 0.102 0.042 | -0.003 -0.004 0.003 | 0.010 -0.005 -0.013 |
| Po33 | -0.112 -0.050 0.008 | 0.068 0.088 0.021 | -0.001 0.200 0.128 | 0.000 -0.001 0.000 | -0.005 0.001 -0.003 |
| Po34 | -0.074 -0.066 -0.019 | -0.057 -0.035 -0.006 | -0.071 0.027 0.090 | -0.001 0.000 0.000 | -0.001 0.001 0.002 |
| Po35 | -0.052 -0.038 -0.053 | 0.142 0.046 0.054 | 0.073 -0.017 -0.107 | 0.005 0.000 -0.025 | 0.001 0.000 0.001 |
| Po36 | -0.077 -0.023 -0.014 | -0.120 -0.108 -0.040 | 0.058 0.248 0.150 | 0.001 0.000 -0.001 | 0.000 0.000 -0.009 |

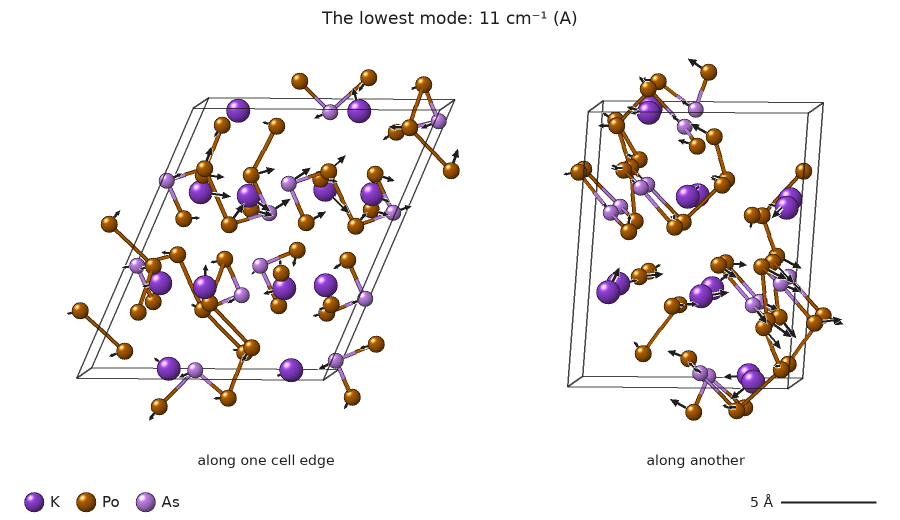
The lowest mode of polymorph S8 of KAsPo3, at 11 cm⁻¹ (A). Its kinetic energy and motion: Po 85%. The arrows give the atoms' displacements, much enlarged and seen along two edges of the cell. Those under 15% of the largest are left out.

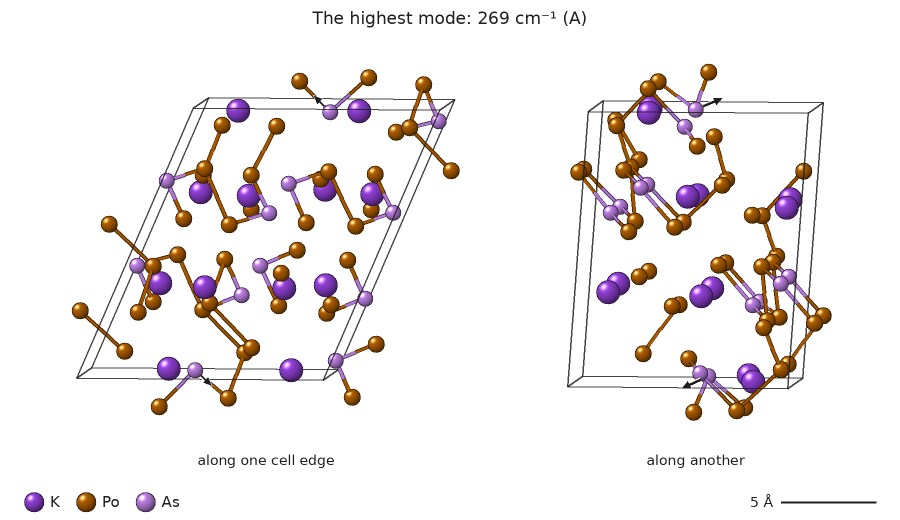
The highest mode of polymorph S8 of KAsPo3, at 269 cm⁻¹ (A). Its kinetic energy and motion: As 99%; stretches As–As. The arrows give the atoms' displacements, much enlarged and seen along two edges of the cell. Those under 15% of the largest are left out.

### Convergence and error bars

To test the settings, a mode was frozen in, by 0.03 Å for the atom that moves most, in both senses. The table has its normal coordinate Q in Å √amu, and the returned forces projected on it, in eV/(Å √amu). The frequency is 521.47 times the root of (F₋ − F₊)/2Q.

| Mode | k-mesh | Cutoff (eV) | Q | F₊ | F₋ | cm⁻¹ |
| --- | --- | --- | --- | --- | --- | --- |
| 11 cm⁻¹ (A) | 3×3×3 | 500 | 1.68852 | -0.000655 | 0.000771 | 10.72 |
| 11 cm⁻¹ (A) | 5×5×4 | 500 | 1.68852 | -0.000557 | 0.000981 | 11.13 |
| 11 cm⁻¹ (A) | 3×3×3 | 650 | 1.68852 | -0.000652 | 0.000775 | 10.72 |
| 269 cm⁻¹ (A) | 3×3×3 | 500 | 0.36615 | -0.108208 | 0.088035 | 269.95 |
| 269 cm⁻¹ (A) | 5×5×4 | 500 | 0.36615 | -0.107693 | 0.088505 | 269.92 |
| 269 cm⁻¹ (A) | 3×3×3 | 650 | 0.36615 | -0.108222 | 0.088015 | 269.95 |

So the mode at 11 cm⁻¹ (A) moves by 0.41 for the finer mesh, 0.00 for the higher cutoff, 0.02 for freezing the mode in place of single atoms and 0.02 for the noise in the force constants, which add in quadrature to ±0.5 cm⁻¹.

So the mode at 269 cm⁻¹ (A) moves by 0.03 for the finer mesh, 0.00 for the higher cutoff, 0.88 for freezing the mode in place of single atoms and 0.01 for the noise in the force constants, which add in quadrature to ±0.9 cm⁻¹.

The error bars are numerical, and rounded up. They leave out the functional's own error, which is usually the larger, and all effects of temperature.

### Against the learned potential

The search kept no frequencies for this cell, so they can't be compared.


```
Our DFT code, r²SCAN+rVV10, a relaxation of the cell and the atoms: 60 atoms (P1 at rest), 3×3×3 k-points, 500 eV, 11.3 min on one NVIDIA GB200 GPU
Our DFT code, r²SCAN+rVV10, the forces and stress at rest: 60 atoms (P1 at rest), 3×3×3 k-points, 500 eV, 24 s on one NVIDIA GB200 GPU
Our DFT code, r²SCAN+rVV10, the forces of a displaced cell: 60 atoms (P1 at rest), 3×3×3 k-points, 500 eV, 22 s (median of 360 runs) on one NVIDIA GB200 GPU
Our DFT code, r²SCAN+rVV10, the forces of a frozen mode: 60 atoms (P1 at rest), 3×3×3 k-points, 500 eV, 22 s (median of 4 runs) on one NVIDIA GB200 GPU
Our DFT code, r²SCAN+rVV10, the forces of a frozen mode: 60 atoms (P1 at rest), 5×5×4 k-points, 500 eV, 66 s (median of 4 runs) on one NVIDIA GB200 GPU
Our DFT code, r²SCAN+rVV10, the forces of a frozen mode: 60 atoms (P1 at rest), 3×3×3 k-points, 650 eV, 33 s (median of 4 runs) on one NVIDIA GB200 GPU
```

### Limits

Only Γ was calculated, so these modes say nothing of distortions that enlarge the cell. They are harmonic, at 0 K.

## Isotope shifts of the vibrations: polymorph S8 of KAsPo3

The modes are from r²SCAN+rVV10, in our DFT code. The log of the vibrations tells of the occupations.

Changing an isotope changes the masses and leaves the force constants alone, so the shifts show which atoms each line belongs to. The dynamical matrix was built again from the force constants that were calculated for the vibrations at Γ, with each of the elements below in turn given another mass, and modes were paired by the overlap of their eigenvectors. A star marks a pair whose squared overlap is under 0.7, where the new mass mixes neighbouring modes and the shift means little. The masses are physical constants.

| Element | Usual mass (amu) | Substituted mass (amu) |
| --- | --- | --- |
| K | 39.098 | 40.962 |

| cm⁻¹ | Symmetry | K's share (%), and shift with ⁴¹K (cm⁻¹) |
| --- | --- | --- |
| 10.7 | A | 5, -0.01 |
| 11.6 | A | 6, -0.02 |
| 13.7 | A | 6, -0.02 |
| 15.9 | A | 7, -0.03 |
| 17.5 | A | 10, -0.04 |
| 18.9 | A | 6, -0.03 |
| 19.5 | A | 6, -0.03 |
| 20.4 | A | 6, -0.03 |
| 21.2 | A | 8, -0.04 |
| 21.6 | A | 10, -0.05 |
| 22.5 | A | 8, -0.04 |
| 23.3 | A | 4, -0.03 |
| 24.2 | A | 6, -0.04 |
| 24.4 | A | 7, -0.04 |
| 25.3 | A | 5, -0.03 |
| 25.5 | A | 8, -0.05 |
| 26.5 | A | 7, -0.05 |
| 26.8 | A | 5, -0.03 |
| 27.4 | A | 6, -0.04 |
| 28.0 | A | 5, -0.04 |
| 29.1 | A | 4, -0.03 |
| 30.1 | A | 5, -0.03 |
| 31.1 | A | 7, -0.05 |
| 31.8 | A | 6, -0.05 |
| 32.8 | A | 8, -0.06 |
| 34.1 | A | 8, -0.06 |
| 34.5 | A | 5, -0.04 |
| 35.0 | A | 8, -0.07 |
| 35.8 | A | 7, -0.06 |
| 36.8 | A | 11, -0.09 |
| 37.1 | A | 8, -0.07 |
| 37.4 | A | 8, -0.07 |
| 38.1 | A | 7, -0.06 |
| 39.5 | A | 5, -0.05 |
| 40.5 | A | 5, -0.05 |
| 41.2 | A | 6, -0.06 |
| 41.7 | A | 5, -0.05 |
| 42.4 | A | 5, -0.05 |
| 43.0 | A | 7, -0.07 |
| 43.3 | A | 7, -0.07 |
| 43.8 | A | 5, -0.05 |
| 44.3 | A | 9, -0.09 |
| 45.3 | A | 6, -0.07 |
| 45.4 | A | 5, -0.05 |
| 46.0 | A | 5, -0.06 |
| 46.5 | A | 7, -0.08 |
| 47.2 | A | 8, -0.10 |
| 47.8 | A | 5, -0.06 |
| 48.6 | A | 7, -0.08 |
| 49.0 | A | 7, -0.08 |
| 49.8 | A | 7, -0.08 |
| 50.1 | A | 5, -0.05 |
| 51.2 | A | 6, -0.07 |
| 51.8 | A | 4, -0.05 |
| 52.0 | A | 7, -0.08 |
| 52.7 | A | 8, -0.09 |
| 53.3 | A | 4, -0.05 |
| 54.2 | A | 5, -0.06 |
| 54.5 | A | 6, -0.08 |
| 55.4 | A | 4, -0.06 |
| 55.5 | A | 4, -0.05 |
| 56.4 | A | 7, -0.10 |
| 56.9 | A | 5, -0.07 |
| 58.3 | A | 6, -0.09 |
| 58.6 | A | 3, -0.05 |
| 58.9 | A | 8, -0.12 |
| 59.2 | A | 5, -0.07 |
| 59.8 | A | 4, -0.06 |
| 60.3 | A | 5, -0.08 |
| 61.0 | A | 7, -0.10 |
| 61.2 | A | 5, -0.07 |
| 61.8 | A | 6, -0.09 |
| 61.9 | A | 8, -0.12 |
| 62.1 | A | 4, -0.06 |
| 62.7 | A | 5, -0.08 |
| 64.1 | A | 8, -0.12 |
| 64.3 | A | 5, -0.07 |
| 64.7 | A | 12, -0.19 |
| 64.8 | A | 5, -0.07 |
| 65.5 | A | 4, -0.06 |
| 65.9 | A | 9, -0.14 |
| 66.4 | A | 7, -0.11 |
| 66.7 | A | 10, -0.17 |
| 67.3 | A | 6, -0.09 |
| 68.6 | A | 9, -0.17 |
| 68.7 | A | 4, -0.06 |
| 69.5 | A | 10, -0.17 |
| 70.3 | A | 8, -0.13 |
| 70.7 | A | 12, -0.21 |
| 71.3 | A | 13, -0.22 |
| 71.9 | A | 11, -0.19 |
| 72.1 | A | 15, -0.28 |
| 73.1 | A | 12, -0.22 |
| 74.0 | A | 26, -0.47 |
| 74.7 | A | 22, -0.42 |
| 75.2 | A | 22, -0.44 |
| 75.7 | A | 26, -0.40 |
| 76.0 | A | 28, -0.49 |
| 77.6 | A | 25, -0.46 |
| 78.3 | A | 12, -0.29* |
| 78.6 | A | 31, -0.63 |
| 79.0 | A | 34, -0.61 |
| 79.4 | A | 17, -0.33 |
| 80.1 | A | 17, -0.33* |
| 80.3 | A | 31, -0.63* |
| 80.9 | A | 30, -0.42 |
| 81.4 | A | 16, -0.24* |
| 81.6 | A | 27, -0.63* |
| 82.7 | A | 32, -0.63 |
| 83.2 | A | 22, -0.45 |
| 83.9 | A | 36, -0.59 |
| 84.5 | A | 23, -0.43 |
| 85.7 | A | 38, -0.65 |
| 85.9 | A | 26, -0.64 |
| 87.0 | A | 45, -0.82 |
| 87.4 | A | 36, -0.65 |
| 89.4 | A | 22, -0.39 |
| 89.6 | A | 49, -1.01 |
| 90.4 | A | 38, -0.75 |
| 91.2 | A | 45, -0.99 |
| 91.8 | A | 35, -0.67 |
| 93.2 | A | 20, -0.38 |
| 93.8 | A | 21, -0.43 |
| 103.7 | A | 84, -1.98 |
| 105.8 | A | 83, -1.99 |
| 109.7 | A | 82, -2.06 |
| 110.7 | A | 84, -2.13 |
| 111.4 | A | 85, -2.17 |
| 112.3 | A | 86, -2.20 |
| 113.1 | A | 83, -2.14 |
| 114.9 | A | 91, -2.40 |
| 116.0 | A | 87, -2.32 |
| 118.5 | A | 87, -2.38 |
| 119.1 | A | 88, -2.41 |
| 119.6 | A | 88, -2.42 |
| 120.8 | A | 88, -2.43 |
| 121.6 | A | 88, -2.45 |
| 122.9 | A | 87, -2.46 |
| 124.7 | A | 88, -2.53 |
| 124.8 | A | 89, -2.52 |
| 126.1 | A | 88, -2.55 |
| 128.4 | A | 87, -2.56 |
| 132.4 | A | 90, -2.73 |
| 134.4 | A | 88, -2.73 |
| 137.3 | A | 90, -2.84 |
| 139.0 | A | 89, -2.86 |
| 146.0 | A | 72, -2.68 |
| 147.5 | A | 4, -0.11 |
| 148.8 | A | 9, -0.19 |
| 149.8 | A | 7, -0.15 |
| 150.8 | A | 4, -0.09 |
| 152.7 | A | 1, -0.04 |
| 159.0 | A | 1, -0.02 |
| 159.9 | A | 1, -0.03 |
| 160.7 | A | 1, -0.03 |
| 161.6 | A | 1, -0.02 |
| 162.9 | A | 1, -0.02 |
| 163.5 | A | 2, -0.05 |
| 165.3 | A | 2, -0.06 |
| 179.8 | A | 2, -0.07 |
| 186.4 | A | 2, -0.07 |
| 188.0 | A | 0, -0.02 |
| 188.5 | A | 0, -0.02 |
| 189.5 | A | 1, -0.03 |
| 190.4 | A | 1, -0.03 |
| 190.9 | A | 1, -0.03 |
| 191.8 | A | 1, -0.02 |
| 192.5 | A | 0, -0.02 |
| 192.8 | A | 0, -0.02 |
| 194.2 | A | 0, -0.01 |
| 196.2 | A | 0, -0.01 |
| 240.6 | A | 0, 0.00 |
| 242.1 | A | 0, 0.00 |
| 243.8 | A | 0, 0.00 |
| 244.2 | A | 0, 0.00 |
| 246.8 | A | 0, 0.00 |
| 269.1 | A | 1, -0.05 |

For a small change of mass, or a mode that the element dominates, and unless the mode mixes with a near one of its own symmetry, a shift is close to ω[√(1 − s(1 − m/m′)) − 1], where m and m′ are the two masses and s is the element's share of the kinetic energy. That is exact for a diatomic molecule, and for any mode to first order in the change of mass. For the mode at 139 cm⁻¹ (A) with ⁴¹K that is 139.0 × [√(1 − 0.894 × 0.0455) − 1] = -2.86 cm⁻¹, against -2.86 from the whole matrix. The shifts are harmonic, and leave out the change of volume and the disorder of a mixture of isotopes.

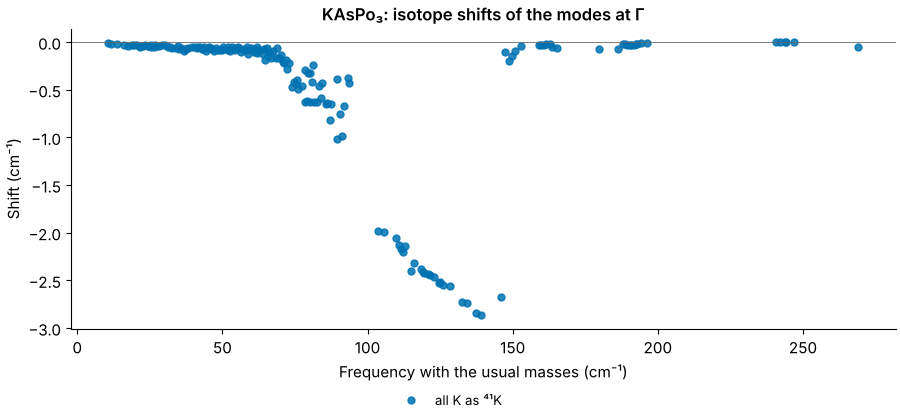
How far each real mode at Γ of polymorph S8 of KAsPo3 moves when all atoms of one element are given another isotope's mass.

## Powder patterns and thermal motion of polymorph S8

DFT here is VASP in r²SCAN+rVV10.

The potential here is PET-MAD (pet-mad-s v1.6.0), an open one that learned r²SCAN and covers these elements. It has no spin–orbit coupling, and no bar covers that. Po is given a mass of 208.98, and the heat and damage of radioactive decay are left out.

A powder pattern is how a laboratory would recognise the phase. The lines' places follow from the cell by Bragg's law, λ = 2d sin θ, and their strengths from the structure factor F = Σ f·exp(−2π² g·U·g)·exp(2πi g·r), summed over the atoms. Here g is the reciprocal vector of length 1/d, r an atom's place, U its tensor of mean square displacements, and f its scattering strength. For X-rays f starts at the atomic number and falls with sin θ/λ, and for neutrons it's a fixed length, which doesn't grow with the atomic number. Both come from standard tables for neutral, natural atoms. The wavelength is set to λ = 1.5406 Å (copper Kα₁) throughout.

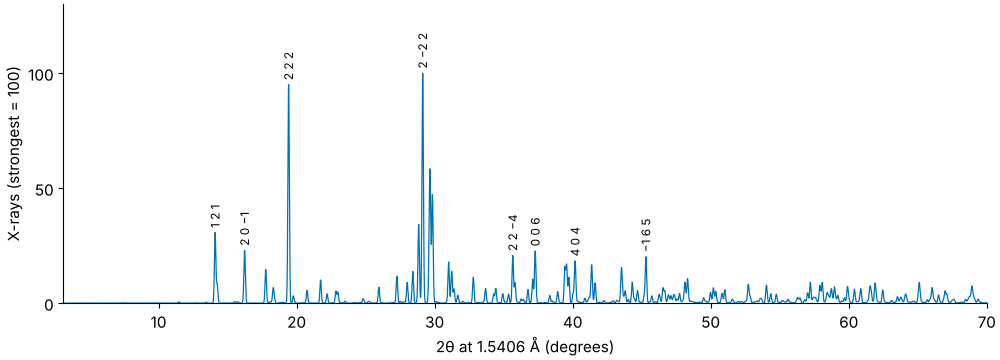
The calculated powder pattern of S8, for X-rays. Lines are given a full width of 0.12°, and some strong peaks are labelled, in the conventional cell of S8, by the reflection that adds the most at their top.

### Polymorph S8

DFT's static cell, in P1, has a = 11.897, b = 13.423 and c = 15.852 Å, with α = 65.8°, β = 86.7° and γ = 78.8°. No thermal expansion could be calculated for it, so that cell is used, and a warm sample's lines would shift.

Its harmonic phonons in PET-MAD aren't all real as interpolated, so no thermal factors are applied, and the lines at high angles are too strong.

#### The strongest X-ray line, worked through

For 2 2 2, d = 4.5669 Å, so 2θ = 19.42° and sin θ/λ = 0.1095 per Å. Each element's sum is over its atoms in the calculated cell of 60, and holds their phases.

| Element | f (electrons) | Sum, real part | Imaginary part |
| --- | --- | --- | --- |
| K | 16.45 | 6.376 | 1.356 |
| As | 30.09 | 9.960 | 1.970 |
| Po | 78.58 | −32.160 | −6.478 |

Adding f times each sum gives |F| = 2165.3 electrons. The line's strength is |F|² times the number of equivalent reflections, 2, times the Lorentz and polarisation factor (1 + cos²2θ)/(sin²θ·cos θ) = 67.4.

#### Lines

From 2θ = 3.1° to 70°, 163 distinct reflections reach 1% of the strongest for X-rays. These are the 150 strongest. Reflections that overlap are listed apart.

| h k l | d (Å) | 2θ (°) | Equivalents | X-ray F (electrons) | X-ray strength (strongest = 100) |
| --- | --- | --- | --- | --- | --- |
| 1 2 1 | 6.2774 | 14.10 | 2 | 885.2 | 32.2 |
| 1 0 −2 | 6.2127 | 14.24 | 2 | 456.7 | 8.4 |
| 2 0 −1 | 5.4559 | 16.23 | 2 | 885.6 | 24.2 |
| −1 2 2 | 4.9894 | 17.76 | 2 | 774.9 | 15.4 |
| 0 2 3 | 4.8426 | 18.31 | 2 | 522.9 | 6.6 |
| 0 0 3 | 4.8198 | 18.39 | 2 | 257.0 | 1.6 |
| 2 2 2 | 4.5669 | 19.42 | 2 | 2165.3 | 100.0 |
| 2 0 2 | 4.4880 | 19.77 | 2 | 402.2 | 3.3 |
| 1 −2 1 | 4.2753 | 20.76 | 2 | 559.5 | 5.8 |
| 2 2 −1 | 4.0849 | 21.74 | 2 | 790.9 | 10.6 |
| −2 2 1 | 3.9993 | 22.21 | 2 | 509.5 | 4.2 |
| 3 0 0 | 3.8894 | 22.85 | 2 | 592.9 | 5.4 |
| 1 2 −2 | 3.8660 | 22.99 | 2 | 559.3 | 4.7 |
| 3 2 0 | 3.5858 | 24.81 | 2 | 372.3 | 1.8 |
| 1 0 4 | 3.4298 | 25.96 | 2 | 789.4 | 7.3 |
| 1 4 1 | 3.2685 | 27.26 | 2 | 1076.9 | 12.2 |
| 0 2 −3 | 3.1828 | 28.01 | 2 | 974.6 | 9.4 |
| 2 4 2 | 3.1387 | 28.41 | 2 | 1227.0 | 14.5 |
| −2 2 4 | 3.0931 | 28.84 | 2 | 1964.8 | 36.0 |
| 3 0 −3 | 3.0629 | 29.13 | 2 | 1919.0 | 33.6 |
| 2 −2 2 | 3.0626 | 29.13 | 2 | 2798.2 | 71.4 |
| 1 4 4 | 3.0133 | 29.62 | 2 | 1669.8 | 24.5 |
| 0 4 0 | 3.0079 | 29.68 | 2 | 2264.7 | 44.9 |
| 3 0 3 | 2.9920 | 29.84 | 2 | 1395.6 | 16.9 |
| −1 2 5 | 2.9918 | 29.84 | 2 | 1930.7 | 32.3 |
| 4 2 1 | 2.8815 | 31.01 | 2 | 1535.1 | 18.8 |
| −3 2 3 | 2.8612 | 31.24 | 2 | 1324.9 | 13.8 |
| 4 0 1 | 2.8463 | 31.40 | 2 | 902.8 | 6.3 |
| 1 0 −5 | 2.8228 | 31.67 | 2 | 640.9 | 3.1 |
| 3 4 3 | 2.7294 | 32.79 | 2 | 513.1 | 1.9 |
| 4 0 −2 | 2.7279 | 32.80 | 2 | 1165.5 | 9.6 |
| 2 4 −1 | 2.6582 | 33.69 | 2 | 980.0 | 6.4 |
| 3 2 −3 | 2.6145 | 34.27 | 2 | 789.4 | 4.0 |
| 2 4 5 | 2.6030 | 34.43 | 2 | 1022.4 | 6.6 |
| 2 0 5 | 2.5667 | 34.93 | 2 | 788.5 | 3.8 |
| 1 −2 4 | 2.5372 | 35.35 | 2 | 823.4 | 4.1 |
| 2 2 −4 | 2.5157 | 35.66 | 2 | 1913.1 | 21.6 |
| 4 2 −2 | 2.5046 | 35.82 | 2 | 1255.4 | 9.2 |
| 1 4 −2 | 2.4756 | 36.26 | 2 | 546.6 | 1.7 |
| −4 2 2 | 2.4648 | 36.42 | 2 | 538.7 | 1.6 |
| 4 2 4 | 2.4430 | 36.76 | 2 | 1048.2 | 6.1 |
| 0 4 6 | 2.4213 | 37.10 | 2 | 1411.8 | 10.8 |
| 0 0 6 | 2.4099 | 37.28 | 2 | 2061.4 | 22.7 |
| 4 4 1 | 2.4063 | 37.34 | 2 | 626.0 | 2.1 |
| 4 −2 1 | 2.3460 | 38.34 | 2 | 821.4 | 3.4 |
| 5 0 −1 | 2.3126 | 38.91 | 2 | 1015.9 | 5.0 |
| 4 4 4 | 2.2834 | 39.43 | 2 | 1832.8 | 15.8 |
| −3 4 3 | 2.2764 | 39.56 | 2 | 1873.2 | 16.4 |
| 1 2 −5 | 2.2673 | 39.72 | 2 | 1561.4 | 11.3 |
| 5 2 −1 | 2.2510 | 40.02 | 2 | 934.1 | 4.0 |
| 4 0 4 | 2.2440 | 40.15 | 2 | 1558.5 | 11.0 |
| 3 2 6 | 2.2417 | 40.20 | 2 | 1486.4 | 10.0 |
| 1 6 4 | 2.2055 | 40.88 | 2 | 630.6 | 1.7 |
| 3 −4 0 | 2.1897 | 41.19 | 2 | 735.9 | 2.3 |
| 3 4 6 | 2.1829 | 41.33 | 2 | 763.6 | 2.5 |
| 2 6 2 | 2.1804 | 41.38 | 2 | 1906.6 | 15.4 |
| 1 4 7 | 2.1680 | 41.62 | 2 | 1476.1 | 9.1 |
| 4 0 −5 | 2.0788 | 43.50 | 2 | 999.4 | 3.8 |
| −5 2 1 | 2.0767 | 43.55 | 2 | 1858.8 | 13.1 |
| 3 0 −6 | 2.0709 | 43.67 | 2 | 793.9 | 2.4 |
| −1 6 2 | 2.0651 | 43.80 | 2 | 1182.1 | 5.2 |
| 2 −2 5 | 2.0550 | 44.03 | 2 | 601.9 | 1.3 |
| 4 4 −2 | 2.0424 | 44.31 | 2 | 1583.2 | 9.1 |
| 3 4 −3 | 2.0359 | 44.46 | 2 | 760.9 | 2.1 |
| 1 0 7 | 2.0257 | 44.70 | 2 | 1215.3 | 5.3 |
| 0 6 0 | 2.0053 | 45.18 | 2 | 875.3 | 2.7 |
| −1 6 5 | 2.0001 | 45.30 | 2 | 2138.7 | 15.8 |
| −4 4 2 | 1.9996 | 45.31 | 2 | 1206.9 | 5.0 |
| 5 0 −4 | 1.9824 | 45.73 | 2 | 970.9 | 3.2 |
| 6 2 0 | 1.9607 | 46.27 | 2 | 889.0 | 2.6 |
| 5 4 −1 | 1.9500 | 46.54 | 2 | 1332.5 | 5.8 |
| 6 0 0 | 1.9447 | 46.67 | 2 | 1110.5 | 4.0 |
| 5 2 5 | 1.9440 | 46.69 | 2 | 614.3 | 1.2 |
| 3 6 0 | 1.9356 | 46.90 | 2 | 811.9 | 2.1 |
| 2 4 −4 | 1.9330 | 46.97 | 2 | 837.8 | 2.2 |
| −1 2 8 | 1.9268 | 47.13 | 2 | 1015.0 | 3.3 |
| 4 6 4 | 1.9200 | 47.31 | 2 | 779.4 | 1.9 |
| −2 6 4 | 1.9171 | 47.38 | 2 | 848.3 | 2.2 |
| 5 4 5 | 1.9098 | 47.57 | 2 | 718.4 | 1.6 |
| 3 6 6 | 1.9035 | 47.74 | 2 | 1127.8 | 3.9 |
| 4 6 1 | 1.8890 | 48.13 | 2 | 1545.6 | 7.2 |
| 2 2 8 | 1.8822 | 48.32 | 2 | 1799.5 | 9.7 |
| −1 4 8 | 1.8804 | 48.37 | 2 | 821.5 | 2.0 |
| 4 −4 1 | 1.8405 | 49.48 | 2 | 902.0 | 2.3 |
| 4 2 7 | 1.8234 | 49.98 | 2 | 1236.3 | 4.2 |
| 6 4 3 | 1.8161 | 50.19 | 2 | 1564.7 | 6.7 |
| 1 −6 1 | 1.8104 | 50.36 | 2 | 1322.8 | 4.8 |
| 3 −4 3 | 1.7954 | 50.81 | 2 | 1038.4 | 2.9 |
| 6 0 3 | 1.7886 | 51.02 | 2 | 1489.5 | 5.9 |
| −5 4 1 | 1.7354 | 52.70 | 2 | 1378.3 | 4.7 |
| 2 6 8 | 1.7342 | 52.74 | 2 | 1347.0 | 4.4 |
| −6 2 3 | 1.7307 | 52.86 | 2 | 977.7 | 2.3 |
| 2 2 −7 | 1.7095 | 53.56 | 2 | 761.8 | 1.4 |
| 7 2 1 | 1.6959 | 54.03 | 2 | 1719.3 | 6.8 |
| −1 6 8 | 1.6866 | 54.35 | 2 | 1349.9 | 4.2 |
| 1 8 4 | 1.6753 | 54.75 | 2 | 1331.8 | 4.0 |
| 7 0 1 | 1.6514 | 55.61 | 2 | 864.6 | 1.6 |
| 4 6 −2 | 1.6324 | 56.31 | 2 | 787.5 | 1.3 |
| 2 −4 5 | 1.6285 | 56.46 | 2 | 986.8 | 2.0 |
| 6 4 6 | 1.6193 | 56.81 | 2 | 797.1 | 1.3 |
| 5 6 −1 | 1.6140 | 57.01 | 2 | 787.8 | 1.3 |
| 7 4 1 | 1.6137 | 57.02 | 2 | 831.3 | 1.4 |
| 2 −6 2 | 1.6089 | 57.21 | 2 | 1646.1 | 5.5 |
| 6 2 6 | 1.6086 | 57.22 | 2 | 1375.6 | 3.8 |
| 0 8 6 | 1.6013 | 57.51 | 2 | 970.0 | 1.9 |
| 0 4 −6 | 1.5914 | 57.90 | 2 | 1908.6 | 7.2 |
| −5 2 7 | 1.5874 | 58.06 | 2 | 1674.5 | 5.5 |
| 3 8 6 | 1.5864 | 58.10 | 2 | 1430.0 | 4.0 |
| 1 4 10 | 1.5783 | 58.43 | 2 | 1451.0 | 4.1 |
| 1 8 7 | 1.5755 | 58.54 | 2 | 1115.7 | 2.4 |
| 6 4 −3 | 1.5712 | 58.72 | 2 | 1413.8 | 3.8 |
| −3 2 9 | 1.5707 | 58.74 | 2 | 816.2 | 1.3 |
| 4 8 4 | 1.5693 | 58.79 | 2 | 936.6 | 1.7 |
| 5 0 −7 | 1.5655 | 58.95 | 2 | 1566.9 | 4.7 |
| 1 2 −8 | 1.5651 | 58.97 | 2 | 1074.2 | 2.2 |
| 5 −2 5 | 1.5593 | 59.21 | 2 | 1345.3 | 3.4 |
| 1 2 10 | 1.5480 | 59.69 | 2 | 940.8 | 1.6 |
| −3 4 9 | 1.5429 | 59.90 | 2 | 1975.1 | 7.2 |
| −7 2 2 | 1.5408 | 59.99 | 2 | 1068.0 | 2.1 |
| 4 −4 4 | 1.5313 | 60.40 | 2 | 1650.2 | 4.9 |
| 6 6 6 | 1.5223 | 60.80 | 2 | 895.1 | 1.4 |
| 2 6 −4 | 1.5205 | 60.88 | 2 | 1859.5 | 6.1 |
| 1 6 10 | 1.5061 | 61.52 | 2 | 904.8 | 1.4 |
| 7 −2 1 | 1.5060 | 61.53 | 2 | 1136.0 | 2.2 |
| −5 4 7 | 1.5059 | 61.53 | 2 | 1209.1 | 2.5 |
| 0 8 0 | 1.5040 | 61.62 | 2 | 1678.9 | 4.9 |
| 5 6 8 | 1.4979 | 61.89 | 2 | 1336.2 | 3.0 |
| 3 0 −9 | 1.4976 | 61.91 | 2 | 1779.7 | 5.4 |
| 2 −2 8 | 1.4857 | 62.46 | 2 | 1841.6 | 5.7 |
| 8 2 −1 | 1.4633 | 63.53 | 2 | 1219.8 | 2.4 |
| 7 0 −5 | 1.4594 | 63.72 | 2 | 895.9 | 1.3 |
| 2 8 −1 | 1.4579 | 63.79 | 2 | 1026.7 | 1.7 |
| 5 2 −7 | 1.4517 | 64.09 | 2 | 1314.4 | 2.7 |
| 7 6 1 | 1.4501 | 64.18 | 2 | 997.4 | 1.6 |
| −5 6 1 | 1.4323 | 65.07 | 2 | 1460.6 | 3.3 |
| −7 2 5 | 1.4320 | 65.09 | 2 | 1387.7 | 2.9 |
| 4 4 10 | 1.4312 | 65.13 | 2 | 1241.4 | 2.4 |
| 1 0 10 | 1.4308 | 65.15 | 2 | 1055.9 | 1.7 |
| −3 8 3 | 1.4136 | 66.04 | 2 | 2035.9 | 6.1 |
| 7 2 −5 | 1.4049 | 66.50 | 2 | 1517.9 | 3.4 |
| 4 6 10 | 1.3980 | 66.87 | 2 | 943.3 | 1.3 |
| −1 2 11 | 1.3960 | 66.98 | 2 | 1817.7 | 4.7 |
| 6 8 3 | 1.3937 | 67.11 | 2 | 1435.5 | 2.9 |
| 1 8 −2 | 1.3848 | 67.60 | 2 | 959.1 | 1.3 |
| 6 8 6 | 1.3647 | 68.73 | 2 | 1127.8 | 1.7 |
| −1 6 11 | 1.3618 | 68.89 | 2 | 1608.3 | 3.5 |
| 8 2 5 | 1.3616 | 68.90 | 2 | 1287.1 | 2.2 |
| −5 6 7 | 1.3605 | 68.97 | 2 | 1562.0 | 3.3 |
| 3 2 −9 | 1.3588 | 69.07 | 2 | 1232.0 | 2.0 |
| 6 4 9 | 1.3538 | 69.36 | 2 | 1103.8 | 1.6 |

### Limits

Texture, absorption, anomalous scattering and diffuse scattering are left out. The peaks' angles have no error bar, since PET-MAD's relaxed structure is too far from DFT's for their lines to be compared. No thermal factors or expansion could be calculated for S8, since too many of its interpolated phonons in PET-MAD are imaginary. No neutron scattering length is tabulated for Po in pymatgen, so there is no neutron pattern.

## Optical properties of KAsPo3 in polymorph S8

It is one ordered structure, in space group P1.

#### Set-up

The cell has 60 atoms, and these vectors in Å, which fix the axes x, y and z and all fractional coordinates: a₁ = (11.8971, 0.0000, 0.0000); a₂ = (2.6012, 13.1686, 0.0000); a₃ = (0.9172, 6.4325, 14.4595). The ground state is that of r²SCAN+rVV10 in VASP, at 600 eV on a 3×3×3 mesh, with 936 valence electrons.

```
       N       E                     dE             d eps       ncg     rms          rms(c)
DAV:   1    -0.240562210656E+04   -0.24056E+04   -0.27771E+01 20385   0.237E+01    0.501E+00
DAV:   2    -0.240504266732E+04    0.57944E+00   -0.38532E+00 21360   0.102E+01    0.303E+00
DAV:   3    -0.240495900643E+04    0.83661E-01   -0.73412E-01 22380   0.343E+00    0.204E+00
DAV:   4    -0.240495404686E+04    0.49596E-02   -0.16775E-01 21630   0.183E+00    0.588E-01
DAV:   5    -0.240495144385E+04    0.26030E-02   -0.36660E-02 23400   0.975E-01    0.560E-01
DAV:   6    -0.240495210790E+04   -0.66405E-03   -0.83959E-03 23295   0.347E-01    0.513E-01
DAV:   7    -0.240495221503E+04   -0.10713E-03   -0.83729E-04 22035   0.115E-01    0.581E-01
DAV:   8    -0.240495220130E+04    0.13725E-04   -0.15013E-03 22155   0.482E-01    0.845E-02
DAV:   9    -0.240495222592E+04   -0.24616E-04   -0.66587E-04 20955   0.159E-01    0.863E-02
DAV:  10    -0.240495219903E+04    0.26890E-04   -0.57095E-05 11130   0.781E-02    0.627E-02
DAV:  11    -0.240495218299E+04    0.16042E-04   -0.90690E-05 14115   0.108E-01
   1 F= -.24049522E+04 E0= -.24049194E+04  d E =-.654959E-01
```

Its density was then held while many empty bands were found on other meshes. ε₂ is the sum of the squared dipoles of all the vertical transitions at each energy, broadened by Gaussians of 0.2 eV, and ε₁ follows from it by the Kramers–Kronig relation. This treats electrons and holes as independent, so it has no excitons, no local fields and no transitions that need a phonon. These are the optical run's main settings.

```
ENCUT = 600
NBANDS = 1077
ISMEAR = 0
SIGMA = 0.2
METAGGA = R2SCAN
LUSE_VDW = True
BPARAM = 11.95
CPARAM = 0.0093
ICHARG = 11
LOPTICS = True
OMEGAMAX = 120
NEDOS = 12001
CSHIFT = 0.01
```

#### Convergence

Bands cross the Fermi level, so there is no gap, and the free electrons screen light with a plasma energy ωp, which their velocities at the Fermi level set. The run has no spin. Magnetic order or a larger cell, which it doesn't allow, could open a gap. A run is complete up to its top band's lowest level, measured from the Fermi level, and VASP rounds the number of bands up to suit its processors.

On the 2×2×2 mesh VASP gives this tensor of ωp², in eV²:

```
 plasma frequency squared (from intraband transitions)
       0.000       0.000      -0.000
       0.000       0.000       0.000
      -0.000       0.000       0.000
```

On the 3×2×2 mesh VASP gives this tensor of ωp², in eV²:

```
 plasma frequency squared (from intraband transitions)
       9.677      -6.240     -13.230
      -6.240       4.457       7.836
     -13.230       7.836      19.591
```

On the 3×3×2 mesh VASP gives this tensor of ωp², in eV²:

```
 plasma frequency squared (from intraband transitions)
       9.767      -6.335     -13.424
      -6.335       4.450       8.250
     -13.424       8.250      19.306
```

| Mesh | Distinct points | Bands | Complete to (eV) | ωp² along x (eV²) | Along y | Along z |
| --- | --- | --- | --- | --- | --- | --- |
| 2×2×2 | 8 | 1080 | 20.72 | 0.00 | 0.00 | 0.00 |
| 3×2×2 | 8 | 1080 | 20.78 | 9.68 | 4.46 | 19.59 |
| 3×3×2 | 10 | 1080 | 20.71 | 9.77 | 4.45 | 19.31 |

A metal's sums are rough, so the meshes are averaged. Symmetry cancels the velocity at every point of the 2×2×2 mesh, so its ωp² is left out of the mean, and it takes the others'. The free electrons add −ωp² / (ω (ω + iγ)) to the tensor, with an assumed damping γ of 0.1 eV. VASP's mean ωp² is 11.208 eV², whose root is 3.35 eV. That is rough, and its filling is smeared by 0.2 eV. The calculation of the carriers, which interpolates the bands to a far denser mesh, gave principal plasma energies of 0.460, 0.646 and 5.166 eV. Those are used from here on, along their own axes: 0.460 eV along (0.58, 0.81, 0.08), 0.646 eV along (0.58, -0.48, 0.65) and 5.166 eV along (-0.57, 0.33, 0.75).

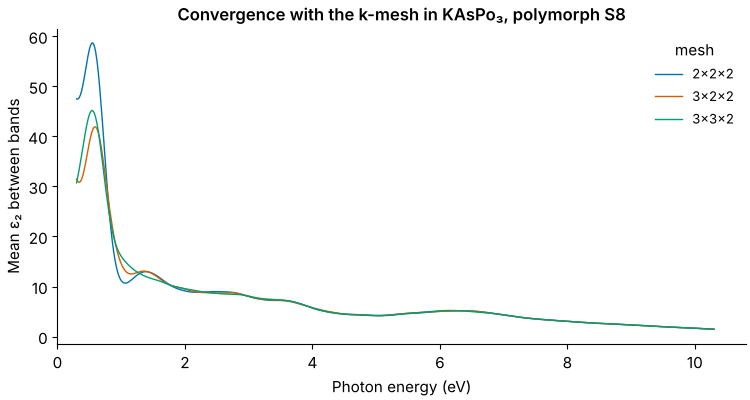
The mean ε₂ of transitions between bands on each k-mesh, as calculated, with no shift and no further smoothing.

#### The spectrum

 These are rows of VASP's imaginary part, every 0.1 eV and then every 0.5, on the 3×3×2 mesh, which has only the transitions between bands.

```
  frequency dependent IMAGINARY DIELECTRIC FUNCTION (independent particle, no local field effects) density-density
     E(ev)      X         Y         Z
    0.100000   12.260885    9.487960   27.169937
    0.200000   16.833441   17.693921   41.327998
    0.300000   15.353638   28.276533   48.492146
    0.400000   12.447035   42.614691   58.601599
    0.500000   10.009784   53.933549   69.098546
    0.600000    8.154756   53.749324   69.452916
    0.700000    6.824828   42.560106   57.021712
    0.800000    6.156490   29.335450   40.999137
    0.900000    6.174311   20.912360   29.983169
    1.000000    6.690428   17.096362   24.383017
    1.100000    7.468134   14.960612   21.042966
    1.200000    8.313658   13.125995   18.590252
    1.300000    9.005111   11.553129   17.010835
    1.400000    9.373330   10.325759   16.085743
    1.500000    9.454393    9.474818   15.558319
    1.600000    9.302912    8.858999   15.174704
    1.700000    8.949276    8.238823   14.710854
    1.800000    8.583501    7.591323   14.268876
    1.900000    8.413903    7.027949   13.978672
    2.000000    8.440323    6.585142   13.675594
    2.100000    8.492488    6.270626   13.222767
    2.200000    8.430913    6.115638   12.739899
    2.300000    8.296637    6.118274   12.320111
    2.400000    8.211704    6.239360   11.851976
    2.500000    8.197094    6.451521   11.253413
    2.600000    8.181045    6.752623   10.656307
    2.700000    8.115226    7.120369   10.213892
    2.800000    7.980442    7.488046    9.871594
    2.900000    7.731569    7.772224    9.464799
    3.000000    7.376548    7.919746    8.946345
    3.100000    7.044609    7.962643    8.417507
    3.200000    6.847093    7.967307    7.998394
    3.300000    6.780233    7.948154    7.722779
    3.400000    6.786844    7.893174    7.549998
    3.500000    6.798402    7.775513    7.429476
    3.600000    6.737511    7.541109    7.307130
    3.700000    6.548769    7.171950    7.110225
    3.800000    6.239567    6.708822    6.794190
    3.900000    5.872930    6.205914    6.398662
    4.000000    5.518569    5.723041    5.992801
    4.100000    5.208661    5.321776    5.579584
    4.200000    4.935579    5.057388    5.133651
    4.300000    4.677100    4.976557    4.684640
    4.400000    4.425903    5.063145    4.290933
    4.500000    4.228262    5.203258    3.989660
    4.600000    4.156459    5.267479    3.785760
    4.700000    4.208668    5.214736    3.648641
    4.800000    4.302161    5.087408    3.532285
    4.900000    4.367179    4.958918    3.410764
    5.000000    4.394116    4.903484    3.284492
    5.100000    4.430984    4.952310    3.167135
    5.200000    4.550143    5.078125    3.090986
    5.300000    4.765979    5.235684    3.082028
    5.400000    5.012096    5.385583    3.116954
    5.500000    5.223953    5.492421    3.158010
    5.600000    5.390911    5.547960    3.217351
    5.700000    5.530772    5.579369    3.333623
    5.800000    5.669006    5.610110    3.505760
    5.900000    5.822441    5.645617    3.681337
    6.000000    5.969260    5.678733    3.807749
    6.100000    6.067545    5.676187    3.883722
    6.200000    6.097165    5.607135    3.943983
    6.300000    6.053279    5.482170    3.996071
    6.400000    5.938257    5.342556    4.007183
    6.500000    5.786346    5.218561    3.959324
    6.600000    5.657093    5.098532    3.874019
    6.700000    5.578749    4.957310    3.783671
    6.800000    5.507478    4.797912    3.698972
    6.900000    5.360963    4.638593    3.601950
    7.000000    5.102292    4.488003    3.473270
    7.100000    4.787420    4.347562    3.317717
    7.200000    4.502072    4.213953    3.152970
    7.300000    4.271010    4.088292    2.993737
    7.400000    4.080220    3.982112    2.854990
    7.500000    3.931474    3.890762    2.741162
    7.600000    3.822720    3.784217    2.640775
    7.700000    3.735375    3.640627    2.553927
    7.800000    3.659573    3.474252    2.494613
    7.900000    3.586024    3.321190    2.458354
    8.000000    3.492521    3.199794    2.423594
    8.100000    3.373818    3.099270    2.378651
    8.200000    3.253348    3.005431    2.324784
    8.300000    3.150506    2.918998    2.270465
    8.400000    3.066544    2.846929    2.228093
    8.500000    2.999456    2.781257    2.197426
    8.600000    2.946104    2.703499    2.160945
    8.700000    2.893380    2.612343    2.107365
    8.800000    2.823285    2.522771    2.047791
    8.900000    2.727401    2.445743    2.000237
    9.000000    2.611709    2.377815    1.966692
    9.100000    2.489030    2.306853    1.938020
    9.200000    2.370695    2.227593    1.905870
    9.300000    2.265832    2.147506    1.858649
    9.400000    2.182691    2.076233    1.789423
    9.500000    2.122149    2.017178    1.713784
    9.600000    2.070753    1.969827    1.655605
    9.700000    2.012734    1.928946    1.615455
    9.800000    1.947948    1.881336    1.575169
    9.900000    1.883232    1.815931    1.524477
   10.000000    1.816945    1.738437    1.465402
   10.100000    1.745992    1.662489    1.402900
   10.200000    1.673083    1.591718    1.342997
   10.300000    1.600399    1.523631    1.290081
   10.500000    1.454500    1.408839    1.198270
   11.000000    1.153415    1.197979    1.023192
   11.500000    0.968456    0.975716    0.861921
   12.000000    0.804068    0.827412    0.711156
   12.500000    0.691191    0.706406    0.631505
   13.000000    0.613260    0.637556    0.557741
   13.500000    0.610895    0.573050    0.555352
   14.000000    0.610840    0.541880    0.568739
   14.500000    0.554809    0.524451    0.563800
   15.000000    0.511544    0.556230    0.556534
   15.500000    0.479995    0.519363    0.550006
   16.000000    0.439605    0.480641    0.539390
   16.500000    0.394634    0.407979    0.460776
   17.000000    0.340143    0.330336    0.363027
   17.500000    0.275813    0.258376    0.283688
   18.000000    0.234113    0.240481    0.239543
   18.500000    0.236238    0.265787    0.312399
   19.000000    0.293743    0.320681    0.359476
   19.500000    0.346229    0.402250    0.376690
   20.000000    0.390063    0.483988    0.422943
   20.500000    0.476393    0.488608    0.417773
```

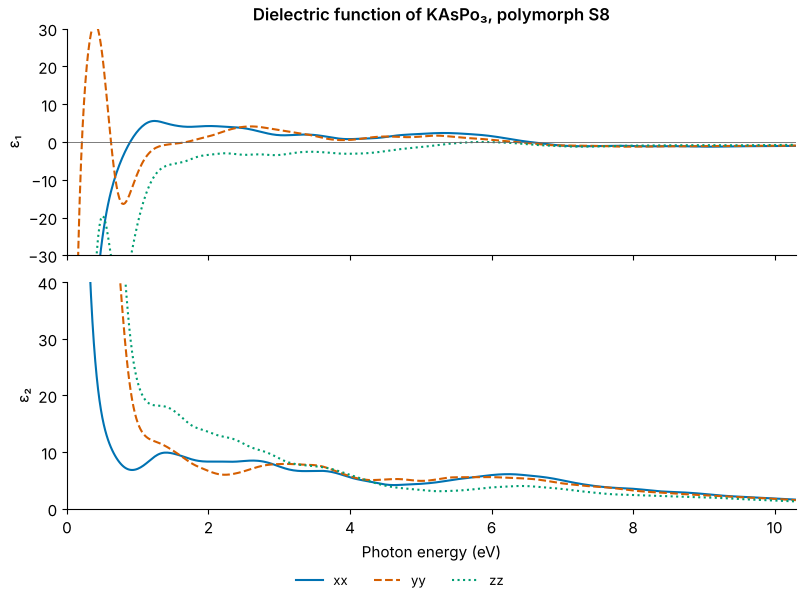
The real (top) and imaginary (bottom) diagonal parts of the dielectric tensor from independent transitions in r²SCAN+rVV10, with the free electrons' term. It is drawn from 0.1 eV, with the scales cut.

The table gives the tensor that results, in the axes above, each value as a mean over 0.02 eV. The complex index is n + ik = √ε, the absorption coefficient is α = 4πk/λ, and the reflectance face on is |(√ε − 1)/(√ε + 1)|². In the table n, k and α are those of the mean of the tensor's diagonal, and R is the mean over its three principal polarisations.

| Energy (eV) | ε₁ xx | ε₁ yy | ε₁ zz | ε₂ xx | ε₂ yy | ε₂ zz | n | k | α (1/µm) | R (%) |
| --- | --- | --- | --- | --- | --- | --- | --- | --- | --- | --- |
| 0.2 | -154.31 | -4.90 | -225.41 | 113.98 | 55.60 | 211.60 | 5.114 | 12.424 | 25.18 | 72.3 |
| 0.3 | -77.14 | 23.71 | -90.70 | 49.32 | 42.45 | 108.93 | 4.143 | 8.075 | 24.55 | 71.3 |
| 0.4 | -43.84 | 31.34 | -35.58 | 26.06 | 49.11 | 85.45 | 4.464 | 5.996 | 24.31 | 70.7 |
| 0.5 | -25.55 | 22.93 | -19.62 | 16.08 | 59.48 | 85.82 | 4.842 | 5.555 | 28.15 | 70.2 |
| 0.6 | -14.87 | 4.27 | -27.45 | 11.50 | 60.56 | 82.75 | 4.498 | 5.737 | 34.89 | 69.0 |
| 0.7 | -8.19 | -11.60 | -38.25 | 8.95 | 48.73 | 66.19 | 3.623 | 5.698 | 40.43 | 66.8 |
| 0.8 | -3.43 | -16.42 | -38.60 | 7.44 | 32.51 | 44.92 | 2.726 | 5.188 | 42.07 | 63.6 |
| 0.9 | 0.21 | -13.16 | -30.58 | 6.86 | 20.85 | 29.74 | 2.181 | 4.390 | 40.04 | 60.6 |
| 1.0 | 2.90 | -8.17 | -21.52 | 7.05 | 15.17 | 22.30 | 2.048 | 3.623 | 36.72 | 57.3 |
| 1.1 | 4.68 | -4.45 | -14.70 | 7.80 | 12.94 | 19.32 | 2.165 | 3.084 | 34.38 | 54.0 |
| 1.2 | 5.50 | -2.25 | -10.17 | 8.82 | 12.09 | 18.35 | 2.343 | 2.792 | 33.96 | 51.5 |
| 1.3 | 5.43 | -1.19 | -7.56 | 9.64 | 11.61 | 18.19 | 2.458 | 2.674 | 35.23 | 49.9 |
| 1.4 | 4.94 | -0.75 | -6.34 | 9.91 | 11.01 | 17.98 | 2.477 | 2.618 | 37.14 | 48.7 |
| 1.5 | 4.48 | -0.50 | -5.84 | 9.74 | 10.25 | 17.38 | 2.435 | 2.559 | 38.90 | 47.6 |
| 1.6 | 4.16 | -0.29 | -5.50 | 9.39 | 9.41 | 16.38 | 2.366 | 2.478 | 40.18 | 46.3 |
| 1.7 | 4.01 | 0.03 | -4.94 | 8.96 | 8.51 | 15.26 | 2.304 | 2.368 | 40.80 | 44.7 |
| 1.8 | 4.04 | 0.51 | -4.20 | 8.59 | 7.75 | 14.45 | 2.278 | 2.252 | 41.09 | 42.9 |
| 1.9 | 4.15 | 1.00 | -3.67 | 8.38 | 7.17 | 13.99 | 2.275 | 2.164 | 41.67 | 41.4 |
| 2.0 | 4.22 | 1.46 | -3.41 | 8.32 | 6.67 | 13.56 | 2.269 | 2.096 | 42.49 | 40.1 |
| 2.1 | 4.18 | 2.03 | -3.20 | 8.32 | 6.23 | 13.08 | 2.266 | 2.032 | 43.26 | 39.0 |
| 2.2 | 4.07 | 2.68 | -3.01 | 8.32 | 6.01 | 12.74 | 2.275 | 1.983 | 44.21 | 38.2 |
| 2.3 | 3.96 | 3.28 | -3.05 | 8.29 | 6.05 | 12.49 | 2.286 | 1.956 | 45.61 | 37.9 |
| 2.4 | 3.84 | 3.73 | -3.27 | 8.32 | 6.27 | 12.07 | 2.285 | 1.945 | 47.32 | 38.1 |
| 2.5 | 3.65 | 4.01 | -3.41 | 8.42 | 6.61 | 11.45 | 2.276 | 1.939 | 49.14 | 38.4 |
| 2.6 | 3.31 | 4.12 | -3.36 | 8.49 | 7.00 | 10.86 | 2.263 | 1.941 | 51.14 | 38.7 |
| 2.7 | 2.87 | 4.02 | -3.28 | 8.46 | 7.39 | 10.43 | 2.241 | 1.954 | 53.48 | 38.9 |
| 2.8 | 2.41 | 3.76 | -3.35 | 8.26 | 7.67 | 10.05 | 2.197 | 1.971 | 55.93 | 39.2 |
| 2.9 | 2.02 | 3.45 | -3.48 | 7.91 | 7.82 | 9.52 | 2.134 | 1.972 | 57.95 | 39.3 |
| 3.0 | 1.80 | 3.15 | -3.45 | 7.46 | 7.89 | 8.88 | 2.072 | 1.948 | 59.23 | 39.0 |
| 3.1 | 1.77 | 2.83 | -3.22 | 7.05 | 7.91 | 8.32 | 2.029 | 1.912 | 60.07 | 38.4 |
| 3.2 | 1.85 | 2.52 | -2.93 | 6.78 | 7.87 | 7.96 | 2.004 | 1.880 | 60.98 | 37.7 |
| 3.3 | 1.94 | 2.24 | -2.71 | 6.65 | 7.80 | 7.75 | 1.988 | 1.861 | 62.26 | 37.3 |
| 3.4 | 1.95 | 1.96 | -2.60 | 6.65 | 7.75 | 7.62 | 1.973 | 1.860 | 64.09 | 37.2 |
| 3.5 | 1.85 | 1.59 | -2.60 | 6.69 | 7.69 | 7.50 | 1.946 | 1.874 | 66.47 | 37.4 |
| 3.6 | 1.61 | 1.15 | -2.69 | 6.69 | 7.49 | 7.35 | 1.897 | 1.891 | 69.01 | 37.7 |
| 3.7 | 1.30 | 0.77 | -2.84 | 6.58 | 7.11 | 7.13 | 1.828 | 1.897 | 71.15 | 37.9 |
| 3.8 | 1.00 | 0.55 | -3.00 | 6.32 | 6.63 | 6.80 | 1.749 | 1.882 | 72.50 | 37.9 |
| 3.9 | 0.80 | 0.49 | -3.10 | 5.94 | 6.16 | 6.40 | 1.672 | 1.844 | 72.88 | 37.4 |
| 4.0 | 0.76 | 0.55 | -3.12 | 5.54 | 5.73 | 5.97 | 1.609 | 1.787 | 72.43 | 36.6 |
| 4.1 | 0.82 | 0.71 | -3.09 | 5.22 | 5.38 | 5.56 | 1.564 | 1.722 | 71.55 | 35.6 |
| 4.2 | 0.90 | 0.96 | -3.02 | 4.97 | 5.14 | 5.15 | 1.535 | 1.657 | 70.53 | 34.7 |
| 4.3 | 0.97 | 1.21 | -2.89 | 4.73 | 5.06 | 4.74 | 1.519 | 1.595 | 69.51 | 33.8 |
| 4.4 | 1.09 | 1.38 | -2.69 | 4.48 | 5.09 | 4.37 | 1.513 | 1.537 | 68.53 | 32.9 |
| 4.5 | 1.30 | 1.45 | -2.43 | 4.27 | 5.17 | 4.06 | 1.518 | 1.483 | 67.65 | 32.0 |
| 4.6 | 1.56 | 1.42 | -2.17 | 4.18 | 5.23 | 3.83 | 1.532 | 1.441 | 67.17 | 31.1 |
| 4.7 | 1.79 | 1.34 | -1.92 | 4.21 | 5.23 | 3.67 | 1.547 | 1.412 | 67.24 | 30.5 |
| 4.8 | 1.93 | 1.27 | -1.71 | 4.27 | 5.13 | 3.54 | 1.555 | 1.387 | 67.47 | 29.8 |
| 4.9 | 2.04 | 1.30 | -1.53 | 4.33 | 4.99 | 3.42 | 1.564 | 1.358 | 67.43 | 29.1 |
| 5.0 | 2.15 | 1.43 | -1.35 | 4.39 | 4.92 | 3.30 | 1.583 | 1.328 | 67.28 | 28.4 |
| 5.1 | 2.24 | 1.58 | -1.14 | 4.49 | 4.97 | 3.18 | 1.612 | 1.306 | 67.51 | 27.8 |
| 5.2 | 2.32 | 1.67 | -0.91 | 4.63 | 5.13 | 3.10 | 1.649 | 1.300 | 68.50 | 27.3 |
| 5.3 | 2.37 | 1.63 | -0.68 | 4.80 | 5.34 | 3.09 | 1.681 | 1.312 | 70.45 | 27.0 |
| 5.4 | 2.36 | 1.47 | -0.48 | 4.99 | 5.50 | 3.13 | 1.701 | 1.334 | 73.02 | 27.0 |
| 5.5 | 2.29 | 1.28 | -0.32 | 5.18 | 5.55 | 3.19 | 1.710 | 1.357 | 75.65 | 27.0 |
| 5.6 | 2.19 | 1.12 | -0.18 | 5.35 | 5.55 | 3.26 | 1.714 | 1.377 | 78.17 | 27.1 |
| 5.7 | 2.06 | 1.00 | -0.07 | 5.49 | 5.54 | 3.37 | 1.718 | 1.398 | 80.75 | 27.3 |
| 5.8 | 1.93 | 0.88 | 0.00 | 5.64 | 5.56 | 3.51 | 1.721 | 1.424 | 83.70 | 27.7 |
| 5.9 | 1.77 | 0.73 | 0.00 | 5.79 | 5.58 | 3.65 | 1.719 | 1.457 | 87.13 | 28.3 |
| 6.0 | 1.54 | 0.55 | -0.05 | 5.94 | 5.58 | 3.76 | 1.706 | 1.492 | 90.76 | 29.0 |
| 6.1 | 1.27 | 0.38 | -0.11 | 6.04 | 5.54 | 3.84 | 1.685 | 1.525 | 94.29 | 29.7 |
| 6.2 | 0.97 | 0.23 | -0.19 | 6.10 | 5.49 | 3.91 | 1.660 | 1.555 | 97.73 | 30.4 |
| 6.3 | 0.66 | 0.07 | -0.29 | 6.09 | 5.44 | 3.97 | 1.630 | 1.585 | 101.20 | 31.1 |
| 6.4 | 0.35 | -0.09 | -0.44 | 6.01 | 5.38 | 4.01 | 1.593 | 1.611 | 104.52 | 31.9 |
| 6.5 | 0.09 | -0.27 | -0.60 | 5.90 | 5.31 | 3.99 | 1.552 | 1.633 | 107.56 | 32.6 |
| 6.6 | -0.14 | -0.46 | -0.75 | 5.77 | 5.22 | 3.92 | 1.507 | 1.649 | 110.33 | 33.3 |
| 6.7 | -0.37 | -0.65 | -0.87 | 5.64 | 5.07 | 3.82 | 1.458 | 1.660 | 112.76 | 34.0 |
| 6.8 | -0.60 | -0.80 | -0.96 | 5.47 | 4.87 | 3.71 | 1.407 | 1.664 | 114.69 | 34.5 |
| 6.9 | -0.81 | -0.89 | -1.05 | 5.26 | 4.66 | 3.61 | 1.357 | 1.661 | 116.15 | 34.9 |
| 7.0 | -0.97 | -0.93 | -1.14 | 5.01 | 4.48 | 3.49 | 1.309 | 1.651 | 117.15 | 35.2 |
| 7.1 | -1.07 | -0.96 | -1.20 | 4.75 | 4.33 | 3.33 | 1.265 | 1.636 | 117.69 | 35.4 |
| 7.2 | -1.11 | -0.99 | -1.23 | 4.51 | 4.20 | 3.17 | 1.226 | 1.616 | 117.92 | 35.4 |
| 7.3 | -1.13 | -1.01 | -1.23 | 4.30 | 4.07 | 3.03 | 1.192 | 1.594 | 117.97 | 35.4 |
| 7.4 | -1.12 | -1.02 | -1.22 | 4.11 | 3.96 | 2.90 | 1.163 | 1.572 | 117.93 | 35.2 |
| 7.5 | -1.10 | -1.05 | -1.19 | 3.95 | 3.88 | 2.77 | 1.138 | 1.552 | 117.98 | 35.1 |
| 7.6 | -1.07 | -1.11 | -1.15 | 3.82 | 3.79 | 2.65 | 1.115 | 1.534 | 118.16 | 34.9 |
| 7.7 | -1.04 | -1.19 | -1.08 | 3.72 | 3.67 | 2.56 | 1.094 | 1.516 | 118.33 | 34.7 |
| 7.8 | -1.02 | -1.24 | -1.02 | 3.65 | 3.52 | 2.50 | 1.075 | 1.499 | 118.54 | 34.5 |
| 7.9 | -1.04 | -1.25 | -0.98 | 3.59 | 3.36 | 2.47 | 1.057 | 1.486 | 118.96 | 34.5 |
| 8.0 | -1.08 | -1.24 | -0.97 | 3.52 | 3.21 | 2.43 | 1.036 | 1.474 | 119.51 | 34.5 |
| 8.1 | -1.14 | -1.21 | -0.96 | 3.42 | 3.09 | 2.37 | 1.013 | 1.460 | 119.85 | 34.5 |
| 8.2 | -1.17 | -1.18 | -0.94 | 3.29 | 2.99 | 2.31 | 0.992 | 1.443 | 119.89 | 34.4 |
| 8.3 | -1.16 | -1.15 | -0.92 | 3.16 | 2.91 | 2.26 | 0.975 | 1.424 | 119.80 | 34.2 |
| 8.4 | -1.13 | -1.14 | -0.90 | 3.05 | 2.84 | 2.22 | 0.961 | 1.408 | 119.87 | 34.0 |
| 8.5 | -1.11 | -1.15 | -0.89 | 2.99 | 2.77 | 2.18 | 0.948 | 1.395 | 120.19 | 33.9 |
| 8.6 | -1.11 | -1.14 | -0.88 | 2.94 | 2.68 | 2.13 | 0.934 | 1.384 | 120.66 | 34.0 |
| 8.7 | -1.14 | -1.13 | -0.86 | 2.88 | 2.59 | 2.09 | 0.918 | 1.374 | 121.14 | 34.0 |
| 8.8 | -1.17 | -1.11 | -0.85 | 2.81 | 2.52 | 2.05 | 0.902 | 1.364 | 121.63 | 34.1 |
| 8.9 | -1.21 | -1.10 | -0.84 | 2.72 | 2.45 | 2.02 | 0.885 | 1.354 | 122.14 | 34.2 |
| 9.0 | -1.24 | -1.09 | -0.84 | 2.61 | 2.38 | 2.00 | 0.867 | 1.345 | 122.66 | 34.4 |
| 9.1 | -1.25 | -1.09 | -0.86 | 2.49 | 2.32 | 1.97 | 0.847 | 1.334 | 123.07 | 34.6 |
| 9.2 | -1.24 | -1.08 | -0.88 | 2.38 | 2.25 | 1.92 | 0.825 | 1.322 | 123.25 | 34.9 |
| 9.3 | -1.20 | -1.07 | -0.90 | 2.27 | 2.17 | 1.86 | 0.805 | 1.306 | 123.12 | 35.1 |
| 9.4 | -1.17 | -1.06 | -0.90 | 2.20 | 2.10 | 1.78 | 0.786 | 1.289 | 122.77 | 35.1 |
| 9.5 | -1.14 | -1.04 | -0.89 | 2.13 | 2.04 | 1.71 | 0.771 | 1.272 | 122.43 | 35.1 |
| 9.6 | -1.12 | -1.02 | -0.87 | 2.07 | 1.99 | 1.65 | 0.758 | 1.257 | 122.27 | 35.0 |
| 9.7 | -1.12 | -1.02 | -0.85 | 2.01 | 1.94 | 1.60 | 0.743 | 1.243 | 122.25 | 35.1 |
| 9.8 | -1.11 | -1.02 | -0.83 | 1.94 | 1.88 | 1.55 | 0.728 | 1.230 | 122.22 | 35.2 |
| 9.9 | -1.09 | -1.02 | -0.82 | 1.87 | 1.82 | 1.51 | 0.711 | 1.218 | 122.18 | 35.4 |
| 10.0 | -1.08 | -1.02 | -0.81 | 1.81 | 1.74 | 1.46 | 0.693 | 1.204 | 122.05 | 35.7 |
| 10.1 | -1.07 | -1.01 | -0.80 | 1.74 | 1.66 | 1.40 | 0.674 | 1.188 | 121.63 | 35.9 |
| 10.2 | -1.05 | -0.98 | -0.78 | 1.67 | 1.58 | 1.35 | 0.656 | 1.169 | 120.88 | 36.1 |
| 10.5 | -1.01 | -0.87 | -0.69 | 1.48 | 1.40 | 1.20 | 0.612 | 1.109 | 118.05 | 36.0 |
| 11.0 | -0.81 | -0.74 | -0.57 | 1.13 | 1.19 | 1.03 | 0.556 | 1.008 | 112.38 | 35.2 |
| 11.5 | -0.64 | -0.59 | -0.47 | 0.97 | 0.99 | 0.86 | 0.514 | 0.911 | 106.18 | 34.0 |
| 12.0 | -0.47 | -0.46 | -0.31 | 0.81 | 0.82 | 0.71 | 0.485 | 0.804 | 97.81 | 31.9 |
| 12.5 | -0.30 | -0.29 | -0.15 | 0.69 | 0.71 | 0.63 | 0.484 | 0.696 | 88.16 | 27.8 |
| 13.0 | -0.14 | -0.16 | -0.01 | 0.61 | 0.64 | 0.56 | 0.503 | 0.597 | 78.60 | 23.1 |
| 13.5 | 0.00 | -0.05 | 0.12 | 0.61 | 0.58 | 0.56 | 0.550 | 0.528 | 72.31 | 18.1 |
| 14.0 | 0.05 | 0.06 | 0.18 | 0.62 | 0.54 | 0.57 | 0.584 | 0.492 | 69.88 | 15.3 |
| 14.5 | 0.06 | 0.16 | 0.23 | 0.56 | 0.53 | 0.57 | 0.602 | 0.458 | 67.29 | 13.5 |
| 15.0 | 0.14 | 0.20 | 0.26 | 0.50 | 0.55 | 0.56 | 0.621 | 0.432 | 65.64 | 11.9 |
| 15.5 | 0.20 | 0.21 | 0.29 | 0.48 | 0.52 | 0.53 | 0.632 | 0.404 | 63.39 | 10.7 |
| 16.0 | 0.23 | 0.22 | 0.28 | 0.44 | 0.48 | 0.54 | 0.626 | 0.388 | 62.93 | 10.5 |
| 16.5 | 0.28 | 0.25 | 0.27 | 0.39 | 0.41 | 0.46 | 0.619 | 0.342 | 57.17 | 9.6 |
| 17.0 | 0.31 | 0.30 | 0.30 | 0.35 | 0.33 | 0.37 | 0.618 | 0.283 | 48.75 | 8.4 |
| 17.5 | 0.38 | 0.39 | 0.37 | 0.28 | 0.26 | 0.29 | 0.651 | 0.212 | 37.68 | 6.1 |
| 18.0 | 0.47 | 0.51 | 0.51 | 0.23 | 0.24 | 0.24 | 0.722 | 0.164 | 30.01 | 3.5 |
| 18.5 | 0.58 | 0.61 | 0.62 | 0.24 | 0.27 | 0.32 | 0.794 | 0.172 | 32.18 | 2.2 |
| 19.0 | 0.67 | 0.69 | 0.62 | 0.29 | 0.32 | 0.35 | 0.836 | 0.192 | 36.93 | 1.9 |
| 19.5 | 0.71 | 0.74 | 0.66 | 0.35 | 0.40 | 0.38 | 0.864 | 0.218 | 43.06 | 1.9 |
| 20.0 | 0.74 | 0.69 | 0.66 | 0.39 | 0.48 | 0.43 | 0.872 | 0.248 | 50.36 | 2.2 |
| 20.5 | 0.78 | 0.69 | 0.70 | 0.47 | 0.48 | 0.41 | 0.888 | 0.256 | 53.10 | 2.2 |

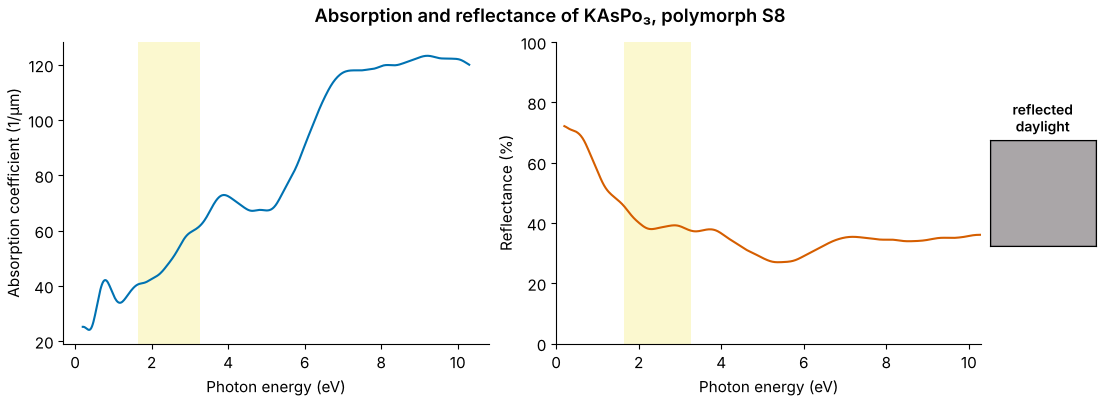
The absorption coefficient of the mean permittivity (left), and the reflectance face on as a mean over polarisations, smoothed by 0.05 eV (middle). Yellow marks the visible range. The square is the colour of reflected daylight.

Reflected daylight has the CIELAB coordinates L* 68, a* 2, b* 0, which is grey.

These are the most prominent peaks of the mean ε₂ between bands below 10 eV, after smoothing by 0.1 eV.

| Energy (eV) | ε₂ |
| --- | --- |
| 0.54 | 44.60 |
| 6.24 | 5.15 |

#### Energy loss and films

A fast electron loses energy in proportion to −Im(1/ε), which peaks at a plasmon, where ε₁ passes through zero. A peak at which ε₁ stays far from zero comes from transitions between bands, and the main plasmon can lie above the range shown. Local fields, which are left out, move such peaks.

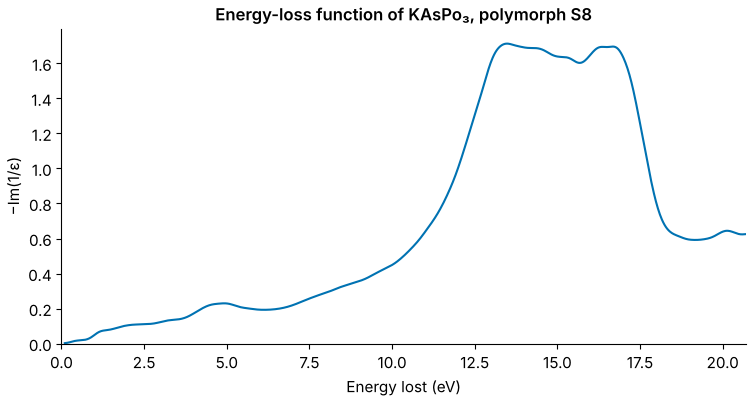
The loss function of the mean permittivity, as fast electrons would see it at small angles, smoothed by 0.1 eV.

| Peak (eV) | −Im(1/ε) | ε₁ there | ε₂ there |
| --- | --- | --- | --- |
| 13.48 | 1.71 | 0.02 | 0.58 |

A free-standing film of thickness d passes the share |(1 − r²) e^(iδ) / (1 − r² e^(2iδ))|² of the light, with r = (√ε − 1)/(√ε + 1) and δ = 2π √ε d/λ. The table gives it in %, for the mean permittivity.

| Wavelength (nm) | 5 nm | 20 nm | 50 nm |
| --- | --- | --- | --- |
| 193 | 49.3 | 10.7 | 0.5 |
| 248 | 62.3 | 22.1 | 3.4 |
| 355 | 57.1 | 18.0 | 2.8 |
| 405 | 58.6 | 19.6 | 3.7 |
| 486 | 60.6 | 21.7 | 5.3 |
| 589 | 64.5 | 25.3 | 7.1 |
| 656 | 65.4 | 26.1 | 7.5 |
| 1064 | 70.0 | 30.8 | 9.7 |
| 1550 | 58.8 | 18.2 | 3.9 |
| 2500 | 55.8 | 17.8 | 4.9 |

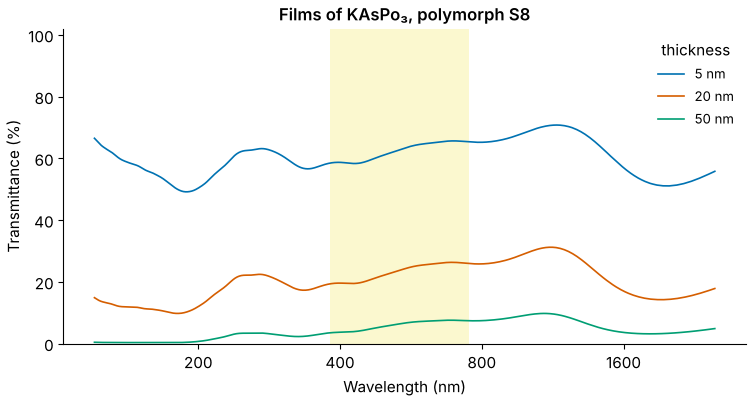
The transmittance of free-standing films of fine grains. Yellow marks the visible range.

#### Error bars

Each value was found again on each mesh alone. Its error bar is their standard deviation. The meshes are close to each other, and all have the same count along a₃, so that covers only part of the sampling's error, and not the smearing, the functional or the assumed damping. Every mesh has the carriers' plasma energies, whose own error is left out.

|  | Value | 2×2×2 | 3×2×2 | 3×3×2 | ± |
| --- | --- | --- | --- | --- | --- |
| Plasma edge along x, where ε₁ first rises through zero (eV) | 0.89 | 0.91 | 0.89 | 0.88 | 0.01 |
| Plasma edge along y, where ε₁ first rises through zero (eV) | 0.21 | 0.19 | 0.24 | 0.22 | 0.03 |
| Plasma edge along z, where ε₁ first rises through zero (eV) | 5.82 | 13.04 | 5.74 | 5.70 | 4.23 |
| Reflectance at 193 nm (%) | 32.0 | 32.1 | 31.8 | 32.2 | 0.2 |
| Reflectance at 450 nm (%) | 39.1 | 39.8 | 39.1 | 38.4 | 0.7 |
| Reflectance at 589 nm (%) | 38.9 | 38.9 | 38.9 | 39.1 | 0.1 |
| Reflectance at 1550 nm (%) | 63.6 | 66.4 | 62.5 | 62.2 | 2.3 |

#### Limits

n, k, α, the loss function and the films use the plain mean of ε, which is rough wherever ε₁ has unlike signs along the axes.





Further known sources of error: the limited number of empty bands.

## Fermi surface and conduction of KAsPo3 (S8)

The bands are VASP's, in r²SCAN, with a Hubbard U where the polymorph has one.

The values are those of state S8, which stands for the polymorph.

The cell, in Å, is the one relaxed in r²SCAN+rVV10, with 60 atoms. Tensors are in its Cartesian frame.

```
   11.8971     0.0000     0.0000
    2.6012    13.1686     0.0000
    0.9172     6.4325    14.4595
```

The density was found in r²SCAN without spin polarisation or U, in VASP, with plane waves to 500 eV on a 3×3×3 mesh. The levels were then calculated on a 6×6×6 mesh, at 112 distinct points, and BoltzTraP2's Fourier series carried them to a 45×45×33 one. These are the levels of the 8 bands that come nearest to the Fermi level, in eV from VASP's value of it, at the 112 points where one is nearest.

| k | Band 464 | Band 465 | Band 466 | Band 467 | Band 468 | Band 469 | Band 470 | Band 471 |
| --- | --- | --- | --- | --- | --- | --- | --- | --- |
| (0.333, 0.5, 0) | −0.470 | −0.375 | −0.317 | −0.268 | −0.187 | 0.000 | 0.054 | 0.302 |
| (0.333, 0.333, 0.167) | −0.376 | −0.262 | −0.231 | −0.095 | 0.000 | 0.338 | 0.482 | 0.487 |
| (−0.333, 0.5, 0.333) | −0.518 | −0.503 | −0.390 | −0.258 | −0.170 | 0.000 | 0.094 | 0.468 |
| (−0.167, 0.333, 0.167) | −0.531 | −0.429 | −0.348 | −0.222 | −0.123 | −0.084 | −0.001 | 0.468 |
| (0.333, 0.333, 0.5) | −0.451 | −0.399 | −0.299 | −0.076 | −0.002 | 0.418 | 0.508 | 0.622 |
| (0, 0, 0.167) | −0.435 | −0.348 | −0.321 | 0.003 | 0.029 | 0.408 | 0.493 | 0.604 |
| (0.5, −0.333, 0.167) | −0.481 | −0.426 | −0.343 | −0.265 | −0.179 | 0.004 | 0.052 | 0.230 |
| (0.333, 0, 0.167) | −0.455 | −0.343 | −0.230 | −0.071 | 0.005 | 0.422 | 0.519 | 0.634 |
| (0.167, 0.333, 0.333) | −0.335 | −0.241 | −0.156 | −0.015 | −0.006 | 0.339 | 0.446 | 0.488 |
| (−0.167, 0, 0.167) | −0.412 | −0.401 | −0.344 | −0.290 | −0.224 | 0.007 | 0.040 | 0.379 |
| (0, −0.167, 0.167) | −0.515 | −0.217 | −0.159 | 0.007 | 0.023 | 0.379 | 0.396 | 0.491 |
| (0, 0.333, 0.167) | −0.543 | −0.338 | −0.217 | −0.009 | 0.028 | 0.342 | 0.409 | 0.578 |
| (−0.167, 0.333, 0.5) | −0.545 | −0.484 | −0.362 | −0.207 | −0.165 | −0.116 | 0.009 | 0.431 |
| (0, 0.5, 0.167) | −0.572 | −0.290 | −0.259 | 0.010 | 0.074 | 0.340 | 0.377 | 0.576 |
| (0.5, 0.5, 0.167) | −0.496 | −0.472 | −0.396 | −0.264 | −0.241 | 0.010 | 0.075 | 0.339 |
| (0.167, 0, 0) | −0.306 | −0.269 | −0.187 | −0.011 | 0.012 | 0.401 | 0.409 | 0.506 |
| (0.167, −0.167, 0.333) | −0.559 | −0.388 | −0.318 | 0.011 | 0.065 | 0.382 | 0.437 | 0.554 |
| (0, 0.167, 0.167) | −0.331 | −0.257 | −0.185 | 0.012 | 0.032 | 0.345 | 0.413 | 0.521 |
| (0.5, 0.333, 0.167) | −0.523 | −0.483 | −0.284 | −0.248 | −0.148 | 0.012 | 0.098 | 0.358 |
| (0.167, 0.167, 0.333) | −0.463 | −0.362 | −0.332 | −0.016 | 0.012 | 0.411 | 0.500 | 0.665 |
| (0.167, 0.333, 0.5) | −0.487 | −0.462 | −0.448 | −0.268 | −0.210 | −0.012 | 0.070 | 0.534 |
| (−0.167, 0.5, 0.167) | −0.514 | −0.498 | −0.426 | −0.255 | −0.232 | −0.079 | 0.013 | 0.662 |
| (0.167, 0.5, 0.333) | −0.479 | −0.300 | −0.232 | −0.032 | −0.014 | 0.325 | 0.451 | 0.551 |
| (−0.333, −0.333, 0.333) | −0.556 | −0.460 | −0.351 | −0.297 | −0.268 | −0.014 | 0.075 | 0.482 |
| (0, −0.333, 0.167) | −0.553 | −0.366 | −0.341 | 0.015 | 0.051 | 0.373 | 0.451 | 0.613 |
| (0.5, 0.5, 0.333) | −0.395 | −0.305 | −0.249 | −0.114 | −0.015 | 0.407 | 0.469 | 0.510 |
| (0, 0.167, 0.333) | −0.423 | −0.413 | −0.397 | −0.289 | −0.240 | −0.016 | 0.048 | 0.500 |
| (−0.333, −0.167, 0.333) | −0.529 | −0.452 | −0.325 | −0.237 | −0.184 | −0.016 | 0.043 | 0.278 |
| (−0.167, 0.167, 0.167) | −0.442 | −0.402 | −0.346 | −0.309 | −0.275 | −0.057 | −0.017 | 0.580 |
| (−0.167, −0.167, 0.167) | −0.492 | −0.389 | −0.358 | −0.297 | −0.280 | −0.019 | 0.050 | 0.406 |
| (0, −0.333, 0.333) | −0.570 | −0.544 | −0.484 | −0.258 | −0.242 | −0.093 | −0.020 | 0.663 |
| (0.333, 0.333, 0) | −0.455 | −0.433 | −0.402 | −0.262 | −0.254 | 0.021 | 0.052 | 0.302 |
| (0.333, 0, 0.5) | −0.533 | −0.416 | −0.308 | −0.022 | 0.071 | 0.382 | 0.439 | 0.458 |
| (−0.333, 0.167, 0.5) | −0.546 | −0.339 | −0.241 | −0.022 | 0.048 | 0.307 | 0.434 | 0.483 |
| (−0.167, 0.167, 0.5) | −0.619 | −0.546 | −0.500 | −0.257 | −0.232 | −0.060 | −0.022 | 0.529 |
| (0.333, 0.167, 0) | −0.471 | −0.436 | −0.275 | −0.261 | −0.167 | 0.023 | 0.066 | 0.306 |
| (0.5, 0.167, 0.167) | −0.533 | −0.394 | −0.350 | −0.275 | −0.229 | −0.023 | 0.090 | 0.584 |
| (−0.167, −0.333, 0.167) | −0.518 | −0.336 | −0.323 | −0.248 | −0.205 | −0.024 | 0.048 | 0.409 |
| (0.167, 0, 0.333) | −0.510 | −0.223 | −0.162 | −0.024 | 0.040 | 0.387 | 0.438 | 0.485 |
| (−0.333, 0, 0.333) | −0.591 | −0.491 | −0.461 | −0.258 | −0.226 | −0.034 | 0.025 | 0.374 |
| (0, 0.333, 0.333) | −0.429 | −0.406 | −0.360 | −0.319 | −0.270 | −0.100 | −0.026 | 0.593 |
| (0.167, 0.5, 0.5) | −0.462 | −0.414 | −0.393 | −0.312 | −0.235 | −0.096 | 0.026 | 0.567 |
| (0.167, −0.333, 0.333) | −0.564 | −0.343 | −0.261 | 0.028 | 0.049 | 0.328 | 0.412 | 0.502 |
| (0.167, 0.167, 0.5) | −0.561 | −0.416 | −0.345 | −0.311 | −0.288 | −0.028 | 0.060 | 0.595 |
| (0.167, 0.167, 0) | −0.399 | −0.300 | −0.278 | −0.038 | 0.030 | 0.404 | 0.450 | 0.498 |
| (−0.167, 0.167, 0) | −0.531 | −0.358 | −0.208 | −0.036 | 0.031 | 0.393 | 0.446 | 0.608 |
| (0.5, −0.167, 0.167) | −0.546 | −0.442 | −0.403 | −0.239 | −0.217 | −0.031 | 0.056 | 0.384 |
| (0.167, 0, 0.5) | −0.588 | −0.421 | −0.302 | −0.211 | −0.199 | −0.039 | 0.032 | 0.400 |
| (0.333, 0, 0) | −0.496 | −0.385 | −0.348 | −0.284 | −0.236 | −0.033 | 0.053 | 0.596 |
| (0.333, 0.167, 0.167) | −0.280 | −0.264 | −0.170 | −0.053 | −0.034 | 0.413 | 0.449 | 0.502 |
| (0, −0.167, 0.333) | −0.582 | −0.382 | −0.305 | −0.223 | −0.207 | −0.041 | 0.034 | 0.464 |
| (0.5, −0.333, 0.333) | −0.532 | −0.215 | −0.155 | −0.090 | 0.036 | 0.241 | 0.444 | 0.493 |
| (0.333, 0.167, 0.5) | −0.529 | −0.223 | −0.164 | −0.056 | 0.036 | 0.352 | 0.414 | 0.490 |
| (0, 0, 0.333) | −0.528 | −0.375 | −0.355 | −0.311 | −0.290 | −0.037 | 0.050 | 0.551 |
| (0.333, 0.5, 0.5) | −0.398 | −0.223 | −0.143 | −0.081 | −0.040 | 0.376 | 0.447 | 0.489 |
| (0.167, 0.5, 0) | −0.527 | −0.391 | −0.341 | −0.041 | 0.090 | 0.407 | 0.466 | 0.570 |
| (0.5, 0.167, 0.333) | −0.428 | −0.307 | −0.254 | −0.079 | −0.041 | 0.429 | 0.530 | 0.624 |
| (−0.167, 0.333, 0) | −0.527 | −0.272 | −0.216 | −0.046 | 0.096 | 0.348 | 0.425 | 0.563 |
| (0.167, 0.333, 0) | −0.471 | −0.216 | −0.153 | −0.047 | 0.060 | 0.265 | 0.428 | 0.498 |
| (−0.333, 0.333, 0) | −0.519 | −0.442 | −0.390 | −0.230 | −0.210 | −0.049 | 0.047 | 0.535 |
| (−0.333, 0.333, 0.333) | −0.483 | −0.415 | −0.403 | −0.310 | −0.216 | −0.050 | 0.076 | 0.556 |
| (−0.333, 0.333, 0.5) | −0.440 | −0.285 | −0.245 | −0.068 | −0.053 | 0.379 | 0.497 | 0.573 |
| (0.5, 0.333, 0.333) | −0.348 | −0.228 | −0.149 | −0.094 | −0.056 | 0.408 | 0.444 | 0.505 |
| (0, 0.5, 0.333) | −0.598 | −0.436 | −0.370 | −0.210 | −0.136 | −0.098 | −0.056 | 0.452 |
| (0.5, 0, 0.167) | −0.501 | −0.387 | −0.306 | −0.220 | −0.143 | −0.057 | 0.100 | 0.464 |
| (0.333, 0.5, 0.167) | −0.482 | −0.215 | −0.145 | −0.092 | 0.059 | 0.197 | 0.458 | 0.492 |
| (0.5, 0.167, 0) | −0.515 | −0.420 | −0.378 | −0.311 | −0.291 | −0.146 | −0.061 | 0.341 |
| (−0.333, 0.167, 0) | −0.489 | −0.418 | −0.296 | −0.220 | −0.129 | −0.062 | 0.073 | 0.475 |
| (−0.333, 0.333, 0.167) | −0.550 | −0.449 | −0.397 | −0.366 | −0.293 | −0.143 | −0.068 | 0.383 |
| (0.5, −0.167, 0.333) | −0.527 | −0.438 | −0.308 | −0.068 | 0.086 | 0.311 | 0.457 | 0.490 |
| (0.5, 0, 0.333) | −0.495 | −0.303 | −0.214 | −0.069 | 0.071 | 0.309 | 0.452 | 0.521 |
| (−0.333, 0.167, 0.333) | −0.522 | −0.429 | −0.349 | −0.221 | −0.157 | −0.086 | 0.073 | 0.435 |
| (0.5, 0.5, 0) | −0.478 | −0.452 | −0.435 | −0.367 | −0.270 | −0.187 | −0.074 | 0.167 |
| (−0.333, 0, 0.167) | −0.532 | −0.454 | −0.418 | −0.350 | −0.320 | −0.162 | −0.077 | 0.322 |
| (−0.333, −0.333, 0.167) | −0.496 | −0.479 | −0.422 | −0.379 | −0.276 | −0.176 | −0.077 | 0.220 |
| (0.333, −0.333, 0.167) | −0.514 | −0.428 | −0.318 | −0.083 | 0.109 | 0.389 | 0.449 | 0.519 |
| (0.333, −0.167, 0.167) | −0.491 | −0.280 | −0.200 | −0.083 | 0.102 | 0.352 | 0.468 | 0.522 |
| (−0.167, −0.167, 0.333) | −0.546 | −0.524 | −0.426 | −0.393 | −0.290 | −0.147 | −0.084 | 0.330 |
| (0, 0, 0.5) | −0.577 | −0.542 | −0.432 | −0.392 | −0.299 | −0.134 | −0.086 | 0.392 |
| (−0.167, 0.5, 0.333) | −0.585 | −0.542 | −0.498 | −0.453 | −0.327 | −0.147 | −0.091 | 0.420 |
| (0.5, 0.5, 0.5) | −0.403 | −0.165 | −0.094 | 0.190 | 0.340 | 0.407 | 0.441 | 0.474 |
| (−0.167, 0.167, 0.333) | −0.584 | −0.513 | −0.483 | −0.451 | −0.363 | −0.162 | −0.098 | 0.359 |
| (0.333, 0.333, 0.333) | −0.318 | −0.189 | −0.103 | 0.213 | 0.348 | 0.426 | 0.459 | 0.489 |
| (0, 0.333, 0.5) | −0.602 | −0.588 | −0.515 | −0.490 | −0.371 | −0.150 | −0.106 | 0.416 |
| (0.333, 0, 0.333) | −0.487 | −0.177 | −0.108 | 0.229 | 0.323 | 0.426 | 0.480 | 0.545 |
| (0.5, 0.167, 0.5) | −0.513 | −0.200 | −0.108 | 0.145 | 0.350 | 0.394 | 0.468 | 0.541 |
| (0.333, −0.333, 0.333) | −0.527 | −0.223 | −0.111 | 0.123 | 0.339 | 0.393 | 0.482 | 0.550 |
| (0.167, −0.167, 0.167) | −0.513 | −0.163 | −0.114 | 0.296 | 0.315 | 0.421 | 0.492 | 0.545 |
| (0.167, 0.5, 0.167) | −0.495 | −0.211 | −0.120 | 0.177 | 0.357 | 0.411 | 0.487 | 0.561 |
| (0.167, 0.167, 0.167) | −0.289 | −0.212 | −0.121 | 0.275 | 0.378 | 0.437 | 0.482 | 0.515 |
| (0, 0.333, 0) | −0.536 | −0.171 | −0.125 | 0.250 | 0.361 | 0.423 | 0.470 | 0.553 |
| (0, 0, 0) | −0.310 | −0.208 | −0.134 | 0.334 | 0.368 | 0.447 | 0.490 | 0.519 |
| (0.333, 0.5, 0.333) | −0.383 | −0.335 | −0.261 | 0.193 | 0.351 | 0.438 | 0.503 | 0.679 |
| (−0.333, 0.5, 0.167) | −0.509 | −0.470 | −0.434 | −0.395 | −0.335 | −0.299 | −0.196 | 0.582 |
| (0.5, 0.333, 0) | −0.495 | −0.468 | −0.431 | −0.385 | −0.313 | −0.286 | −0.198 | 0.404 |
| (0.5, 0, 0) | −0.519 | −0.478 | −0.380 | −0.359 | −0.290 | −0.282 | −0.217 | 0.713 |
| (−0.167, −0.333, 0.333) | −0.544 | −0.522 | −0.496 | −0.447 | −0.361 | −0.320 | −0.217 | 0.725 |
| (−0.333, −0.167, 0.167) | −0.521 | −0.494 | −0.451 | −0.389 | −0.357 | −0.305 | −0.223 | 0.375 |
| (0.5, 0.333, 0.5) | −0.377 | −0.346 | −0.322 | 0.223 | 0.367 | 0.425 | 0.491 | 0.700 |
| (−0.333, 0.167, 0.167) | −0.537 | −0.476 | −0.422 | −0.385 | −0.335 | −0.289 | −0.230 | 0.693 |
| (0, 0.167, 0.5) | −0.579 | −0.543 | −0.511 | −0.479 | −0.378 | −0.333 | −0.241 | 0.700 |
| (−0.167, 0, 0.333) | −0.544 | −0.513 | −0.484 | −0.449 | −0.394 | −0.324 | −0.246 | 0.527 |
| (0.167, 0.333, 0.167) | −0.423 | −0.375 | −0.260 | 0.251 | 0.392 | 0.444 | 0.513 | 0.644 |
| (0.167, 0, 0.167) | −0.498 | −0.446 | −0.270 | 0.326 | 0.389 | 0.457 | 0.508 | 0.708 |
| (0, 0.167, 0) | −0.489 | −0.434 | −0.273 | 0.325 | 0.397 | 0.478 | 0.512 | 0.649 |
| (−0.167, 0.333, 0.333) | −0.578 | −0.523 | −0.498 | −0.418 | −0.384 | −0.323 | −0.277 | 0.636 |
| (0.333, 0.167, 0.333) | −0.442 | −0.401 | −0.306 | 0.288 | 0.391 | 0.419 | 0.494 | 0.723 |
| (0.5, 0, 0.5) | −0.520 | −0.486 | −0.379 | 0.299 | 0.387 | 0.456 | 0.470 | 0.521 |
| (0.333, −0.167, 0.333) | −0.534 | −0.484 | −0.388 | 0.319 | 0.415 | 0.450 | 0.512 | 0.558 |
| (0, 0.5, 0.5) | −0.598 | −0.565 | −0.498 | −0.424 | −0.404 | −0.347 | −0.319 | 0.619 |
| (0.167, −0.333, 0.167) | −0.528 | −0.479 | −0.411 | 0.328 | 0.438 | 0.489 | 0.537 | 0.706 |
| (0, 0.5, 0) | −0.500 | −0.459 | −0.440 | 0.345 | 0.437 | 0.493 | 0.551 | 0.705 |

For the density VASP printed:

```
       N       E                     dE             d eps       ncg     rms          rms(c)
DAV:   1    -0.243401153491E+04   -0.24340E+04   -0.15448E+01 17475   0.155E+01    0.254E+00
DAV:   2    -0.243407421859E+04   -0.62684E-01   -0.16126E+00 24015   0.653E+00    0.218E+00
DAV:   3    -0.243407719691E+04   -0.29783E-02   -0.16058E-01 24030   0.184E+00    0.146E+00
DAV:   4    -0.243408307746E+04   -0.58805E-02   -0.63142E-02 22260   0.152E+00    0.318E-01
DAV:   5    -0.243408477790E+04   -0.17004E-02   -0.17251E-02 23190   0.109E+00    0.241E-01
DAV:   6    -0.243408531107E+04   -0.53317E-03   -0.92124E-03 18735   0.352E-01    0.167E-01
DAV:   7    -0.243408521784E+04    0.93230E-04   -0.22969E-03 12465   0.262E-01    0.589E-02
DAV:   8    -0.243408521711E+04    0.72454E-06   -0.61451E-04 11715   0.190E-01    0.278E-02
DAV:   9    -0.243408524001E+04   -0.22900E-04   -0.27933E-04  9615   0.982E-02    0.167E-02
DAV:  10    -0.243408526327E+04   -0.23257E-04   -0.26145E-04 10500   0.622E-02    0.562E-03
DAV:  11    -0.243408526896E+04   -0.56898E-05   -0.53621E-05  8760   0.461E-02
   1 F= -.24340853E+04 E0= -.24340525E+04  d E =-.655154E-01
```

### The Fermi surface

Counting the electrons on the fine mesh at 300 K puts the Fermi level +15 meV from VASP's. The sheets are:

| Band | Share of the zone filled | States per eV and cell | Speed (10⁶ m/s) | Width (eV) |
| --- | --- | --- | --- | --- |
| 467 | 0.705 | 2.00 | 0.95 | 0.83 |
| 468 | 0.632 | 1.82 | 1.0 | 0.84 |
| 469 | 0.369 | 1.71 | 1.1 | 0.84 |
| 470 | 0.294 | 1.95 | 1.0 | 0.87 |

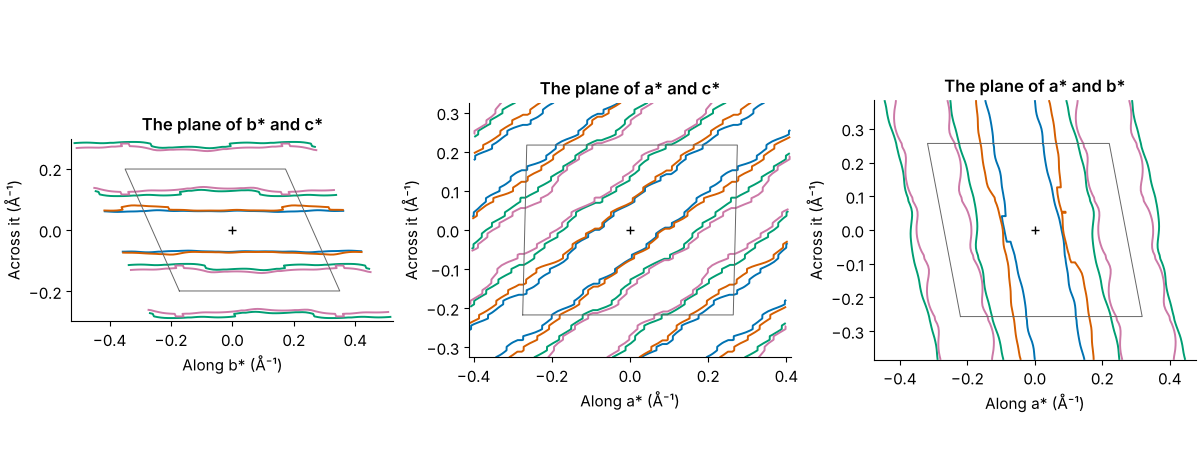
The Fermi surface of KAsPo3 (S8), cut by three planes through Γ, which the cross marks. The grey outline is one cell of the reciprocal lattice, whose a*, b* and c* lie along the Cartesian directions (0.98, −0.19, 0.02), (0.00, 0.91, −0.41) and (0.00, 0.00, 1.00). Colours tell the bands apart.

### Conduction

With one time τ between collisions, σ/τ = e² ∑ vv (−∂f/∂E) over a unit volume. At 300 K, in 10¹⁹ S/(m s), it is:

```
   18.086   -10.408   -22.970
  -10.408     6.578    13.458
  -22.970    13.458    31.160
```

Each principal value gives a plasma energy ħ√(σ/τε₀). With one free path λ instead, σ/λ is the same sum with each term over its speed. In 10¹⁴ S/m² it is:

```
    1.733    -0.994    -2.187
   -0.994     0.634     1.273
   -2.187     1.273     2.972
```

4 bands cross the Fermi level, with 0.13 states per eV and atom and a root mean square speed of 1.0×10⁶ m/s. The unscreened plasma energies along the principal axes are 0.46, 0.65 and 5.2 eV. The product of the resistivity and the free path is 56×10⁻¹⁶ Ω m², the inverse of the mean σ/λ, which is for grains side by side.

| T (K) | Fermi level (meV) | States per eV and atom | σ/τ (S/(m s)) | σ/τ on the coarser mesh | S (μV/K) | S on the coarser mesh |
| --- | --- | --- | --- | --- | --- | --- |
| 300 | +15 | 0.125 | 1.86×10²⁰ | 1.31×10²⁰ | −7.9 | −1.9 |
| 600 | +22 | 0.138 | 1.80×10²⁰ | 1.23×10²⁰ | −10.5 | +0.3 |
| 900 | +32 | 0.151 | 1.72×10²⁰ | 1.14×10²⁰ | −8.2 | +6.5 |

### Limits

With the bands that adjoin them, those at the Fermi level span at least 1.7 eV. A large cell folds its bands, so one band's width doesn't show that the electrons are localised. The crystal conducts over twenty times better along (−0.57, 0.33, 0.75) than across it. A metal so nearly one-dimensional is prone to a distortion or a spin wave that a larger cell would allow. Across that axis band transport hardly applies. Two bands touch within 0.1 eV of the Fermi level. The Fourier series rounds that crossing, which tends to make the density of states too high and the speeds too low. Spin–orbit coupling, which is strong on Po, may split bands and reshape the sheets. A mesh twice as coarse, on the same density, changes the mean σ/τ by 30%, and a Fourier series smooths the places where bands cross. Spin–orbit coupling is left out. The time between collisions wasn't calculated, since that needs the coupling to phonons, so no resistivity is predicted. One time for all carriers often gives a metal's Seebeck coefficient the wrong sign.

## Electron–phonon coupling and superconductivity of KAsPo3 in polymorph S8

Structure: S8 (P1), 60 atoms

Phonons scatter a metal's electrons between states at the Fermi level, and the strength λ of that scattering sets their extra mass and whether they pair. It is λ = N Σ ⟨|∂H/∂q|²⟩/ω², summed over the modes of a supercell, where N is its density of states for one spin, q is a mode's mass-weighted amplitude, and the mean is over pairs of states at the Fermi level.

The modes are sorted by frequency into groups. A group's modes are displaced together, each by A/ω with a random sign, so that the mean square change ΔH of the Hamiltonian is A² times the group's sum, apart from cross terms that average out over patterns of signs. A is set so that no atom moves by more than 0.04 Å. VASP calculates each arrangement forward and reversed. Its Hamiltonian is rebuilt among the states at rest within 2 eV of the Fermi level, from its levels and the overlaps of the smooth orbitals, and ΔH is half the difference of the two.

Gaussians stand for the Fermi surface, and their width is their standard deviation. S is the weighted sum of |ΔH|² over pairs of different states, and P their weight. Pairs that lie too close in wave vector for the supercell to tell apart have the rest of the weight, n² − P, where n is the mesh's own density of states. They take D, the variance of the states' own shifts. So the mean square is [S + (n² − P) D]/n², or S/P where P exceeds n².

The modes are those of the learned potential PET-MAD. The same runs correct their stiffness: r is DFT's restoring work on a group, −Σ F·u over the atoms' forces and displacements, over the potential's, which is A² for each mode. A group's coupling is then λ = N × mean square/(A² r), and its frequency is the potential's times √r.

### The density of states

The electron density of the primitive cell of 60 atoms was converged on a mesh of 2×2×2, in r²SCAN+rVV10:

```
ENCUT = 500
EDIFF = 6e-06
NBANDS = 522
ISMEAR = 0
SIGMA = 0.15
METAGGA = R2SCAN
LUSE_VDW = True
BPARAM = 11.95
CPARAM = 0.0093
ISYM = -1
```

```
       N       E                     dE             d eps       ncg     rms          rms(c)
DAV:   1    -0.240497782288E+04   -0.24050E+04   -0.15836E+01  4860   0.165E+01    0.249E+00
DAV:   2    -0.240504293739E+04   -0.65115E-01   -0.18639E+00  6375   0.744E+00    0.203E+00
DAV:   3    -0.240504102199E+04    0.19154E-02   -0.24025E-01  6840   0.221E+00    0.132E+00
DAV:   4    -0.240504486514E+04   -0.38432E-02   -0.55539E-02  6210   0.136E+00    0.463E-01
DAV:   5    -0.240504652527E+04   -0.16601E-02   -0.16600E-02  6510   0.984E-01    0.197E-01
DAV:   6    -0.240504693966E+04   -0.41439E-03   -0.66109E-03  6345   0.355E-01    0.151E-01
DAV:   7    -0.240504690121E+04    0.38452E-04   -0.32024E-03  5760   0.366E-01    0.384E-02
DAV:   8    -0.240504692254E+04   -0.21334E-04   -0.98783E-04  6195   0.214E-01    0.171E-02
DAV:   9    -0.240504702022E+04   -0.97681E-04   -0.10022E-03  4590   0.620E-02    0.159E-02
DAV:  10    -0.240504703236E+04   -0.12131E-04   -0.12274E-04  2925   0.240E-02    0.124E-02
DAV:  11    -0.240504703177E+04    0.58051E-06   -0.10896E-05  2880   0.498E-02
   1 F= -.24050470E+04 E0= -.24050333E+04  d E =-.275387E-01
 E-fermi :   1.9913
```

With that density and the kinetic-energy density held, the levels were found again on a mesh of 5×4×4, where the electrons fill them to 1.9290 eV. That mesh gives:

| Gaussians' width (eV) | States per eV, spin and cell at the Fermi level |
| --- | --- |
| 0.05 | 2.9028 |
| 0.1 | 4.0457 |
| 0.15 | 4.8654 |
| 0.2 | 5.4621 |
| 0.3 | 6.4851 |

With Gaussians of 0.1 eV, from −1 to +1 eV about the Fermi level in steps of 0.05 eV, it is:

```
23.367 23.597 23.494 22.886 21.687 19.971 17.953 15.904 14.059 12.559 11.452 10.726 10.324 10.118 9.911 9.478 8.665 7.480 6.122 4.892 4.046 3.669 3.669 3.878 4.178 4.534 4.944 5.401 5.887 6.381 6.857 7.310 7.766 8.270 8.868 9.582 10.396 11.264 12.157 13.121 14.255
```

λ and the Sommerfeld coefficient take the density of states at 0.1 eV, 0.135 per eV and atom, the narrowest width that agrees within a tenth with the 0.125 of the carriers' calculation, which interpolates the bands and smears them as at 300 K. Their difference is taken as its error, which that choice keeps under a tenth.

### The main supercell, of 60 atoms

Its vectors are 11.90, 13.42 and 15.85 Å long. The potential's phonons, in THz, are:

```
0.27 0.40 0.42 0.46 0.52 0.58 0.60 0.61 0.69 0.70 0.72 0.75 0.77 0.81 0.81 0.83
0.84 0.85 0.86 0.88 0.90 0.93 0.94 0.97 1.00 1.03 1.04 1.06 1.09 1.11 1.12 1.14
1.14 1.16 1.21 1.21 1.24 1.25 1.28 1.28 1.30 1.31 1.34 1.35 1.36 1.38 1.40 1.43
1.44 1.44 1.45 1.46 1.47 1.49 1.50 1.51 1.54 1.55 1.56 1.57 1.60 1.60 1.63 1.64
1.67 1.67 1.71 1.72 1.72 1.74 1.75 1.76 1.79 1.80 1.80 1.82 1.84 1.85 1.87 1.88
1.90 1.91 1.92 1.92 1.95 1.96 1.97 1.98 2.02 2.03 2.04 2.06 2.08 2.10 2.12 2.13
2.13 2.16 2.19 2.19 2.21 2.23 2.24 2.26 2.30 2.31 2.34 2.37 2.37 2.40 2.42 2.45
2.49 2.50 2.51 2.57 2.58 2.60 2.64 2.64 2.70 2.76 2.87 3.18 3.21 3.22 3.24 3.25
3.27 3.31 3.38 3.38 3.42 3.46 3.47 3.52 3.53 3.60 3.67 3.70 3.72 3.76 3.78 3.90
3.93 4.10 4.17 4.22 4.23 4.26 4.29 4.32 4.40 4.44 4.51 4.53 4.64 4.70 4.75 5.05
5.25 5.26 5.33 5.34 5.42 5.43 5.45 5.45 5.52 5.60 5.71 6.49 6.54 6.71 6.74 6.82
7.76
```

| Group | Modes | From (THz) | To (THz) | Geometric mean (THz) | Share on K | Share on As | Share on Po |
| --- | --- | --- | --- | --- | --- | --- | --- |
| 1 | 12 | 0.27 | 0.75 | 0.54 | 0.06 | 0.07 | 0.87 |
| 2 | 33 | 0.77 | 1.36 | 1.06 | 0.07 | 0.07 | 0.86 |
| 3 | 61 | 1.38 | 2.31 | 1.81 | 0.08 | 0.12 | 0.80 |
| 4 | 39 | 2.34 | 3.93 | 3.04 | 0.66 | 0.03 | 0.31 |
| 5 | 32 | 4.10 | 7.76 | 5.16 | 0.07 | 0.76 | 0.17 |

At rest, on a 2×2×2 mesh of 4 distinct wave vectors, VASP gave the lines below. Each batch of displaced runs had its own run at rest, so n and P can differ in their last digits from those shown.

```
       N       E                     dE             d eps       ncg     rms          rms(c)
DAV:   1    -0.240497883604E+04   -0.24050E+04   -0.15687E+01  4860   0.161E+01    0.255E+00
DAV:   2    -0.240504150316E+04   -0.62667E-01   -0.17288E+00  6600   0.720E+00    0.201E+00
DAV:   3    -0.240504044762E+04    0.10555E-02   -0.23117E-01  6660   0.219E+00    0.110E+00
DAV:   4    -0.240504517345E+04   -0.47258E-02   -0.55879E-02  6315   0.188E+00    0.339E-01
DAV:   5    -0.240504641557E+04   -0.12421E-02   -0.12349E-02  6450   0.917E-01    0.166E-01
DAV:   6    -0.240504698676E+04   -0.57119E-03   -0.94226E-03  6570   0.350E-01    0.970E-02
DAV:   7    -0.240504697143E+04    0.15323E-04   -0.16502E-03  5970   0.254E-01    0.331E-02
DAV:   8    -0.240504699429E+04   -0.22858E-04   -0.36077E-04  5265   0.144E-01    0.139E-02
DAV:   9    -0.240504701734E+04   -0.23051E-04   -0.17271E-04  4080   0.645E-02    0.714E-03
DAV:  10    -0.240504702369E+04   -0.63483E-05   -0.76679E-05  2760   0.424E-02    0.352E-03
DAV:  11    -0.240504702889E+04   -0.51953E-05   -0.51791E-05  3045   0.256E-02
   1 F= -.24050470E+04 E0= -.24050333E+04  d E =-.275407E-01
 E-fermi :   1.9913
```

The root mean square force is 0.103 eV/Å. The levels within 0.45 eV of the Fermi level, measured from it, are:

```
(0.25, −0.25, −0.25): −0.437 −0.372 −0.314
(0.25, −0.25, 0.25): 0.242 0.347 0.388 0.442
(0.25, 0.25, −0.25): −0.340 −0.237 −0.159 0.189
(0.25, 0.25, 0.25): −0.368 −0.279 −0.192 0.159 0.287 0.338 0.384 0.420
```

With Gaussians of 0.15 eV this mesh has n = 2.3454 states per eV and spin, and its pairs of different states have the weight P = 5.7413 per eV².

As an example of the elements, these are the sizes in meV of pattern 1's ΔH among the levels nearest the Fermi level at (0.25, 0.25, 0.25), which lie at −0.368, −0.279, −0.192, 0.159, 0.287 and 0.338 eV:

```
Group 1
   1.33    3.10    2.61    2.50    3.57    1.77
   3.10   12.00    8.94   10.47    8.86    2.28
   2.61    8.94    0.47    9.86   12.69    3.56
   2.50   10.47    9.86    1.51    1.79    3.98
   3.57    8.86   12.69    1.79    2.87    4.55
   1.77    2.28    3.56    3.98    4.55    2.53
Group 2
   0.59    1.04    1.00    4.07    2.25    2.61
   1.04    1.15    3.62    6.06    5.89    3.21
   1.00    3.62    2.10    1.46    5.10    5.79
   4.07    6.06    1.46    2.70    6.08    0.94
   2.25    5.89    5.10    6.08    3.21    3.57
   2.61    3.21    5.79    0.94    3.57    0.75
Group 3
   0.90    5.39    3.57    2.19    1.70    2.49
   5.39    0.01    4.17    0.92    0.61    1.66
   3.57    4.17    2.81    2.11    0.86    4.42
   2.19    0.92    2.11    4.62    6.87    3.70
   1.70    0.61    0.86    6.87    4.13    2.61
   2.49    1.66    4.42    3.70    2.61    0.58
Group 4
   0.55    0.94    0.65    0.88    0.35    0.41
   0.94    0.45    2.05    2.35    1.27    1.66
   0.65    2.05    0.15    0.34    1.69    0.50
   0.88    2.35    0.34    1.65    1.39    2.44
   0.35    1.27    1.69    1.39    1.27    2.64
   0.41    1.66    0.50    2.44    2.64    4.06
Group 5
   3.55    1.54    0.64    1.18    0.24    0.96
   1.54    2.86    2.36    1.78    2.44    1.48
   0.64    2.36    3.45    0.71    1.70    1.73
   1.18    1.78    0.71    2.20    2.05    2.21
   0.24    2.44    1.70    2.05    4.42    1.57
   0.96    1.48    1.73    2.21    1.57    1.97
```

Pattern 1. VASP's last line for each group, forward and then reversed:

```
   1 F= -.24050502E+04 E0= -.24050369E+04  d E =-.266060E-01
   1 F= -.24050394E+04 E0= -.24050252E+04  d E =-.284999E-01
   1 F= -.24050342E+04 E0= -.24050206E+04  d E =-.272738E-01
   1 F= -.24050390E+04 E0= -.24050249E+04  d E =-.282286E-01
   1 F= -.24050424E+04 E0= -.24050284E+04  d E =-.279260E-01
   1 F= -.24050067E+04 E0= -.24049928E+04  d E =-.277892E-01
   1 F= -.24050299E+04 E0= -.24050163E+04  d E =-.271680E-01
   1 F= -.24050419E+04 E0= -.24050279E+04  d E =-.279900E-01
   1 F= -.24049956E+04 E0= -.24049817E+04  d E =-.278921E-01
   1 F= -.24050207E+04 E0= -.24050070E+04  d E =-.274801E-01
```

| Group | A² (meV) | DFT's work (meV) | S (meV²/eV²) | D (meV²) | Mean square (meV²) | Its λ |
| --- | --- | --- | --- | --- | --- | --- |
| 1 | 0.3478 | 4.43 | 611.259 | 16.447 | 106.468 | 1.1579 |
| 2 | 0.6069 | 21.74 | 82.186 | 8.264 | 14.315 | 0.0868 |
| 3 | 0.6528 | 45.92 | 111.905 | 16.699 | 19.491 | 0.1007 |
| 4 | 0.5428 | 22.87 | 14.611 | 2.576 | 2.545 | 0.0159 |
| 5 | 2.1207 | 78.43 | 22.996 | 4.469 | 4.005 | 0.0067 |

Pattern 2. VASP's last line for each group, forward and then reversed:

```
   1 F= -.24050493E+04 E0= -.24050363E+04  d E =-.261135E-01
   1 F= -.24050422E+04 E0= -.24050277E+04  d E =-.290429E-01
   1 F= -.24050371E+04 E0= -.24050245E+04  d E =-.251502E-01
   1 F= -.24050347E+04 E0= -.24050193E+04  d E =-.309351E-01
   1 F= -.24050032E+04 E0= -.24049882E+04  d E =-.298693E-01
   1 F= -.24050282E+04 E0= -.24050152E+04  d E =-.259578E-01
   1 F= -.24050224E+04 E0= -.24050083E+04  d E =-.281340E-01
   1 F= -.24050501E+04 E0= -.24050366E+04  d E =-.270355E-01
   1 F= -.24050320E+04 E0= -.24050183E+04  d E =-.275288E-01
   1 F= -.24050256E+04 E0= -.24050118E+04  d E =-.276294E-01
```

| Group | A² (meV) | DFT's work (meV) | S (meV²/eV²) | D (meV²) | Mean square (meV²) | Its λ |
| --- | --- | --- | --- | --- | --- | --- |
| 1 | 0.1977 | 1.72 | 670.273 | 15.548 | 116.747 | 2.2333 |
| 2 | 0.5917 | 23.23 | 76.987 | 43.501 | 13.409 | 0.0834 |
| 3 | 0.9030 | 63.48 | 101.807 | 35.488 | 17.733 | 0.0662 |
| 4 | 0.5236 | 21.11 | 15.504 | 2.845 | 2.700 | 0.0174 |
| 5 | 1.0139 | 36.36 | 3.203 | 0.525 | 0.558 | 0.0019 |

Pattern 3. VASP's last line for each group, forward and then reversed:

```
   1 F= -.24050465E+04 E0= -.24050326E+04  d E =-.276906E-01
   1 F= -.24050429E+04 E0= -.24050294E+04  d E =-.270477E-01
   1 F= -.24050338E+04 E0= -.24050205E+04  d E =-.265981E-01
   1 F= -.24050456E+04 E0= -.24050312E+04  d E =-.287953E-01
   1 F= -.24050235E+04 E0= -.24050089E+04  d E =-.290738E-01
   1 F= -.24050168E+04 E0= -.24050033E+04  d E =-.269762E-01
   1 F= -.24050477E+04 E0= -.24050342E+04  d E =-.268446E-01
   1 F= -.24050277E+04 E0= -.24050137E+04  d E =-.280816E-01
   1 F= -.24049968E+04 E0= -.24049831E+04  d E =-.272603E-01
   1 F= -.24050000E+04 E0= -.24049860E+04  d E =-.281244E-01
```

| Group | A² (meV) | DFT's work (meV) | S (meV²/eV²) | D (meV²) | Mean square (meV²) | Its λ |
| --- | --- | --- | --- | --- | --- | --- |
| 1 | 0.3664 | 6.25 | 917.786 | 5.250 | 159.858 | 1.6502 |
| 2 | 0.4432 | 14.96 | 123.037 | 13.477 | 21.430 | 0.1779 |
| 3 | 0.7641 | 60.24 | 198.013 | 20.816 | 34.490 | 0.1523 |
| 4 | 0.5062 | 29.09 | 11.681 | 4.823 | 2.035 | 0.0136 |
| 5 | 2.6368 | 97.25 | 25.924 | 1.594 | 4.515 | 0.0061 |

Here N = 1 × 4.0457 = 4.0457 per eV, which is kept at every width. Averaged over the patterns:

| Group | r | Frequency times √r (THz) | λ at 0.05 eV | λ at 0.1 eV | λ at 0.15 eV | λ at 0.2 eV | λ at 0.3 eV |
| --- | --- | --- | --- | --- | --- | --- | --- |
| 1 | 1.070 | 0.56 | 0.7537 | 2.0030 | 1.6805 | 1.3361 | 0.7752 |
| 2 | 1.099 | 1.11 | 0.1102 | 0.1015 | 0.1160 | 0.1239 | 0.1172 |
| 3 | 1.199 | 1.98 | 0.0742 | 0.1091 | 0.1064 | 0.1132 | 0.1173 |
| 4 | 1.196 | 3.32 | 0.0095 | 0.0148 | 0.0156 | 0.0160 | 0.0167 |
| 5 | 1.143 | 5.51 | 0.0016 | 0.0041 | 0.0049 | 0.0055 | 0.0067 |
| Sum |  |  | 0.9492 | 2.2325 | 1.9234 | 1.5946 | 1.0330 |

### The coupling and the temperature

| Gaussians' width (eV) | States per eV and atom at the Fermi level | λ in 60 atoms, at a fixed density of states |
| --- | --- | --- |
| 0.05 | 0.0968 | 0.949 |
| 0.1 | 0.1349 | 2.233 |
| 0.15 | 0.1622 | 1.923 |
| 0.2 | 0.1821 | 1.595 |
| 0.3 | 0.2162 | 1.033 |

The main supercell's patterns give 1.368, 2.402 and 2.000 at 0.15 eV, and their mean is λ = 1.923. Each group's standard deviation over the patterns, as a share of its mean, is 0.32, 0.46, 0.41, 0.12 and 0.53. Times its part of λ and over √3, these give 0.3108, 0.0310, 0.0250, 0.0011 and 0.0015, which in quadrature are the sampling error. The other errors are the average's largest change over the widths at which its mesh keeps half its density of states, and the density of states' error, given above:

| Sampling | Difference from the smaller cell, its sampling included | Gaussians' width in the average | In the density of states | In quadrature |
| --- | --- | --- | --- | --- |
| 0.313 | not tested | 0.890 | 0.136 | 0.954 |

At 47.99 K for each THz the groups' frequencies are 27, 53, 95, 159 and 265 K. Weighted by their parts of λ, their logarithmic mean is ω_log = 31 K and their root mean square is ω₂ = 41 K.

Allen and Dynes's formula is Tc = f₁ f₂ (ω_log/1.2) exp[−1.04 (1 + λ)/(λ − μ* (1 + 0.62 λ))], with f₁ = [1 + (λ/(2.46 (1 + 3.8 μ*)))^(3/2)]^(1/3) and f₂ = 1 + (ω₂/ω_log − 1) λ²/(λ² + (1.82 (1 + 6.3 μ*) ω₂/ω_log)²). It is zero where the denominator isn't positive. For μ* = 0.1 the denominator is 1.704, f₁ = 1.126 and f₂ = 1.065. In K, at λ and at the two ends of its bar:

| Coulomb repulsion μ*, a setting | At λ = 1.92 | At λ = 0.97 | At λ = 2.88 |
| --- | --- | --- | --- |
| 0 | 7.1 | 3.5 | 9.9 |
| 0.1 | 5.1 | 2.2 | 7.3 |
| 0.13 | 4.7 | 1.8 | 6.7 |
| 0.16 | 4.2 | 1.5 | 6.2 |

The electrons' heat capacity is γT, with γ = (π²k²/3) × 0.1349 per eV and atom × (1 + λ) = 0.929 mJ/K² for a mole of atoms.

The density's relative error, 0.071, moves both factors, and λ's other errors come to 0.944, so γ's bar is 0.318 × √(0.944² + [0.071 × (1 + 2λ)]²) = 0.319 mJ/K².

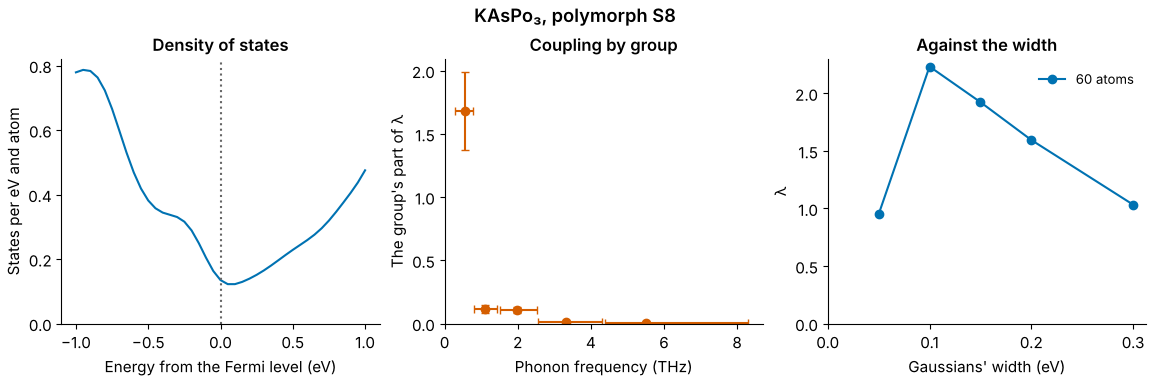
The density of states of both spins, with Gaussians of 0.1 eV (left). Each group of phonons' part of the coupling λ in the main supercell, with its range of frequencies and its sampling error (middle). The whole of λ against the width of the Gaussians that stand for the Fermi surface, at a fixed density of states (right).

### Limits

The carriers' calculation finds plasma energies of 0.46, 0.65 and 5.17 eV, so the Fermi surface is nearly flat sheets, which nest. Such a metal's coupling can drive a distortion in place of pairing, its λ need not converge as the Gaussians narrow, and the isotropic theory doesn't hold for it.

So λ, the mean phonon, the Sommerfeld coefficient and the temperatures are all formal, for an undistorted metal without moments.

λ changes by over a quarter among the Gaussians' widths that were tried, on a mesh of 4 wave vectors. Its bar holds that change, and no finer mesh was tried.

On this mesh pairs of different states have all the weight, so the states' own shifts add nothing to λ, which no bar covers.

The supercell is the primitive cell, so only the phonons at Γ are sampled, and no acoustic ones. No bar covers that, and it may be the largest error.

The Coulomb repulsion μ* wasn't calculated, so the temperature is given for several settings, and always with the same mean phonon.

Every mode takes its group's mean correction to the stiffness, though the coupling itself softens the modes that couple most. Using the mean therefore tends to underestimate λ, which no bar covers.

The theory is isotropic and harmonic. Spin polarisation, spin fluctuations and spin–orbit coupling are left out, and no bar covers those or the functional's error.

Relaxed in PET-MAD the atoms moved by up to 0.34 Å, so its curvatures were taken at DFT's positions.

### Wall time and hardware

Phonons by finite displacements in PET-MAD, supercells of 60 atoms: 81 s of wall time on 16 virtual x86-64 CPUs (AMD EPYC), loading included

## Molecular dynamics of KAsPo3, polymorph S8

Classical molecular dynamics in the open learned potential PET-MAD (pet-mad-s v1.6.0), which learned r²SCAN, by velocity Verlet with stochastic rescaling of the velocities and of the cell, which sample the constant-temperature, constant-pressure ensemble. It asks whether the structure survives heat, where it melts, and how its atoms move. The nuclei are classical, which overstates the heat capacity and the expansion of light or stiffly bound atoms near room temperature, and understates their motion. The potential has no explicit electrons. The runs last tens of picoseconds in small boxes, so surviving them shows that nothing happens quickly, and says nothing of slow decomposition. PET-MAD has no spin–orbit coupling, and no bar covers that. The atomic mass is taken as 209 for Po, and the heat and damage of radioactive decay are left out.

### The box

Relaxed again in the learned potential PET-MAD, the cell has 60 atoms, with a = 12.184, b = 13.745 and c = 15.725 Å, α = 67.1°, β = 85.2° and γ = 77.4°. Its volume is 39.461 Å³ per atom, 4.5% more than in r²SCAN+rVV10. This is the smallest cell with its shortest edges, and all directions below refer to it.

| Atom | Element | x | y | z |
| --- | --- | --- | --- | --- |
| 1 | K | 0.4333 | 0.4717 | 0.6823 |
| 2 | K | 0.1826 | 0.3597 | 0.9741 |
| 3 | K | 0.0980 | 0.7997 | 0.3485 |
| 4 | K | 0.8606 | 0.2108 | 0.6480 |
| 5 | K | 0.7751 | 0.6506 | 0.0222 |
| 6 | K | 0.5257 | 0.5380 | 0.3144 |
| 7 | K | 0.4343 | 0.9694 | 0.6795 |
| 8 | K | 0.2123 | 0.8548 | 0.9789 |
| 9 | K | 0.1010 | 0.3003 | 0.3427 |
| 10 | K | 0.8565 | 0.7105 | 0.6543 |
| 11 | K | 0.7459 | 0.1547 | 0.0185 |
| 12 | K | 0.5250 | 0.0405 | 0.3179 |
| 13 | As | 0.4010 | 0.0519 | 0.9459 |
| 14 | As | 0.2223 | 0.2768 | 0.7201 |
| 15 | As | 0.0674 | 0.3925 | 0.6151 |
| 16 | As | 0.8932 | 0.6150 | 0.3829 |
| 17 | As | 0.7384 | 0.7308 | 0.2779 |
| 18 | As | 0.5592 | 0.9553 | 0.0522 |
| 19 | As | 0.4008 | 0.4817 | 0.9730 |
| 20 | As | 0.2250 | 0.7814 | 0.7165 |
| 21 | As | 0.0684 | 0.8972 | 0.6136 |
| 22 | As | 0.8926 | 0.1107 | 0.3842 |
| 23 | As | 0.7357 | 0.2260 | 0.2815 |
| 24 | As | 0.5570 | 0.5264 | 0.0246 |
| 25 | Po | 0.4754 | 0.2373 | 0.8990 |
| 26 | Po | 0.1331 | 0.6040 | 0.7607 |
| 27 | Po | 0.5844 | 0.1381 | 0.7398 |
| 28 | Po | 0.2356 | 0.5454 | 0.0831 |
| 29 | Po | 0.3812 | 0.2768 | 0.5837 |
| 30 | Po | 0.0317 | 0.1951 | 0.9245 |
| 31 | Po | 0.1598 | 0.5693 | 0.5691 |
| 32 | Po | 0.7990 | 0.4393 | 0.4274 |
| 33 | Po | 0.2466 | 0.4690 | 0.4076 |
| 34 | Po | 0.9047 | 0.4000 | 0.7489 |
| 35 | Po | 0.0540 | 0.6108 | 0.2477 |
| 36 | Po | 0.7120 | 0.5409 | 0.5890 |
| 37 | Po | 0.8251 | 0.4050 | 0.2356 |
| 38 | Po | 0.4833 | 0.7705 | 0.0980 |
| 39 | Po | 0.9265 | 0.8146 | 0.0719 |
| 40 | Po | 0.5774 | 0.7335 | 0.4131 |
| 41 | Po | 0.7225 | 0.4642 | 0.9144 |
| 42 | Po | 0.3739 | 0.8721 | 0.2570 |
| 43 | Po | 0.5058 | 0.7350 | 0.9035 |
| 44 | Po | 0.1290 | 0.1001 | 0.7635 |
| 45 | Po | 0.5774 | 0.6507 | 0.7362 |
| 46 | Po | 0.2303 | 0.0530 | 0.0762 |
| 47 | Po | 0.3816 | 0.7800 | 0.5787 |
| 48 | Po | 0.0459 | 0.7018 | 0.9238 |
| 49 | Po | 0.1593 | 0.0738 | 0.5692 |
| 50 | Po | 0.8001 | 0.9350 | 0.4277 |
| 51 | Po | 0.2465 | 0.9713 | 0.4009 |
| 52 | Po | 0.9112 | 0.9017 | 0.7517 |
| 53 | Po | 0.0477 | 0.1091 | 0.2449 |
| 54 | Po | 0.7126 | 0.0385 | 0.5957 |
| 55 | Po | 0.8296 | 0.9086 | 0.2335 |
| 56 | Po | 0.4521 | 0.2731 | 0.0935 |
| 57 | Po | 0.9122 | 0.3081 | 0.0731 |
| 58 | Po | 0.5774 | 0.2303 | 0.4183 |
| 59 | Po | 0.7276 | 0.9575 | 0.9203 |
| 60 | Po | 0.3810 | 0.3585 | 0.2609 |

It was repeated 2×1×1 times, which gives 120 atoms and a box 12.4 Å wide at its narrowest. The time step was 3 fs, set by the lightest atom.

### Heating until it flows

Three independent runs began at 100 K and were heated at 20 K/ps at zero pressure, with the cell free to change size and shape. The first run's table has every element. Each row is a mean over 2 ps. An element's order is the projection of its 20 strongest Bragg amplitudes on those of the crystal at rest, Re Σ F(hkl) F₀(hkl)* / Σ |F₀(hkl)|². Vibration lowers it gently, and melting takes it to 0. Its move is the mean squared shift, in Å², of its atoms' mean positions since two rows before. The order counts as lost from where its mean over the atoms stays under 0.25, which sliding layers or turning groups can bring about too. The box flows from where every element's move stays over 1.5 Å².

| T (K) | Enthalpy (meV/atom) | V (Å³/atom) | K order | As order | Po order | Mean order | K move | As move | Po move |
| --- | --- | --- | --- | --- | --- | --- | --- | --- | --- |
| 120 | 0.0 | 39.899 | 0.96 | 0.99 | 0.97 | 0.97 | 0.00 | 0.00 | 0.00 |
| 160 | 8.7 | 39.826 | 0.96 | 0.98 | 0.96 | 0.96 | 0.00 | 0.00 | 0.00 |
| 199 | 20.8 | 40.173 | 0.95 | 0.98 | 0.95 | 0.96 | 0.01 | 0.00 | 0.00 |
| 239 | 31.0 | 40.339 | 0.92 | 0.97 | 0.94 | 0.94 | 0.01 | 0.00 | 0.01 |
| 279 | 43.9 | 40.219 | 0.91 | 0.97 | 0.94 | 0.94 | 0.01 | 0.00 | 0.00 |
| 319 | 50.7 | 40.114 | 0.91 | 0.97 | 0.94 | 0.94 | 0.01 | 0.00 | 0.00 |
| 358 | 67.2 | 40.706 | 0.89 | 0.95 | 0.92 | 0.92 | 0.02 | 0.00 | 0.01 |
| 398 | 70.9 | 40.699 | 0.85 | 0.96 | 0.90 | 0.90 | 0.03 | 0.01 | 0.01 |
| 438 | 81.3 | 40.131 | 0.84 | 0.93 | 0.87 | 0.88 | 0.03 | 0.01 | 0.01 |
| 478 | 101.5 | 40.666 | 0.84 | 0.94 | 0.87 | 0.88 | 0.05 | 0.03 | 0.03 |
| 518 | 116.8 | 41.215 | 0.80 | 0.93 | 0.84 | 0.85 | 0.09 | 0.03 | 0.03 |
| 557 | 116.0 | 40.549 | 0.80 | 0.95 | 0.85 | 0.86 | 0.08 | 0.11 | 0.03 |
| 597 | 125.6 | 40.532 | 0.79 | 0.93 | 0.82 | 0.84 | 0.21 | 0.10 | 0.07 |
| 637 | 137.2 | 40.939 | 0.77 | 0.92 | 0.80 | 0.82 | 0.08 | 0.02 | 0.04 |
| 677 | 155.3 | 40.870 | 0.69 | 0.89 | 0.76 | 0.77 | 0.18 | 0.06 | 0.05 |
| 716 | 167.5 | 41.166 | 0.57 | 0.86 | 0.70 | 0.71 | 0.40 | 0.11 | 0.11 |
| 756 | 167.9 | 41.863 | 0.64 | 0.90 | 0.74 | 0.75 | 0.25 | 0.07 | 0.06 |
| 796 | 197.1 | 41.646 | 0.58 | 0.85 | 0.67 | 0.69 | 0.81 | 0.30 | 0.23 |
| 836 | 206.1 | 41.491 | 0.43 | 0.79 | 0.61 | 0.61 | 0.83 | 0.20 | 0.19 |
| 876 | 217.4 | 42.102 | 0.34 | 0.82 | 0.58 | 0.58 | 1.03 | 0.10 | 0.16 |
| 915 | 234.0 | 42.537 | 0.36 | 0.79 | 0.58 | 0.58 | 1.67 | 0.34 | 0.29 |
| 955 | 256.8 | 42.900 | 0.26 | 0.74 | 0.50 | 0.50 | 2.64 | 0.33 | 0.39 |
| 995 | 289.2 | 45.079 | 0.17 | 0.68 | 0.44 | 0.43 | 4.77 | 0.45 | 0.57 |
| 1035 | 340.6 | 44.784 | 0.05 | 0.42 | 0.15 | 0.18 | 5.70 | 1.57 | 2.42 |
| 1074 | 368.2 | 45.593 | 0.05 | 0.19 | 0.01 | 0.06 | 8.39 | 3.95 | 7.68 |
| 1114 | 381.9 | 47.531 | 0.02 | 0.10 | 0.00 | 0.03 | 13.53 | 7.08 | 11.81 |
| 1154 | 418.8 | 48.436 | 0.00 | 0.04 | 0.00 | 0.01 | 12.61 | 12.93 | 14.16 |
| 1194 | 438.5 | 47.764 | 0.00 | 0.00 | -0.01 | 0.00 | 15.54 | 12.30 | 16.39 |
| 1234 | 446.6 | 48.271 | -0.01 | 0.01 | -0.02 | -0.01 | 20.77 | 11.28 | 19.29 |

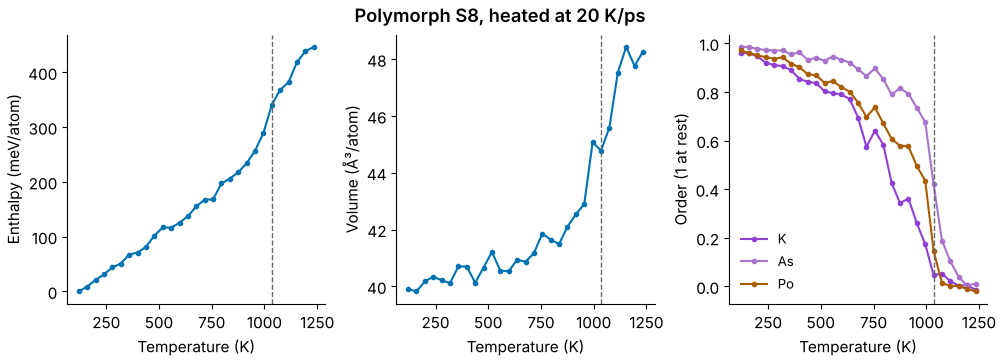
The enthalpy (from the first point), volume and each element's order as polymorph S8 is heated at 20 K/ps in the learned potential PET-MAD. The dashed line, at 1035 K, is where the order's mean over the atoms falls under 0.25 for good.

Heated at 20 K/ps, the crystal lost its order at about 1035 K and flowed from there. A perfect crystal with no surface superheats at this rate, so it would melt below where it flowed.

Another run, with the order's mean over the atoms, and the least move among the elements:

| T (K) | Enthalpy (meV/atom) | V (Å³/atom) | Mean order | Move |
| --- | --- | --- | --- | --- |
| 120 | 0.0 | 39.839 | 0.97 | 0.00 |
| 160 | 10.7 | 39.689 | 0.96 | 0.00 |
| 199 | 18.9 | 39.783 | 0.95 | 0.00 |
| 239 | 33.9 | 40.168 | 0.94 | 0.00 |
| 279 | 39.9 | 40.039 | 0.92 | 0.00 |
| 319 | 49.2 | 39.938 | 0.91 | 0.01 |
| 358 | 61.2 | 40.004 | 0.88 | 0.01 |
| 398 | 69.4 | 40.358 | 0.86 | 0.06 |
| 438 | 78.9 | 40.400 | 0.87 | 0.01 |
| 478 | 94.7 | 40.342 | 0.86 | 0.06 |
| 518 | 105.1 | 40.633 | 0.85 | 0.04 |
| 557 | 112.5 | 41.126 | 0.83 | 0.04 |
| 597 | 127.1 | 41.309 | 0.81 | 0.05 |
| 637 | 145.3 | 41.187 | 0.78 | 0.03 |
| 677 | 161.3 | 41.317 | 0.76 | 0.06 |
| 716 | 163.1 | 41.438 | 0.79 | 0.05 |
| 756 | 178.6 | 41.707 | 0.77 | 0.05 |
| 796 | 195.5 | 42.361 | 0.65 | 0.15 |
| 836 | 208.9 | 42.414 | 0.64 | 0.14 |
| 876 | 237.6 | 42.880 | 0.40 | 0.69 |
| 915 | 272.2 | 42.809 | 0.30 | 0.88 |
| 955 | 305.7 | 44.012 | 0.16 | 1.32 |
| 995 | 335.7 | 45.856 | 0.09 | 2.31 |
| 1035 | 350.4 | 45.433 | 0.02 | 4.88 |
| 1074 | 376.5 | 45.753 | 0.02 | 7.98 |
| 1114 | 413.6 | 47.298 | 0.02 | 7.27 |
| 1154 | 407.6 | 46.247 | 0.01 | 12.71 |

Another run, with the order's mean over the atoms, and the least move among the elements:

| T (K) | Enthalpy (meV/atom) | V (Å³/atom) | Mean order | Move |
| --- | --- | --- | --- | --- |
| 120 | 0.0 | 39.643 | 0.97 | 0.00 |
| 160 | 9.8 | 39.527 | 0.96 | 0.01 |
| 199 | 21.8 | 39.714 | 0.94 | 0.01 |
| 239 | 30.2 | 39.742 | 0.93 | 0.02 |
| 279 | 39.6 | 39.705 | 0.92 | 0.01 |
| 319 | 49.9 | 39.930 | 0.91 | 0.02 |
| 358 | 60.9 | 40.308 | 0.90 | 0.00 |
| 398 | 76.6 | 40.547 | 0.89 | 0.03 |
| 438 | 88.0 | 40.547 | 0.87 | 0.02 |
| 478 | 108.0 | 40.703 | 0.83 | 0.04 |
| 518 | 105.9 | 40.555 | 0.85 | 0.03 |
| 557 | 120.8 | 40.666 | 0.82 | 0.03 |
| 597 | 120.6 | 41.141 | 0.83 | 0.06 |
| 637 | 138.6 | 40.959 | 0.80 | 0.05 |
| 677 | 162.1 | 41.806 | 0.75 | 0.05 |
| 716 | 172.9 | 41.907 | 0.77 | 0.03 |
| 756 | 168.4 | 41.636 | 0.76 | 0.07 |
| 796 | 189.6 | 41.851 | 0.71 | 0.13 |
| 836 | 199.4 | 41.942 | 0.71 | 0.06 |
| 876 | 223.0 | 42.667 | 0.59 | 0.25 |
| 915 | 242.7 | 42.713 | 0.57 | 0.15 |
| 955 | 264.1 | 42.834 | 0.46 | 0.39 |
| 995 | 276.3 | 42.970 | 0.36 | 0.66 |
| 1035 | 303.6 | 43.472 | 0.24 | 1.43 |
| 1074 | 351.6 | 44.013 | 0.15 | 2.20 |
| 1114 | 382.5 | 45.334 | 0.05 | 5.75 |
| 1154 | 409.4 | 46.429 | 0.01 | 6.87 |
| 1194 | 423.7 | 46.616 | 0.01 | 10.50 |
| 1234 | 440.5 | 47.395 | 0.01 | 12.79 |
| 1273 | 463.9 | 47.612 | 0.00 | 11.78 |

Read in the same way, the runs give:

| Run | Order lost (K) | Flows (K) |
| --- | --- | --- |
| 1 | 1035 | 1035 |
| 2 | 955 | 995 |
| 3 | 1035 | 1074 |

Over 3 independent heating runs the order was lost at 1008 ± 27 K. That error is the runs' scatter, and leaves out the potential's own. It is the standard error of the mean, or half the step between rows if that is larger.

### The crystal beside its own melt

A second copy of the box was melted, and cooled to 760 K. That melt and the crystal were each followed there for 4 ps at zero pressure. The enthalpy is from the crystal at rest. Errors are from five blocks, and are doubled, since blocks so short are correlated.

|  | Enthalpy (meV/atom) | V (Å³/atom) |
| --- | --- | --- |
| Crystal | 214.2 ± 8.5 | 41.724 ± 0.177 |
| Melt | 300.5 ± 6.6 | 43.497 ± 0.316 |

So the heat of melting at that temperature is 300.5 − 214.2 = 86 ± 11 meV per atom, and the volume changes by 43.497/41.724 − 1 = 4%. A melt that is thick at that temperature may not have had time to settle, which those errors leave out.

A surface takes away the barrier to melting, so such a melt was stacked on a slab of the crystal 29.3 Å thick, cut across the c axis where that leaves the least dipole. That gave 360 atoms, 45.9 Å long, with two interfaces of 343 Å². Copies settled for 2 ps at each temperature and then ran for 20 ps at zero pressure. Melting takes up heat and freezing gives it out, so the enthalpy shows which side grows. The table has it in meV per atom, from the mean of each run's first three values.

| Time (ps) | 600 K | 680 K | 750 K | 830 K | 900 K | 980 K |
| --- | --- | --- | --- | --- | --- | --- |
| 0.5 | 3.5 | 9.8 | -0.5 | -2.8 | -7.6 | -0.1 |
| 1.5 | -1.8 | -1.8 | -0.6 | 3.5 | 0.5 | -1.6 |
| 2.5 | -1.7 | -8.0 | 1.1 | -0.7 | 7.1 | 1.7 |
| 3.5 | -1.7 | -5.0 | -7.6 | 6.4 | 9.6 | 8.8 |
| 4.5 | -8.1 | -4.8 | -9.3 | 0.9 | 3.2 | 14.5 |
| 5.5 | -3.3 | -3.3 | -2.5 | 8.1 | 2.8 | 28.2 |
| 6.5 | 0.0 | -8.9 | 3.7 | 9.3 | 10.7 | 16.5 |
| 7.5 | 1.0 | -10.3 | 3.0 | 13.6 | 13.8 | 17.0 |
| 8.5 | -0.3 | -14.3 | -0.4 | 16.3 | 20.7 | 14.6 |
| 9.5 | -9.1 | -10.7 | -2.1 | 14.3 | 15.5 | 21.5 |
| 10.5 | -11.0 | -8.2 | 3.8 | 16.8 | 9.3 | 27.1 |
| 11.5 | -12.8 | 0.1 | 4.7 | 17.6 | 15.2 | 26.3 |
| 12.5 | -6.4 | -5.0 | 4.4 | 20.7 | 17.8 | 21.2 |
| 13.5 | -8.8 | -0.8 | 8.7 | 16.3 | 26.8 | 27.6 |
| 14.5 | -15.6 | 2.9 | 7.3 | 19.8 | 26.1 | 42.9 |
| 15.5 | -16.8 | 3.3 | 3.4 | 30.5 | 25.4 | 39.3 |
| 16.5 | -20.0 | -1.1 | 4.3 | 29.7 | 25.8 | 27.0 |
| 17.5 | -19.0 | -2.5 | 2.4 | 27.0 | 20.7 | 28.3 |
| 18.5 | -8.3 | 2.4 | 6.8 | 34.3 | 22.6 | 27.0 |
| 19.5 | -13.2 | -1.5 | 12.2 | 35.8 | 14.6 | 28.2 |

The mean of the last three values, over the heat of melting of 86 meV per atom, is the run's rise, which is about the share of the box that melted between those times. It misses what melted sooner, so it can be small in a hot run whose slab has gone. Its error is from the scatter between successive values, taken 1.6 times since they are correlated. The table also gives the share of each element's atoms in the slab that ended within 1.5 Å of where they began, and the share of the melt's atoms within 0.7 Å of the crystal's lattice, carried on beyond its faces, at the start and at the end. A run melts if its rise is over 6% and over twice its error. If instead no element kept 30% of its places, its slab counts as gone, by melting while it settled, provided that a colder run melted. Otherwise it has only left its places, as sliding would do too. It grows if half the melt ends on the lattice, or if the enthalpy fell by 6% and the share on the lattice rose by 10 points, since a cold melt also gives out heat by relaxing.

| T (K) | Rise (%) | K kept (%) | As kept (%) | Po kept (%) | Melt on the lattice (%) | Verdict |
| --- | --- | --- | --- | --- | --- | --- |
| 600 | -16 ± 5 | 67 | 96 | 94 | 2 to 5 | steady |
| 680 | -1 ± 5 | 17 | 77 | 64 | 2 to 0 | steady |
| 750 | 8 ± 4 | 10 | 48 | 47 | 2 to 3 | steady |
| 830 | 38 ± 5 | 0 | 19 | 8 | 1 to 1 | melts |
| 900 | 22 ± 6 | 4 | 0 | 1 | 2 to 0 | melts |
| 980 | 32 ± 7 | 4 | 4 | 1 | 3 to 4 | melts |

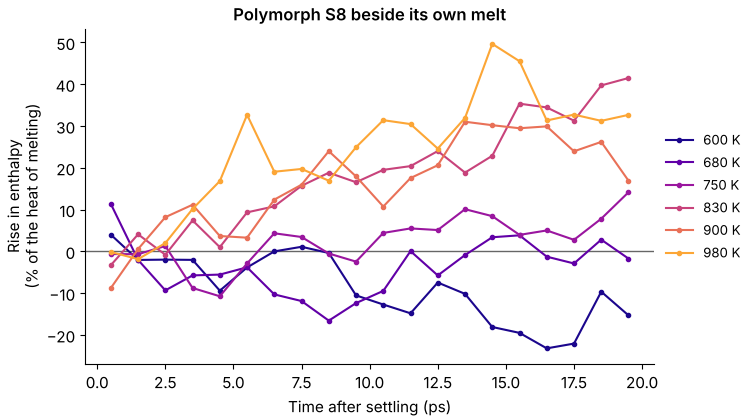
The enthalpy of a box of polymorph S8 and its melt against time, at 6 temperatures, from each run's start and as a share of the heat of melting. A rising line is melting, and a falling one is growth or a relaxing melt. A level line is a slab that neither melts nor grows, or one that has already gone.

Beside its own melt it melted from 830 K, and at 750 K did not clearly melt in 20 ps. It was never seen to grow, so the melting point may be well below 830 K, and below runs in which the slab stood. A complex crystal grows far more slowly than it melts, and a slab this thin can melt a little below the bulk. This is melting to a liquid of the same composition, and a real sample may first split into other compounds, which takes longer than any of these runs.

### Runs at fixed temperatures

Independent runs began from the crystal at rest. Each settled for 5 ps and was measured for 10 ps at zero pressure, and then ran for 10 ps in its mean cell with a weak thermostat, so that the vibrations are undisturbed. The temperatures were chosen from the runs above. The enthalpy is measured from the crystal at rest, and errors are from five blocks, taken 1.5 times since blocks so short are correlated.

| T set (K) | T found (K) | Enthalpy (meV/atom) | V (Å³/atom) | a (Å) | b (Å) | c (Å) | α (°) | β (°) | γ (°) |
| --- | --- | --- | --- | --- | --- | --- | --- | --- | --- |
| 300 | 304 | 79.6 ± 2.5 | 40.128 ± 0.114 | 12.339 ± 0.039 | 13.880 ± 0.056 | 15.693 ± 0.029 | 66.64 ± 0.47 | 85.12 ± 0.41 | 77.42 ± 0.18 |
| 400 | 397 | 106.2 ± 3.3 | 40.809 ± 0.167 | 12.215 ± 0.058 | 14.082 ± 0.077 | 15.814 ± 0.029 | 67.35 ± 0.22 | 85.05 ± 0.15 | 77.31 ± 0.35 |
| 500 | 506 | 138.8 ± 4.4 | 40.931 ± 0.186 | 12.513 ± 0.076 | 14.010 ± 0.122 | 15.470 ± 0.030 | 67.52 ± 0.15 | 86.23 ± 0.23 | 78.60 ± 0.13 |
| 600 | 587 | 159.1 ± 3.6 | 41.078 ± 0.230 | 12.430 ± 0.051 | 13.958 ± 0.036 | 15.763 ± 0.145 | 67.48 ± 0.25 | 85.63 ± 0.53 | 77.39 ± 0.64 |
| 700 | 707 | 203.7 ± 5.6 | 42.198 ± 0.418 | 12.366 ± 0.120 | 14.356 ± 0.093 | 15.818 ± 0.070 | 67.12 ± 0.30 | 86.21 ± 0.58 | 78.28 ± 0.78 |

A run that is still changing shows a drift. These are successive tenths of each measured stretch, as the enthalpy in meV per atom and V in Å³ per atom.

| Tenth | 300 K | 400 K | 500 K | 600 K | 700 K |
| --- | --- | --- | --- | --- | --- |
| 1 | 74.2, 39.966 | 103.6, 40.897 | 137.9, 40.798 | 161.9, 41.842 | 198.0, 42.458 |
| 2 | 75.1, 39.922 | 110.4, 40.549 | 136.8, 40.703 | 156.1, 41.196 | 198.3, 42.422 |
| 3 | 74.4, 40.028 | 102.0, 40.585 | 133.3, 40.387 | 155.9, 41.476 | 204.5, 42.998 |
| 4 | 78.8, 40.204 | 96.3, 40.306 | 131.5, 40.952 | 155.5, 41.255 | 217.6, 43.017 |
| 5 | 79.4, 39.755 | 101.3, 40.489 | 139.9, 40.741 | 165.1, 40.699 | 218.9, 42.268 |
| 6 | 82.7, 40.177 | 108.5, 41.136 | 147.4, 40.766 | 165.8, 41.054 | 208.1, 42.175 |
| 7 | 82.6, 40.292 | 103.3, 40.796 | 149.9, 41.083 | 159.9, 41.095 | 201.1, 41.351 |
| 8 | 81.7, 40.200 | 109.9, 41.199 | 145.3, 41.183 | 147.5, 40.919 | 188.2, 41.254 |
| 9 | 82.1, 40.402 | 110.8, 41.158 | 137.6, 41.329 | 155.1, 40.648 | 194.7, 41.627 |
| 10 | 84.4, 40.282 | 111.7, 40.901 | 128.6, 41.314 | 166.3, 40.637 | 204.8, 42.380 |

Straight lines were put through the runs at 300 and 400 K. They take the two coldest runs, and further ones for as long as the framework stands, no element diffuses and the relaxed frame stays within 3 meV per atom of the coldest's (below). A line's slope is Σ (T − T̄) y / Σ (T − T̄)², where T is the temperature found and Σ (T − T̄)² = 4324 K². With y = ln V, the volume's expansion is 0.783/4324 = 181 ± 53 × 10⁻⁶/K. The same for a, b and c gives -109 ± 61, 155 ± 73 and 83 ± 28 × 10⁻⁶/K. With y the enthalpy in meV, the heat capacity is 1235/4324 = 0.2855 meV/K per atom, or 3.31 ± 0.51 k. The errors are from the blocks' errors, or from the points' scatter about the line where that is larger. These are means over that range with classical nuclei, and a classical harmonic crystal has exactly 3 k. Here the frame from 400 K relaxes to 3.4 meV per atom below that from 300 K, so the slopes need not be those of the undisturbed crystal at 300 K.

### Whether it survives

The last frame of each run was relaxed at 0 K, cell and all. A crystal that only vibrated returns to its starting energy, one that gathered defects ends above it, and an end below it is a lower structure or distortion that this box can hold. The framework counts as standing if the order's mean over the atoms is over 0.2 and some element's is over 0.3.

| T (K) | K order | As order | Po order | Mean order | Relaxed energy (meV/atom) | Relaxed V (Å³/atom) | Atoms off their sites |
| --- | --- | --- | --- | --- | --- | --- | --- |
| 300 | 0.90 | 0.97 | 0.92 | 0.93 | 0.0 | 39.477 | 0 |
| 400 | 0.85 | 0.97 | 0.89 | 0.90 | -3.4 | 39.267 | 2 As |
| 500 | 0.79 | 0.94 | 0.85 | 0.86 | 0.0 | 39.471 | 0 |
| 600 | 0.68 | 0.92 | 0.77 | 0.78 | -3.4 | 39.255 | 2 As |
| 700 | 0.60 | 0.86 | 0.72 | 0.72 | -3.4 | 39.273 | 2 As |

The framework stood for 25 ps at 300, 400, 500, 600 and 700 K. Relaxed at 0 K, the last frame from 300 and 500 K returned to the starting structure. That from 700 K ended 3.4 meV per atom below the starting structure, with 2 atoms more than 0.7 Å from any starting site of their element, and 400 and 600 K gave a lower state too. Most K atoms were at some time over 1 Å from their first site at 600 and 700 K, though no D was resolved. Wide swings, groups that turn or tilt, and a few hops can each do that. No element's own diffusion was resolved while the framework stood.

### Thermal motion

The atoms' paths were followed over the last 20 ps of each run.

The mean squared displacement of K, in Å²:

| Time (ps) | 300 K | 400 K | 500 K | 600 K | 700 K |
| --- | --- | --- | --- | --- | --- |
| 0.05 | 0.047 | 0.065 | 0.080 | 0.094 | 0.113 |
| 0.10 | 0.155 | 0.216 | 0.266 | 0.313 | 0.379 |
| 0.15 | 0.265 | 0.373 | 0.459 | 0.539 | 0.669 |
| 0.20 | 0.334 | 0.480 | 0.597 | 0.702 | 0.899 |
| 0.31 | 0.375 | 0.565 | 0.750 | 0.889 | 1.200 |
| 0.51 | 0.445 | 0.674 | 0.976 | 1.180 | 1.647 |
| 0.82 | 0.461 | 0.687 | 1.097 | 1.324 | 2.032 |
| 1.27 | 0.414 | 0.630 | 1.012 | 1.239 | 2.269 |
| 1.99 | 0.394 | 0.606 | 0.996 | 1.222 | 2.373 |
| 3.01 | 0.370 | 0.573 | 0.888 | 1.197 | 2.355 |
| 3.98 | 0.418 | 0.645 | 0.976 | 1.167 | 2.446 |
| 5.00 | 0.377 | 0.599 | 1.012 | 1.137 | 2.488 |
| 6.02 | 0.433 | 0.636 | 0.899 | 1.214 | 2.423 |
| 6.99 | 0.373 | 0.647 | 0.976 | 1.113 | 2.446 |
| 8.01 | 0.410 | 0.644 | 1.070 | 1.225 | 2.495 |

The mean squared displacement of As, in Å²:

| Time (ps) | 300 K | 400 K | 500 K | 600 K | 700 K |
| --- | --- | --- | --- | --- | --- |
| 0.05 | 0.020 | 0.031 | 0.038 | 0.045 | 0.054 |
| 0.10 | 0.051 | 0.080 | 0.098 | 0.114 | 0.142 |
| 0.15 | 0.070 | 0.109 | 0.134 | 0.155 | 0.197 |
| 0.20 | 0.091 | 0.138 | 0.167 | 0.194 | 0.248 |
| 0.31 | 0.142 | 0.212 | 0.252 | 0.295 | 0.381 |
| 0.51 | 0.151 | 0.208 | 0.271 | 0.322 | 0.471 |
| 0.82 | 0.189 | 0.282 | 0.367 | 0.409 | 0.627 |
| 1.27 | 0.173 | 0.265 | 0.371 | 0.399 | 0.709 |
| 1.99 | 0.139 | 0.231 | 0.333 | 0.385 | 0.755 |
| 3.01 | 0.141 | 0.215 | 0.248 | 0.355 | 0.654 |
| 3.98 | 0.153 | 0.279 | 0.331 | 0.367 | 0.654 |
| 5.00 | 0.139 | 0.224 | 0.314 | 0.371 | 0.695 |
| 6.02 | 0.167 | 0.261 | 0.266 | 0.342 | 0.684 |
| 6.99 | 0.124 | 0.269 | 0.329 | 0.360 | 0.650 |
| 8.01 | 0.157 | 0.260 | 0.345 | 0.357 | 0.750 |

The mean squared displacement of Po, in Å²:

| Time (ps) | 300 K | 400 K | 500 K | 600 K | 700 K |
| --- | --- | --- | --- | --- | --- |
| 0.05 | 0.010 | 0.013 | 0.016 | 0.019 | 0.023 |
| 0.10 | 0.034 | 0.046 | 0.057 | 0.067 | 0.082 |
| 0.15 | 0.067 | 0.090 | 0.112 | 0.131 | 0.161 |
| 0.20 | 0.102 | 0.137 | 0.170 | 0.200 | 0.248 |
| 0.31 | 0.156 | 0.215 | 0.271 | 0.320 | 0.407 |
| 0.51 | 0.192 | 0.274 | 0.363 | 0.433 | 0.592 |
| 0.82 | 0.203 | 0.298 | 0.419 | 0.490 | 0.711 |
| 1.27 | 0.177 | 0.267 | 0.388 | 0.447 | 0.735 |
| 1.99 | 0.154 | 0.240 | 0.373 | 0.437 | 0.764 |
| 3.01 | 0.157 | 0.234 | 0.291 | 0.406 | 0.684 |
| 3.98 | 0.167 | 0.276 | 0.379 | 0.430 | 0.698 |
| 5.00 | 0.152 | 0.238 | 0.352 | 0.410 | 0.736 |
| 6.02 | 0.169 | 0.250 | 0.311 | 0.390 | 0.697 |
| 6.99 | 0.150 | 0.264 | 0.372 | 0.407 | 0.666 |
| 8.01 | 0.177 | 0.247 | 0.379 | 0.422 | 0.782 |

U is the variance of an atom's position along one direction, for the atoms that kept to one site, with their mean position over each picosecond within 1 Å of it, and B = 8π²U is the thermal factor that diffraction would measure. Their errors are from the scatter among copies of one site, and from how far the run was off its temperature, and are doubled, since the copies don't move independently. The counts and the furthest move compare an atom's mean position in the last picosecond with that in the first, so they leave out vibration and fast turning. D is a sixth of the slope of the mean squared displacement, between a tenth and four tenths of the run. It is resolved if it's over three times its error, from resampling the atoms, and ten atoms went beyond 2 Å, or if it's over twice its error and five went beyond 6 Å. The element then diffuses if two went beyond 6 Å, and otherwise D is an upper limit. Short of that, it changes place if any atom went beyond 2 Å, and strays if over a quarter of its atoms didn't keep to one site. Otherwise it vibrates, off its site if half its atoms ended over 0.5 Å from any.

| T (K) | Element | Atoms | Kept one site | Median from a site (Å) | U (Å²) | B (Å²) | Over 2 Å | Over 6 Å | Furthest (Å) | D (cm²/s) | Verdict |
| --- | --- | --- | --- | --- | --- | --- | --- | --- | --- | --- | --- |
| 300 | K | 24 | 24 | 0.14 | 0.0647 ± 0.0048 | 5.11 ± 0.38 | 0 | 0 | 0.4 | not resolved | vibrates |
| 300 | As | 24 | 24 | 0.07 | 0.0240 ± 0.0015 | 1.89 ± 0.12 | 0 | 0 | 0.2 | not resolved | vibrates |
| 300 | Po | 72 | 72 | 0.09 | 0.0269 ± 0.0010 | 2.12 ± 0.08 | 0 | 0 | 0.3 | not resolved | vibrates |
| 400 | K | 24 | 23 | 0.19 | 0.1003 ± 0.0065 | 7.92 ± 0.51 | 0 | 0 | 0.6 | not resolved | vibrates |
| 400 | As | 24 | 22 | 0.12 | 0.0357 ± 0.0014 | 2.82 ± 0.11 | 0 | 0 | 1.1 | not resolved | vibrates |
| 400 | Po | 72 | 72 | 0.14 | 0.0406 ± 0.0015 | 3.21 ± 0.12 | 0 | 0 | 0.5 | not resolved | vibrates |
| 500 | K | 24 | 21 | 0.24 | 0.1505 ± 0.0126 | 11.89 ± 1.00 | 0 | 0 | 1.2 | not resolved | vibrates |
| 500 | As | 24 | 24 | 0.12 | 0.0500 ± 0.0034 | 3.95 ± 0.27 | 0 | 0 | 0.7 | not resolved | vibrates |
| 500 | Po | 72 | 70 | 0.17 | 0.0555 ± 0.0024 | 4.38 ± 0.19 | 0 | 0 | 0.6 | not resolved | vibrates |
| 600 | K | 24 | 8 | 0.41 | 0.1689 ± 0.0266 | 13.34 ± 2.10 | 0 | 0 | 1.2 | not resolved | strays |
| 600 | As | 24 | 21 | 0.17 | 0.0580 ± 0.0038 | 4.58 ± 0.30 | 0 | 0 | 1.2 | not resolved | vibrates |
| 600 | Po | 72 | 68 | 0.24 | 0.0686 ± 0.0040 | 5.42 ± 0.32 | 0 | 0 | 0.8 | not resolved | vibrates |
| 700 | K | 24 | 2 | 0.39 | none | none | 0 | 0 | 1.3 | not resolved | strays |
| 700 | As | 24 | 17 | 0.28 | 0.0957 ± 0.0076 | 7.56 ± 0.60 | 0 | 0 | 1.2 | not resolved | strays |
| 700 | Po | 72 | 53 | 0.28 | 0.1036 ± 0.0055 | 8.18 ± 0.43 | 0 | 0 | 1.1 | not resolved | strays |

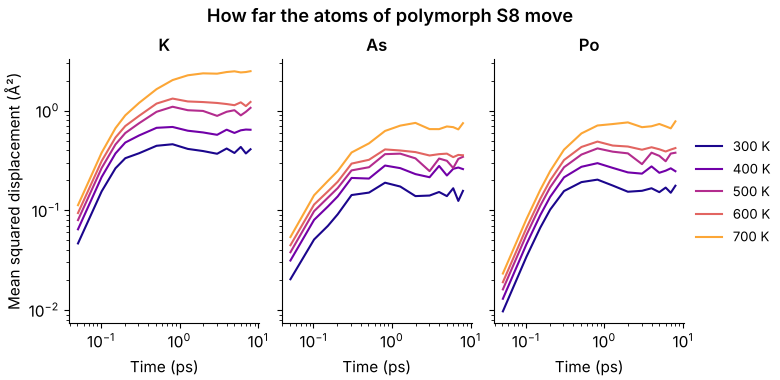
Each element's mean squared displacement against time in polymorph S8, with no defects put in. A level line is bounded motion, such as vibration or a group's turning, and one that keeps rising is hopping, diffusion or the sliding of layers or chains.

### Radial distributions

g(r) is the density of one element's atoms at a distance r from another's, over their mean density. It was gathered in the mean cell in steps of 0.05 Å, and is printed in steps of 0.1 Å from the first that isn't empty.

At 300 K:

| r (Å) | K–K | K–As | K–Po | As–As | As–Po | Po–Po |
| --- | --- | --- | --- | --- | --- | --- |
| 2.25 | 0 | 0 | 0 | 0.10 | 0 | 0 |
| 2.35 | 0 | 0 | 0 | 5.91 | 0 | 0 |
| 2.45 | 0 | 0 | 0 | 14.42 | 0 | 0 |
| 2.55 | 0 | 0 | 0 | 5.80 | 0.12 | 0 |
| 2.65 | 0 | 0 | 0 | 0.31 | 2.89 | 0 |
| 2.75 | 0 | 0 | 0 | 0 | 6.64 | 0 |
| 2.85 | 0 | 0 | 0 | 0 | 3.62 | 0 |
| 2.95 | 0 | 0 | 0 | 0 | 0.59 | 0.13 |
| 3.05 | 0 | 0 | 0 | 0 | 0.09 | 1.04 |
| 3.15 | 0 | 0.05 | 0.03 | 0 | 0.01 | 2.70 |
| 3.25 | 0 | 0.15 | 0.10 | 0 | 0.03 | 3.41 |
| 3.35 | 0 | 0.40 | 0.68 | 0 | 0.22 | 2.87 |
| 3.45 | 0 | 0.67 | 2.20 | 0.04 | 0.57 | 2.09 |
| 3.55 | 0 | 1.05 | 3.64 | 0 | 1.02 | 1.23 |
| 3.65 | 0 | 1.30 | 4.47 | 0.28 | 1.83 | 0.70 |
| 3.75 | 0 | 1.55 | 4.69 | 0.49 | 1.98 | 0.17 |
| 3.85 | 0 | 1.58 | 3.73 | 0.93 | 2.15 | 0.14 |
| 3.95 | 0 | 1.52 | 2.84 | 0.85 | 1.85 | 0.19 |
| 4.05 | 0 | 1.35 | 1.93 | 0.78 | 1.52 | 0.28 |
| 4.15 | 0 | 1.04 | 1.43 | 0.89 | 1.19 | 0.43 |
| 4.25 | 0.06 | 0.99 | 1.10 | 0.71 | 1.41 | 0.88 |
| 4.35 | 0.11 | 1.36 | 0.90 | 0.67 | 1.61 | 1.09 |
| 4.45 | 0.19 | 1.21 | 0.91 | 0.75 | 1.96 | 1.26 |
| 4.55 | 0.15 | 1.52 | 0.68 | 0.41 | 2.06 | 1.23 |
| 4.65 | 0.30 | 1.65 | 0.80 | 0.59 | 1.84 | 1.28 |
| 4.75 | 0.28 | 1.82 | 0.77 | 0.50 | 1.32 | 0.97 |
| 4.85 | 0.68 | 1.97 | 0.79 | 0.34 | 0.79 | 0.76 |
| 4.95 | 0.63 | 2.02 | 0.74 | 0.32 | 0.42 | 0.57 |
| 5.05 | 1.25 | 2.22 | 0.73 | 0.13 | 0.26 | 0.50 |
| 5.15 | 1.04 | 2.05 | 0.67 | 0.02 | 0.23 | 0.47 |
| 5.25 | 1.27 | 1.63 | 0.64 | 0.02 | 0.33 | 0.48 |
| 5.35 | 1.58 | 1.29 | 0.54 | 0 | 0.34 | 0.60 |
| 5.45 | 1.31 | 1.33 | 0.59 | 0 | 0.28 | 0.63 |
| 5.55 | 1.33 | 1.10 | 0.54 | 0 | 0.25 | 0.75 |
| 5.65 | 0.98 | 1.30 | 0.67 | 0.02 | 0.15 | 0.80 |
| 5.75 | 1.08 | 1.34 | 0.75 | 0.16 | 0.09 | 0.82 |
| 5.85 | 1.09 | 1.37 | 0.85 | 0.23 | 0.08 | 0.95 |
| 5.95 | 1.11 | 1.26 | 0.94 | 0.59 | 0.11 | 0.94 |

At 400 K:

| r (Å) | K–K | K–As | K–Po | As–As | As–Po | Po–Po |
| --- | --- | --- | --- | --- | --- | --- |
| 2.25 | 0 | 0 | 0 | 0.10 | 0 | 0 |
| 2.35 | 0 | 0 | 0 | 7.25 | 0 | 0 |
| 2.45 | 0 | 0 | 0 | 12.20 | 0.04 | 0 |
| 2.55 | 0 | 0 | 0 | 6.21 | 0.60 | 0 |
| 2.65 | 0 | 0 | 0 | 1.10 | 3.63 | 0 |
| 2.75 | 0 | 0 | 0 | 0.07 | 5.39 | 0 |
| 2.85 | 0 | 0 | 0 | 0 | 3.19 | 0.02 |
| 2.95 | 0 | 0 | 0 | 0 | 0.99 | 0.24 |
| 3.05 | 0 | 0 | 0 | 0 | 0.30 | 1.38 |
| 3.15 | 0 | 0.03 | 0.05 | 0 | 0.06 | 2.52 |
| 3.25 | 0 | 0.15 | 0.35 | 0 | 0.21 | 2.95 |
| 3.35 | 0 | 0.19 | 1.05 | 0 | 0.25 | 2.64 |
| 3.45 | 0 | 0.61 | 2.03 | 0.09 | 0.61 | 2.02 |
| 3.55 | 0 | 0.86 | 3.33 | 0.09 | 1.05 | 1.31 |
| 3.65 | 0 | 1.22 | 3.82 | 0.44 | 1.59 | 0.77 |
| 3.75 | 0 | 1.61 | 3.72 | 0.34 | 2.05 | 0.49 |
| 3.85 | 0 | 1.44 | 3.62 | 0.84 | 2.02 | 0.23 |
| 3.95 | 0 | 1.60 | 2.56 | 0.83 | 1.91 | 0.18 |
| 4.05 | 0.03 | 1.48 | 2.18 | 0.66 | 1.48 | 0.28 |
| 4.15 | 0.12 | 1.65 | 1.76 | 1.19 | 1.43 | 0.60 |
| 4.25 | 0.15 | 0.95 | 1.34 | 1.23 | 1.38 | 0.94 |
| 4.35 | 0.20 | 1.23 | 1.22 | 0.86 | 1.48 | 1.16 |
| 4.45 | 0.33 | 1.34 | 1.02 | 0.63 | 1.71 | 1.35 |
| 4.55 | 0.37 | 1.48 | 0.83 | 0.45 | 1.60 | 1.20 |
| 4.65 | 0.58 | 1.44 | 0.86 | 0.32 | 1.65 | 1.01 |
| 4.75 | 0.62 | 1.69 | 0.67 | 0.48 | 1.38 | 0.91 |
| 4.85 | 0.46 | 1.98 | 0.66 | 0.12 | 1.08 | 0.70 |
| 4.95 | 0.86 | 2.39 | 0.81 | 0.15 | 0.66 | 0.60 |
| 5.05 | 0.76 | 2.16 | 0.84 | 0.13 | 0.47 | 0.53 |
| 5.15 | 1.06 | 2.03 | 0.73 | 0.06 | 0.40 | 0.50 |
| 5.25 | 1.22 | 1.50 | 0.69 | 0.06 | 0.23 | 0.53 |
| 5.35 | 1.17 | 1.56 | 0.82 | 0.04 | 0.39 | 0.51 |
| 5.45 | 1.11 | 1.24 | 0.80 | 0.02 | 0.33 | 0.58 |
| 5.55 | 1.05 | 1.27 | 0.70 | 0.04 | 0.24 | 0.62 |
| 5.65 | 1.14 | 1.18 | 0.73 | 0.07 | 0.17 | 0.67 |
| 5.75 | 1.24 | 1.26 | 0.74 | 0.08 | 0.15 | 0.84 |
| 5.85 | 1.06 | 1.19 | 0.88 | 0.16 | 0.09 | 0.86 |
| 5.95 | 0.92 | 1.26 | 0.78 | 0.29 | 0.18 | 0.95 |

At 500 K:

| r (Å) | K–K | K–As | K–Po | As–As | As–Po | Po–Po |
| --- | --- | --- | --- | --- | --- | --- |
| 2.25 | 0 | 0 | 0 | 0.74 | 0 | 0 |
| 2.35 | 0 | 0 | 0 | 7.61 | 0 | 0 |
| 2.45 | 0 | 0 | 0 | 10.79 | 0.01 | 0 |
| 2.55 | 0 | 0 | 0 | 6.13 | 0.54 | 0 |
| 2.65 | 0 | 0 | 0 | 1.40 | 2.75 | 0 |
| 2.75 | 0 | 0 | 0 | 0.36 | 5.24 | 0 |
| 2.85 | 0 | 0.03 | 0 | 0 | 3.55 | 0.06 |
| 2.95 | 0 | 0 | 0 | 0 | 1.31 | 0.40 |
| 3.05 | 0 | 0.06 | 0.01 | 0 | 0.48 | 1.42 |
| 3.15 | 0 | 0.14 | 0.08 | 0 | 0.18 | 2.36 |
| 3.25 | 0 | 0.33 | 0.49 | 0 | 0.20 | 2.92 |
| 3.35 | 0 | 0.46 | 1.38 | 0.05 | 0.37 | 2.58 |
| 3.45 | 0 | 0.59 | 2.32 | 0.04 | 0.71 | 1.89 |
| 3.55 | 0 | 1.44 | 3.43 | 0.13 | 1.02 | 1.33 |
| 3.65 | 0 | 1.28 | 3.48 | 0.25 | 1.26 | 0.88 |
| 3.75 | 0.04 | 1.60 | 3.39 | 0.34 | 1.74 | 0.51 |
| 3.85 | 0.04 | 1.46 | 3.08 | 0.62 | 1.74 | 0.37 |
| 3.95 | 0.14 | 1.43 | 2.50 | 1.04 | 1.84 | 0.23 |
| 4.05 | 0.03 | 1.13 | 2.18 | 0.83 | 1.73 | 0.37 |
| 4.15 | 0.25 | 1.34 | 1.48 | 0.63 | 1.51 | 0.61 |
| 4.25 | 0.15 | 1.29 | 1.45 | 0.99 | 1.50 | 0.73 |
| 4.35 | 0.40 | 1.18 | 1.25 | 0.57 | 1.62 | 0.99 |
| 4.45 | 0.36 | 1.37 | 0.99 | 0.52 | 1.81 | 1.14 |
| 4.55 | 0.37 | 1.42 | 1.10 | 0.58 | 1.84 | 1.05 |
| 4.65 | 0.65 | 1.28 | 0.97 | 0.50 | 1.42 | 1.14 |
| 4.75 | 0.60 | 1.69 | 0.93 | 0.19 | 1.34 | 1.11 |
| 4.85 | 0.64 | 1.82 | 0.92 | 0.53 | 0.92 | 0.85 |
| 4.95 | 0.60 | 1.62 | 0.82 | 0.36 | 0.78 | 0.68 |
| 5.05 | 0.94 | 1.72 | 0.87 | 0.13 | 0.55 | 0.59 |
| 5.15 | 0.82 | 1.83 | 0.75 | 0.16 | 0.48 | 0.53 |
| 5.25 | 1.00 | 1.75 | 0.63 | 0.06 | 0.33 | 0.49 |
| 5.35 | 1.16 | 1.80 | 0.68 | 0.15 | 0.29 | 0.46 |
| 5.45 | 1.10 | 1.54 | 0.75 | 0.02 | 0.24 | 0.55 |
| 5.55 | 0.67 | 1.48 | 0.68 | 0.05 | 0.24 | 0.61 |
| 5.65 | 0.99 | 1.48 | 0.75 | 0.12 | 0.14 | 0.68 |
| 5.75 | 1.28 | 1.40 | 0.67 | 0.15 | 0.10 | 0.77 |
| 5.85 | 1.08 | 1.36 | 0.88 | 0.41 | 0.13 | 0.88 |
| 5.95 | 0.86 | 1.27 | 0.74 | 0.46 | 0.14 | 0.92 |

At 600 K:

| r (Å) | K–K | K–As | K–Po | As–As | As–Po | Po–Po |
| --- | --- | --- | --- | --- | --- | --- |
| 2.25 | 0 | 0 | 0 | 0.53 | 0 | 0 |
| 2.35 | 0 | 0 | 0 | 8.06 | 0 | 0 |
| 2.45 | 0 | 0 | 0 | 9.29 | 0.01 | 0 |
| 2.55 | 0 | 0 | 0 | 7.73 | 0.66 | 0 |
| 2.65 | 0 | 0 | 0 | 1.33 | 3.00 | 0 |
| 2.75 | 0 | 0 | 0 | 0.14 | 4.62 | 0 |
| 2.85 | 0 | 0 | 0 | 0 | 3.34 | 0.12 |
| 2.95 | 0 | 0 | 0 | 0 | 1.59 | 0.66 |
| 3.05 | 0 | 0.09 | 0.04 | 0 | 0.56 | 1.71 |
| 3.15 | 0 | 0.14 | 0.20 | 0.06 | 0.36 | 2.24 |
| 3.25 | 0 | 0.21 | 0.62 | 0 | 0.36 | 2.36 |
| 3.35 | 0 | 0.51 | 1.49 | 0.10 | 0.45 | 2.27 |
| 3.45 | 0.05 | 0.55 | 2.25 | 0.09 | 0.67 | 1.83 |
| 3.55 | 0 | 0.97 | 3.10 | 0.17 | 0.99 | 1.34 |
| 3.65 | 0 | 1.25 | 3.42 | 0.45 | 1.42 | 0.91 |
| 3.75 | 0.08 | 1.10 | 3.48 | 0.78 | 1.70 | 0.63 |
| 3.85 | 0 | 1.41 | 2.91 | 0.66 | 1.81 | 0.49 |
| 3.95 | 0.21 | 1.45 | 2.57 | 0.70 | 1.91 | 0.45 |
| 4.05 | 0.23 | 1.25 | 1.92 | 0.70 | 1.58 | 0.42 |
| 4.15 | 0.09 | 1.50 | 1.85 | 0.98 | 1.52 | 0.68 |
| 4.25 | 0.36 | 1.42 | 1.44 | 0.75 | 1.56 | 0.85 |
| 4.35 | 0.46 | 0.88 | 1.32 | 0.89 | 1.47 | 1.02 |
| 4.45 | 0.55 | 1.37 | 1.01 | 0.58 | 1.75 | 1.13 |
| 4.55 | 0.34 | 1.04 | 0.99 | 0.74 | 1.61 | 1.09 |
| 4.65 | 0.76 | 1.65 | 0.94 | 0.63 | 1.57 | 1.08 |
| 4.75 | 0.68 | 1.53 | 0.88 | 0.22 | 1.20 | 0.88 |
| 4.85 | 0.72 | 1.76 | 0.78 | 0.14 | 1.02 | 0.88 |
| 4.95 | 0.80 | 2.00 | 0.82 | 0.16 | 0.79 | 0.66 |
| 5.05 | 0.75 | 1.90 | 0.72 | 0.15 | 0.59 | 0.52 |
| 5.15 | 0.92 | 1.69 | 0.70 | 0.08 | 0.41 | 0.53 |
| 5.25 | 1.09 | 1.70 | 0.76 | 0.02 | 0.40 | 0.58 |
| 5.35 | 0.78 | 1.87 | 0.89 | 0.06 | 0.31 | 0.49 |
| 5.45 | 1.08 | 1.59 | 0.74 | 0.09 | 0.26 | 0.57 |
| 5.55 | 0.99 | 1.47 | 0.76 | 0.04 | 0.23 | 0.57 |
| 5.65 | 1.01 | 1.24 | 0.85 | 0.12 | 0.17 | 0.68 |
| 5.75 | 1.15 | 1.31 | 0.85 | 0.11 | 0.14 | 0.83 |
| 5.85 | 1.18 | 1.22 | 0.76 | 0.18 | 0.15 | 0.77 |
| 5.95 | 0.94 | 1.05 | 0.82 | 0.28 | 0.23 | 0.93 |

At 700 K:

| r (Å) | K–K | K–As | K–Po | As–As | As–Po | Po–Po |
| --- | --- | --- | --- | --- | --- | --- |
| 2.25 | 0 | 0 | 0 | 1.31 | 0 | 0 |
| 2.35 | 0 | 0 | 0 | 7.11 | 0 | 0 |
| 2.45 | 0 | 0 | 0 | 9.13 | 0.12 | 0 |
| 2.55 | 0 | 0 | 0 | 7.54 | 0.95 | 0 |
| 2.65 | 0 | 0 | 0 | 1.99 | 3.17 | 0 |
| 2.75 | 0 | 0 | 0 | 0.44 | 4.05 | 0.02 |
| 2.85 | 0 | 0 | 0 | 0.07 | 3.14 | 0.21 |
| 2.95 | 0 | 0 | 0 | 0 | 1.60 | 0.70 |
| 3.05 | 0 | 0.15 | 0.05 | 0.06 | 0.90 | 1.75 |
| 3.15 | 0 | 0.23 | 0.25 | 0.06 | 0.51 | 2.21 |
| 3.25 | 0 | 0.21 | 0.71 | 0.11 | 0.41 | 2.18 |
| 3.35 | 0 | 0.60 | 1.48 | 0.05 | 0.50 | 1.99 |
| 3.45 | 0.05 | 0.75 | 2.13 | 0.23 | 0.67 | 1.84 |
| 3.55 | 0 | 0.98 | 2.76 | 0.26 | 1.01 | 1.28 |
| 3.65 | 0 | 0.94 | 2.97 | 0.42 | 1.11 | 0.91 |
| 3.75 | 0 | 1.15 | 2.94 | 0.52 | 1.65 | 0.72 |
| 3.85 | 0.04 | 1.46 | 2.77 | 0.41 | 1.69 | 0.61 |
| 3.95 | 0.21 | 1.36 | 2.44 | 0.86 | 1.84 | 0.60 |
| 4.05 | 0.17 | 1.19 | 2.09 | 0.95 | 1.75 | 0.60 |
| 4.15 | 0.26 | 1.24 | 1.88 | 0.94 | 1.54 | 0.75 |
| 4.25 | 0.43 | 1.12 | 1.53 | 0.59 | 1.54 | 0.95 |
| 4.35 | 0.48 | 1.40 | 1.22 | 0.62 | 1.48 | 0.90 |
| 4.45 | 0.82 | 1.39 | 1.28 | 0.57 | 1.41 | 1.00 |
| 4.55 | 0.54 | 1.32 | 1.14 | 0.76 | 1.42 | 0.95 |
| 4.65 | 0.54 | 1.57 | 0.95 | 0.62 | 1.27 | 1.06 |
| 4.75 | 0.69 | 1.84 | 0.99 | 0.20 | 1.14 | 0.85 |
| 4.85 | 0.67 | 1.70 | 1.04 | 0.12 | 1.10 | 0.86 |
| 4.95 | 0.75 | 1.58 | 0.92 | 0.16 | 0.86 | 0.73 |
| 5.05 | 1.03 | 1.79 | 0.98 | 0.31 | 0.82 | 0.73 |
| 5.15 | 0.66 | 1.79 | 0.88 | 0.08 | 0.60 | 0.60 |
| 5.25 | 1.09 | 1.64 | 0.82 | 0.04 | 0.54 | 0.58 |
| 5.35 | 1.19 | 1.58 | 0.85 | 0.14 | 0.43 | 0.58 |
| 5.45 | 1.05 | 1.63 | 0.88 | 0.11 | 0.36 | 0.56 |
| 5.55 | 1.02 | 1.43 | 0.82 | 0.09 | 0.30 | 0.63 |
| 5.65 | 0.98 | 1.37 | 0.76 | 0.14 | 0.28 | 0.64 |
| 5.75 | 0.98 | 1.49 | 0.87 | 0.24 | 0.19 | 0.70 |
| 5.85 | 0.87 | 1.29 | 0.84 | 0.34 | 0.25 | 0.70 |
| 5.95 | 0.85 | 1.22 | 0.85 | 0.38 | 0.26 | 0.88 |

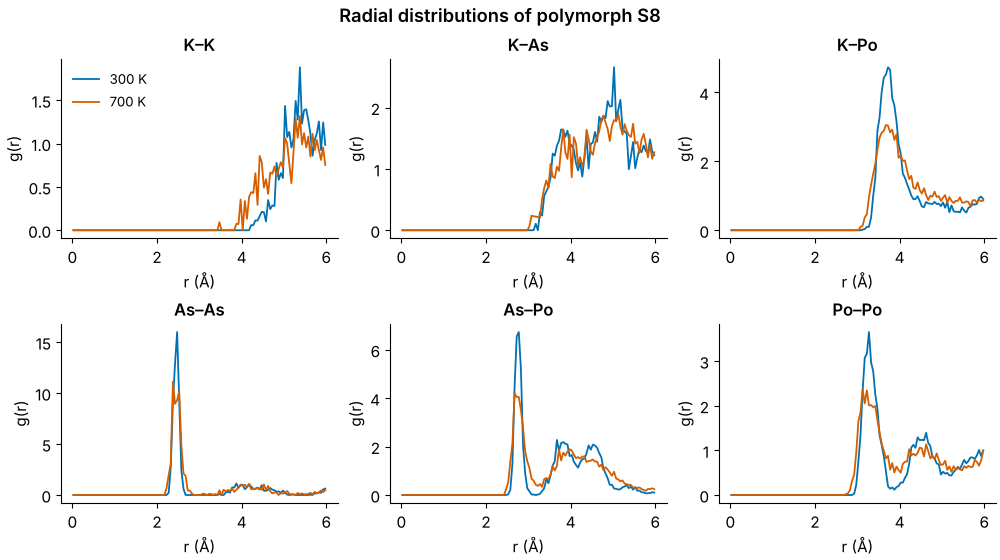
The radial distribution of each pair of elements in polymorph S8, at 300 and 700 K.

The number of neighbours is the integral of 4πr²ρ g(r) out to the minimum after the first peak, on the finer steps. A peak under 0.8 doesn't count, and a pair is left out unless g(r), smoothed, then falls to under 1 and under 0.6 of the peak within the range gathered.

| T (K) | Pair | Peak (Å) | Height | Minimum (Å) | Of the second round the first | Of the first round the second |
| --- | --- | --- | --- | --- | --- | --- |
| 300 | K–Po | 3.73 | 4.7 | 5.40 | 10.76 | 3.59 |
| 400 | K–Po | 3.83 | 4.0 | 4.85 | 8.72 | 2.91 |
| 500 | K–Po | 3.58 | 3.6 | 5.30 | 10.45 | 3.48 |
| 600 | K–Po | 3.73 | 3.9 | 5.15 | 9.73 | 3.24 |
| 700 | K–Po | 3.68 | 3.1 | 5.70 | 12.06 | 4.02 |
| 300 | As–As | 2.48 | 16.0 | 2.80 | 1.00 | 1.00 |
| 400 | As–As | 2.43 | 13.4 | 2.90 | 1.00 | 1.00 |
| 500 | As–As | 2.43 | 12.2 | 2.95 | 1.00 | 1.00 |
| 600 | As–As | 2.43 | 10.9 | 2.95 | 1.00 | 1.00 |
| 700 | As–As | 2.38 | 11.1 | 3.00 | 1.00 | 1.00 |
| 300 | As–Po | 2.78 | 6.7 | 3.20 | 2.00 | 0.67 |
| 400 | As–Po | 2.73 | 5.4 | 3.20 | 2.00 | 0.67 |
| 500 | As–Po | 2.78 | 5.3 | 3.20 | 2.01 | 0.67 |
| 600 | As–Po | 2.78 | 4.8 | 3.20 | 2.02 | 0.67 |
| 700 | As–Po | 2.68 | 4.2 | 3.25 | 2.05 | 0.68 |
| 300 | Po–Po | 3.28 | 3.7 | 3.90 | 3.01 | 3.01 |
| 400 | Po–Po | 3.28 | 3.0 | 3.95 | 3.01 | 3.01 |
| 500 | Po–Po | 3.23 | 3.0 | 3.95 | 3.04 | 3.04 |
| 600 | Po–Po | 3.33 | 2.5 | 4.00 | 3.11 | 3.11 |
| 700 | Po–Po | 3.12 | 2.4 | 4.00 | 3.04 | 3.04 |

### Vibrational spectra

Each element's spectrum is the power of the Fourier transform of its velocities, in overlapping windows of 4 ps, with the frequencies corrected for the time step. For comparison the 360 harmonic modes of the same box were found at 0 K by finite displacements, up to 7.6 THz, and none is imaginary beyond 0.3i THz. The difference between the two is from expansion and anharmonic motion.

The spectrum of K in 1/THz, smoothed by a Gaussian of σ = 0.15 THz, up to 8.6 THz and without the empty rows:

| THz | Harmonic | 300 K | 400 K | 500 K | 600 K | 700 K |
| --- | --- | --- | --- | --- | --- | --- |
| 0.12 | 0.009 | 0.013 | 0.015 | 0.021 | 0.032 | 0.051 |
| 0.38 | 0.037 | 0.051 | 0.057 | 0.072 | 0.106 | 0.130 |
| 0.62 | 0.089 | 0.111 | 0.130 | 0.140 | 0.189 | 0.201 |
| 0.88 | 0.119 | 0.150 | 0.199 | 0.183 | 0.218 | 0.228 |
| 1.12 | 0.145 | 0.180 | 0.223 | 0.212 | 0.223 | 0.249 |
| 1.38 | 0.188 | 0.218 | 0.236 | 0.261 | 0.246 | 0.261 |
| 1.62 | 0.188 | 0.268 | 0.276 | 0.291 | 0.273 | 0.266 |
| 1.88 | 0.242 | 0.326 | 0.310 | 0.269 | 0.275 | 0.281 |
| 2.12 | 0.333 | 0.330 | 0.311 | 0.258 | 0.256 | 0.298 |
| 2.38 | 0.338 | 0.313 | 0.322 | 0.301 | 0.264 | 0.297 |
| 2.62 | 0.385 | 0.370 | 0.357 | 0.343 | 0.302 | 0.275 |
| 2.88 | 0.521 | 0.405 | 0.348 | 0.325 | 0.312 | 0.273 |
| 3.12 | 0.423 | 0.359 | 0.344 | 0.315 | 0.306 | 0.283 |
| 3.38 | 0.463 | 0.296 | 0.314 | 0.315 | 0.285 | 0.250 |
| 3.62 | 0.282 | 0.214 | 0.209 | 0.240 | 0.220 | 0.181 |
| 3.88 | 0.128 | 0.148 | 0.120 | 0.148 | 0.153 | 0.120 |
| 4.12 | 0.078 | 0.094 | 0.072 | 0.094 | 0.098 | 0.089 |
| 4.38 | 0.010 | 0.046 | 0.046 | 0.059 | 0.061 | 0.072 |
| 4.62 | 0.004 | 0.029 | 0.029 | 0.040 | 0.044 | 0.050 |
| 4.88 | 0.004 | 0.023 | 0.022 | 0.031 | 0.035 | 0.033 |
| 5.12 | 0.005 | 0.016 | 0.016 | 0.022 | 0.028 | 0.024 |
| 5.38 | 0.002 | 0.009 | 0.011 | 0.014 | 0.018 | 0.018 |
| 5.62 | 0.000 | 0.006 | 0.008 | 0.010 | 0.012 | 0.013 |
| 5.88 | 0.000 | 0.004 | 0.006 | 0.007 | 0.008 | 0.009 |
| 6.12 | 0.000 | 0.003 | 0.004 | 0.005 | 0.006 | 0.006 |
| 6.38 | 0.000 | 0.002 | 0.003 | 0.003 | 0.004 | 0.005 |
| 6.62 | 0.000 | 0.001 | 0.002 | 0.003 | 0.003 | 0.004 |
| 6.88 | 0.000 | 0.001 | 0.001 | 0.002 | 0.002 | 0.003 |
| 7.12 | 0.000 | 0.001 | 0.001 | 0.001 | 0.002 | 0.002 |
| 7.38 | 0.000 | 0.001 | 0.001 | 0.001 | 0.001 | 0.002 |
| 7.62 | 0.000 | 0.001 | 0.001 | 0.001 | 0.001 | 0.001 |
| 7.88 | 0.000 | 0.000 | 0.000 | 0.001 | 0.001 | 0.001 |
| 8.12 | 0.000 | 0.000 | 0.000 | 0.000 | 0.001 | 0.001 |
| 8.38 | 0.000 | 0.000 | 0.000 | 0.000 | 0.000 | 0.001 |

The spectrum of As in 1/THz, smoothed by a Gaussian of σ = 0.15 THz, up to 8.6 THz and without the empty rows:

| THz | Harmonic | 300 K | 400 K | 500 K | 600 K | 700 K |
| --- | --- | --- | --- | --- | --- | --- |
| 0.12 | 0.013 | 0.012 | 0.016 | 0.014 | 0.020 | 0.028 |
| 0.38 | 0.035 | 0.042 | 0.050 | 0.038 | 0.054 | 0.062 |
| 0.62 | 0.072 | 0.080 | 0.083 | 0.067 | 0.085 | 0.088 |
| 0.88 | 0.091 | 0.100 | 0.098 | 0.082 | 0.100 | 0.098 |
| 1.12 | 0.095 | 0.117 | 0.104 | 0.096 | 0.110 | 0.112 |
| 1.38 | 0.140 | 0.161 | 0.159 | 0.148 | 0.142 | 0.164 |
| 1.62 | 0.229 | 0.238 | 0.294 | 0.229 | 0.207 | 0.221 |
| 1.88 | 0.289 | 0.250 | 0.327 | 0.234 | 0.208 | 0.191 |
| 2.12 | 0.191 | 0.162 | 0.190 | 0.136 | 0.127 | 0.105 |
| 2.38 | 0.070 | 0.073 | 0.068 | 0.055 | 0.060 | 0.061 |
| 2.62 | 0.014 | 0.027 | 0.028 | 0.031 | 0.039 | 0.053 |
| 2.88 | 0.008 | 0.015 | 0.021 | 0.029 | 0.046 | 0.058 |
| 3.12 | 0.005 | 0.014 | 0.025 | 0.042 | 0.055 | 0.078 |
| 3.38 | 0.006 | 0.020 | 0.038 | 0.076 | 0.068 | 0.109 |
| 3.62 | 0.005 | 0.037 | 0.067 | 0.133 | 0.112 | 0.151 |
| 3.88 | 0.013 | 0.093 | 0.137 | 0.223 | 0.190 | 0.199 |
| 4.12 | 0.123 | 0.210 | 0.242 | 0.291 | 0.257 | 0.227 |
| 4.38 | 0.433 | 0.305 | 0.294 | 0.282 | 0.257 | 0.250 |
| 4.62 | 0.387 | 0.290 | 0.298 | 0.260 | 0.272 | 0.312 |
| 4.88 | 0.258 | 0.329 | 0.369 | 0.309 | 0.355 | 0.310 |
| 5.12 | 0.591 | 0.344 | 0.309 | 0.264 | 0.303 | 0.199 |
| 5.38 | 0.249 | 0.169 | 0.118 | 0.112 | 0.140 | 0.097 |
| 5.62 | 0.015 | 0.036 | 0.033 | 0.040 | 0.053 | 0.055 |
| 5.88 | 0.000 | 0.015 | 0.021 | 0.030 | 0.033 | 0.054 |
| 6.12 | 0.000 | 0.018 | 0.027 | 0.055 | 0.045 | 0.101 |
| 6.38 | 0.010 | 0.067 | 0.070 | 0.148 | 0.106 | 0.181 |
| 6.62 | 0.203 | 0.216 | 0.174 | 0.237 | 0.196 | 0.183 |
| 6.88 | 0.303 | 0.249 | 0.189 | 0.169 | 0.179 | 0.100 |
| 7.12 | 0.036 | 0.130 | 0.082 | 0.060 | 0.079 | 0.039 |
| 7.38 | 0.025 | 0.081 | 0.017 | 0.028 | 0.025 | 0.019 |
| 7.62 | 0.072 | 0.050 | 0.006 | 0.015 | 0.011 | 0.011 |
| 7.88 | 0.013 | 0.011 | 0.004 | 0.007 | 0.008 | 0.008 |
| 8.12 | 0.000 | 0.004 | 0.003 | 0.006 | 0.006 | 0.007 |
| 8.38 | 0.000 | 0.004 | 0.003 | 0.006 | 0.005 | 0.006 |
| 8.62 | 0.000 | 0.003 | 0.003 | 0.005 | 0.004 | 0.005 |

The spectrum of Po in 1/THz, smoothed by a Gaussian of σ = 0.15 THz, up to 8.6 THz and without the empty rows:

| THz | Harmonic | 300 K | 400 K | 500 K | 600 K | 700 K |
| --- | --- | --- | --- | --- | --- | --- |
| 0.12 | 0.036 | 0.035 | 0.047 | 0.047 | 0.066 | 0.092 |
| 0.38 | 0.117 | 0.136 | 0.164 | 0.158 | 0.215 | 0.244 |
| 0.62 | 0.291 | 0.300 | 0.331 | 0.329 | 0.391 | 0.407 |
| 0.88 | 0.450 | 0.422 | 0.444 | 0.437 | 0.463 | 0.473 |
| 1.12 | 0.473 | 0.470 | 0.466 | 0.459 | 0.468 | 0.480 |
| 1.38 | 0.526 | 0.482 | 0.457 | 0.491 | 0.476 | 0.479 |
| 1.62 | 0.502 | 0.498 | 0.489 | 0.508 | 0.467 | 0.443 |
| 1.88 | 0.518 | 0.501 | 0.498 | 0.454 | 0.411 | 0.362 |
| 2.12 | 0.438 | 0.418 | 0.383 | 0.351 | 0.308 | 0.262 |
| 2.38 | 0.246 | 0.261 | 0.219 | 0.228 | 0.195 | 0.180 |
| 2.62 | 0.075 | 0.126 | 0.113 | 0.130 | 0.113 | 0.120 |
| 2.88 | 0.048 | 0.065 | 0.066 | 0.075 | 0.072 | 0.077 |
| 3.12 | 0.027 | 0.039 | 0.044 | 0.047 | 0.049 | 0.054 |
| 3.38 | 0.018 | 0.026 | 0.031 | 0.035 | 0.035 | 0.042 |
| 3.62 | 0.010 | 0.019 | 0.023 | 0.030 | 0.029 | 0.035 |
| 3.88 | 0.004 | 0.019 | 0.024 | 0.030 | 0.030 | 0.032 |
| 4.12 | 0.015 | 0.025 | 0.031 | 0.031 | 0.031 | 0.030 |
| 4.38 | 0.044 | 0.030 | 0.033 | 0.029 | 0.029 | 0.031 |
| 4.62 | 0.037 | 0.027 | 0.031 | 0.028 | 0.030 | 0.036 |
| 4.88 | 0.023 | 0.030 | 0.036 | 0.032 | 0.037 | 0.034 |
| 5.12 | 0.052 | 0.031 | 0.030 | 0.027 | 0.031 | 0.022 |
| 5.38 | 0.023 | 0.016 | 0.012 | 0.012 | 0.014 | 0.011 |
| 5.62 | 0.001 | 0.004 | 0.004 | 0.004 | 0.006 | 0.006 |
| 5.88 | 0.000 | 0.001 | 0.002 | 0.002 | 0.003 | 0.004 |
| 6.12 | 0.000 | 0.001 | 0.001 | 0.002 | 0.002 | 0.003 |
| 6.38 | 0.000 | 0.001 | 0.001 | 0.001 | 0.002 | 0.002 |
| 6.62 | 0.000 | 0.001 | 0.001 | 0.001 | 0.002 | 0.002 |
| 6.88 | 0.001 | 0.001 | 0.001 | 0.001 | 0.001 | 0.001 |
| 7.12 | 0.000 | 0.001 | 0.001 | 0.001 | 0.001 | 0.001 |
| 7.38 | 0.000 | 0.000 | 0.000 | 0.000 | 0.001 | 0.001 |
| 7.62 | 0.000 | 0.000 | 0.000 | 0.000 | 0.000 | 0.001 |
| 7.88 | 0.000 | 0.000 | 0.000 | 0.000 | 0.000 | 0.001 |

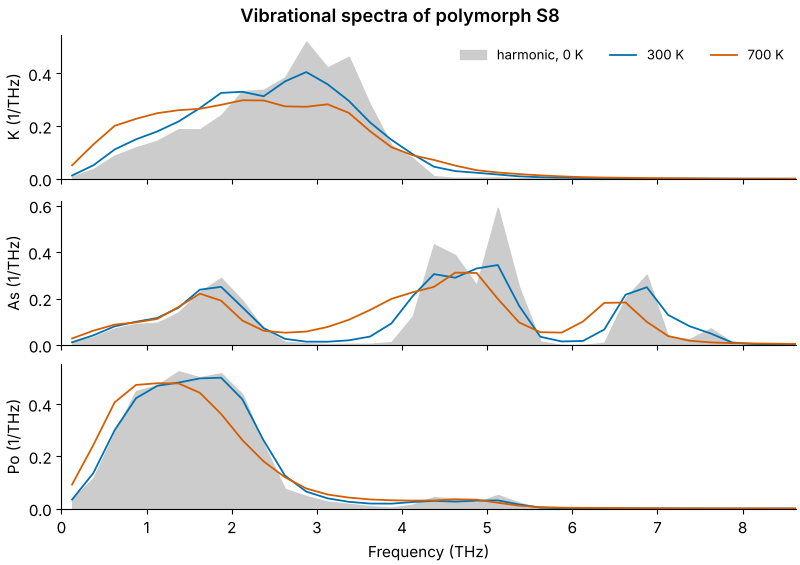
Each element's vibrational spectrum in polymorph S8, from its velocities at 300 and 700 K, over the harmonic spectrum of the same box at 0 K (grey). Each curve has an area of 1.

Each element's mean frequency is the first moment of its spectrum before smoothing, from 0.2 THz to a quarter above the highest harmonic mode. Broad tails count in it, so it can rise while the peaks fall. The table has it in THz, with the error from the scatter between parts of the run, as a root mean square over the temperatures, and its change from the harmonic one.

| Element | Harmonic | 300 K | 400 K | 500 K | 600 K | 700 K |
| --- | --- | --- | --- | --- | --- | --- |
| K | 2.56 | 2.49 ± 0.03 (−2.8%) | 2.42 ± 0.03 (−5.5%) | 2.46 ± 0.03 (−3.7%) | 2.41 ± 0.03 (−5.6%) | 2.33 ± 0.03 (−8.7%) |
| As | 4.14 | 4.16 ± 0.08 (+0.4%) | 3.84 ± 0.08 (−7.3%) | 4.06 ± 0.08 (−1.8%) | 4.03 ± 0.08 (−2.8%) | 3.93 ± 0.08 (−5.2%) |
| Po | 1.66 | 1.69 ± 0.03 (+1.7%) | 1.68 ± 0.03 (+0.7%) | 1.68 ± 0.03 (+1.2%) | 1.63 ± 0.03 (−1.8%) | 1.61 ± 0.03 (−3.3%) |

## Field gradients at the nuclei of KAsPo3, polymorph S8

A nucleus with a spin above 1/2 isn't spherical, so its energy depends on its direction in the gradient of the electric field at its site. That gradient is a traceless tensor, zero at a cubic site, and comes mostly from the atom's own p and d electrons close to the nucleus. It is therefore a sensitive mark of how a site is bonded. Its principal values are ordered so that |Vxx| ≤ |Vyy| ≤ |Vzz|, and it is described by Vzz and the asymmetry η = |Vxx − Vyy|/|Vzz|. The sign of Vzz means little where η is near 1.

VASP finds the tensor from the all-electron density that the PAW method rebuilds inside each atom. The structures are held as they were relaxed in r²SCAN+rVV10, and the dispersion term, which hardly touches the density, is left out here. Each run is made in r²SCAN and again in LAK, a meta-GGA of another design, and the difference is the error bar. Each functional has its own zero of total energy, so the two energies can't be compared. The bar shows how far a value hangs on the functional, and leaves out the error of the structure, vibrations and spin–orbit coupling. Like atoms' values are averaged. A gradient under 0.005×10²¹ V/m² is within the numerical noise, and gets no η or coupling.

The coupling C_Q = eQVzz/h sets the levels of H = h C_Q [3Iz² − I(I + 1) + η(Ix² − Iy²)]/(4I(2I − 1)), whose transitions in no magnetic field are the lines of quadrupole resonance. Nuclear constants, which are inputs: ³⁹K, spin 3/2, Q = 60.3 mb; ⁷⁵As, spin 3/2, Q = 311 mb.

Polymorph S8 has the space group P1 and 60 atoms in its cell. Taken as metals: KAsPo3, K2Po5, As, Po.

For reference, K2Po5, As and Po are relaxed in the same way and put through the same calculation. They made up the lowest mixture of competing phases at 0 K in the learned potential of the structure search. DFT may favour another mixture, so a sample that split could hold other phases, with other spectra.

### KAsPo3, polymorph S8

Within 0.02 Å its space group is P1, and its cell of 60 atoms has these vectors in Å, which fix x, y and z: a₁ = (11.8971, 0.0000, 0.0000); a₂ = (2.6012, 13.1686, 0.0000); a₃ = (0.9172, 6.4325, 14.4595). Each atom's number in VASP's tables for this cell (a supercell has its own), its site and its fractional coordinates are:

```
  1 K1    0.56527 0.84141 0.68299
  2 K2    0.81709 0.66736 0.98153
  3 K3    0.91656 0.84441 0.35127
  4 K4    0.13575 0.14685 0.64778
  5 K5    0.23067 0.32306 0.01460
  6 K6    0.47780 0.14176 0.32693
  7 K7    0.57888 0.34973 0.67468
  8 K8    0.77318 0.17048 0.98242
  9 K9    0.89925 0.35663 0.34180
 10 K10   0.12958 0.64328 0.65677
 11 K11   0.26334 0.82366 0.01233
 12 K12   0.46443 0.64866 0.31762
 13 As1   0.60012 0.99861 0.94602
 14 As2   0.77234 0.00756 0.71998
 15 As3   0.92951 0.98596 0.61725
 16 As4   0.11429 0.00758 0.38175
 17 As5   0.26774 0.98940 0.27459
 18 As6   0.44028 0.99687 0.05107
 19 As7   0.60309 0.54353 0.97789
 20 As8   0.78014 0.50478 0.71816
 21 As9   0.93397 0.48434 0.61405
 22 As10  0.10449 0.50709 0.38322
 23 As11  0.25824 0.48756 0.27803
 24 As12  0.44515 0.44620 0.01735
 25 Po1   0.52875 0.85317 0.89668
 26 Po2   0.86449 0.64818 0.76536
 27 Po3   0.41716 0.12367 0.73233
 28 Po4   0.76572 0.36982 0.09182
 29 Po5   0.61159 0.13601 0.57925
 30 Po6   0.95892 0.90131 0.92946
 31 Po7   0.83171 0.85172 0.56835
 32 Po8   0.20408 0.14972 0.42686
 33 Po9   0.76614 0.10582 0.41157
 34 Po10  0.09816 0.85569 0.75372
 35 Po11  0.94414 0.13379 0.24702
 36 Po12  0.27983 0.87091 0.60001
 37 Po13  0.16360 0.34864 0.22987
 38 Po14  0.51304 0.13892 0.10710
 39 Po15  0.07305 0.09878 0.06939
 40 Po16  0.42311 0.85882 0.41483
 41 Po17  0.27793 0.61972 0.90780
 42 Po18  0.62688 0.87850 0.26413
 43 Po19  0.48981 0.35814 0.88940
 44 Po20  0.87350 0.14197 0.76853
 45 Po21  0.41805 0.60626 0.73040
 46 Po22  0.77690 0.87780 0.07635
 47 Po23  0.61784 0.63272 0.57716
 48 Po24  0.95176 0.37034 0.93148
 49 Po25  0.84441 0.34437 0.56736
 50 Po26  0.19980 0.63592 0.44004
 51 Po27  0.75030 0.63324 0.39231
 52 Po28  0.09766 0.35499 0.75718
 53 Po29  0.94837 0.64376 0.23806
 54 Po30  0.28818 0.37960 0.59472
 55 Po31  0.17036 0.85720 0.21986
 56 Po32  0.55156 0.63975 0.10031
 57 Po33  0.09774 0.60638 0.06973
 58 Po34  0.42409 0.36034 0.41761
 59 Po35  0.27183 0.11873 0.91259
 60 Po36  0.61375 0.38930 0.26200
```

| Site | Atoms in the cell | Neighbours (within 1.2 times either atom's nearest, as they are or scaled by covalent radii, with no atom but hydrogen between; a cation among anions lists only those) |
| --- | --- | --- |
| K1 | 1 | 8 Po at 3.45–4.21 Å |
| K2 | 1 | 7 Po at 3.51–3.81 Å; 1 Po at 4.31 Å |
| K3 | 1 | 8 Po at 3.56–4.07 Å |
| K4 | 1 | 8 Po at 3.54–4.11 Å |
| K5 | 1 | 7 Po at 3.49–3.78 Å; 1 Po at 4.29 Å |
| K6 | 1 | 6 Po at 3.50–3.72 Å; 3 Po at 4.11–4.36 Å |
| K7 | 1 | 8 Po at 3.50–4.00 Å |
| K8 | 1 | 7 Po at 3.55–3.76 Å; 1 Po at 4.22 Å |
| K9 | 1 | 9 Po at 3.53–4.28 Å |
| K10 | 1 | 9 Po at 3.51–4.31 Å |
| K11 | 1 | 7 Po at 3.56–3.78 Å; 1 Po at 4.34 Å |
| K12 | 1 | 8 Po at 3.58–4.00 Å |
| As1 | 1 | 2 Po at 2.67–2.79 Å; 1 Po at 3.72 Å |
| As2 | 1 | 2 Po at 2.72–2.77 Å |
| As3 | 1 | 2 Po at 2.69–2.79 Å; 1 Po at 3.50 Å |
| As4 | 1 | 2 Po at 2.70–2.78 Å; 1 Po at 3.66 Å |
| As5 | 1 | 2 Po at 2.72–2.73 Å; 1 Po at 3.71 Å |
| As6 | 1 | 2 Po at 2.70–2.79 Å; 1 Po at 3.74 Å |
| As7 | 1 | 2 Po at 2.72–2.77 Å |
| As8 | 1 | 2 Po at 2.70–2.78 Å; 1 Po at 3.64 Å |
| As9 | 1 | 2 Po at 2.69–2.82 Å; 1 Po at 3.82 Å |
| As10 | 1 | 2 Po at 2.69–2.80 Å; 1 Po at 3.69 Å |
| As11 | 1 | 2 Po at 2.72–2.79 Å; 1 Po at 3.51 Å |
| As12 | 1 | 2 Po at 2.72–2.77 Å |
| Po1 | 1 | 1 As at 2.67 Å; 2 Po at 3.31–3.54 Å; 3 K at 3.45–3.78 Å |
| Po2 | 1 | 1 As at 2.70 Å; 1 Po at 3.18 Å; 2 K at 3.51–3.55 Å; 1 Po at 3.56 Å; 1 K at 3.91 Å |
| Po3 | 1 | 4 Po at 3.23–3.54 Å; 2 K at 3.59–3.68 Å; 1 As at 3.72 Å; 1 K at 4.21 Å |
| Po4 | 1 | 1 As at 2.77 Å; 3 Po at 3.23–3.49 Å; 2 K at 3.72–3.81 Å; 1 K at 4.28 Å |
| Po5 | 1 | 1 As at 2.77 Å; 3 Po at 3.23–3.51 Å; 2 K at 3.70–3.75 Å; 1 K at 4.36 Å |
| Po6 | 1 | 3 Po at 3.05–3.37 Å; 2 K at 3.63–3.73 Å; 1 Po at 3.75 Å; 1 K at 4.22 Å |
| Po7 | 1 | 1 As at 2.69 Å; 2 Po at 3.18–3.27 Å; 2 K at 3.56–3.56 Å; 1 K at 3.98 Å |
| Po8 | 1 | 1 As at 2.70 Å; 1 Po at 3.16 Å; 2 K at 3.54 Å; 1 Po at 3.59 Å; 1 K at 4.03 Å |
| Po9 | 1 | 3 Po at 3.21–3.27 Å; 1 As at 3.50 Å; 3 K at 3.63–4.07 Å; 1 Po at 3.72 Å |
| Po10 | 1 | 1 As at 2.79 Å; 3 Po at 3.13–3.50 Å; 2 K at 3.68–3.71 Å |
| Po11 | 1 | 1 As at 2.78 Å; 3 Po at 3.21–3.49 Å; 2 K at 3.62–3.80 Å |
| Po12 | 1 | 4 Po at 3.13–3.59 Å; 2 K at 3.60 Å; 1 As at 3.66 Å; 1 K at 4.11 Å |
| Po13 | 1 | 1 As at 2.72 Å; 2 Po at 3.16–3.32 Å; 2 K at 3.53–3.60 Å; 1 K at 4.15 Å |
| Po14 | 1 | 1 As at 2.70 Å; 1 Po at 3.42 Å; 3 K at 3.50–3.73 Å |
| Po15 | 1 | 4 Po at 3.17–3.46 Å; 2 K at 3.63–3.70 Å; 1 As at 3.71 Å; 1 K at 4.34 Å |
| Po16 | 1 | 1 As at 2.73 Å; 2 Po at 3.27–3.35 Å; 2 K at 3.65–3.68 Å |
| Po17 | 1 | 1 As at 2.77 Å; 3 Po at 3.22–3.50 Å; 2 K at 3.71–3.78 Å; 1 K at 4.31 Å |
| Po18 | 1 | 4 Po at 3.18–3.42 Å; 2 K at 3.66–3.74 Å; 1 As at 3.74 Å; 1 K at 4.11 Å |
| Po19 | 1 | 1 As at 2.72 Å; 1 Po at 3.23 Å; 3 K at 3.55–3.76 Å |
| Po20 | 1 | 1 As at 2.72 Å; 2 Po at 3.20–3.22 Å; 3 K at 3.56–3.96 Å |
| Po21 | 1 | 4 Po at 3.23–3.42 Å; 3 K at 3.57–4.00 Å |
| Po22 | 1 | 1 As at 2.79 Å; 3 Po at 3.05–3.48 Å; 2 K at 3.58–3.65 Å |
| Po23 | 1 | 1 As at 2.78 Å; 2 Po at 3.24–3.26 Å; 2 K at 3.58–3.75 Å |
| Po24 | 1 | 4 Po at 3.23–3.56 Å; 2 K at 3.49–3.55 Å; 1 As at 3.64 Å |
| Po25 | 1 | 1 As at 2.69 Å; 1 Po at 3.22 Å; 3 K at 3.50–3.85 Å; 1 Po at 3.72 Å |
| Po26 | 1 | 1 As at 2.69 Å; 1 Po at 3.31 Å; 3 K at 3.53–3.85 Å |
| Po27 | 1 | 3 Po at 3.18–3.28 Å; 2 K at 3.59–3.61 Å; 1 Po at 3.72 Å; 1 As at 3.82 Å; 1 K at 4.16 Å |
| Po28 | 1 | 1 As at 2.82 Å; 3 Po at 3.23–3.47 Å; 2 K at 3.62–3.80 Å; 1 K at 4.29 Å |
| Po29 | 1 | 1 As at 2.80 Å; 3 Po at 3.28–3.48 Å; 2 K at 3.67–3.76 Å; 1 K at 4.31 Å |
| Po30 | 1 | 4 Po at 3.24–3.34 Å; 2 K at 3.64–3.69 Å; 1 As at 3.69 Å; 1 K at 4.14 Å |
| Po31 | 1 | 1 As at 2.72 Å; 1 Po at 3.17 Å; 2 K at 3.56–3.58 Å; 1 K at 3.97 Å |
| Po32 | 1 | 1 As at 2.72 Å; 2 Po at 3.26–3.31 Å; 3 K at 3.58–3.78 Å |
| Po33 | 1 | 3 Po at 3.22–3.32 Å; 2 K at 3.51–3.61 Å; 1 As at 3.51 Å; 1 Po at 3.75 Å |
| Po34 | 1 | 1 As at 2.79 Å; 3 Po at 3.20–3.51 Å; 2 K at 3.65–3.70 Å |
| Po35 | 1 | 1 As at 2.79 Å; 3 Po at 3.24–3.47 Å; 2 K at 3.63–3.66 Å |
| Po36 | 1 | 3 Po at 3.20–3.26 Å; 3 K at 3.58–4.00 Å; 1 Po at 3.72 Å |

The main run is in r²SCAN, on a 4×4×3 mesh of k-points. Its settings, its last cycles and its gradients are:

```
ENCUT = 600
LASPH = True
EDIFF = 1.2e-05
ISMEAR = 0
SIGMA = 0.1
METAGGA = R2SCAN
LEFG = True

       N       E                     dE             d eps       ncg     rms          rms(c)
DAV:   8    -0.243434015152E+04   -0.98846E-04   -0.78508E-04 41760   0.168E-01    0.903E-02
DAV:   9    -0.243434017274E+04   -0.21212E-04   -0.33838E-04 38445   0.938E-02    0.615E-02
DAV:  10    -0.243434016485E+04    0.78818E-05   -0.57458E-05 19650   0.408E-02
   1 F= -.24343402E+04 E0= -.24343191E+04  d E =-.421383E-01

Electric field gradients (V/A^2)
---------------------------------------------------------------------
 ion       V_xx      V_yy      V_zz      V_xy      V_xz      V_yz
---------------------------------------------------------------------
   1      -5.941     0.595     5.346    -2.076     1.268    -1.466
   2      -7.121     1.349     5.772    -0.401    -1.365    -0.995
   3      -3.812    -0.743     4.555    -2.206     4.928     0.888
   4      -5.491     1.622     3.869    -0.952     2.074     0.389
   5      -8.184     2.064     6.119    -0.754    -0.986    -1.068
   6      -5.321    -1.027     6.348    -2.881     3.782    -2.011
   7      -8.677    -2.926    11.603    -2.749     5.757     2.716
   8      -6.157    -2.175     8.332    -2.664     6.246     3.068
   9      -7.165     2.767     4.397    -1.194     3.868     0.235
  10      -6.040     0.613     5.427    -2.182     6.114    -0.362
  11      -3.803    -3.273     7.076    -1.821     6.440     1.080
  12      -8.465    -3.187    11.652    -1.725     3.867     1.504
  13       8.965    21.357   -30.322   -26.372    80.693    56.535
  14       5.103    37.592   -42.695     8.402    76.638    52.262
  15      -4.968    32.534   -27.567    -4.961    97.646    37.343
  16      -0.882    27.440   -26.557   -20.236    95.965    35.762
  17       1.181    25.124   -26.305    -6.343    78.894    49.310
  18       4.774    15.468   -20.243   -25.296    72.151    59.981
  19     -21.838    80.779   -58.941   -38.518    58.706    93.626
  20     -12.609    38.245   -25.636   -11.991   100.876    37.993
  21      -6.312    35.827   -29.516   -13.307    79.141    45.911
  22     -12.841    24.806   -11.965   -13.513    80.668    47.013
  23      -7.385    33.933   -26.548     0.211    98.853    42.177
  24     -13.637    66.852   -53.215   -41.843    64.481    79.416
  25    -643.497   585.327    58.170   855.377   400.535  -135.039
  26    -645.515   475.560   169.956   944.727   438.819  -230.732
  27    -452.968  -153.623   606.591  -769.638  -612.918  -214.356
  28     -12.472  -617.284   629.755 -1098.058    26.305  -294.296
  29     348.818 -1072.493   723.674  -763.938   204.733    46.929
  30    -425.082  -116.464   541.546  -665.819  -715.664  -146.911
  31    -703.407   289.137   414.270   924.701   575.291  -562.717
  32    -610.029   417.577   192.452   986.248   475.626  -261.038
  33    -474.092  -133.189   607.280  -575.448  -703.637   -47.257
  34     334.467  -982.740   648.273  -770.300   111.860   101.745
  35     284.859  -989.011   704.152  -726.076   125.460   151.890
  36    -390.860  -247.042   637.902  -663.218  -723.934    38.752
  37    -748.552   329.080   419.472   931.336   601.060  -563.028
  38    -534.783   618.451   -83.668   777.542   529.053    -8.397
  39    -784.693   206.582   578.111  -813.127  -466.987  -482.408
  40     388.428 -1130.352   741.924  -717.177   106.782   -43.567
  41     -10.940  -638.528   649.468 -1076.800   -13.128  -255.491
  42    -567.141    95.780   471.361  -872.964  -453.557  -689.994
  43   -1379.399   629.554   749.844   -42.799    18.404   205.559
  44    -695.190   244.104   451.086   858.792   651.408  -612.318
  45    -603.134   117.836   485.298  -853.518  -657.202  -605.237
  46     491.874 -1209.961   718.088  -722.381    44.410    22.744
  47     368.615 -1140.332   771.717  -676.682    67.183    32.363
  48    -543.852   -82.204   626.056  -709.628  -658.768    36.741
  49    -488.276   431.436    56.840   988.584   399.321   -69.970
  50    -432.284   409.906    22.378   854.268   627.296  -112.216
  51    -575.541   -61.243   636.784  -798.183  -545.984  -256.692
  52     310.996 -1075.200   764.204  -746.785   141.179    22.211
  53     239.726  -973.125   733.399  -801.847   139.814    25.038
  54    -766.042   156.373   609.668  -808.377  -474.775  -512.231
  55    -464.651   402.148    62.503   774.002   709.156  -275.010
  56   -1548.366   702.692   845.674   -78.524   -85.830  -101.792
  57    -529.040   -68.332   597.372  -603.773  -708.794    89.012
  58     337.817 -1067.000   729.183  -654.711    61.755    89.237
  59     426.676 -1186.705   760.028  -694.042   120.415     4.860
  60    -435.971   -37.573   473.544  -711.442  -826.324  -271.384
```

The run in LAK gave nothing, since it ran out of memory.

At As7, atom 19 of the table, the tensor's principal values are 17.11, 128.24 and -145.36 V/Å². As 1 V/Å² is 10²⁰ V/m², Vzz = -14.536×10²¹ V/m², and η = |1.711 − (12.824)|/14.536 = 0.76. Its coupling is C_Q = eQVzz/h = 0.02418 × (311) × (-14.536) = -109.307 MHz.

| Site | Atoms | Vzz (10²¹ V/m²) | η |
| --- | --- | --- | --- |
| K1 | 1 | -0.660 | 0.83 |
| K2 | 1 | -0.729 | 0.67 |
| K3 | 1 | -0.700 | 0.96 |
| K4 | 1 | -0.606 | 0.43 |
| K5 | 1 | -0.832 | 0.54 |
| K6 | 1 | +0.830 | 0.75 |
| K7 | 1 | +1.336 | 0.73 |
| K8 | 1 | +1.096 | 0.85 |
| K9 | 1 | -0.847 | 0.32 |
| K10 | 1 | -0.905 | 0.83 |
| K11 | 1 | +1.007 | 0.54 |
| K12 | 1 | +1.246 | 0.57 |
| As1 | 1 | -12.002 | 0.30 |
| As2 | 1 | -10.904 | 0.68 |
| As3 | 1 | -12.099 | 0.49 |
| As4 | 1 | -12.144 | 0.39 |
| As5 | 1 | -10.638 | 0.55 |
| As6 | 1 | -11.184 | 0.36 |
| As7 | 1 | -14.536 | 0.76 |
| As8 | 1 | -12.803 | 0.39 |
| As9 | 1 | -11.096 | 0.37 |
| As10 | 1 | -10.725 | 0.51 |
| As11 | 1 | -12.262 | 0.57 |
| As12 | 1 | -13.927 | 0.54 |
| Po1 | 1 | -121.924 | 0.69 |
| Po2 | 1 | -134.551 | 0.51 |
| Po3 | 1 | -128.646 | 0.41 |
| Po4 | 1 | -147.660 | 0.29 |
| Po5 | 1 | -141.255 | 0.24 |
| Po6 | 1 | -120.687 | 0.59 |
| Po7 | 1 | -156.786 | 0.24 |
| Po8 | 1 | -139.356 | 0.46 |
| Po9 | 1 | -111.974 | 0.79 |
| Po10 | 1 | -134.733 | 0.09 |
| Po11 | 1 | -133.566 | 0.11 |
| Po12 | 1 | -114.926 | 0.93 |
| Po13 | 1 | -160.555 | 0.23 |
| Po14 | 1 | -114.504 | 0.85 |
| Po15 | 1 | -144.747 | 0.27 |
| Po16 | 1 | -141.548 | 0.17 |
| Po17 | 1 | -146.769 | 0.21 |
| Po18 | 1 | -147.695 | 0.39 |
| Po19 | 1 | -138.056 | 0.31 |
| Po20 | 1 | -158.191 | 0.23 |
| Po21 | 1 | -155.273 | 0.20 |
| Po22 | 1 | -147.585 | 0.05 |
| Po23 | 1 | -140.069 | 0.13 |
| Po24 | 1 | -121.038 | 0.72 |
| Po25 | 1 | -122.862 | 0.77 |
| Po26 | 1 | -124.561 | 0.62 |
| Po27 | 1 | -133.557 | 0.27 |
| Po28 | 1 | -140.369 | 0.20 |
| Po29 | 1 | -137.545 | 0.18 |
| Po30 | 1 | -145.378 | 0.30 |
| Po31 | 1 | -132.629 | 0.33 |
| Po32 | 1 | -155.443 | 0.16 |
| Po33 | 1 | -112.601 | 0.88 |
| Po34 | 1 | -133.023 | 0.11 |
| Po35 | 1 | -144.516 | 0.16 |
| Po36 | 1 | -135.449 | 0.45 |

| Site | Nucleus | C_Q (MHz) | Lines with no applied or hyperfine field (MHz) |
| --- | --- | --- | --- |
| K1 | ³⁹K | -0.962 | 0.534 |
| K2 | ³⁹K | -1.06 | 0.57 |
| K3 | ³⁹K | -1.02 | 0.58 |
| K4 | ³⁹K | -0.884 | 0.455 |
| K5 | ³⁹K | -1.21 | 0.64 |
| K6 | ³⁹K | +1.21 | 0.66 |
| K7 | ³⁹K | +1.95 | 1.06 |
| K8 | ³⁹K | +1.60 | 0.89 |
| K9 | ³⁹K | -1.23 | 0.63 |
| K10 | ³⁹K | -1.32 | 0.73 |
| K11 | ³⁹K | +1.47 | 0.77 |
| K12 | ³⁹K | +1.82 | 0.96 |
| As1 | ⁷⁵As | -90.3 | 45.8 |
| As2 | ⁷⁵As | -82.0 | 44.1 |
| As3 | ⁷⁵As | -91.0 | 47.3 |
| As4 | ⁷⁵As | -91.3 | 46.8 |
| As5 | ⁷⁵As | -80.0 | 42.0 |
| As6 | ⁷⁵As | -84.1 | 42.9 |
| As7 | ⁷⁵As | -109.3 | 59.7 |
| As8 | ⁷⁵As | -96.3 | 49.3 |
| As9 | ⁷⁵As | -83.4 | 42.6 |
| As10 | ⁷⁵As | -80.6 | 42.0 |
| As11 | ⁷⁵As | -92.2 | 48.6 |
| As12 | ⁷⁵As | -104.7 | 54.8 |

### K2Po5, a competing phase

Within 0.02 Å its space group is Cmcm, and its cell of 14 atoms has these vectors in Å, which fix x, y and z: a₁ = (6.1818, -4.5459, 0.0100); a₂ = (6.1818, 4.5459, 0.0100); a₃ = (-0.0044, 0.0000, 10.0650). Each atom's number in VASP's tables for this cell (a supercell has its own), its site and its fractional coordinates are:

```
  1 K1    0.55554 0.55554 0.24997
  2 K1    0.44565 0.44565 0.75032
  3 K2    0.18637 0.18638 0.25018
  4 K2    0.81480 0.81480 0.74941
  5 Po1   0.86494 0.37642 0.96319
  6 Po1   0.62431 0.13643 0.03664
  7 Po1   0.86450 0.37728 0.53654
  8 Po1   0.62380 0.13661 0.46316
  9 Po1   0.13643 0.62431 0.03664
 10 Po1   0.37642 0.86494 0.96319
 11 Po1   0.13661 0.62380 0.46316
 12 Po1   0.37728 0.86450 0.53654
 13 Po2   0.87562 0.87562 0.25013
 14 Po2   0.12542 0.12542 0.74963
```

| Site | Atoms in the cell | Neighbours (within 1.2 times either atom's nearest, as they are or scaled by covalent radii, with no atom but hydrogen between; a cation among anions lists only those) |
| --- | --- | --- |
| K1 | 2 | 9 Po at 3.73–3.96 Å |
| K2 | 2 | 9 Po at 3.79–3.91 Å |
| Po1 | 8 | 3 Po at 3.06–3.30 Å; 4 K at 3.73–3.91 Å |
| Po2 | 2 | 4 Po at 3.17 Å; 2 K at 3.84–3.96 Å |

The main run is in r²SCAN, on a 6×6×4 mesh of k-points. Its settings, its last cycles and its gradients are:

```
ENCUT = 600
LASPH = True
EDIFF = 2.8e-06
ISMEAR = 0
SIGMA = 0.1
METAGGA = R2SCAN
LEFG = True

       N       E                     dE             d eps       ncg     rms          rms(c)
DAV:   7    -0.635014146001E+03   -0.78000E-06   -0.67568E-05 15424   0.948E-02    0.255E-02
DAV:   8    -0.635014149364E+03   -0.33634E-05   -0.55474E-06  7848   0.580E-02    0.486E-03
DAV:   9    -0.635014149518E+03   -0.15422E-06   -0.41047E-06  7192   0.203E-02
   1 F= -.63501415E+03 E0= -.63500720E+03  d E =-.138932E-01

Electric field gradients (V/A^2)
---------------------------------------------------------------------
 ion       V_xx      V_yy      V_zz      V_xy      V_xz      V_yz
---------------------------------------------------------------------
   1      -1.391     3.076    -1.685     0.000    -0.017     0.000
   2      -1.350     3.058    -1.709     0.000     0.015    -0.000
   3       3.086     3.026    -6.112     0.000    -0.034     0.000
   4       3.067     3.024    -6.091    -0.000    -0.019    -0.000
   5    1084.808  -517.573  -567.235    63.353  -218.836   530.765
   6    1083.132  -515.166  -567.966   -65.274  -219.128  -527.919
   7    1079.426  -510.889  -568.536    62.374   214.774  -527.831
   8    1078.106  -509.564  -568.542   -62.541   215.098   529.504
   9    1083.132  -515.166  -567.966    65.274  -219.128   527.919
  10    1084.808  -517.573  -567.235   -63.353  -218.836  -530.765
  11    1078.106  -509.564  -568.542    62.541   215.098  -529.504
  12    1079.426  -510.889  -568.536   -62.374   214.774   527.831
  13   -1856.001   923.854   932.148    -0.000    -1.017     0.000
  14   -1855.259   923.033   932.226     0.000    -2.391     0.000
```

For an error bar it is repeated in LAK, on a 6×6×4 mesh of k-points. Its settings, its last cycles and its gradients are:

```
ENCUT = 600
LASPH = True
EDIFF = 2.8e-06
ISMEAR = 0
SIGMA = 0.1
METAGGA = LAK
LEFG = True

       N       E                     dE             d eps       ncg     rms          rms(c)
DAV:   7     0.536835105956E+03   -0.42840E-04   -0.58473E-04 16208   0.187E-01    0.232E-02
DAV:   8     0.536835103990E+03   -0.19659E-05   -0.29560E-05 13864   0.845E-02    0.865E-03
DAV:   9     0.536835104602E+03    0.61221E-06   -0.18202E-05 11632   0.389E-02
   1 F= 0.53683510E+03 E0= 0.53684270E+03  d E =-.151892E-01

Electric field gradients (V/A^2)
---------------------------------------------------------------------
 ion       V_xx      V_yy      V_zz      V_xy      V_xz      V_yz
---------------------------------------------------------------------
   1      -2.101     3.242    -1.141     0.000    -0.019     0.000
   2      -2.063     3.226    -1.163    -0.000     0.006    -0.000
   3       2.436     2.908    -5.344     0.000    -0.039     0.000
   4       2.411     2.908    -5.319    -0.000    -0.023    -0.000
   5     993.557  -467.542  -526.014    62.165  -209.390   522.067
   6     992.095  -465.189  -526.906   -63.747  -209.682  -519.159
   7     987.285  -460.425  -526.860    61.048   204.396  -519.400
   8     985.994  -459.222  -526.773   -61.185   204.704   521.086
   9     992.095  -465.189  -526.906    63.747  -209.682   519.159
  10     993.557  -467.542  -526.014   -62.165  -209.390  -522.067
  11     985.994  -459.222  -526.773    61.185   204.704  -521.086
  12     987.285  -460.425  -526.860   -61.048   204.396   519.400
  13   -1705.522   848.881   856.641    -0.000    -0.800     0.000
  14   -1704.810   848.121   856.689    -0.000    -2.145     0.000
```

At K2, atom 3 of the table, the tensor's principal values are 3.02, 3.08 and -6.10 V/Å². As 1 V/Å² is 10²⁰ V/m², Vzz = -0.610×10²¹ V/m², and η = |0.302 − (0.308)|/0.610 = 0.01. Its coupling is C_Q = eQVzz/h = 0.02418 × (60.3) × (-0.610) = -0.890 MHz.

| Site | Atoms | Vzz (10²¹ V/m²) | η |
| --- | --- | --- | --- |
| K1 | 2 | +0.307 ± 0.017 | 0.11 ± 0.18 |
| K2 | 2 | -0.610 ± 0.077 | 0.01 ± 0.08 |
| Po1 | 8 | +110.945 ± 7.464 | 0.96 ± <0.01 |
| Po2 | 2 | -185.563 ± 15.046 | 0.00 ± <0.01 |

| Site | Nucleus | C_Q (MHz) | Lines with no applied or hyperfine field (MHz) |
| --- | --- | --- | --- |
| K1 | ³⁹K | +0.447 ± 0.024 | 0.224 |
| K2 | ³⁹K | -0.890 ± 0.112 | 0.445 |

### As, a competing phase

Within 0.02 Å its space group is C2/m, and its cell of 2 atoms has these vectors in Å, which fix x, y and z: a₁ = (3.2683, -1.8763, 0.0011); a₂ = (3.2683, 1.8763, 0.0011); a₃ = (1.0708, 1.8763, 3.5552). Each atom's number in VASP's tables for this cell (a supercell has its own), its site and its fractional coordinates are:

```
  1 As1   0.77352 0.95206 0.82145
  2 As1   0.22648 0.04794 0.17855
```

| Site | Atoms in the cell | Neighbours (within 1.2 times either atom's nearest, as they are or scaled by covalent radii, with no atom but hydrogen between; a cation among anions lists only those) |
| --- | --- | --- |
| As1 | 2 | 3 As at 2.51–2.52 Å |

The main run is in r²SCAN, on a 13×15×12 mesh of k-points. Its settings, its last cycles and its gradients are:

```
ENCUT = 600
LASPH = True
EDIFF = 4e-07
ISMEAR = 0
SIGMA = 0.1
METAGGA = R2SCAN
LEFG = True

       N       E                     dE             d eps       ncg     rms          rms(c)
DAV:   6    -0.294459527130E+02    0.60071E-06   -0.38596E-06 61794   0.291E-02    0.234E-03
DAV:   7    -0.294459517804E+02    0.93257E-06   -0.29516E-07 44212   0.105E-02    0.337E-04
DAV:   8    -0.294459518515E+02   -0.71083E-07   -0.81185E-08 31810   0.398E-03
   1 F= -.29445952E+02 E0= -.29445613E+02  d E =-.677172E-03

Electric field gradients (V/A^2)
---------------------------------------------------------------------
 ion       V_xx      V_yy      V_zz      V_xy      V_xz      V_yz
---------------------------------------------------------------------
   1      33.383    31.339   -64.722     0.001    -0.326    -0.003
   2      33.383    31.339   -64.722     0.001    -0.326    -0.003
```

For an error bar it is repeated in LAK, on a 13×15×12 mesh of k-points. Its settings, its last cycles and its gradients are:

```
ENCUT = 600
LASPH = True
EDIFF = 4e-07
ISMEAR = 0
SIGMA = 0.1
METAGGA = LAK
LEFG = True

       N       E                     dE             d eps       ncg     rms          rms(c)
DAV:   9     0.263387877475E+02   -0.17726E-05   -0.79599E-08 31750   0.267E-03    0.204E-04
DAV:  10     0.263387873416E+02   -0.40593E-06   -0.22707E-08 28594   0.161E-03    0.857E-05
DAV:  11     0.263387874157E+02    0.74149E-07   -0.46708E-09 27646   0.794E-04
   1 F= 0.26338787E+02 E0= 0.26339043E+02  d E =-.511389E-03

Electric field gradients (V/A^2)
---------------------------------------------------------------------
 ion       V_xx      V_yy      V_zz      V_xy      V_xz      V_yz
---------------------------------------------------------------------
   1      43.562    41.829   -85.391     0.001    -0.015    -0.003
   2      43.562    41.829   -85.391     0.001    -0.016    -0.003
```

At As1, atom 1 of the table, the tensor's principal values are 31.34, 33.38 and -64.72 V/Å². As 1 V/Å² is 10²⁰ V/m², Vzz = -6.472×10²¹ V/m², and η = |3.134 − (3.338)|/6.472 = 0.03. Its coupling is C_Q = eQVzz/h = 0.02418 × (311) × (-6.472) = -48.671 MHz.

| Site | Atoms | Vzz (10²¹ V/m²) | η |
| --- | --- | --- | --- |
| As1 | 2 | -6.472 ± 2.067 | 0.03 ± 0.01 |

| Site | Nucleus | C_Q (MHz) | Lines with no applied or hyperfine field (MHz) |
| --- | --- | --- | --- |
| As1 | ⁷⁵As | -48.7 ± 15.5 | 24.3 |

### Po, a competing phase

Within 0.02 Å its space group is P3221, and its cell of 3 atoms has these vectors in Å, which fix x, y and z: a₁ = (3.9586, -2.2830, 0.0074); a₂ = (3.9586, 2.2830, 0.0074); a₃ = (-0.0064, 0.0000, 6.2447). Each atom's number in VASP's tables for this cell (a supercell has its own), its site and its fractional coordinates are:

```
  1 Po1   0.00003 0.71466 0.66682
  2 Po1   0.28534 0.99997 0.33318
  3 Po1   0.71469 0.28531 0.00000
```

| Site | Atoms in the cell | Neighbours (within 1.2 times either atom's nearest, as they are or scaled by covalent radii, with no atom but hydrogen between; a cation among anions lists only those) |
| --- | --- | --- |
| Po1 | 3 | 2 Po at 3.07 Å; 4 Po at 3.53 Å |

The main run is in r²SCAN, on a 11×11×7 mesh of k-points. Its settings, its last cycles and its gradients are:

```
ENCUT = 600
LASPH = True
EDIFF = 6e-07
ISMEAR = 0
SIGMA = 0.1
METAGGA = R2SCAN
LEFG = True

       N       E                     dE             d eps       ncg     rms          rms(c)
DAV:   6    -0.178122391932E+03   -0.18922E-05   -0.14467E-06 16160   0.361E-02    0.247E-03
DAV:   7    -0.178122392968E+03   -0.10363E-05   -0.58931E-07 11864   0.189E-02    0.422E-04
DAV:   8    -0.178122393063E+03   -0.95002E-07   -0.24093E-07  9672   0.165E-02
   1 F= -.17812239E+03 E0= -.17812239E+03  d E =-.739165E-05

Electric field gradients (V/A^2)
---------------------------------------------------------------------
 ion       V_xx      V_yy      V_zz      V_xy      V_xz      V_yz
---------------------------------------------------------------------
   1     101.371  -423.489   322.117   450.535  -310.130   537.327
   2     101.371  -423.489   322.117  -450.535  -310.130  -537.327
   3    -683.120   359.485   323.635     0.000   620.056     0.000
```

For an error bar it is repeated in LAK, on a 11×11×7 mesh of k-points. Its settings, its last cycles and its gradients are:

```
ENCUT = 600
LASPH = True
EDIFF = 6e-07
ISMEAR = 0
SIGMA = 0.1
METAGGA = LAK
LEFG = True

       N       E                     dE             d eps       ncg     rms          rms(c)
DAV:   7     0.163333461281E+03   -0.18969E-04   -0.42670E-05 15212   0.518E-02    0.241E-03
DAV:   8     0.163333460543E+03   -0.73812E-06   -0.28745E-06 18336   0.280E-02    0.140E-03
DAV:   9     0.163333460626E+03    0.82718E-07   -0.83659E-07  9736   0.184E-02
   1 F= 0.16333346E+03 E0= 0.16333348E+03  d E =-.389849E-04

Electric field gradients (V/A^2)
---------------------------------------------------------------------
 ion       V_xx      V_yy      V_zz      V_xy      V_xz      V_yz
---------------------------------------------------------------------
   1      89.122  -360.833   271.711   386.419  -269.659   467.439
   2      89.122  -360.833   271.711  -386.419  -269.659  -467.439
   3    -583.337   310.244   273.093     0.000   539.079     0.000
```

At Po1, atom 1 of the table, the tensor's principal values are 360.05, 618.36 and -978.41 V/Å². As 1 V/Å² is 10²⁰ V/m², Vzz = -97.841×10²¹ V/m², and η = |36.005 − (61.836)|/97.841 = 0.26.

| Site | Atoms | Vzz (10²¹ V/m²) | η |
| --- | --- | --- | --- |
| Po1 | 3 | -97.841 ± 13.454 | 0.26 ± <0.01 |

### Pictures

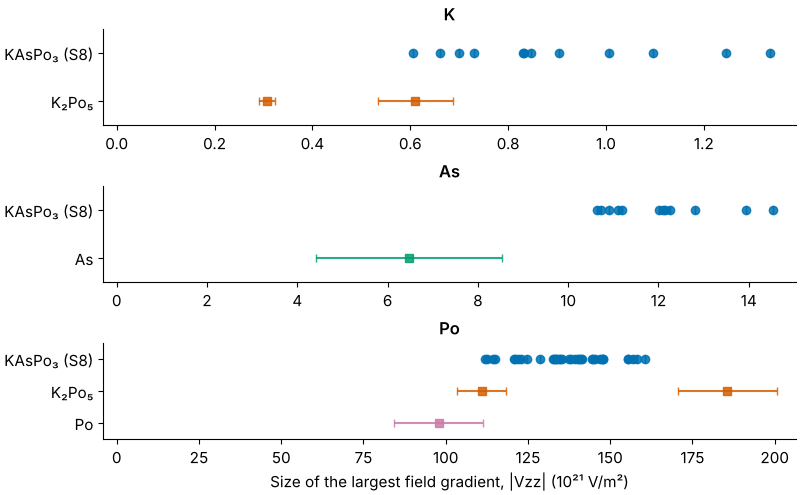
The size of the largest principal field gradient, |Vzz|, at each site of KAsPo3 (S8), as circles, and of its competing phases, as squares, in VASP's r²SCAN. A bar is the change to LAK. Each element has its own scale.


Each is the whole time from the start to the converged result. Like runs can differ several times over from one machine to another.

```
```

Further known sources of error: the PAW files or their frozen cores.

## Core-level photoemission of KAsPo3, polymorph S8

A core electron's binding energy is the cost of taking it out, and has two parts. The first is the depth of its level in the ground state, which follows the electrostatic potential at the atom. The second is the energy that the other electrons gain as they screen the hole. The second's change between crystals can outweigh the first's, so both are calculated. What the hole adds to the depth is E(hole) − E(ground) + the level in that supercell + the images' correction, or in a metal less the Fermi level in place of that correction. Softer PAW files move the zero of all levels, so a supercell's level differs from that in the crystal's own cell.

The depths come from the crystal's own cell, in r²SCAN at a cutoff of 500 eV, on the structure that r²SCAN+rVV10 relaxed. They are repeated in LAK, a meta-GGA of another design, for an error bar. A level includes exchange and correlation, and feels the potential over its own shell, so its shifts differ from shell to shell, and from those of the electrostatic potential at the core. The holes are made one at a time in supercells, in the same functional at 450 eV with the atoms held, and with softer PAW files for the atoms that only screen. They are made on sites that are picked to differ in depth and in neighbours, and each other site takes the screening of the one that is most like it in both.

Every energy with a hole holds a constant of that atom's PAW file, so the sums below aren't binding energies, and only their differences between crystals or sites have meaning. Each crystal's energies are counted from its own valence top, or from its Fermi level if it has no gap. A spectrometer counts from the Fermi level, whose place in a gap depends on the sample, so a measurement would shift all of one insulator's lines together, and their spacings are the safer test. Spin–orbit partners, multiplets and satellites aren't calculated.

Polymorph S8 has the space group P1 and 60 atoms in its cell. Taken as metals: KAsPo3, K2Po5, As, Po. Po is taken as a metal, but on this k-mesh has 0.42 eV between its filled and empty levels. Its zero, and any shift between it and another phase, is unsure by about that much, which ± leaves out.

For reference, K2Po5, As and Po are relaxed in the same way and put through the same calculation. They made up the lowest mixture of competing phases at 0 K in the learned potential of the structure search. DFT may favour another mixture, so a sample that split could hold other phases, with other spectra.

### KAsPo3, polymorph S8

Within 0.02 Å its space group is P1, and its cell of 60 atoms has these vectors in Å, which fix x, y and z: a₁ = (11.8971, 0.0000, 0.0000); a₂ = (2.6012, 13.1686, 0.0000); a₃ = (0.9172, 6.4325, 14.4595). Each atom's number in VASP's tables for this cell (a supercell has its own), its site and its fractional coordinates are:

(This output is printed above, under “Field gradients at the nuclei of KAsPo3, polymorph S8”.)

(This table is printed above, under “Field gradients at the nuclei of KAsPo3, polymorph S8”.)

The ground state in r²SCAN, on a 3×3×3 mesh, where the Fermi level is at 2.1288 eV. Its core levels, by atom, are:

```
       N       E                     dE             d eps       ncg     rms          rms(c)
DAV:   8    -0.243375310103E+04   -0.67817E-05   -0.11699E-04 14328   0.602E-02
   1 F= -.24337531E+04 E0= -.24337203E+04  d E =-.655238E-01

the core state eigenenergies are
   1-  1s  -3553.7866  2s   -358.2834  2p   -285.2380
   2-  1s  -3553.7139  2s   -358.2119  2p   -285.1664
   3-  1s  -3553.7303  2s   -358.2279  2p   -285.1824
   4-  1s  -3553.7481  2s   -358.2446  2p   -285.1993
   5-  1s  -3553.6615  2s   -358.1602  2p   -285.1147
   6-  1s  -3553.7433  2s   -358.2411  2p   -285.1957
   7-  1s  -3553.8473  2s   -358.3438  2p   -285.2985
   8-  1s  -3553.6390  2s   -358.1385  2p   -285.0929
   9-  1s  -3553.7205  2s   -358.2175  2p   -285.1721
  10-  1s  -3553.6436  2s   -358.1433  2p   -285.0976
  11-  1s  -3553.7019  2s   -358.2009  2p   -285.1554
  12-  1s  -3553.9395  2s   -358.4336  2p   -285.3885
  13-  1s -11783.7663  2s  -1504.3358  2p  -1322.6516  3s   -194.0457  3p   -136.6315
       3d    -41.6075
  14-  1s -11783.8291  2s  -1504.3959  2p  -1322.7123  3s   -194.0974  3p   -136.6830
       3d    -41.6583
  15-  1s -11783.8854  2s  -1504.4507  2p  -1322.7672  3s   -194.1535  3p   -136.7391
       3d    -41.7142
  16-  1s -11783.8725  2s  -1504.4351  2p  -1322.7520  3s   -194.1308  3p   -136.7161
       3d    -41.6899
  17-  1s -11783.8031  2s  -1504.3696  2p  -1322.6860  3s   -194.0730  3p   -136.6587
       3d    -41.6340
  18-  1s -11783.7654  2s  -1504.3299  2p  -1322.6464  3s   -194.0285  3p   -136.6138
       3d    -41.5882
  19-  1s -11783.8689  2s  -1504.4425  2p  -1322.7577  3s   -194.1622  3p   -136.7483
       3d    -41.7259
  20-  1s -11783.8259  2s  -1504.3902  2p  -1322.7068  3s   -194.0914  3p   -136.6768
       3d    -41.6514
  21-  1s -11783.7519  2s  -1504.3172  2p  -1322.6337  3s   -194.0166  3p   -136.6019
       3d    -41.5765
  22-  1s -11783.7555  2s  -1504.3214  2p  -1322.6378  3s   -194.0229  3p   -136.6084
       3d    -41.5832
  23-  1s -11783.8447  2s  -1504.4082  2p  -1322.7250  3s   -194.1060  3p   -136.6915
       3d    -41.6659
  24-  1s -11783.8641  2s  -1504.4369  2p  -1322.7522  3s   -194.1556  3p   -136.7417
       3d    -41.7190
  25-  1s -93465.5290  2s -16909.8927  2p -14429.7154  3s  -4121.4111  3p  -3413.6496
       3d  -2716.5876  4s   -967.0706  4p   -734.1064  4d   -471.2980  4f   -182.9328
       5p   -106.8531
  26-  1s -93465.5977  2s -16909.9598  2p -14429.7825  3s  -4121.4773  3p  -3413.7158
       3d  -2716.6538  4s   -967.1358  4p   -734.1715  4d   -471.3630  4f   -182.9977
       5p   -106.9166
  27-  1s -93465.4371  2s -16909.7948  2p -14429.6179  3s  -4121.3088  3p  -3413.5472
       3d  -2716.4854  4s   -966.9633  4p   -733.9985  4d   -471.1897  4f   -182.8240
       5p   -106.7369
  28-  1s -93465.7083  2s -16910.0655  2p -14429.8886  3s  -4121.5815  3p  -3413.8200
       3d  -2716.7578  4s   -967.2393  4p   -734.2749  4d   -471.4663  4f   -183.1009
       5p   -107.0212
  29-  1s -93465.7699  2s -16910.1275  2p -14429.9505  3s  -4121.6436  3p  -3413.8820
       3d  -2716.8199  4s   -967.3016  4p   -734.3372  4d   -471.5286  4f   -183.1631
       5p   -107.0838
  30-  1s -93465.5773  2s -16909.9359  2p -14429.7589  3s  -4121.4508  3p  -3413.6893
       3d  -2716.6274  4s   -967.1068  4p   -734.1422  4d   -471.3335  4f   -182.9679
       5p   -106.8838
  31-  1s -93465.8952  2s -16910.2536  2p -14430.0765  3s  -4121.7711  3p  -3414.0096
       3d  -2716.9473  4s   -967.4311  4p   -734.4669  4d   -471.6585  4f   -183.2932
       5p   -107.2176
  32-  1s -93465.6494  2s -16910.0107  2p -14429.8335  3s  -4121.5280  3p  -3413.7665
       3d  -2716.7045  4s   -967.1864  4p   -734.2221  4d   -471.4136  4f   -183.0482
       5p   -106.9672
  33-  1s -93465.4143  2s -16909.7732  2p -14429.5963  3s  -4121.2878  3p  -3413.5262
       3d  -2716.4644  4s   -966.9428  4p   -733.9781  4d   -471.1693  4f   -182.8036
       5p   -106.7172
  34-  1s -93465.7919  2s -16910.1498  2p -14429.9728  3s  -4121.6657  3p  -3413.9042
       3d  -2716.8421  4s   -967.3232  4p   -734.3587  4d   -471.5501  4f   -183.1846
       5p   -107.1035
  35-  1s -93465.7881  2s -16910.1458  2p -14429.9688  3s  -4121.6617  3p  -3413.9002
       3d  -2716.8380  4s   -967.3193  4p   -734.3549  4d   -471.5462  4f   -183.1808
       5p   -107.1003
  36-  1s -93465.3809  2s -16909.7397  2p -14429.5628  3s  -4121.2538  3p  -3413.4922
       3d  -2716.4305  4s   -966.9080  4p   -733.9432  4d   -471.1344  4f   -182.7687
       5p   -106.6803
  37-  1s -93465.8623  2s -16910.2196  2p -14430.0425  3s  -4121.7359  3p  -3413.9744
       3d  -2716.9121  4s   -967.3942  4p   -734.4298  4d   -471.6212  4f   -183.2558
       5p   -107.1767
  38-  1s -93465.4216  2s -16909.7849  2p -14429.6076  3s  -4121.3022  3p  -3413.5407
       3d  -2716.4789  4s   -966.9599  4p   -733.9955  4d   -471.1870  4f   -182.8216
       5p   -106.7380
  39-  1s -93465.6980  2s -16910.0520  2p -14429.8753  3s  -4121.5646  3p  -3413.8031
       3d  -2716.7411  4s   -967.2185  4p   -734.2536  4d   -471.4446  4f   -183.0789
       5p   -106.9926
  40-  1s -93465.7810  2s -16910.1390  2p -14429.9620  3s  -4121.6549  3p  -3413.8934
       3d  -2716.8313  4s   -967.3125  4p   -734.3481  4d   -471.5394  4f   -183.1740
       5p   -107.0933
  41-  1s -93465.7733  2s -16910.1304  2p -14429.9534  3s  -4121.6464  3p  -3413.8849
       3d  -2716.8227  4s   -967.3045  4p   -734.3401  4d   -471.5315  4f   -183.1661
       5p   -107.0871
  42-  1s -93465.7161  2s -16910.0700  2p -14429.8933  3s  -4121.5825  3p  -3413.8209
       3d  -2716.7590  4s   -967.2359  4p   -734.2710  4d   -471.4620  4f   -183.0962
       5p   -107.0088
  43-  1s -93465.6534  2s -16910.0135  2p -14429.8364  3s  -4121.5298  3p  -3413.7683
       3d  -2716.7064  4s   -967.1868  4p   -734.2222  4d   -471.4136  4f   -183.0481
       5p   -106.9640
  44-  1s -93465.9318  2s -16910.2891  2p -14430.1120  3s  -4121.8056  3p  -3414.0442
       3d  -2716.9818  4s   -967.4647  4p   -734.5004  4d   -471.6918  4f   -183.3265
       5p   -107.2494
  45-  1s -93465.5725  2s -16909.9287  2p -14429.7519  3s  -4121.4430  3p  -3413.6814
       3d  -2716.6194  4s   -967.0986  4p   -734.1339  4d   -471.3251  4f   -182.9595
       5p   -106.8760
  46-  1s -93465.8392  2s -16910.1975  2p -14430.0205  3s  -4121.7145  3p  -3413.9530
       3d  -2716.8907  4s   -967.3739  4p   -734.4097  4d   -471.6012  4f   -183.2359
       5p   -107.1599
  47-  1s -93465.7609  2s -16910.1188  2p -14429.9418  3s  -4121.6347  3p  -3413.8731
       3d  -2716.8110  4s   -967.2921  4p   -734.3277  4d   -471.5191  4f   -183.1536
       5p   -107.0728
  48-  1s -93465.2705  2s -16909.6297  2p -14429.4527  3s  -4121.1438  3p  -3413.3823
       3d  -2716.3205  4s   -966.7981  4p   -733.8333  4d   -471.0244  4f   -182.6588
       5p   -106.5702
  49-  1s -93465.4912  2s -16909.8549  2p -14429.6776  3s  -4121.3728  3p  -3413.6113
       3d  -2716.5494  4s   -967.0313  4p   -734.0669  4d   -471.2585  4f   -182.8932
       5p   -106.8111
  50-  1s -93465.5389  2s -16909.9007  2p -14429.7235  3s  -4121.4175  3p  -3413.6559
       3d  -2716.5941  4s   -967.0748  4p   -734.1103  4d   -471.3018  4f   -182.9363
       5p   -106.8525
  51-  1s -93465.5403  2s -16909.8980  2p -14429.7211  3s  -4121.4119  3p  -3413.6503
       3d  -2716.5885  4s   -967.0663  4p   -734.1016  4d   -471.2927  4f   -182.9270
       5p   -106.8397
  52-  1s -93465.7353  2s -16910.0917  2p -14429.9148  3s  -4121.6069  3p  -3413.8454
       3d  -2716.7833  4s   -967.2637  4p   -734.2992  4d   -471.4905  4f   -183.1249
       5p   -107.0433
  53-  1s -93465.7320  2s -16910.0889  2p -14429.9120  3s  -4121.6043  3p  -3413.8427
       3d  -2716.7806  4s   -967.2612  4p   -734.2966  4d   -471.4879  4f   -183.1224
       5p   -107.0407
  54-  1s -93465.6733  2s -16910.0279  2p -14429.8511  3s  -4121.5411  3p  -3413.7795
       3d  -2716.7175  4s   -967.1956  4p   -734.2309  4d   -471.4220  4f   -183.0562
       5p   -106.9713
  55-  1s -93465.6721  2s -16910.0323  2p -14429.8552  3s  -4121.5488  3p  -3413.7872
       3d  -2716.7253  4s   -967.2061  4p   -734.2416  4d   -471.4331  4f   -183.0676
       5p   -106.9848
  56-  1s -93465.8519  2s -16910.2092  2p -14430.0322  3s  -4121.7249  3p  -3413.9634
       3d  -2716.9013  4s   -967.3819  4p   -734.4173  4d   -471.6086  4f   -183.2431
       5p   -107.1605
  57-  1s -93465.3439  2s -16909.7033  2p -14429.5263  3s  -4121.2177  3p  -3413.4562
       3d  -2716.3944  4s   -966.8723  4p   -733.9075  4d   -471.0987  4f   -182.7331
       5p   -106.6452
  58-  1s -93465.7764  2s -16910.1343  2p -14429.9573  3s  -4121.6506  3p  -3413.8891
       3d  -2716.8269  4s   -967.3089  4p   -734.3445  4d   -471.5359  4f   -183.1705
       5p   -107.0916
  59-  1s -93465.7184  2s -16910.0756  2p -14429.8987  3s  -4121.5912  3p  -3413.8297
       3d  -2716.7676  4s   -967.2486  4p   -734.2842  4d   -471.4755  4f   -183.1100
       5p   -107.0296
  60-  1s -93465.3442  2s -16909.7033  2p -14429.5263  3s  -4121.2180  3p  -3413.4565
       3d  -2716.3947  4s   -966.8732  4p   -733.9085  4d   -471.0998  4f   -182.7342
       5p   -106.6478
```

The ground state in LAK, on a 3×3×3 mesh, where the Fermi level is at 2.4524 eV. Its core levels, by atom, are:

```
       N       E                     dE             d eps       ncg     rms          rms(c)
DAV:  10     0.209898112645E+04   -0.21863E-05   -0.84912E-06  7552   0.262E-02
   1 F= 0.20989811E+04 E0= 0.20990173E+04  d E =-.723458E-01

the core state eigenenergies are
   1-  1s  -3559.7194  2s   -361.1751  2p   -288.1716
   2-  1s  -3559.6606  2s   -361.1176  2p   -288.1140
   3-  1s  -3559.6664  2s   -361.1229  2p   -288.1193
   4-  1s  -3559.6815  2s   -361.1369  2p   -288.1335
   5-  1s  -3559.6071  2s   -361.0649  2p   -288.0611
   6-  1s  -3559.6764  2s   -361.1334  2p   -288.1298
   7-  1s  -3559.7898  2s   -361.2452  2p   -288.2417
   8-  1s  -3559.5634  2s   -361.0217  2p   -288.0179
   9-  1s  -3559.6568  2s   -361.1128  2p   -288.1093
  10-  1s  -3559.5865  2s   -361.0452  2p   -288.0414
  11-  1s  -3559.6259  2s   -361.0837  2p   -288.0800
  12-  1s  -3559.8792  2s   -361.3321  2p   -288.3289
  13-  1s -11797.1558  2s  -1510.9411  2p  -1330.0623  3s   -197.1359  3p   -139.4101
       3d    -43.5625
  14-  1s -11797.2018  2s  -1510.9855  2p  -1330.1071  3s   -197.1739  3p   -139.4483
       3d    -43.6006
  15-  1s -11797.2558  2s  -1511.0385  2p  -1330.1601  3s   -197.2286  3p   -139.5031
       3d    -43.6555
  16-  1s -11797.2531  2s  -1511.0326  2p  -1330.1547  3s   -197.2149  3p   -139.4889
       3d    -43.6398
  17-  1s -11797.1815  2s  -1510.9649  2p  -1330.0864  3s   -197.1551  3p   -139.4294
       3d    -43.5818
  18-  1s -11797.1501  2s  -1510.9307  2p  -1330.0526  3s   -197.1148  3p   -139.3887
       3d    -43.5397
  19-  1s -11797.2652  2s  -1511.0534  2p  -1330.1741  3s   -197.2560  3p   -139.5306
       3d    -43.6841
  20-  1s -11797.2099  2s  -1510.9907  2p  -1330.1125  3s   -197.1777  3p   -139.4518
       3d    -43.6032
  21-  1s -11797.1419  2s  -1510.9232  2p  -1330.0451  3s   -197.1078  3p   -139.3817
       3d    -43.5328
  22-  1s -11797.1440  2s  -1510.9258  2p  -1330.0475  3s   -197.1123  3p   -139.3863
       3d    -43.5377
  23-  1s -11797.2180  2s  -1510.9987  2p  -1330.1206  3s   -197.1836  3p   -139.4579
       3d    -43.6096
  24-  1s -11797.2640  2s  -1511.0515  2p  -1330.1723  3s   -197.2533  3p   -139.5279
       3d    -43.6812
  25-  1s -93500.6488  2s -16933.0065  2p -14455.3618  3s  -4131.9735  3p  -3424.8792
       3d  -2729.1828  4s   -972.0920  4p   -739.0619  4d   -476.3923  4f   -187.6021
       5p   -108.6831
  26-  1s -93500.7132  2s -16933.0692  2p -14455.4246  3s  -4132.0357  3p  -3424.9414
       3d  -2729.2450  4s   -972.1537  4p   -739.1236  4d   -476.4538  4f   -187.6636
       5p   -108.7435
  27-  1s -93500.5393  2s -16932.8923  2p -14455.2480  3s  -4131.8558  3p  -3424.7615
       3d  -2729.0652  4s   -971.9701  4p   -738.9397  4d   -476.2697  4f   -187.4791
       5p   -108.5513
  28-  1s -93500.7959  2s -16933.1481  2p -14455.5037  3s  -4132.1143  3p  -3425.0200
       3d  -2729.3233  4s   -972.2328  4p   -739.2028  4d   -476.5331  4f   -187.7428
       5p   -108.8245
  29-  1s -93500.8537  2s -16933.2063  2p -14455.5618  3s  -4132.1726  3p  -3425.0784
       3d  -2729.3817  4s   -972.2914  4p   -739.2614  4d   -476.5917  4f   -187.8015
       5p   -108.8836
  30-  1s -93500.6844  2s -16933.0383  2p -14455.3940  3s  -4132.0028  3p  -3424.9085
       3d  -2729.2122  4s   -972.1187  4p   -739.0885  4d   -476.4187  4f   -187.6282
       5p   -108.7036
  31-  1s -93500.9622  2s -16933.3149  2p -14455.6704  3s  -4132.2829  3p  -3425.1887
       3d  -2729.4918  4s   -972.4040  4p   -739.3743  4d   -476.7047  4f   -187.9147
       5p   -109.0018
  32-  1s -93500.7533  2s -16933.1086  2p -14455.4640  3s  -4132.0752  3p  -3424.9809
       3d  -2729.2844  4s   -972.1934  4p   -739.1633  4d   -476.4936  4f   -187.7034
       5p   -108.7837
  33-  1s -93500.5367  2s -16932.8907  2p -14455.2464  3s  -4131.8543  3p  -3424.7600
       3d  -2729.0638  4s   -971.9687  4p   -738.9383  4d   -476.2683  4f   -187.4777
       5p   -108.5499
  34-  1s -93500.8886  2s -16933.2415  2p -14455.5971  3s  -4132.2075  3p  -3425.1132
       3d  -2729.4166  4s   -972.3254  4p   -739.2953  4d   -476.6256  4f   -187.8353
       5p   -108.9158
  35-  1s -93500.8794  2s -16933.2322  2p -14455.5878  3s  -4132.1982  3p  -3425.1039
       3d  -2729.4073  4s   -972.3163  4p   -739.2863  4d   -476.6165  4f   -187.8262
       5p   -108.9069
  36-  1s -93500.5035  2s -16932.8574  2p -14455.2131  3s  -4131.8204  3p  -3424.7260
       3d  -2729.0300  4s   -971.9338  4p   -738.9033  4d   -476.2332  4f   -187.4425
       5p   -108.5123
  37-  1s -93500.9301  2s -16933.2817  2p -14455.6373  3s  -4132.2485  3p  -3425.1543
       3d  -2729.4575  4s   -972.3680  4p   -739.3380  4d   -476.6682  4f   -187.8781
       5p   -108.9615
  38-  1s -93500.5475  2s -16932.9046  2p -14455.2600  3s  -4131.8703  3p  -3424.7760
       3d  -2729.0798  4s   -971.9868  4p   -738.9566  4d   -476.2868  4f   -187.4965
       5p   -108.5727
  39-  1s -93500.7560  2s -16933.1057  2p -14455.4616  3s  -4132.0692  3p  -3424.9749
       3d  -2729.2783  4s   -972.1842  4p   -739.1539  4d   -476.4839  4f   -187.6932
       5p   -108.7671
  40-  1s -93500.8672  2s -16933.2202  2p -14455.5757  3s  -4132.1861  3p  -3425.0918
       3d  -2729.3952  4s   -972.3041  4p   -739.2740  4d   -476.6042  4f   -187.8140
       5p   -108.8939
  41-  1s -93500.8576  2s -16933.2097  2p -14455.5652  3s  -4132.1761  3p  -3425.0819
       3d  -2729.3851  4s   -972.2951  4p   -739.2651  4d   -476.5954  4f   -187.8052
       5p   -108.8881
  42-  1s -93500.7788  2s -16933.1283  2p -14455.4841  3s  -4132.0912  3p  -3424.9969
       3d  -2729.3005  4s   -972.2055  4p   -739.1750  4d   -476.5049  4f   -187.7143
       5p   -108.7862
  43-  1s -93500.7589  2s -16933.1131  2p -14455.4686  3s  -4132.0785  3p  -3424.9842
       3d  -2729.2878  4s   -972.1951  4p   -739.1648  4d   -476.4949  4f   -187.7046
       5p   -108.7811
  44-  1s -93500.9910  2s -16933.3428  2p -14455.6983  3s  -4132.3101  3p  -3425.2159
       3d  -2729.5190  4s   -972.4306  4p   -739.4007  4d   -476.7311  4f   -187.9410
       5p   -109.0265
  45-  1s -93500.6343  2s -16932.9859  2p -14455.3416  3s  -4131.9504  3p  -3424.8561
       3d  -2729.1596  4s   -972.0667  4p   -739.0365  4d   -476.3666  4f   -187.5761
       5p   -108.6532
  46-  1s -93500.9180  2s -16933.2714  2p -14455.6269  3s  -4132.2389  3p  -3425.1446
       3d  -2729.4478  4s   -972.3593  4p   -739.3296  4d   -476.6600  4f   -187.8699
       5p   -108.9557
  47-  1s -93500.8442  2s -16933.1973  2p -14455.5529  3s  -4132.1633  3p  -3425.0690
       3d  -2729.3724  4s   -972.2814  4p   -739.2514  4d   -476.5816  4f   -187.7913
       5p   -108.8720
  48-  1s -93500.3910  2s -16932.7453  2p -14455.1009  3s  -4131.7083  3p  -3424.6139
       3d  -2728.9179  4s   -971.8216  4p   -738.7911  4d   -476.1210  4f   -187.3303
       5p   -108.4002
  49-  1s -93500.6201  2s -16932.9775  2p -14455.3328  3s  -4131.9438  3p  -3424.8495
       3d  -2729.1533  4s   -972.0613  4p   -739.0311  4d   -476.3614  4f   -187.5712
       5p   -108.6497
  50-  1s -93500.6671  2s -16933.0225  2p -14455.3779  3s  -4131.9882  3p  -3424.8939
       3d  -2729.1976  4s   -972.1050  4p   -739.0747  4d   -476.4049  4f   -187.6146
       5p   -108.6914
  51-  1s -93500.6365  2s -16932.9894  2p -14455.3451  3s  -4131.9529  3p  -3424.8586
       3d  -2729.1623  4s   -972.0673  4p   -739.0369  4d   -476.3669  4f   -187.5763
       5p   -108.6483
  52-  1s -93500.8177  2s -16933.1694  2p -14455.5251  3s  -4132.1349  3p  -3425.0406
       3d  -2729.3440  4s   -972.2524  4p   -739.2223  4d   -476.5524  4f   -187.7621
       5p   -108.8415
  53-  1s -93500.8204  2s -16933.1726  2p -14455.5282  3s  -4132.1382  3p  -3425.0439
       3d  -2729.3473  4s   -972.2558  4p   -739.2256  4d   -476.5558  4f   -187.7655
       5p   -108.8450
  54-  1s -93500.7313  2s -16933.0815  2p -14455.4373  3s  -4132.0453  3p  -3424.9510
       3d  -2729.2544  4s   -972.1607  4p   -739.1304  4d   -476.4604  4f   -187.6699
       5p   -108.7448
  55-  1s -93500.7813  2s -16933.1355  2p -14455.4910  3s  -4132.1014  3p  -3425.0071
       3d  -2729.3106  4s   -972.2188  4p   -739.1886  4d   -476.5188  4f   -187.7285
       5p   -108.8067
  56-  1s -93500.9282  2s -16933.2797  2p -14455.6352  3s  -4132.2453  3p  -3425.1511
       3d  -2729.4544  4s   -972.3629  4p   -739.3327  4d   -476.6628  4f   -187.8725
       5p   -108.9517
  57-  1s -93500.4654  2s -16932.8199  2p -14455.1756  3s  -4131.7833  3p  -3424.6889
       3d  -2728.9928  4s   -971.8971  4p   -738.8666  4d   -476.1966  4f   -187.4060
       5p   -108.4771
  58-  1s -93500.8593  2s -16933.2124  2p -14455.5680  3s  -4132.1789  3p  -3425.0847
       3d  -2729.3879  4s   -972.2979  4p   -739.2679  4d   -476.5982  4f   -187.8080
       5p   -108.8908
  59-  1s -93500.7944  2s -16933.1469  2p -14455.5025  3s  -4132.1127  3p  -3425.0185
       3d  -2729.3218  4s   -972.2308  4p   -739.2007  4d   -476.5310  4f   -187.7407
       5p   -108.8211
  60-  1s -93500.4553  2s -16932.8094  2p -14455.1650  3s  -4131.7734  3p  -3424.6791
       3d  -2728.9829  4s   -971.8883  4p   -738.8579  4d   -476.1879  4f   -187.3974
       5p   -108.4712
```

A level's depth is the Fermi level less its own energy:

| Site | Shell | Depth in r²SCAN (eV) | Depth in LAK (eV) |
| --- | --- | --- | --- |
| K1 | 2p | 287.367 | 290.624 |
| K2 | 2p | 287.295 | 290.566 |
| K3 | 2p | 287.311 | 290.572 |
| K4 | 2p | 287.328 | 290.586 |
| K5 | 2p | 287.244 | 290.514 |
| K6 | 2p | 287.325 | 290.582 |
| K7 | 2p | 287.427 | 290.694 |
| K8 | 2p | 287.222 | 290.470 |
| K9 | 2p | 287.301 | 290.562 |
| K10 | 2p | 287.226 | 290.494 |
| K11 | 2p | 287.284 | 290.532 |
| K12 | 2p | 287.517 | 290.781 |
| As1 | 3d | 43.736 | 46.015 |
| As2 | 3d | 43.787 | 46.053 |
| As3 | 3d | 43.843 | 46.108 |
| As4 | 3d | 43.819 | 46.092 |
| As5 | 3d | 43.763 | 46.034 |
| As6 | 3d | 43.717 | 45.992 |
| As7 | 3d | 43.855 | 46.137 |
| As8 | 3d | 43.780 | 46.056 |
| As9 | 3d | 43.705 | 45.985 |
| As10 | 3d | 43.712 | 45.990 |
| As11 | 3d | 43.795 | 46.062 |
| As12 | 3d | 43.848 | 46.134 |
| Po1 | 4f | 185.062 | 190.055 |
| Po2 | 4f | 185.127 | 190.116 |
| Po3 | 4f | 184.953 | 189.932 |
| Po4 | 4f | 185.230 | 190.195 |
| Po5 | 4f | 185.292 | 190.254 |
| Po6 | 4f | 185.097 | 190.081 |
| Po7 | 4f | 185.422 | 190.367 |
| Po8 | 4f | 185.177 | 190.156 |
| Po9 | 4f | 184.932 | 189.930 |
| Po10 | 4f | 185.313 | 190.288 |
| Po11 | 4f | 185.310 | 190.279 |
| Po12 | 4f | 184.898 | 189.895 |
| Po13 | 4f | 185.385 | 190.331 |
| Po14 | 4f | 184.950 | 189.949 |
| Po15 | 4f | 185.208 | 190.146 |
| Po16 | 4f | 185.303 | 190.266 |
| Po17 | 4f | 185.295 | 190.258 |
| Po18 | 4f | 185.225 | 190.167 |
| Po19 | 4f | 185.177 | 190.157 |
| Po20 | 4f | 185.455 | 190.393 |
| Po21 | 4f | 185.088 | 190.029 |
| Po22 | 4f | 185.365 | 190.322 |
| Po23 | 4f | 185.282 | 190.244 |
| Po24 | 4f | 184.788 | 189.783 |
| Po25 | 4f | 185.022 | 190.024 |
| Po26 | 4f | 185.065 | 190.067 |
| Po27 | 4f | 185.056 | 190.029 |
| Po28 | 4f | 185.254 | 190.215 |
| Po29 | 4f | 185.251 | 190.218 |
| Po30 | 4f | 185.185 | 190.122 |
| Po31 | 4f | 185.196 | 190.181 |
| Po32 | 4f | 185.372 | 190.325 |
| Po33 | 4f | 184.862 | 189.858 |
| Po34 | 4f | 185.299 | 190.260 |
| Po35 | 4f | 185.239 | 190.193 |
| Po36 | 4f | 184.863 | 189.850 |

Its holes are made in a supercell of 60 atoms, in which a hole's images lie at least 11.9 Å away. It has no gap, so the electron stays in the cell, at the Fermi level.

A hole in K3's 2p shell, on a 3×3×2 mesh. The settings with the hole are below, and then the last cycles without it and with it.

```
ENCUT = 450
LREAL = Auto
NBANDS = 208
ISMEAR = 0
SIGMA = 0.1
NELECT = 363.0
METAGGA = R2SCAN
ICORELEVEL = 2
CLNT = 1
CLN = 2
CLL = 1
CLZ = 1

       N       E                     dE             d eps       ncg     rms          rms(c)
DAV:   8    -0.241051275388E+04   -0.67576E-04   -0.46245E-04  4672   0.467E-02    0.107E-01
DAV:   9    -0.241051275427E+04   -0.39056E-06   -0.65286E-05  2536   0.211E-02
   1 F= -.24105128E+04 E0= -.24104796E+04  d E =-.663903E-01
the core state eigenenergies are
   1-  1s  -3552.7645  2s   -357.2695  2p   -284.2234

       N       E                     dE             d eps       ncg     rms          rms(c)
DAV:  14    -0.254678606689E+04    0.13267E-03   -0.39534E-04  4832   0.555E-02    0.626E-01
DAV:  15    -0.254678605642E+04    0.10473E-04   -0.27246E-05  2680   0.194E-02
   1 F= -.25467861E+04 E0= -.25467690E+04  d E =-.340626E-01
```

VASP's list of core levels for the supercell without the hole has it at -284.2234 eV, and that run has its Fermi level at 3.0857 eV. So the hole adds (-2546.769) − (-2410.480) + (-284.223) − (3.086) = -423.599 eV to the level's depth.

A hole in K6's 2p shell, on a 3×3×2 mesh. The settings with the hole are below, and then the last cycles without it and with it.

```
ENCUT = 450
LREAL = Auto
NBANDS = 208
ISMEAR = 0
SIGMA = 0.1
NELECT = 363.0
METAGGA = R2SCAN
ICORELEVEL = 2
CLNT = 1
CLN = 2
CLL = 1
CLZ = 1

       N       E                     dE             d eps       ncg     rms          rms(c)
DAV:   8    -0.241051175471E+04   -0.82267E-04   -0.46237E-04  4808   0.484E-02    0.102E-01
DAV:   9    -0.241051174646E+04    0.82463E-05   -0.53309E-05  2536   0.213E-02
   1 F= -.24105117E+04 E0= -.24104785E+04  d E =-.663987E-01
the core state eigenenergies are
   1-  1s  -3552.7786  2s   -357.2841  2p   -284.2379

       N       E                     dE             d eps       ncg     rms          rms(c)
DAV:  29    -0.254674895787E+04   -0.75006E-04   -0.22392E-04  3848   0.337E-02    0.473E-01
DAV:  30    -0.254674889855E+04    0.59317E-04   -0.16063E-04  3512   0.410E-02
   1 F= -.25467489E+04 E0= -.25467322E+04  d E =-.333873E-01
```

VASP's list of core levels for the supercell without the hole has it at -284.2379 eV, and that run has its Fermi level at 3.0857 eV. So the hole adds (-2546.732) − (-2410.479) + (-284.238) − (3.086) = -423.577 eV to the level's depth.

A hole in As2's 3d shell, on a 3×3×2 mesh. The settings with the hole are below, and then the last cycles without it and with it.

```
ENCUT = 450
LREAL = Auto
NBANDS = 207
ISMEAR = 0
SIGMA = 0.1
METAGGA = R2SCAN
ICORELEVEL = 2
CLNT = 2
CLN = 3
CLL = 2
CLZ = 1
NELECT = 361.0

       N       E                     dE             d eps       ncg     rms          rms(c)
DAV:   7    -0.240802224496E+04   -0.82450E-04   -0.54370E-04  4160   0.522E-02    0.140E-01
DAV:   8    -0.240802226567E+04   -0.20709E-04   -0.18470E-04  3424   0.307E-02
   1 F= -.24080223E+04 E0= -.24079891E+04  d E =-.664014E-01
the core state eigenenergies are
  13-  1s -11782.9263  2s  -1503.4943  2p  -1321.8105  3s   -193.1974  3p   -135.7831
       3d    -40.7588

       N       E                     dE             d eps       ncg     rms          rms(c)
DAV:  12    -0.243515461115E+04   -0.15919E-03   -0.19758E-03  4488   0.112E-01    0.125E-01
DAV:  13    -0.243515460579E+04    0.53566E-05   -0.28980E-04  3600   0.334E-02
   1 F= -.24351546E+04 E0= -.24351341E+04  d E =-.410549E-01
```

VASP's list of core levels for the supercell without the hole has it at -40.7588 eV, and that run has its Fermi level at 3.0145 eV. So the hole adds (-2435.134) − (-2407.989) + (-40.759) − (3.015) = -70.918 eV to the level's depth.

A hole in Po24's 4f shell, on a 3×3×2 mesh. The settings with the hole are below, and then the last cycles without it and with it.

```
ENCUT = 450
LREAL = Auto
NBANDS = 213
ISMEAR = 0
SIGMA = 0.1
NELECT = 373.0
METAGGA = R2SCAN
ICORELEVEL = 2
CLNT = 3
CLN = 4
CLL = 3
CLZ = 1

       N       E                     dE             d eps       ncg     rms          rms(c)
DAV:   6    -0.240788857577E+04   -0.31914E-04   -0.69796E-04  6542   0.947E-02    0.376E-01
DAV:   7    -0.240788857828E+04   -0.25118E-05   -0.26649E-05  2786   0.153E-02
   1 F= -.24078886E+04 E0= -.24078553E+04  d E =-.664862E-01
the core state eigenenergies are
  25-  1s -93464.4127  2s -16908.7760  2p -14428.5988  3s  -4120.2944  3p  -3412.5329
       3d  -2715.4707  4s   -965.9550  4p   -732.9910  4d   -470.1827  4f   -181.8173
       5p   -105.7368

       N       E                     dE             d eps       ncg     rms          rms(c)
DAV:  13    -0.273036337371E+04   -0.34089E-03   -0.39886E-03  5496   0.136E-01    0.306E-01
DAV:  14    -0.273036332903E+04    0.44680E-04   -0.21331E-04  3844   0.522E-02
   1 F= -.27303633E+04 E0= -.27303451E+04  d E =-.364334E-01
```

VASP's list of core levels for the supercell without the hole has it at -181.8173 eV, and that run has its Fermi level at 2.9655 eV. So the hole adds (-2730.345) − (-2407.855) + (-181.817) − (2.966) = -507.273 eV to the level's depth.

A hole in Po31's 4f shell, on a 3×3×2 mesh. The settings with the hole are below, and then the last cycles without it and with it.

```
ENCUT = 450
LREAL = Auto
NBANDS = 213
ISMEAR = 0
SIGMA = 0.1
NELECT = 373.0
METAGGA = R2SCAN
ICORELEVEL = 2
CLNT = 3
CLN = 4
CLL = 3
CLZ = 1

       N       E                     dE             d eps       ncg     rms          rms(c)
DAV:   6    -0.240788798948E+04   -0.38700E-04   -0.64925E-04  6282   0.852E-02    0.335E-01
DAV:   7    -0.240788802430E+04   -0.34819E-04   -0.83965E-05  2878   0.297E-02
   1 F= -.24078880E+04 E0= -.24078548E+04  d E =-.664693E-01
the core state eigenenergies are
  25-  1s -93464.8084  2s -16909.1726  2p -14428.9953  3s  -4120.6933  3p  -3412.9318
       3d  -2715.8694  4s   -966.3570  4p   -733.3933  4d   -470.5853  4f   -182.2201
       5p   -106.1453

       N       E                     dE             d eps       ncg     rms          rms(c)
DAV:  24    -0.272972531495E+04    0.13690E-03   -0.92297E-04  4594   0.748E-02    0.317E-01
DAV:  25    -0.272972530949E+04    0.54579E-05   -0.31434E-04  4216   0.401E-02
   1 F= -.27297253E+04 E0= -.27297068E+04  d E =-.370087E-01
```

VASP's list of core levels for the supercell without the hole has it at -182.2201 eV, and that run has its Fermi level at 2.9657 eV. So the hole adds (-2729.707) − (-2407.855) + (-182.220) − (2.966) = -507.038 eV to the level's depth.

| Site | Depth (eV) | Hole taken from | What it adds (eV) | Sum (eV) |
| --- | --- | --- | --- | --- |
| K1 | 287.367 | K6 | -423.577 | -136.210 |
| K2 | 287.295 | K3 | -423.599 | -136.303 |
| K3 | 287.311 | K3 | -423.599 | -136.287 |
| K4 | 287.328 | K6 | -423.577 | -136.249 |
| K5 | 287.244 | K3 | -423.599 | -136.355 |
| K6 | 287.325 | K6 | -423.577 | -136.253 |
| K7 | 287.427 | K3 | -423.599 | -136.171 |
| K8 | 287.222 | K3 | -423.599 | -136.377 |
| K9 | 287.301 | K6 | -423.577 | -136.276 |
| K10 | 287.226 | K3 | -423.599 | -136.372 |
| K11 | 287.284 | K3 | -423.599 | -136.314 |
| K12 | 287.517 | K3 | -423.599 | -136.081 |
| As1 | 43.736 | As2 | -70.918 | -27.182 |
| As2 | 43.787 | As2 | -70.918 | -27.131 |
| As3 | 43.843 | As2 | -70.918 | -27.075 |
| As4 | 43.819 | As2 | -70.918 | -27.100 |
| As5 | 43.763 | As2 | -70.918 | -27.156 |
| As6 | 43.717 | As2 | -70.918 | -27.201 |
| As7 | 43.855 | As2 | -70.918 | -27.064 |
| As8 | 43.780 | As2 | -70.918 | -27.138 |
| As9 | 43.705 | As2 | -70.918 | -27.213 |
| As10 | 43.712 | As2 | -70.918 | -27.206 |
| As11 | 43.795 | As2 | -70.918 | -27.124 |
| As12 | 43.848 | As2 | -70.918 | -27.071 |
| Po1 | 185.062 | Po31 | -507.038 | -321.976 |
| Po2 | 185.127 | Po31 | -507.038 | -321.911 |
| Po3 | 184.953 | Po24 | -507.273 | -322.320 |
| Po4 | 185.230 | Po31 | -507.038 | -321.808 |
| Po5 | 185.292 | Po31 | -507.038 | -321.746 |
| Po6 | 185.097 | Po24 | -507.273 | -322.176 |
| Po7 | 185.422 | Po31 | -507.038 | -321.616 |
| Po8 | 185.177 | Po31 | -507.038 | -321.861 |
| Po9 | 184.932 | Po24 | -507.273 | -322.340 |
| Po10 | 185.313 | Po24 | -507.273 | -321.959 |
| Po11 | 185.310 | Po24 | -507.273 | -321.963 |
| Po12 | 184.898 | Po24 | -507.273 | -322.375 |
| Po13 | 185.385 | Po31 | -507.038 | -321.653 |
| Po14 | 184.950 | Po31 | -507.038 | -322.087 |
| Po15 | 185.208 | Po24 | -507.273 | -322.065 |
| Po16 | 185.303 | Po31 | -507.038 | -321.735 |
| Po17 | 185.295 | Po31 | -507.038 | -321.743 |
| Po18 | 185.225 | Po24 | -507.273 | -322.048 |
| Po19 | 185.177 | Po31 | -507.038 | -321.861 |
| Po20 | 185.455 | Po31 | -507.038 | -321.583 |
| Po21 | 185.088 | Po24 | -507.273 | -322.184 |
| Po22 | 185.365 | Po24 | -507.273 | -321.908 |
| Po23 | 185.282 | Po31 | -507.038 | -321.755 |
| Po24 | 184.788 | Po24 | -507.273 | -322.485 |
| Po25 | 185.022 | Po31 | -507.038 | -322.016 |
| Po26 | 185.065 | Po31 | -507.038 | -321.973 |
| Po27 | 185.056 | Po24 | -507.273 | -322.217 |
| Po28 | 185.254 | Po31 | -507.038 | -321.784 |
| Po29 | 185.251 | Po31 | -507.038 | -321.787 |
| Po30 | 185.185 | Po24 | -507.273 | -322.088 |
| Po31 | 185.196 | Po31 | -507.038 | -321.841 |
| Po32 | 185.372 | Po31 | -507.038 | -321.666 |
| Po33 | 184.862 | Po24 | -507.273 | -322.411 |
| Po34 | 185.299 | Po24 | -507.273 | -321.973 |
| Po35 | 185.239 | Po24 | -507.273 | -322.034 |
| Po36 | 184.863 | Po24 | -507.273 | -322.410 |

### K2Po5, a competing phase

Within 0.02 Å its space group is Cmcm, and its cell of 14 atoms has these vectors in Å, which fix x, y and z: a₁ = (6.1818, -4.5459, 0.0100); a₂ = (6.1818, 4.5459, 0.0100); a₃ = (-0.0044, 0.0000, 10.0650). Each atom's number in VASP's tables for this cell (a supercell has its own), its site and its fractional coordinates are:

(This output is printed above, under “Field gradients at the nuclei of KAsPo3, polymorph S8”.)

(This table is printed above, under “Field gradients at the nuclei of KAsPo3, polymorph S8”.)

The ground state in r²SCAN, on a 5×5×4 mesh, where the Fermi level is at 1.9334 eV. Its core levels, by atom, are:

```
       N       E                     dE             d eps       ncg     rms          rms(c)
DAV:   8    -0.634949921869E+03    0.20640E-06   -0.39890E-06  5268   0.369E-02
   1 F= -.63494992E+03 E0= -.63494266E+03  d E =-.145226E-01

the core state eigenenergies are
   1-  1s  -3554.1117  2s   -358.6031  2p   -285.5583
   2-  1s  -3554.1123  2s   -358.6036  2p   -285.5588
   3-  1s  -3554.0164  2s   -358.5073  2p   -285.4626
   4-  1s  -3554.0182  2s   -358.5090  2p   -285.4643
   5-  1s -93465.6174  2s -16909.9782  2p -14429.8010  3s  -4121.4939  3p  -3413.7324
       3d  -2716.6706  4s   -967.1501  4p   -734.1855  4d   -471.3769  4f   -183.0114
       5p   -106.9258
   6-  1s -93465.6168  2s -16909.9775  2p -14429.8004  3s  -4121.4932  3p  -3413.7317
       3d  -2716.6699  4s   -967.1493  4p   -734.1847  4d   -471.3761  4f   -183.0105
       5p   -106.9248
   7-  1s -93465.6140  2s -16909.9747  2p -14429.7976  3s  -4121.4904  3p  -3413.7289
       3d  -2716.6671  4s   -967.1465  4p   -734.1819  4d   -471.3733  4f   -183.0078
       5p   -106.9221
   8-  1s -93465.6149  2s -16909.9756  2p -14429.7985  3s  -4121.4914  3p  -3413.7299
       3d  -2716.6681  4s   -967.1476  4p   -734.1830  4d   -471.3743  4f   -183.0088
       5p   -106.9233
   9-  1s -93465.6168  2s -16909.9775  2p -14429.8004  3s  -4121.4932  3p  -3413.7317
       3d  -2716.6699  4s   -967.1493  4p   -734.1847  4d   -471.3761  4f   -183.0105
       5p   -106.9248
  10-  1s -93465.6174  2s -16909.9782  2p -14429.8010  3s  -4121.4939  3p  -3413.7324
       3d  -2716.6706  4s   -967.1501  4p   -734.1855  4d   -471.3769  4f   -183.0114
       5p   -106.9258
  11-  1s -93465.6149  2s -16909.9756  2p -14429.7985  3s  -4121.4914  3p  -3413.7299
       3d  -2716.6681  4s   -967.1476  4p   -734.1830  4d   -471.3743  4f   -183.0088
       5p   -106.9233
  12-  1s -93465.6140  2s -16909.9747  2p -14429.7976  3s  -4121.4904  3p  -3413.7289
       3d  -2716.6671  4s   -967.1465  4p   -734.1819  4d   -471.3733  4f   -183.0078
       5p   -106.9221
  13-  1s -93466.1678  2s -16910.5171  2p -14430.3406  3s  -4122.0303  3p  -3414.2688
       3d  -2717.2062  4s   -967.6873  4p   -734.7228  4d   -471.9140  4f   -183.5483
       5p   -107.4724
  14-  1s -93466.1684  2s -16910.5177  2p -14430.3412  3s  -4122.0310  3p  -3414.2695
       3d  -2717.2069  4s   -967.6880  4p   -734.7235  4d   -471.9147  4f   -183.5491
       5p   -107.4732
```

The ground state in LAK, on a 5×5×4 mesh, where the Fermi level is at 2.2701 eV. Its core levels, by atom, are:

```
       N       E                     dE             d eps       ncg     rms          rms(c)
DAV:   8     0.536914263663E+03   -0.13876E-05   -0.20384E-05  8516   0.565E-02
   1 F= 0.53691426E+03 E0= 0.53692263E+03  d E =-.167231E-01

the core state eigenenergies are
   1-  1s  -3560.0653  2s   -361.5163  2p   -288.5133
   2-  1s  -3560.0660  2s   -361.5169  2p   -288.5139
   3-  1s  -3559.9618  2s   -361.4120  2p   -288.4091
   4-  1s  -3559.9634  2s   -361.4136  2p   -288.4107
   5-  1s -93500.7381  2s -16933.0934  2p -14455.4489  3s  -4132.0579  3p  -3424.9636
       3d  -2729.2674  4s   -972.1731  4p   -739.1428  4d   -476.4729  4f   -187.6824
       5p   -108.7575
   6-  1s -93500.7376  2s -16933.0928  2p -14455.4483  3s  -4132.0573  3p  -3424.9630
       3d  -2729.2668  4s   -972.1725  4p   -739.1422  4d   -476.4722  4f   -187.6818
       5p   -108.7567
   7-  1s -93500.7340  2s -16933.0893  2p -14455.4448  3s  -4132.0537  3p  -3424.9594
       3d  -2729.2632  4s   -972.1690  4p   -739.1386  4d   -476.4687  4f   -187.6782
       5p   -108.7532
   8-  1s -93500.7350  2s -16933.0903  2p -14455.4458  3s  -4132.0548  3p  -3424.9604
       3d  -2729.2642  4s   -972.1700  4p   -739.1396  4d   -476.4697  4f   -187.6792
       5p   -108.7542
   9-  1s -93500.7376  2s -16933.0928  2p -14455.4483  3s  -4132.0573  3p  -3424.9630
       3d  -2729.2668  4s   -972.1725  4p   -739.1422  4d   -476.4722  4f   -187.6818
       5p   -108.7567
  10-  1s -93500.7381  2s -16933.0934  2p -14455.4489  3s  -4132.0579  3p  -3424.9636
       3d  -2729.2674  4s   -972.1731  4p   -739.1428  4d   -476.4729  4f   -187.6824
       5p   -108.7575
  11-  1s -93500.7350  2s -16933.0903  2p -14455.4458  3s  -4132.0548  3p  -3424.9604
       3d  -2729.2642  4s   -972.1700  4p   -739.1396  4d   -476.4697  4f   -187.6792
       5p   -108.7542
  12-  1s -93500.7340  2s -16933.0893  2p -14455.4448  3s  -4132.0537  3p  -3424.9594
       3d  -2729.2632  4s   -972.1690  4p   -739.1386  4d   -476.4687  4f   -187.6782
       5p   -108.7532
  13-  1s -93501.1219  2s -16933.4682  2p -14455.8241  3s  -4132.4346  3p  -3425.3404
       3d  -2729.6431  4s   -972.5553  4p   -739.5256  4d   -476.8560  4f   -188.0658
       5p   -109.1532
  14-  1s -93501.1225  2s -16933.4689  2p -14455.8248  3s  -4132.4353  3p  -3425.3411
       3d  -2729.6438  4s   -972.5561  4p   -739.5264  4d   -476.8567  4f   -188.0665
       5p   -109.1539
```

A level's depth is the Fermi level less its own energy:

| Site | Shell | Depth in r²SCAN (eV) | Depth in LAK (eV) |
| --- | --- | --- | --- |
| K1 | 2p | 287.492 | 290.784 |
| K2 | 2p | 287.397 | 290.680 |
| Po1 | 4f | 184.943 | 189.951 |
| Po2 | 4f | 185.482 | 190.336 |

Its holes are made in a supercell of 42 atoms, in which a hole's images lie at least 12.4 Å away. It has no gap, so the electron stays in the cell, at the Fermi level.

A hole in K1's 2p shell, on a 3×3×3 mesh. The settings with the hole are below, and then the last cycles without it and with it.

```
ENCUT = 450
LREAL = Auto
NBANDS = 152
ISMEAR = 0
SIGMA = 0.1
NELECT = 267.0
METAGGA = R2SCAN
ICORELEVEL = 2
CLNT = 1
CLN = 2
CLL = 1
CLZ = 1

       N       E                     dE             d eps       ncg     rms          rms(c)
DAV:   6    -0.188079377923E+04   -0.26182E-03   -0.23913E-03  5744   0.124E-01    0.432E-01
DAV:   7    -0.188079374663E+04    0.32597E-04   -0.22682E-04  4248   0.427E-02
   1 F= -.18807937E+04 E0= -.18807603E+04  d E =-.669430E-01
the core state eigenenergies are
   1-  1s  -3553.2198  2s   -357.7160  2p   -284.6708

       N       E                     dE             d eps       ncg     rms          rms(c)
DAV:  18    -0.201689657801E+04    0.62674E-04   -0.25061E-04  4688   0.366E-02    0.306E-01
DAV:  19    -0.201689654200E+04    0.36005E-04   -0.18520E-04  4128   0.324E-02
   1 F= -.20168965E+04 E0= -.20168609E+04  d E =-.712873E-01
```

VASP's list of core levels for the supercell without the hole has it at -284.6708 eV, and that run has its Fermi level at 2.8042 eV. So the hole adds (-2016.861) − (-1880.760) + (-284.671) − (2.804) = -423.576 eV to the level's depth.

A hole in K2's 2p shell, on a 3×3×3 mesh. The settings with the hole are below, and then the last cycles without it and with it.

```
ENCUT = 450
LREAL = Auto
NBANDS = 152
ISMEAR = 0
SIGMA = 0.1
NELECT = 267.0
METAGGA = R2SCAN
ICORELEVEL = 2
CLNT = 1
CLN = 2
CLL = 1
CLZ = 1

       N       E                     dE             d eps       ncg     rms          rms(c)
DAV:   6    -0.188078991178E+04   -0.24129E-03   -0.17135E-03  5904   0.107E-01    0.353E-01
DAV:   7    -0.188078991978E+04   -0.80028E-05   -0.21446E-04  3904   0.525E-02
   1 F= -.18807899E+04 E0= -.18807565E+04  d E =-.669299E-01
the core state eigenenergies are
   1-  1s  -3553.1265  2s   -357.6243  2p   -284.5789

       N       E                     dE             d eps       ncg     rms          rms(c)
DAV:  22    -0.201690989457E+04    0.64870E-04   -0.12170E-04  3608   0.344E-02    0.295E-01
DAV:  23    -0.201690986014E+04    0.34430E-04   -0.16432E-04  3968   0.348E-02
   1 F= -.20169099E+04 E0= -.20168726E+04  d E =-.744820E-01
```

VASP's list of core levels for the supercell without the hole has it at -284.5789 eV, and that run has its Fermi level at 2.8039 eV. So the hole adds (-2016.873) − (-1880.756) + (-284.579) − (2.804) = -423.499 eV to the level's depth.

A hole in Po1's 4f shell, on a 3×3×3 mesh. The settings with the hole are below, and then the last cycles without it and with it.

```
ENCUT = 450
LREAL = Auto
NBANDS = 157
ISMEAR = 0
SIGMA = 0.1
NELECT = 277.0
METAGGA = R2SCAN
ICORELEVEL = 2
CLNT = 2
CLN = 4
CLL = 3
CLZ = 1

       N       E                     dE             d eps       ncg     rms          rms(c)
DAV:   5    -0.187817809015E+04   -0.20905E-04   -0.27174E-03  4908   0.123E-01    0.317E-01
DAV:   6    -0.187817812043E+04   -0.30281E-04   -0.13046E-04  3952   0.605E-02
   1 F= -.18781781E+04 E0= -.18781447E+04  d E =-.669227E-01
the core state eigenenergies are
  13-  1s -93464.8501  2s -16909.2155  2p -14429.0381  3s  -4120.7359  3p  -3412.9745
       3d  -2715.9122  4s   -966.3992  4p   -733.4354  4d   -470.6274  4f   -182.2623
       5p   -106.1860

       N       E                     dE             d eps       ncg     rms          rms(c)
DAV:  12    -0.220049711536E+04   -0.61758E-04   -0.80128E-04  5628   0.104E-01    0.112E-01
DAV:  13    -0.220049714403E+04   -0.28673E-04   -0.29524E-04  4354   0.449E-02
   1 F= -.22004971E+04 E0= -.22004685E+04  d E =-.573435E-01
```

VASP's list of core levels for the supercell without the hole has it at -182.2623 eV, and that run has its Fermi level at 2.6443 eV. So the hole adds (-2200.468) − (-1878.145) + (-182.262) − (2.644) = -507.230 eV to the level's depth.

A hole in Po2's 4f shell, on a 3×3×3 mesh. The settings with the hole are below, and then the last cycles without it and with it.

```
ENCUT = 450
LREAL = Auto
NBANDS = 157
ISMEAR = 0
SIGMA = 0.1
NELECT = 277.0
METAGGA = R2SCAN
ICORELEVEL = 2
CLNT = 2
CLN = 4
CLL = 3
CLZ = 1

       N       E                     dE             d eps       ncg     rms          rms(c)
DAV:   5    -0.187816494622E+04   -0.67451E-04   -0.27972E-03  4966   0.130E-01    0.294E-01
DAV:   6    -0.187816497522E+04   -0.29004E-04   -0.12023E-04  3954   0.593E-02
   1 F= -.18781650E+04 E0= -.18781315E+04  d E =-.670369E-01
the core state eigenenergies are
  13-  1s -93465.4023  2s -16909.7560  2p -14429.5793  3s  -4121.2740  3p  -3413.5126
       3d  -2716.4495  4s   -966.9382  4p   -733.9746  4d   -471.1664  4f   -182.8011
       5p   -106.7348

       N       E                     dE             d eps       ncg     rms          rms(c)
DAV:  12    -0.219973716434E+04    0.28061E-03   -0.17660E-03  5648   0.105E-01    0.356E-01
DAV:  13    -0.219973717035E+04   -0.60018E-05   -0.23515E-04  3810   0.343E-02
   1 F= -.21997372E+04 E0= -.21997032E+04  d E =-.678416E-01
```

VASP's list of core levels for the supercell without the hole has it at -182.8011 eV, and that run has its Fermi level at 2.6447 eV. So the hole adds (-2199.703) − (-1878.131) + (-182.801) − (2.645) = -507.018 eV to the level's depth.

| Site | Depth (eV) | Hole taken from | What it adds (eV) | Sum (eV) |
| --- | --- | --- | --- | --- |
| K1 | 287.492 | K1 | -423.576 | -136.084 |
| K2 | 287.397 | K2 | -423.499 | -136.102 |
| Po1 | 184.943 | Po1 | -507.230 | -322.287 |
| Po2 | 185.482 | Po2 | -507.018 | -321.535 |

### As, a competing phase

Within 0.02 Å its space group is C2/m, and its cell of 2 atoms has these vectors in Å, which fix x, y and z: a₁ = (3.2683, -1.8763, 0.0011); a₂ = (3.2683, 1.8763, 0.0011); a₃ = (1.0708, 1.8763, 3.5552). Each atom's number in VASP's tables for this cell (a supercell has its own), its site and its fractional coordinates are:

```
  1 As1   0.77352 0.95206 0.82145
  2 As1   0.22648 0.04794 0.17855
```

| Site | Atoms in the cell | Neighbours (within 1.2 times either atom's nearest, as they are or scaled by covalent radii, with no atom but hydrogen between; a cation among anions lists only those) |
| --- | --- | --- |
| As1 | 2 | 3 As at 2.51–2.52 Å |

The ground state in r²SCAN, on a 11×12×9 mesh, where the Fermi level is at 5.4046 eV. Its core levels, by atom, are:

```
       N       E                     dE             d eps       ncg     rms          rms(c)
DAV:   6    -0.293981338962E+02    0.39108E-07   -0.53325E-07 14684   0.479E-03
   1 F= -.29398134E+02 E0= -.29397782E+02  d E =-.703284E-03

the core state eigenenergies are
   1-  1s -11780.7629  2s  -1501.3383  2p  -1319.6530  3s   -191.0715  3p   -133.6580
       3d    -38.6366
   2-  1s -11780.7629  2s  -1501.3383  2p  -1319.6530  3s   -191.0715  3p   -133.6580
       3d    -38.6366
```

The ground state in LAK, on a 11×12×9 mesh, where the Fermi level is at 5.8933 eV. Its core levels, by atom, are:

```
       N       E                     dE             d eps       ncg     rms          rms(c)
DAV:   7     0.264264723253E+02   -0.33310E-06   -0.47970E-07 14280   0.603E-03
   1 F= 0.26426472E+02 E0= 0.26426802E+02  d E =-.660001E-03

the core state eigenenergies are
   1-  1s -11794.0738  2s  -1507.8671  2p  -1326.9868  3s   -194.0888  3p   -136.3637
       3d    -40.5189
   2-  1s -11794.0738  2s  -1507.8671  2p  -1326.9868  3s   -194.0888  3p   -136.3637
       3d    -40.5189
```

A level's depth is the Fermi level less its own energy:

| Site | Shell | Depth in r²SCAN (eV) | Depth in LAK (eV) |
| --- | --- | --- | --- |
| As1 | 3d | 44.041 | 46.412 |

Its holes are made in a supercell of 28 atoms, in which a hole's images lie at least 9.1 Å away. It has no gap, so the electron stays in the cell, at the Fermi level.

A hole in As1's 3d shell, on a 4×4×4 mesh. The settings with the hole are below, and then the last cycles without it and with it.

```
ENCUT = 450
LREAL = Auto
NBANDS = 83
ISMEAR = 0
SIGMA = 0.1
METAGGA = R2SCAN
ICORELEVEL = 2
CLNT = 1
CLN = 3
CLL = 2
CLZ = 1
NELECT = 141.0

       N       E                     dE             d eps       ncg     rms          rms(c)
DAV:   5    -0.411312643645E+03    0.29130E-04   -0.76293E-05  4768   0.272E-02    0.260E-02
DAV:   6    -0.411312641999E+03    0.16455E-05   -0.54819E-05  4272   0.229E-02
   1 F= -.41131264E+03 E0= -.41130204E+03  d E =-.211960E-01
the core state eigenenergies are
   1-  1s -11780.7579  2s  -1501.3336  2p  -1319.6482  3s   -191.0671  3p   -133.6537
       3d    -38.6323

       N       E                     dE             d eps       ncg     rms          rms(c)
DAV:  12    -0.438254807335E+03    0.11020E-03   -0.22147E-04  6904   0.470E-02    0.349E-02
DAV:  13    -0.438254804355E+03    0.29796E-05   -0.20585E-04  7032   0.324E-02
   1 F= -.43825480E+03 E0= -.43824381E+03  d E =-.219792E-01
```

VASP's list of core levels for the supercell without the hole has it at -38.6323 eV, and that run has its Fermi level at 5.4240 eV. So the hole adds (-438.244) − (-411.302) + (-38.632) − (5.424) = -70.998 eV to the level's depth.

| Site | Depth (eV) | Hole taken from | What it adds (eV) | Sum (eV) |
| --- | --- | --- | --- | --- |
| As1 | 44.041 | As1 | -70.998 | -26.957 |

### Po, a competing phase

Within 0.02 Å its space group is P3221, and its cell of 3 atoms has these vectors in Å, which fix x, y and z: a₁ = (3.9586, -2.2830, 0.0074); a₂ = (3.9586, 2.2830, 0.0074); a₃ = (-0.0064, 0.0000, 6.2447). Each atom's number in VASP's tables for this cell (a supercell has its own), its site and its fractional coordinates are:

```
  1 Po1   0.00003 0.71466 0.66682
  2 Po1   0.28534 0.99997 0.33318
  3 Po1   0.71469 0.28531 0.00000
```

| Site | Atoms in the cell | Neighbours (within 1.2 times either atom's nearest, as they are or scaled by covalent radii, with no atom but hydrogen between; a cation among anions lists only those) |
| --- | --- | --- |
| Po1 | 3 | 2 Po at 3.07 Å; 4 Po at 3.53 Å |

The ground state in r²SCAN, on a 8×8×6 mesh, where the Fermi level is at 2.6947, the highest filled level at 2.4760 and the lowest empty one at 2.8913 eV. Its core levels, by atom, are:

```
       N       E                     dE             d eps       ncg     rms          rms(c)
DAV:   8    -0.178107109675E+03   -0.91264E-07   -0.24267E-07  4668   0.160E-02
   1 F= -.17810711E+03 E0= -.17810710E+03  d E =-.124582E-04

the core state eigenenergies are
   1-  1s -93465.5865  2s -16909.9395  2p -14429.7629  3s  -4121.4536  3p  -3413.6921
       3d  -2716.6297  4s   -967.1104  4p   -734.1459  4d   -471.3372  4f   -182.9716
       5p   -106.8932
   2-  1s -93465.5865  2s -16909.9395  2p -14429.7629  3s  -4121.4536  3p  -3413.6921
       3d  -2716.6297  4s   -967.1104  4p   -734.1459  4d   -471.3372  4f   -182.9716
       5p   -106.8932
   3-  1s -93465.5902  2s -16909.9432  2p -14429.7665  3s  -4121.4573  3p  -3413.6958
       3d  -2716.6334  4s   -967.1142  4p   -734.1497  4d   -471.3409  4f   -182.9753
       5p   -106.8971
```

The ground state in LAK, on a 8×8×6 mesh, where the Fermi level is at 3.1475, the highest filled level at 2.9839 and the lowest empty one at 3.2816 eV. Its core levels, by atom, are:

```
       N       E                     dE             d eps       ncg     rms          rms(c)
DAV:   9     0.163353046762E+03    0.20509E-07   -0.77708E-07  4692   0.183E-02
   1 F= 0.16335305E+03 E0= 0.16335310E+03  d E =-.104881E-03

the core state eigenenergies are
   1-  1s -93500.5649  2s -16932.9153  2p -14455.2711  3s  -4131.8806  3p  -3424.7864
       3d  -2729.0895  4s   -971.9991  4p   -738.9693  4d   -476.2996  4f   -187.5092
       5p   -108.5888
   2-  1s -93500.5649  2s -16932.9153  2p -14455.2711  3s  -4131.8806  3p  -3424.7864
       3d  -2729.0895  4s   -971.9991  4p   -738.9693  4d   -476.2996  4f   -187.5092
       5p   -108.5888
   3-  1s -93500.5689  2s -16932.9192  2p -14455.2750  3s  -4131.8845  3p  -3424.7903
       3d  -2729.0934  4s   -972.0031  4p   -738.9733  4d   -476.3036  4f   -187.5131
       5p   -108.5929
```

A level's depth is the Fermi level less its own energy:

| Site | Shell | Depth in r²SCAN (eV) | Depth in LAK (eV) |
| --- | --- | --- | --- |
| Po1 | 4f | 185.668 | 190.658 |

Its holes are made in a supercell of 36 atoms, in which a hole's images lie at least 11.1 Å away. It is taken as a metal, so the electron stays in the cell.

A hole in Po1's 4f shell, on a 3×3×3 mesh. The settings with the hole are below, and then the last cycles without it and with it.

```
ENCUT = 450
LREAL = Auto
NBANDS = 131
ISMEAR = 0
SIGMA = 0.1
NELECT = 229.0
METAGGA = R2SCAN
ICORELEVEL = 2
CLNT = 1
CLN = 4
CLL = 3
CLZ = 1

       N       E                     dE             d eps       ncg     rms          rms(c)
DAV:   5    -0.214175630455E+04   -0.38999E-04   -0.70437E-04  4480   0.724E-02    0.163E-01
DAV:   6    -0.214175632811E+04   -0.23561E-04   -0.71445E-05  2720   0.378E-02
   1 F= -.21417563E+04 E0= -.21417563E+04  d E =-.448892E-04
the core state eigenenergies are
   1-  1s -93462.7302  2s -16907.0873  2p -14426.9104  3s  -4118.6058  3p  -3410.8444
       3d  -2713.7816  4s   -964.2693  4p   -731.3056  4d   -468.4974  4f   -180.1321
       5p   -104.0623

       N       E                     dE             d eps       ncg     rms          rms(c)
DAV:  31    -0.246316008984E+04    0.13249E-03   -0.57813E-04  5042   0.111E-01    0.201E-01
DAV:  32    -0.246316012170E+04   -0.31857E-04   -0.69558E-05  2597   0.387E-02
   1 F= -.24631601E+04 E0= -.24631302E+04  d E =-.598794E-01
```

VASP's list of core levels for the supercell without the hole has it at -180.1321 eV, and that run has its Fermi level at 5.5424 eV. So the hole adds (-2463.130) − (-2141.756) + (-180.132) − (5.542) = -507.048 eV to the level's depth.

| Site | Depth (eV) | Hole taken from | What it adds (eV) | Sum (eV) |
| --- | --- | --- | --- | --- |
| Po1 | 185.668 | Po1 | -507.048 | -321.381 |

### Shifts

The mean of K's sums in K2Po5, weighted by atoms, is -136.093 eV. So K1's line lies at -136.210 − (-136.093) = -0.12 eV from it. The column without the hole is the same difference of the depths alone, and the error bar is how much that changes in LAK.

| Element | Reference | Mean of its sums (eV) |
| --- | --- | --- |
| K | K2Po5 | -136.093 |
| As | As | -26.957 |
| Po | K2Po5 | -322.137 |

| Line | Phase | Site | Atoms | Reference | Shift (eV) | That shell's level, without the hole (eV) | Own hole |
| --- | --- | --- | --- | --- | --- | --- | --- |
| K 2p | S8 | K1 | 1 | K2Po5 | -0.12 ± 0.03 | -0.08 | no |
| K 2p | S8 | K2 | 1 | K2Po5 | -0.21 ± 0.02 | -0.15 | no |
| K 2p | S8 | K3 | 1 | K2Po5 | -0.19 ± 0.03 | -0.13 | yes |
| K 2p | S8 | K4 | 1 | K2Po5 | -0.16 ± 0.03 | -0.12 | no |
| K 2p | S8 | K5 | 1 | K2Po5 | -0.26 ± 0.02 | -0.20 | no |
| K 2p | S8 | K6 | 1 | K2Po5 | -0.16 ± 0.03 | -0.12 | yes |
| K 2p | S8 | K7 | 1 | K2Po5 | -0.08 ± 0.02 | -0.02 | no |
| K 2p | S8 | K8 | 1 | K2Po5 | -0.28 ± 0.04 | -0.22 | no |
| K 2p | S8 | K9 | 1 | K2Po5 | -0.18 ± 0.03 | -0.14 | no |
| K 2p | S8 | K10 | 1 | K2Po5 | -0.28 ± 0.02 | -0.22 | no |
| K 2p | S8 | K11 | 1 | K2Po5 | -0.22 ± 0.04 | -0.16 | no |
| K 2p | S8 | K12 | 1 | K2Po5 | +0.01 ± 0.02 | +0.07 | no |
| K 2p | K2Po5 | K1 | 2 | K2Po5 | +0.01 ± <0.01 | +0.05 | yes |
| K 2p | K2Po5 | K2 | 2 | K2Po5 | -0.01 ± <0.01 | -0.05 | yes |
| As 3d | S8 | As1 | 1 | As | -0.23 ± 0.09 | -0.30 | no |
| As 3d | S8 | As2 | 1 | As | -0.17 ± 0.11 | -0.25 | yes |
| As 3d | S8 | As3 | 1 | As | -0.12 ± 0.11 | -0.20 | no |
| As 3d | S8 | As4 | 1 | As | -0.14 ± 0.10 | -0.22 | no |
| As 3d | S8 | As5 | 1 | As | -0.20 ± 0.10 | -0.28 | no |
| As 3d | S8 | As6 | 1 | As | -0.24 ± 0.10 | -0.32 | no |
| As 3d | S8 | As7 | 1 | As | -0.11 ± 0.09 | -0.19 | no |
| As 3d | S8 | As8 | 1 | As | -0.18 ± 0.10 | -0.26 | no |
| As 3d | S8 | As9 | 1 | As | -0.26 ± 0.09 | -0.34 | no |
| As 3d | S8 | As10 | 1 | As | -0.25 ± 0.09 | -0.33 | no |
| As 3d | S8 | As11 | 1 | As | -0.17 ± 0.10 | -0.25 | no |
| As 3d | S8 | As12 | 1 | As | -0.11 ± 0.09 | -0.19 | no |
| Po 4f | S8 | Po1 | 1 | K2Po5 | +0.16 ± 0.02 | +0.01 | no |
| Po 4f | S8 | Po2 | 1 | K2Po5 | +0.23 ± 0.01 | +0.08 | no |
| Po 4f | S8 | Po3 | 1 | K2Po5 | -0.18 ± <0.01 | -0.10 | no |
| Po 4f | S8 | Po4 | 1 | K2Po5 | +0.33 ± 0.01 | +0.18 | no |
| Po 4f | S8 | Po5 | 1 | K2Po5 | +0.39 ± 0.01 | +0.24 | no |
| Po 4f | S8 | Po6 | 1 | K2Po5 | -0.04 ± 0.01 | +0.05 | no |
| Po 4f | S8 | Po7 | 1 | K2Po5 | +0.52 ± 0.03 | +0.37 | no |
| Po 4f | S8 | Po8 | 1 | K2Po5 | +0.28 ± <0.01 | +0.13 | no |
| Po 4f | S8 | Po9 | 1 | K2Po5 | -0.20 ± 0.02 | -0.12 | no |
| Po 4f | S8 | Po10 | 1 | K2Po5 | +0.18 ± <0.01 | +0.26 | no |
| Po 4f | S8 | Po11 | 1 | K2Po5 | +0.17 ± 0.01 | +0.26 | no |
| Po 4f | S8 | Po12 | 1 | K2Po5 | -0.24 ± 0.02 | -0.15 | no |
| Po 4f | S8 | Po13 | 1 | K2Po5 | +0.48 ± 0.03 | +0.33 | no |
| Po 4f | S8 | Po14 | 1 | K2Po5 | +0.05 ± 0.02 | -0.10 | no |
| Po 4f | S8 | Po15 | 1 | K2Po5 | +0.07 ± 0.04 | +0.16 | no |
| Po 4f | S8 | Po16 | 1 | K2Po5 | +0.40 ± 0.01 | +0.25 | no |
| Po 4f | S8 | Po17 | 1 | K2Po5 | +0.39 ± 0.01 | +0.24 | no |
| Po 4f | S8 | Po18 | 1 | K2Po5 | +0.09 ± 0.04 | +0.17 | no |
| Po 4f | S8 | Po19 | 1 | K2Po5 | +0.28 ± <0.01 | +0.13 | no |
| Po 4f | S8 | Po20 | 1 | K2Po5 | +0.55 ± 0.04 | +0.40 | no |
| Po 4f | S8 | Po21 | 1 | K2Po5 | -0.05 ± 0.04 | +0.04 | no |
| Po 4f | S8 | Po22 | 1 | K2Po5 | +0.23 ± 0.02 | +0.31 | no |
| Po 4f | S8 | Po23 | 1 | K2Po5 | +0.38 ± 0.02 | +0.23 | no |
| Po 4f | S8 | Po24 | 1 | K2Po5 | -0.35 ± 0.02 | -0.26 | yes |
| Po 4f | S8 | Po25 | 1 | K2Po5 | +0.12 ± 0.02 | -0.03 | no |
| Po 4f | S8 | Po26 | 1 | K2Po5 | +0.16 ± 0.03 | +0.01 | no |
| Po 4f | S8 | Po27 | 1 | K2Po5 | -0.08 ± <0.01 | +0.01 | no |
| Po 4f | S8 | Po28 | 1 | K2Po5 | +0.35 ± 0.02 | +0.20 | no |
| Po 4f | S8 | Po29 | 1 | K2Po5 | +0.35 ± 0.01 | +0.20 | no |
| Po 4f | S8 | Po30 | 1 | K2Po5 | +0.05 ± 0.04 | +0.13 | no |
| Po 4f | S8 | Po31 | 1 | K2Po5 | +0.30 ± 0.01 | +0.15 | yes |
| Po 4f | S8 | Po32 | 1 | K2Po5 | +0.47 ± 0.02 | +0.32 | no |
| Po 4f | S8 | Po33 | 1 | K2Po5 | -0.27 ± 0.02 | -0.19 | no |
| Po 4f | S8 | Po34 | 1 | K2Po5 | +0.16 ± 0.02 | +0.25 | no |
| Po 4f | S8 | Po35 | 1 | K2Po5 | +0.10 ± 0.02 | +0.19 | no |
| Po 4f | S8 | Po36 | 1 | K2Po5 | -0.27 ± 0.01 | -0.19 | no |
| Po 4f | K2Po5 | Po1 | 8 | K2Po5 | -0.15 ± 0.03 | -0.11 | yes |
| Po 4f | K2Po5 | Po2 | 2 | K2Po5 | +0.60 ± 0.12 | +0.43 | yes |
| Po 4f | Po | Po1 | 3 | K2Po5 | +0.76 ± 0.01 | +0.62 | yes |

The spacing of two elements' lines needs no valence top, and no correction for images while both holes stay compact, so its change from a competing phase is the surer mark. Its error bar is how much the same change, taken from the depths alone, differs in LAK.

| Lines | Phase | Competing phase | Difference of the mean sums (eV) | The same in the competing phase (eV) | Change (eV) |
| --- | --- | --- | --- | --- | --- |
| Po 4f − K 2p | S8 | K2Po5 | -185.711 | -186.044 | +0.33 ± 0.02 |

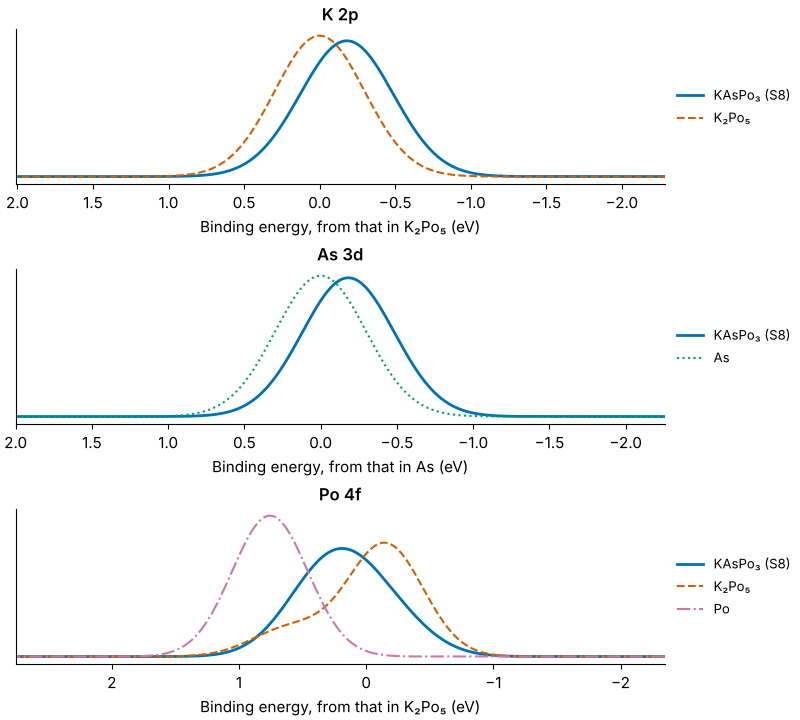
The core-level photoemission lines of KAsPo3 (S8) and of its competing phases, with a core hole, in r²SCAN. Each crystal's energies are counted from its own valence top, or Fermi level if it has no gap, so unless both are metals, an offset between two crystals' lines includes the difference between those zeros. Each panel's zero is the mean line of the phase that its axis names. Lines are drawn 0.7 eV wide, without spin–orbit partners or satellites.


Each is the whole time from the start to the converged result. Like runs can differ several times over from one machine to another.

```
```

Further known sources of error: forms, sites, paths or phases that the search missed.

## Valence photoemission of KAsPo3, polymorph S8

An X-ray ejects a valence electron from close to a nucleus, where its orbital is much as in the free atom. So the spectrum is the density of filled states, with each element's s, p, d and f parts weighted by that atomic shell's cross-section: I(E) = Σ (σ/s) × D(E), with s the share that is explained below. The weights fall at different rates as the photons harden, so two photon energies tell the orbitals apart.

The states are from r²SCAN, at a cutoff of 500 eV, on the structure that r²SCAN+rVV10 relaxed, and are repeated in LAK, a meta-GGA of another design, for an error bar. Their energies are Kohn–Sham levels, which put localised bands at too small a binding energy. Spin–orbit splitting, satellites, lifetimes and the angle of emission are left out. Spectra are broadened to 0.6 eV at half height.

A cross-section is for a whole electron, while D(E) counts only the part of each state that lies inside the atoms' spheres. So each cross-section is divided by the share of the free atom's orbital that lies inside the same sphere. That is rough where the share is small, as for a cation's empty outer shells.

Nothing bound by more than 34 eV is shown.

Polymorph S8 has the space group P1 and 60 atoms in its cell. Taken as metals: KAsPo3, K2Po5, As, Po.

For reference, K2Po5, As and Po are relaxed in the same way and put through the same calculation. They made up the lowest mixture of competing phases at 0 K in the learned potential of the structure search. DFT may favour another mixture, so a sample that split could hold other phases, with other spectra.

The cross-sections are calculated for free atoms in their ground configurations, in the Hartree–Fock–Slater model, without relativity. For each electron of a shell l they are σ = (4π²αω/3)[l R(l − 1)² + (l + 1) R(l + 1)²]/(2l + 1), with R the radial dipole integral to the continuum. Each orbital is given the cross-section of the element's outermost shell of that kind. Where the filled s or p shell beneath is in the valence too, states within 6 eV of that deep band's peak are given the deep shell's cross-section instead. A d or f part with no such shell in the valence is mostly the neighbours' tails, and gets no weight.

| Shell | Level in the free atom (eV) | Barns per electron at 1.5 keV | Barns per electron at 6 keV | Radius set for the sphere (Å) | Share inside it |
| --- | --- | --- | --- | --- | --- |
| K 4s | -4.2 | 92.7 | 3.65 | 1.45 | 0.0918 |
| K 3s | -40.2 | 1890 | 75.2 | 1.45 | 0.992 |
| K 4p | -2.7 | 19.1 | 0.226 | 1.45 | 0.0236 |
| K 3p | -23.6 | 799 | 9.34 | 1.45 | 0.975 |
| K 3d | -1.8 | 2.96 | 0.00784 | 1.45 | 0.185 |
| As 4s | -17.4 | 904 | 52.7 | 1.19 | 0.734 |
| As 4p | -7.9 | 534 | 13.2 | 1.19 | 0.496 |
| Po 6s | -16.3 | 754 | 58.8 | 1.4 | 0.744 |
| Po 6p | -8.2 | 527 | 38.9 | 1.4 | 0.525 |
| Po 5d | -44.8 | 4730 | 197 | 1.4 | 0.996 |

### KAsPo3, polymorph S8

In r²SCAN, on a 3×3×3 mesh, the Fermi level is at 1.9392 eV. The settings and the last cycles are below, and then, as a sample of VASP's projections, those of the highest filled band at the first k-point. The atoms are 12 K, 12 As, 36 Po, in that order.

```
ENCUT = 500
ISMEAR = 0
SIGMA = 0.1
METAGGA = R2SCAN
LORBIT = 1
RWIGS = 1.45 1.19 1.4

       N       E                     dE             d eps       ncg     rms          rms(c)
DAV:   8    -0.243408520053E+04   -0.13273E-03   -0.20242E-03 13800   0.190E-01    0.284E-02
DAV:   9    -0.243408525233E+04   -0.51802E-04   -0.53213E-04  9512   0.869E-02
   1 F= -.24340853E+04 E0= -.24340525E+04  d E =-.655245E-01

band   466 # energy    1.80535990 # occ.  1.94169478
ion      s     py     pz     px    dxy    dyz    dz2    dxz  x2-y2  fy3x2   fxyz   fyz2    fz3   fxz2   fzx2    fx3    tot
    1  0.000  0.000  0.000  0.000  0.000  0.000  0.000  0.000  0.000  0.000  0.000  0.000  0.000  0.000  0.000  0.000  0.001
    2  0.000  0.000  0.000  0.000  0.000  0.000  0.000  0.000  0.000  0.000  0.000  0.000  0.000  0.000  0.000  0.000  0.000
    3  0.000  0.000  0.000  0.000  0.000  0.000  0.000  0.000  0.000  0.000  0.000  0.000  0.000  0.000  0.000  0.000  0.001
    4  0.000  0.000  0.000  0.000  0.000  0.000  0.000  0.000  0.000  0.000  0.000  0.000  0.000  0.000  0.000  0.000  0.000
    5  0.000  0.000  0.000  0.000  0.000  0.000  0.000  0.000  0.000  0.000  0.000  0.000  0.000  0.000  0.000  0.000  0.000
    6  0.000  0.000  0.000  0.000  0.000  0.000  0.000  0.000  0.000  0.000  0.000  0.000  0.000  0.000  0.000  0.000  0.000
    7  0.000  0.000  0.000  0.000  0.000  0.000  0.000  0.000  0.000  0.000  0.000  0.000  0.000  0.000  0.000  0.000  0.000
    8  0.000  0.000  0.000  0.000  0.000  0.000  0.000  0.000  0.000  0.000  0.000  0.000  0.000  0.000  0.000  0.000  0.001
    9  0.000  0.000  0.000  0.000  0.000  0.000  0.000  0.000  0.000  0.000  0.000  0.000  0.000  0.000  0.000  0.000  0.000
   10  0.000  0.000  0.000  0.000  0.000  0.000  0.000  0.000  0.000  0.000  0.000  0.000  0.000  0.000  0.000  0.000  0.001
   11  0.000  0.000  0.000  0.000  0.000  0.000  0.000  0.000  0.000  0.000  0.000  0.000  0.000  0.000  0.000  0.000  0.000
   12  0.000  0.000  0.000  0.000  0.000  0.000  0.000  0.000  0.000  0.000  0.000  0.000  0.000  0.000  0.000  0.000  0.000
   13  0.000  0.000  0.004  0.000  0.000  0.000  0.000  0.000  0.000  0.000  0.000  0.000  0.000  0.000  0.000  0.000  0.005
   14  0.000  0.000  0.002  0.001  0.000  0.000  0.000  0.000  0.000  0.000  0.000  0.000  0.000  0.000  0.000  0.000  0.003
   15  0.001  0.000  0.001  0.000  0.000  0.000  0.000  0.000  0.000  0.000  0.000  0.000  0.000  0.000  0.000  0.000  0.003
   16  0.000  0.000  0.001  0.001  0.000  0.000  0.000  0.000  0.000  0.000  0.000  0.000  0.000  0.000  0.000  0.000  0.002
   17  0.002  0.000  0.000  0.000  0.000  0.000  0.000  0.000  0.000  0.000  0.000  0.000  0.000  0.000  0.000  0.000  0.002
   18  0.001  0.000  0.000  0.000  0.000  0.000  0.000  0.000  0.000  0.000  0.000  0.000  0.000  0.000  0.000  0.000  0.002
   19  0.000  0.001  0.000  0.000  0.000  0.000  0.000  0.000  0.000  0.000  0.000  0.000  0.000  0.000  0.000  0.000  0.001
   20  0.001  0.000  0.003  0.000  0.000  0.000  0.000  0.000  0.000  0.000  0.000  0.000  0.000  0.000  0.000  0.000  0.004
   21  0.000  0.000  0.001  0.000  0.000  0.000  0.000  0.000  0.000  0.000  0.000  0.000  0.000  0.000  0.000  0.000  0.002
   22  0.001  0.000  0.001  0.000  0.000  0.000  0.000  0.000  0.000  0.000  0.000  0.000  0.000  0.000  0.000  0.000  0.002
   23  0.001  0.000  0.000  0.000  0.000  0.000  0.000  0.000  0.000  0.000  0.000  0.000  0.000  0.000  0.000  0.000  0.001
   24  0.000  0.000  0.001  0.000  0.000  0.000  0.000  0.000  0.000  0.000  0.000  0.000  0.000  0.000  0.000  0.000  0.001
   25  0.000  0.013  0.026  0.007  0.000  0.000  0.000  0.000  0.000  0.000  0.000  0.000  0.000  0.000  0.000  0.000  0.047
   26  0.001  0.012  0.011  0.013  0.000  0.000  0.000  0.000  0.000  0.000  0.000  0.000  0.000  0.000  0.000  0.000  0.037
   27  0.001  0.033  0.008  0.001  0.000  0.000  0.000  0.000  0.000  0.000  0.000  0.000  0.000  0.000  0.000  0.000  0.044
   28  0.000  0.001  0.001  0.000  0.000  0.000  0.000  0.000  0.000  0.000  0.000  0.000  0.000  0.000  0.000  0.000  0.003
   29  0.000  0.003  0.000  0.001  0.000  0.000  0.000  0.000  0.000  0.000  0.000  0.000  0.000  0.000  0.000  0.000  0.004
   30  0.000  0.003  0.001  0.000  0.000  0.000  0.000  0.000  0.000  0.000  0.000  0.000  0.000  0.000  0.000  0.000  0.004
   31  0.003  0.004  0.000  0.007  0.000  0.001  0.001  0.000  0.000  0.000  0.000  0.000  0.000  0.000  0.000  0.000  0.016
   32  0.000  0.003  0.001  0.002  0.000  0.000  0.000  0.000  0.000  0.000  0.000  0.000  0.000  0.000  0.000  0.000  0.006
   33  0.000  0.022  0.014  0.005  0.000  0.000  0.000  0.000  0.000  0.000  0.000  0.000  0.000  0.000  0.000  0.000  0.041
   34  0.000  0.000  0.003  0.000  0.000  0.000  0.000  0.000  0.000  0.000  0.000  0.000  0.000  0.000  0.000  0.000  0.003
   35  0.000  0.000  0.002  0.002  0.000  0.000  0.000  0.000  0.000  0.000  0.000  0.000  0.000  0.000  0.000  0.000  0.004
   36  0.000  0.005  0.001  0.001  0.000  0.000  0.000  0.000  0.000  0.000  0.000  0.000  0.000  0.000  0.000  0.000  0.007
   37  0.000  0.000  0.000  0.000  0.000  0.000  0.000  0.000  0.000  0.000  0.000  0.000  0.000  0.000  0.000  0.000  0.001
   38  0.000  0.000  0.005  0.002  0.000  0.000  0.000  0.000  0.000  0.000  0.000  0.000  0.000  0.000  0.000  0.000  0.008
   39  0.003  0.000  0.001  0.000  0.000  0.001  0.000  0.000  0.000  0.000  0.000  0.000  0.000  0.000  0.000  0.000  0.006
   40  0.000  0.001  0.001  0.001  0.000  0.000  0.000  0.000  0.000  0.000  0.000  0.000  0.000  0.000  0.000  0.000  0.004
   41  0.000  0.000  0.000  0.000  0.000  0.000  0.000  0.000  0.000  0.000  0.000  0.000  0.000  0.000  0.000  0.000  0.000
   42  0.000  0.000  0.000  0.000  0.000  0.000  0.000  0.000  0.000  0.000  0.000  0.000  0.000  0.000  0.000  0.000  0.002
   43  0.000  0.001  0.004  0.000  0.000  0.000  0.000  0.000  0.000  0.000  0.000  0.000  0.000  0.000  0.000  0.000  0.006
   44  0.000  0.000  0.001  0.004  0.000  0.000  0.000  0.000  0.000  0.000  0.000  0.000  0.000  0.000  0.000  0.000  0.006
   45  0.001  0.000  0.001  0.000  0.000  0.000  0.000  0.000  0.000  0.000  0.000  0.000  0.000  0.000  0.000  0.000  0.002
   46  0.001  0.003  0.000  0.005  0.000  0.000  0.000  0.000  0.000  0.000  0.000  0.000  0.000  0.000  0.000  0.000  0.010
   47  0.000  0.000  0.000  0.000  0.000  0.000  0.000  0.000  0.000  0.000  0.000  0.000  0.000  0.000  0.000  0.000  0.001
   48  0.001  0.035  0.022  0.003  0.000  0.000  0.000  0.000  0.000  0.000  0.000  0.000  0.000  0.000  0.000  0.000  0.061
   49  0.000  0.002  0.001  0.004  0.000  0.000  0.000  0.000  0.000  0.000  0.000  0.000  0.000  0.000  0.000  0.000  0.007
   50  0.000  0.016  0.034  0.000  0.000  0.000  0.000  0.000  0.000  0.000  0.000  0.000  0.000  0.000  0.000  0.000  0.051
   51  0.000  0.002  0.001  0.000  0.000  0.000  0.000  0.000  0.000  0.000  0.000  0.000  0.000  0.000  0.000  0.000  0.003
   52  0.000  0.000  0.000  0.000  0.000  0.000  0.000  0.000  0.000  0.000  0.000  0.000  0.000  0.000  0.000  0.000  0.001
   53  0.000  0.000  0.003  0.003  0.000  0.000  0.000  0.000  0.000  0.000  0.000  0.000  0.000  0.000  0.000  0.000  0.006
   54  0.004  0.003  0.000  0.001  0.000  0.001  0.000  0.000  0.000  0.000  0.000  0.000  0.000  0.000  0.000  0.000  0.010
   55  0.001  0.007  0.026  0.002  0.000  0.000  0.000  0.000  0.000  0.000  0.000  0.000  0.000  0.000  0.000  0.000  0.036
   56  0.002  0.000  0.000  0.000  0.000  0.001  0.000  0.000  0.000  0.000  0.000  0.000  0.000  0.000  0.000  0.000  0.004
   57  0.000  0.001  0.005  0.002  0.000  0.000  0.000  0.000  0.000  0.000  0.000  0.000  0.000  0.000  0.000  0.000  0.008
   58  0.000  0.000  0.000  0.001  0.000  0.000  0.000  0.000  0.000  0.000  0.000  0.000  0.000  0.000  0.000  0.000  0.002
   59  0.000  0.000  0.000  0.003  0.000  0.000  0.000  0.000  0.000  0.000  0.000  0.000  0.000  0.000  0.000  0.000  0.003
   60  0.000  0.009  0.013  0.003  0.000  0.000  0.000  0.000  0.000  0.000  0.000  0.000  0.000  0.000  0.000  0.000  0.026
tot    0.027  0.187  0.202  0.079  0.002  0.008  0.003  0.002  0.001  0.000  0.000  0.001  0.000  0.000  0.000  0.000  0.513
```

In LAK, on a 3×3×3 mesh, the Fermi level is at 2.2635 eV. The settings and the last cycles are below, and then, as a sample of VASP's projections, those of the highest filled band at the first k-point. The atoms are 12 K, 12 As, 36 Po, in that order.

```
ENCUT = 500
ISMEAR = 0
SIGMA = 0.1
METAGGA = LAK
LORBIT = 1
RWIGS = 1.45 1.19 1.4

       N       E                     dE             d eps       ncg     rms          rms(c)
DAV:   9     0.209837873128E+04   -0.88165E-04   -0.57038E-04  9592   0.100E-01    0.120E-02
DAV:  10     0.209837870322E+04   -0.28067E-04   -0.15130E-04  9104   0.984E-02
   1 F= 0.20983787E+04 E0= 0.20984149E+04  d E =-.723225E-01

band   466 # energy    2.16507987 # occ.  1.83618561
ion      s     py     pz     px    dxy    dyz    dz2    dxz  x2-y2  fy3x2   fxyz   fyz2    fz3   fxz2   fzx2    fx3    tot
    1  0.000  0.000  0.000  0.000  0.000  0.000  0.000  0.000  0.000  0.000  0.000  0.000  0.000  0.000  0.000  0.000  0.001
    2  0.000  0.000  0.000  0.000  0.000  0.000  0.000  0.000  0.000  0.000  0.000  0.000  0.000  0.000  0.000  0.000  0.000
    3  0.000  0.000  0.000  0.000  0.000  0.000  0.000  0.000  0.000  0.000  0.000  0.000  0.000  0.000  0.000  0.000  0.001
    4  0.000  0.000  0.000  0.000  0.000  0.000  0.000  0.000  0.000  0.000  0.000  0.000  0.000  0.000  0.000  0.000  0.001
    5  0.000  0.000  0.000  0.000  0.000  0.000  0.000  0.000  0.000  0.000  0.000  0.000  0.000  0.000  0.000  0.000  0.000
    6  0.000  0.000  0.000  0.000  0.000  0.000  0.000  0.000  0.000  0.000  0.000  0.000  0.000  0.000  0.000  0.000  0.000
    7  0.000  0.000  0.000  0.000  0.000  0.000  0.000  0.000  0.000  0.000  0.000  0.000  0.000  0.000  0.000  0.000  0.001
    8  0.000  0.000  0.000  0.000  0.000  0.000  0.000  0.000  0.000  0.000  0.000  0.000  0.000  0.000  0.000  0.000  0.001
    9  0.000  0.000  0.000  0.000  0.000  0.000  0.000  0.000  0.000  0.000  0.000  0.000  0.000  0.000  0.000  0.000  0.000
   10  0.000  0.000  0.000  0.000  0.000  0.000  0.000  0.000  0.000  0.000  0.000  0.000  0.000  0.000  0.000  0.000  0.001
   11  0.000  0.000  0.000  0.000  0.000  0.000  0.000  0.000  0.000  0.000  0.000  0.000  0.000  0.000  0.000  0.000  0.000
   12  0.000  0.000  0.000  0.000  0.000  0.000  0.000  0.000  0.000  0.000  0.000  0.000  0.000  0.000  0.000  0.000  0.000
   13  0.000  0.000  0.004  0.000  0.000  0.000  0.000  0.000  0.000  0.000  0.000  0.000  0.000  0.000  0.000  0.000  0.005
   14  0.000  0.000  0.002  0.001  0.000  0.000  0.000  0.000  0.000  0.000  0.000  0.000  0.000  0.000  0.000  0.000  0.003
   15  0.001  0.000  0.001  0.000  0.000  0.000  0.000  0.000  0.000  0.000  0.000  0.000  0.000  0.000  0.000  0.000  0.003
   16  0.000  0.000  0.001  0.001  0.000  0.000  0.000  0.000  0.000  0.000  0.000  0.000  0.000  0.000  0.000  0.000  0.002
   17  0.002  0.000  0.000  0.000  0.000  0.000  0.000  0.000  0.000  0.000  0.000  0.000  0.000  0.000  0.000  0.000  0.002
   18  0.001  0.000  0.000  0.000  0.000  0.000  0.000  0.000  0.000  0.000  0.000  0.000  0.000  0.000  0.000  0.000  0.002
   19  0.000  0.001  0.000  0.000  0.000  0.000  0.000  0.000  0.000  0.000  0.000  0.000  0.000  0.000  0.000  0.000  0.001
   20  0.001  0.000  0.003  0.000  0.000  0.000  0.000  0.000  0.000  0.000  0.000  0.000  0.000  0.000  0.000  0.000  0.004
   21  0.000  0.000  0.001  0.000  0.000  0.000  0.000  0.000  0.000  0.000  0.000  0.000  0.000  0.000  0.000  0.000  0.002
   22  0.001  0.000  0.001  0.000  0.000  0.000  0.000  0.000  0.000  0.000  0.000  0.000  0.000  0.000  0.000  0.000  0.002
   23  0.001  0.000  0.000  0.000  0.000  0.000  0.000  0.000  0.000  0.000  0.000  0.000  0.000  0.000  0.000  0.000  0.001
   24  0.000  0.000  0.000  0.000  0.000  0.000  0.000  0.000  0.000  0.000  0.000  0.000  0.000  0.000  0.000  0.000  0.001
   25  0.000  0.013  0.026  0.007  0.000  0.000  0.000  0.000  0.000  0.000  0.000  0.000  0.000  0.000  0.000  0.000  0.046
   26  0.001  0.011  0.010  0.012  0.000  0.000  0.000  0.000  0.000  0.000  0.000  0.000  0.000  0.000  0.000  0.000  0.035
   27  0.001  0.033  0.007  0.001  0.000  0.000  0.000  0.000  0.000  0.000  0.000  0.000  0.000  0.000  0.000  0.000  0.043
   28  0.000  0.001  0.001  0.000  0.000  0.000  0.000  0.000  0.000  0.000  0.000  0.000  0.000  0.000  0.000  0.000  0.003
   29  0.000  0.003  0.000  0.001  0.000  0.000  0.000  0.000  0.000  0.000  0.000  0.000  0.000  0.000  0.000  0.000  0.005
   30  0.000  0.003  0.001  0.000  0.000  0.000  0.000  0.000  0.000  0.000  0.000  0.000  0.000  0.000  0.000  0.000  0.004
   31  0.003  0.004  0.000  0.007  0.000  0.001  0.001  0.000  0.000  0.000  0.000  0.000  0.000  0.000  0.000  0.000  0.015
   32  0.000  0.003  0.002  0.002  0.000  0.000  0.000  0.000  0.000  0.000  0.000  0.000  0.000  0.000  0.000  0.000  0.007
   33  0.000  0.020  0.014  0.005  0.000  0.000  0.000  0.000  0.000  0.000  0.000  0.000  0.000  0.000  0.000  0.000  0.039
   34  0.000  0.000  0.003  0.000  0.000  0.000  0.000  0.000  0.000  0.000  0.000  0.000  0.000  0.000  0.000  0.000  0.003
   35  0.000  0.000  0.002  0.002  0.000  0.000  0.000  0.000  0.000  0.000  0.000  0.000  0.000  0.000  0.000  0.000  0.004
   36  0.000  0.005  0.001  0.001  0.000  0.000  0.000  0.000  0.000  0.000  0.000  0.000  0.000  0.000  0.000  0.000  0.008
   37  0.000  0.000  0.000  0.000  0.000  0.000  0.000  0.000  0.000  0.000  0.000  0.000  0.000  0.000  0.000  0.000  0.001
   38  0.000  0.000  0.006  0.002  0.000  0.000  0.000  0.000  0.000  0.000  0.000  0.000  0.000  0.000  0.000  0.000  0.009
   39  0.003  0.000  0.001  0.000  0.000  0.001  0.000  0.000  0.000  0.000  0.000  0.000  0.000  0.000  0.000  0.000  0.006
   40  0.000  0.001  0.002  0.000  0.000  0.000  0.000  0.000  0.000  0.000  0.000  0.000  0.000  0.000  0.000  0.000  0.004
   41  0.000  0.000  0.000  0.000  0.000  0.000  0.000  0.000  0.000  0.000  0.000  0.000  0.000  0.000  0.000  0.000  0.000
   42  0.000  0.001  0.001  0.000  0.000  0.000  0.000  0.000  0.000  0.000  0.000  0.000  0.000  0.000  0.000  0.000  0.002
   43  0.000  0.002  0.005  0.000  0.000  0.000  0.000  0.000  0.000  0.000  0.000  0.000  0.000  0.000  0.000  0.000  0.007
   44  0.000  0.000  0.001  0.004  0.000  0.000  0.000  0.000  0.000  0.000  0.000  0.000  0.000  0.000  0.000  0.000  0.006
   45  0.001  0.000  0.001  0.000  0.000  0.000  0.000  0.000  0.000  0.000  0.000  0.000  0.000  0.000  0.000  0.000  0.002
   46  0.001  0.003  0.000  0.006  0.000  0.000  0.000  0.000  0.000  0.000  0.000  0.000  0.000  0.000  0.000  0.000  0.010
   47  0.000  0.000  0.000  0.000  0.000  0.000  0.000  0.000  0.000  0.000  0.000  0.000  0.000  0.000  0.000  0.000  0.001
   48  0.001  0.032  0.022  0.004  0.000  0.000  0.000  0.000  0.000  0.000  0.000  0.000  0.000  0.000  0.000  0.000  0.058
   49  0.000  0.002  0.001  0.004  0.000  0.000  0.000  0.000  0.000  0.000  0.000  0.000  0.000  0.000  0.000  0.000  0.008
   50  0.000  0.015  0.033  0.000  0.000  0.000  0.000  0.000  0.000  0.000  0.000  0.000  0.000  0.000  0.000  0.000  0.050
   51  0.000  0.003  0.001  0.000  0.000  0.000  0.000  0.000  0.000  0.000  0.000  0.000  0.000  0.000  0.000  0.000  0.004
   52  0.000  0.000  0.000  0.000  0.000  0.000  0.000  0.000  0.000  0.000  0.000  0.000  0.000  0.000  0.000  0.000  0.001
   53  0.000  0.000  0.002  0.003  0.000  0.000  0.000  0.000  0.000  0.000  0.000  0.000  0.000  0.000  0.000  0.000  0.006
   54  0.004  0.004  0.000  0.001  0.000  0.001  0.000  0.000  0.000  0.000  0.000  0.000  0.000  0.000  0.000  0.000  0.011
   55  0.001  0.007  0.025  0.002  0.000  0.000  0.000  0.000  0.000  0.000  0.000  0.000  0.000  0.000  0.000  0.000  0.035
   56  0.002  0.000  0.000  0.000  0.000  0.001  0.000  0.000  0.000  0.000  0.000  0.000  0.000  0.000  0.000  0.000  0.004
   57  0.000  0.001  0.005  0.002  0.000  0.000  0.000  0.000  0.000  0.000  0.000  0.000  0.000  0.000  0.000  0.000  0.009
   58  0.000  0.000  0.000  0.001  0.000  0.000  0.000  0.000  0.000  0.000  0.000  0.000  0.000  0.000  0.000  0.000  0.002
   59  0.000  0.000  0.000  0.003  0.000  0.000  0.000  0.000  0.000  0.000  0.000  0.000  0.000  0.000  0.000  0.000  0.003
   60  0.000  0.009  0.012  0.003  0.000  0.000  0.000  0.000  0.000  0.000  0.000  0.000  0.000  0.000  0.000  0.000  0.024
tot    0.029  0.181  0.201  0.079  0.002  0.008  0.003  0.002  0.002  0.000  0.000  0.001  0.000  0.000  0.000  0.000  0.509
```

The filled states of r²SCAN, per eV and atom, summed from VASP's projections with a Gaussian of standard deviation 0.15 eV, and the two spectra in barns per eV and atom, are below. Rows with next to no filled states are left out.

| Binding energy (eV) | K s | K p | K d | As s | As p | Po s | Po p | Po d | At 1.5 keV | At 6 keV |
| --- | --- | --- | --- | --- | --- | --- | --- | --- | --- | --- |
| -0.4 | 0.000 | 0.000 | 0.000 | 0.000 | 0.000 | 0.000 | 0.001 | 0.000 | 8.6 | 0.589 |
| -0.2 | 0.000 | 0.000 | 0.000 | 0.000 | 0.001 | 0.001 | 0.011 | 0.000 | 31.3 | 2.15 |
| 0.0 | 0.000 | 0.000 | 0.000 | 0.000 | 0.002 | 0.003 | 0.054 | 0.001 | 75.2 | 5.16 |
| 0.2 | 0.000 | 0.000 | 0.001 | 0.001 | 0.006 | 0.005 | 0.113 | 0.002 | 131 | 9 |
| 0.4 | 0.000 | 0.001 | 0.002 | 0.001 | 0.010 | 0.006 | 0.150 | 0.003 | 191 | 13 |
| 0.6 | 0.000 | 0.001 | 0.003 | 0.002 | 0.019 | 0.006 | 0.206 | 0.003 | 258 | 17.5 |
| 0.8 | 0.001 | 0.002 | 0.004 | 0.004 | 0.029 | 0.007 | 0.286 | 0.003 | 321 | 21.7 |
| 1.0 | 0.001 | 0.002 | 0.004 | 0.004 | 0.029 | 0.007 | 0.312 | 0.003 | 358 | 24.2 |
| 1.2 | 0.001 | 0.003 | 0.004 | 0.004 | 0.027 | 0.007 | 0.303 | 0.003 | 369 | 25 |
| 1.4 | 0.001 | 0.003 | 0.004 | 0.005 | 0.029 | 0.007 | 0.307 | 0.003 | 378 | 25.5 |
| 1.6 | 0.001 | 0.004 | 0.003 | 0.006 | 0.036 | 0.007 | 0.323 | 0.003 | 391 | 26.1 |
| 1.8 | 0.001 | 0.004 | 0.003 | 0.008 | 0.044 | 0.007 | 0.325 | 0.003 | 396 | 26.1 |
| 2.0 | 0.002 | 0.004 | 0.002 | 0.009 | 0.050 | 0.007 | 0.302 | 0.003 | 383 | 24.9 |
| 2.2 | 0.002 | 0.004 | 0.001 | 0.009 | 0.052 | 0.008 | 0.266 | 0.003 | 355 | 22.8 |
| 2.4 | 0.002 | 0.003 | 0.001 | 0.008 | 0.051 | 0.007 | 0.229 | 0.002 | 319 | 20.2 |
| 2.6 | 0.002 | 0.002 | 0.001 | 0.006 | 0.049 | 0.007 | 0.197 | 0.002 | 287 | 18 |
| 2.8 | 0.001 | 0.001 | 0.000 | 0.004 | 0.050 | 0.006 | 0.179 | 0.002 | 270 | 16.7 |
| 3.0 | 0.001 | 0.001 | 0.000 | 0.003 | 0.053 | 0.006 | 0.181 | 0.002 | 270 | 16.6 |
| 3.2 | 0.001 | 0.001 | 0.000 | 0.004 | 0.062 | 0.007 | 0.200 | 0.002 | 278 | 16.9 |
| 3.4 | 0.001 | 0.001 | 0.000 | 0.004 | 0.066 | 0.007 | 0.186 | 0.002 | 278 | 16.6 |
| 3.6 | 0.001 | 0.001 | 0.000 | 0.004 | 0.069 | 0.007 | 0.171 | 0.002 | 274 | 16.2 |
| 3.8 | 0.001 | 0.001 | 0.000 | 0.004 | 0.073 | 0.006 | 0.170 | 0.002 | 278 | 16.2 |
| 4.0 | 0.001 | 0.001 | 0.000 | 0.004 | 0.082 | 0.007 | 0.183 | 0.001 | 287 | 16.5 |
| 4.2 | 0.001 | 0.001 | 0.000 | 0.003 | 0.089 | 0.007 | 0.187 | 0.001 | 288 | 16.4 |
| 4.4 | 0.001 | 0.001 | 0.000 | 0.003 | 0.088 | 0.006 | 0.163 | 0.001 | 269 | 15.2 |
| 4.6 | 0.000 | 0.001 | 0.000 | 0.002 | 0.076 | 0.006 | 0.139 | 0.001 | 237 | 13.3 |
| 4.8 | 0.000 | 0.001 | 0.000 | 0.001 | 0.062 | 0.005 | 0.125 | 0.001 | 196 | 11.1 |
| 5.0 | 0.000 | 0.001 | 0.000 | 0.001 | 0.046 | 0.003 | 0.096 | 0.001 | 144 | 8.19 |
| 5.2 | 0.000 | 0.000 | 0.000 | 0.000 | 0.022 | 0.002 | 0.048 | 0.000 | 84.3 | 4.83 |
| 5.4 | 0.000 | 0.000 | 0.000 | 0.000 | 0.005 | 0.000 | 0.012 | 0.000 | 36 | 2.07 |
| 5.6 | 0.000 | 0.000 | 0.000 | 0.000 | 0.000 | 0.000 | 0.001 | 0.000 | 10.4 | 0.599 |
| 9.0 | 0.000 | 0.000 | 0.000 | 0.000 | 0.000 | 0.000 | 0.000 | 0.000 | 18.6 | 1.13 |
| 9.2 | 0.000 | 0.000 | 0.000 | 0.015 | 0.000 | 0.004 | 0.001 | 0.000 | 74.8 | 4.55 |
| 9.4 | 0.000 | 0.000 | 0.000 | 0.113 | 0.002 | 0.026 | 0.007 | 0.001 | 173 | 10.5 |
| 9.6 | 0.000 | 0.001 | 0.000 | 0.225 | 0.005 | 0.049 | 0.015 | 0.001 | 233 | 14.2 |
| 9.8 | 0.000 | 0.000 | 0.000 | 0.129 | 0.003 | 0.027 | 0.009 | 0.001 | 183 | 11.1 |
| 10.0 | 0.000 | 0.000 | 0.000 | 0.020 | 0.000 | 0.004 | 0.001 | 0.000 | 83.1 | 5.04 |
| 10.2 | 0.000 | 0.000 | 0.000 | 0.001 | 0.000 | 0.000 | 0.000 | 0.000 | 21.9 | 1.33 |
| 11.0 | 0.000 | 0.000 | 0.000 | 0.002 | 0.000 | 0.006 | 0.000 | 0.000 | 40.4 | 2.8 |
| 11.2 | 0.000 | 0.000 | 0.000 | 0.025 | 0.002 | 0.050 | 0.001 | 0.000 | 114 | 7.83 |
| 11.4 | 0.000 | 0.001 | 0.000 | 0.082 | 0.005 | 0.140 | 0.003 | 0.000 | 198 | 13.6 |
| 11.6 | 0.000 | 0.001 | 0.000 | 0.101 | 0.006 | 0.149 | 0.004 | 0.000 | 224 | 15.4 |
| 11.8 | 0.000 | 0.001 | 0.000 | 0.049 | 0.003 | 0.086 | 0.002 | 0.000 | 193 | 13.5 |
| 12.0 | 0.000 | 0.001 | 0.000 | 0.013 | 0.001 | 0.112 | 0.001 | 0.000 | 185 | 13.6 |
| 12.2 | 0.000 | 0.002 | 0.000 | 0.014 | 0.001 | 0.208 | 0.002 | 0.000 | 235 | 17.6 |
| 12.4 | 0.000 | 0.003 | 0.000 | 0.020 | 0.002 | 0.294 | 0.003 | 0.000 | 294 | 22.2 |
| 12.6 | 0.000 | 0.004 | 0.000 | 0.021 | 0.002 | 0.297 | 0.003 | 0.000 | 317 | 23.9 |
| 12.8 | 0.000 | 0.004 | 0.000 | 0.015 | 0.002 | 0.253 | 0.002 | 0.000 | 324 | 24.4 |
| 13.0 | 0.000 | 0.007 | 0.000 | 0.015 | 0.003 | 0.313 | 0.002 | 0.000 | 353 | 26.5 |
| 13.2 | 0.000 | 0.011 | 0.000 | 0.019 | 0.004 | 0.375 | 0.003 | 0.000 | 390 | 29.1 |
| 13.4 | 0.000 | 0.016 | 0.000 | 0.020 | 0.003 | 0.358 | 0.003 | 0.000 | 403 | 29.8 |
| 13.6 | 0.000 | 0.024 | 0.000 | 0.020 | 0.003 | 0.344 | 0.003 | 0.000 | 393 | 28.5 |
| 13.8 | 0.000 | 0.037 | 0.000 | 0.020 | 0.003 | 0.314 | 0.002 | 0.000 | 378 | 26 |
| 14.0 | 0.000 | 0.061 | 0.000 | 0.022 | 0.002 | 0.249 | 0.002 | 0.000 | 405 | 22.9 |
| 14.2 | 0.000 | 0.180 | 0.000 | 0.040 | 0.002 | 0.174 | 0.002 | 0.000 | 605 | 21.8 |
| 14.4 | 0.000 | 0.917 | 0.000 | 0.043 | 0.002 | 0.129 | 0.002 | 0.000 | 1050 | 24.5 |
| 14.6 | 0.000 | 2.243 | 0.000 | 0.029 | 0.001 | 0.122 | 0.001 | 0.000 | 1420 | 27.4 |
| 14.8 | 0.000 | 1.619 | 0.000 | 0.035 | 0.001 | 0.149 | 0.001 | 0.000 | 1240 | 23.9 |
| 15.0 | 0.000 | 0.403 | 0.000 | 0.020 | 0.001 | 0.078 | 0.001 | 0.000 | 669 | 14.1 |
| 15.2 | 0.000 | 0.034 | 0.000 | 0.003 | 0.000 | 0.010 | 0.000 | 0.000 | 222 | 5.25 |
| 15.4 | 0.000 | 0.001 | 0.000 | 0.000 | 0.000 | 0.000 | 0.000 | 0.000 | 44.8 | 1.18 |
| 28.4 | 0.000 | 0.000 | 0.000 | 0.000 | 0.000 | 0.000 | 0.000 | 0.003 | 506 | 21.1 |
| 28.6 | 0.000 | 0.000 | 0.000 | 0.000 | 0.000 | 0.000 | 0.000 | 0.105 | 2540 | 106 |
| 28.8 | 0.000 | 0.000 | 0.000 | 0.000 | 0.000 | 0.000 | 0.000 | 1.005 | 8300 | 346 |
| 29.0 | 0.000 | 0.000 | 0.000 | 0.000 | 0.000 | 0.000 | 0.000 | 3.576 | 18600 | 773 |
| 29.2 | 0.000 | 0.000 | 0.000 | 0.000 | 0.000 | 0.000 | 0.000 | 7.118 | 29400 | 1220 |
| 29.4 | 0.000 | 0.000 | 0.000 | 0.000 | 0.000 | 0.000 | 0.000 | 8.824 | 33200 | 1380 |
| 29.6 | 0.000 | 0.000 | 0.000 | 0.000 | 0.000 | 0.000 | 0.000 | 6.199 | 26300 | 1100 |
| 29.8 | 0.000 | 0.000 | 0.000 | 0.000 | 0.000 | 0.000 | 0.000 | 2.262 | 14300 | 597 |
| 30.0 | 0.000 | 0.000 | 0.000 | 0.000 | 0.000 | 0.000 | 0.000 | 0.341 | 5210 | 217 |
| 30.2 | 0.000 | 0.000 | 0.000 | 0.000 | 0.000 | 0.000 | 0.000 | 0.015 | 1220 | 50.9 |
| 31.4 | 0.012 | 0.000 | 0.000 | 0.000 | 0.000 | 0.000 | 0.000 | 0.000 | 210 | 8.34 |
| 31.6 | 0.221 | 0.000 | 0.000 | 0.000 | 0.000 | 0.000 | 0.000 | 0.000 | 624 | 24.8 |
| 31.8 | 0.821 | 0.000 | 0.000 | 0.000 | 0.000 | 0.000 | 0.000 | 0.000 | 1040 | 41.2 |
| 32.0 | 0.675 | 0.000 | 0.000 | 0.000 | 0.000 | 0.000 | 0.000 | 0.000 | 973 | 38.7 |
| 32.2 | 0.152 | 0.000 | 0.000 | 0.000 | 0.000 | 0.000 | 0.000 | 0.000 | 522 | 20.7 |
| 32.4 | 0.010 | 0.000 | 0.000 | 0.000 | 0.000 | 0.000 | 0.000 | 0.000 | 162 | 6.44 |

The peaks at 1.5 keV are below. A peak's place in LAK is the energy that has the same share of the electrons above it.

| Phase | Binding energy (eV) | In LAK (eV) | Height (b/eV per atom) | Made of |
| --- | --- | --- | --- | --- |
| S8 | 1.8 ± <0.1 | 1.8 | 396 | Po p 80%, As p 12% |
| S8 | 9.6 ± <0.1 | 9.6 | 233 | As s 78%, Po s 14% |
| S8 | 11.6 ± 0.1 | 11.7 | 224 | Po s 56%, As s 40% |
| S8 | 13.4 ± 0.2 | 13.6 | 403 | Po s 89% |
| S8 | 14.6 ± 0.3 | 14.9 | 1420 | K p 88% |
| S8 | 29.4 ± 0.4 | 29.8 | 33200 | Po d 100% |
| S8 | 31.9 ± 0.7 | 32.6 | 1080 | K s 100% |

### K2Po5, a competing phase

In r²SCAN, on a 5×5×4 mesh, the Fermi level is at 1.9329 eV. The settings and the last cycles are below, and then, as a sample of VASP's projections, those of the highest filled band at the first k-point. The atoms are 4 K, 10 Po, in that order.

```
ENCUT = 500
ISMEAR = 0
SIGMA = 0.1
METAGGA = R2SCAN
LORBIT = 1
RWIGS = 1.45 1.4

       N       E                     dE             d eps       ncg     rms          rms(c)
DAV:   5    -0.634949908905E+03   -0.13064E-03   -0.70073E-04 12588   0.301E-01    0.815E-02
DAV:   6    -0.634949917798E+03   -0.88931E-05   -0.89869E-05  8820   0.132E-01
   1 F= -.63494992E+03 E0= -.63494265E+03  d E =-.145301E-01

band   106 # energy    1.13308535 # occ.  2.00000000
ion      s     py     pz     px    dxy    dyz    dz2    dxz  x2-y2  fy3x2   fxyz   fyz2    fz3   fxz2   fzx2    fx3    tot
    1  0.000  0.001  0.000  0.000  0.002  0.000  0.000  0.000  0.000  0.000  0.000  0.000  0.000  0.000  0.000  0.000  0.004
    2  0.000  0.001  0.000  0.000  0.002  0.000  0.000  0.000  0.000  0.000  0.000  0.000  0.000  0.000  0.000  0.000  0.004
    3  0.000  0.001  0.000  0.000  0.000  0.000  0.000  0.000  0.000  0.000  0.000  0.000  0.000  0.000  0.000  0.000  0.001
    4  0.000  0.001  0.000  0.000  0.000  0.000  0.000  0.000  0.000  0.000  0.000  0.000  0.000  0.000  0.000  0.000  0.001
    5  0.006  0.009  0.007  0.038  0.000  0.000  0.000  0.000  0.001  0.000  0.000  0.000  0.000  0.000  0.000  0.000  0.061
    6  0.006  0.009  0.007  0.038  0.000  0.000  0.000  0.000  0.001  0.000  0.000  0.000  0.000  0.000  0.000  0.000  0.061
    7  0.006  0.009  0.006  0.038  0.000  0.000  0.000  0.000  0.001  0.000  0.000  0.000  0.000  0.000  0.000  0.000  0.061
    8  0.006  0.009  0.006  0.038  0.000  0.000  0.000  0.000  0.001  0.000  0.000  0.000  0.000  0.000  0.000  0.000  0.061
    9  0.006  0.009  0.007  0.038  0.000  0.000  0.000  0.000  0.001  0.000  0.000  0.000  0.000  0.000  0.000  0.000  0.061
   10  0.006  0.009  0.007  0.038  0.000  0.000  0.000  0.000  0.001  0.000  0.000  0.000  0.000  0.000  0.000  0.000  0.061
   11  0.006  0.009  0.006  0.038  0.000  0.000  0.000  0.000  0.001  0.000  0.000  0.000  0.000  0.000  0.000  0.000  0.061
   12  0.006  0.009  0.006  0.038  0.000  0.000  0.000  0.000  0.001  0.000  0.000  0.000  0.000  0.000  0.000  0.000  0.061
   13  0.000  0.008  0.000  0.000  0.000  0.000  0.000  0.000  0.000  0.000  0.000  0.000  0.000  0.000  0.000  0.000  0.009
   14  0.000  0.008  0.000  0.000  0.000  0.000  0.000  0.000  0.000  0.000  0.000  0.000  0.000  0.000  0.000  0.000  0.009
tot    0.046  0.091  0.053  0.307  0.006  0.000  0.000  0.000  0.007  0.000  0.000  0.001  0.001  0.000  0.001  0.000  0.514
```

In LAK, on a 5×5×4 mesh, the Fermi level is at 2.2701 eV. The settings and the last cycles are below, and then, as a sample of VASP's projections, those of the highest filled band at the first k-point. The atoms are 4 K, 10 Po, in that order.

```
ENCUT = 500
ISMEAR = 0
SIGMA = 0.1
METAGGA = LAK
LORBIT = 1
RWIGS = 1.45 1.4

       N       E                     dE             d eps       ncg     rms          rms(c)
DAV:   7     0.536914265407E+03   -0.31915E-04   -0.52655E-04 10692   0.177E-01    0.195E-02
DAV:   8     0.536914264794E+03   -0.61322E-06   -0.12835E-05  5140   0.598E-02
   1 F= 0.53691426E+03 E0= 0.53692263E+03  d E =-.167229E-01

band   106 # energy    1.43440474 # occ.  2.00000000
ion      s     py     pz     px    dxy    dyz    dz2    dxz  x2-y2  fy3x2   fxyz   fyz2    fz3   fxz2   fzx2    fx3    tot
    1  0.000  0.001  0.000  0.000  0.003  0.000  0.000  0.000  0.000  0.000  0.000  0.000  0.000  0.000  0.000  0.000  0.004
    2  0.000  0.001  0.000  0.000  0.003  0.000  0.000  0.000  0.000  0.000  0.000  0.000  0.000  0.000  0.000  0.000  0.004
    3  0.000  0.001  0.000  0.000  0.000  0.000  0.000  0.000  0.000  0.000  0.000  0.000  0.000  0.000  0.000  0.000  0.001
    4  0.000  0.001  0.000  0.000  0.000  0.000  0.000  0.000  0.000  0.000  0.000  0.000  0.000  0.000  0.000  0.000  0.001
    5  0.006  0.010  0.008  0.036  0.000  0.000  0.000  0.000  0.001  0.000  0.000  0.000  0.000  0.000  0.000  0.000  0.060
    6  0.006  0.010  0.008  0.036  0.000  0.000  0.000  0.000  0.001  0.000  0.000  0.000  0.000  0.000  0.000  0.000  0.060
    7  0.006  0.010  0.007  0.036  0.000  0.000  0.000  0.000  0.001  0.000  0.000  0.000  0.000  0.000  0.000  0.000  0.060
    8  0.006  0.010  0.007  0.036  0.000  0.000  0.000  0.000  0.001  0.000  0.000  0.000  0.000  0.000  0.000  0.000  0.060
    9  0.006  0.010  0.008  0.036  0.000  0.000  0.000  0.000  0.001  0.000  0.000  0.000  0.000  0.000  0.000  0.000  0.060
   10  0.006  0.010  0.008  0.036  0.000  0.000  0.000  0.000  0.001  0.000  0.000  0.000  0.000  0.000  0.000  0.000  0.060
   11  0.006  0.010  0.007  0.036  0.000  0.000  0.000  0.000  0.001  0.000  0.000  0.000  0.000  0.000  0.000  0.000  0.060
   12  0.006  0.010  0.007  0.036  0.000  0.000  0.000  0.000  0.001  0.000  0.000  0.000  0.000  0.000  0.000  0.000  0.060
   13  0.000  0.007  0.000  0.000  0.000  0.000  0.000  0.000  0.000  0.000  0.000  0.000  0.000  0.000  0.000  0.000  0.008
   14  0.000  0.007  0.000  0.000  0.000  0.000  0.000  0.000  0.000  0.000  0.000  0.000  0.000  0.000  0.000  0.000  0.008
tot    0.045  0.099  0.058  0.287  0.006  0.000  0.000  0.000  0.007  0.000  0.000  0.001  0.001  0.000  0.001  0.000  0.507
```

The filled states of r²SCAN, per eV and atom, summed from VASP's projections with a Gaussian of standard deviation 0.15 eV, and the two spectra in barns per eV and atom, are below. Rows with next to no filled states are left out.

| Binding energy (eV) | K s | K p | K d | Po s | Po p | Po d | At 1.5 keV | At 6 keV |
| --- | --- | --- | --- | --- | --- | --- | --- | --- |
| -0.4 | 0.000 | 0.000 | 0.000 | 0.000 | 0.001 | 0.000 | 7.18 | 0.504 |
| -0.2 | 0.000 | 0.000 | 0.000 | 0.001 | 0.010 | 0.000 | 26.7 | 1.89 |
| 0.0 | 0.000 | 0.000 | 0.000 | 0.002 | 0.044 | 0.001 | 72.2 | 5.11 |
| 0.2 | 0.000 | 0.000 | 0.001 | 0.004 | 0.116 | 0.002 | 149 | 10.6 |
| 0.4 | 0.001 | 0.001 | 0.003 | 0.010 | 0.226 | 0.004 | 242 | 17.2 |
| 0.6 | 0.001 | 0.001 | 0.004 | 0.012 | 0.289 | 0.006 | 327 | 23.2 |
| 0.8 | 0.001 | 0.002 | 0.005 | 0.012 | 0.355 | 0.007 | 396 | 28.1 |
| 1.0 | 0.001 | 0.003 | 0.006 | 0.013 | 0.411 | 0.008 | 443 | 31.5 |
| 1.2 | 0.001 | 0.003 | 0.006 | 0.012 | 0.420 | 0.007 | 462 | 32.8 |
| 1.4 | 0.001 | 0.004 | 0.005 | 0.011 | 0.409 | 0.007 | 464 | 32.9 |
| 1.6 | 0.001 | 0.005 | 0.004 | 0.010 | 0.418 | 0.007 | 454 | 32.2 |
| 1.8 | 0.001 | 0.006 | 0.003 | 0.010 | 0.395 | 0.007 | 420 | 29.8 |
| 2.0 | 0.002 | 0.005 | 0.002 | 0.010 | 0.310 | 0.005 | 365 | 25.8 |
| 2.2 | 0.002 | 0.004 | 0.002 | 0.009 | 0.259 | 0.004 | 319 | 22.6 |
| 2.4 | 0.003 | 0.004 | 0.001 | 0.011 | 0.263 | 0.004 | 290 | 20.5 |
| 2.6 | 0.003 | 0.003 | 0.001 | 0.011 | 0.239 | 0.004 | 252 | 17.8 |
| 2.8 | 0.002 | 0.002 | 0.001 | 0.008 | 0.154 | 0.002 | 200 | 14.2 |
| 3.0 | 0.002 | 0.001 | 0.000 | 0.008 | 0.122 | 0.002 | 169 | 12.1 |
| 3.2 | 0.001 | 0.001 | 0.000 | 0.009 | 0.146 | 0.002 | 177 | 12.7 |
| 3.4 | 0.001 | 0.001 | 0.001 | 0.009 | 0.178 | 0.002 | 215 | 15.5 |
| 3.6 | 0.001 | 0.001 | 0.001 | 0.010 | 0.249 | 0.003 | 270 | 19.5 |
| 3.8 | 0.001 | 0.001 | 0.001 | 0.010 | 0.310 | 0.003 | 324 | 23.4 |
| 4.0 | 0.001 | 0.002 | 0.001 | 0.008 | 0.344 | 0.003 | 357 | 25.8 |
| 4.2 | 0.001 | 0.002 | 0.001 | 0.005 | 0.370 | 0.003 | 350 | 25.3 |
| 4.4 | 0.001 | 0.002 | 0.001 | 0.002 | 0.309 | 0.002 | 279 | 20.2 |
| 4.6 | 0.000 | 0.001 | 0.000 | 0.001 | 0.129 | 0.001 | 162 | 11.7 |
| 4.8 | 0.000 | 0.000 | 0.000 | 0.000 | 0.023 | 0.000 | 63.7 | 4.62 |
| 5.0 | 0.000 | 0.000 | 0.000 | 0.000 | 0.002 | 0.000 | 16.3 | 1.19 |
| 11.0 | 0.000 | 0.000 | 0.000 | 0.001 | 0.000 | 0.000 | 13.4 | 1.04 |
| 11.2 | 0.000 | 0.000 | 0.000 | 0.018 | 0.000 | 0.000 | 55.8 | 4.33 |
| 11.4 | 0.000 | 0.001 | 0.000 | 0.113 | 0.001 | 0.000 | 150 | 11.6 |
| 11.6 | 0.000 | 0.001 | 0.000 | 0.298 | 0.002 | 0.000 | 268 | 20.8 |
| 11.8 | 0.000 | 0.001 | 0.000 | 0.393 | 0.004 | 0.001 | 344 | 26.7 |
| 12.0 | 0.000 | 0.001 | 0.000 | 0.324 | 0.004 | 0.001 | 362 | 28 |
| 12.2 | 0.000 | 0.002 | 0.000 | 0.358 | 0.005 | 0.001 | 368 | 28.5 |
| 12.4 | 0.000 | 0.003 | 0.000 | 0.380 | 0.006 | 0.001 | 366 | 28.3 |
| 12.6 | 0.000 | 0.003 | 0.000 | 0.325 | 0.005 | 0.001 | 337 | 26 |
| 12.8 | 0.000 | 0.003 | 0.000 | 0.271 | 0.004 | 0.001 | 300 | 23.1 |
| 13.0 | 0.000 | 0.003 | 0.000 | 0.243 | 0.004 | 0.000 | 292 | 22.4 |
| 13.2 | 0.000 | 0.007 | 0.000 | 0.294 | 0.004 | 0.001 | 331 | 25.2 |
| 13.4 | 0.000 | 0.016 | 0.000 | 0.380 | 0.005 | 0.001 | 394 | 29.7 |
| 13.6 | 0.000 | 0.026 | 0.000 | 0.462 | 0.004 | 0.001 | 421 | 31.4 |
| 13.8 | 0.000 | 0.024 | 0.000 | 0.329 | 0.003 | 0.001 | 394 | 28.7 |
| 14.0 | 0.000 | 0.039 | 0.000 | 0.294 | 0.002 | 0.001 | 395 | 25.4 |
| 14.2 | 0.000 | 0.085 | 0.000 | 0.298 | 0.002 | 0.001 | 579 | 24.1 |
| 14.4 | 0.000 | 0.628 | 0.000 | 0.168 | 0.001 | 0.000 | 1140 | 25.7 |
| 14.6 | 0.000 | 2.920 | 0.000 | 0.083 | 0.000 | 0.000 | 1860 | 29.4 |
| 14.8 | 0.000 | 3.269 | 0.000 | 0.076 | 0.000 | 0.000 | 1890 | 26.8 |
| 15.0 | 0.000 | 0.880 | 0.000 | 0.028 | 0.000 | 0.000 | 1120 | 15.5 |
| 15.2 | 0.000 | 0.053 | 0.000 | 0.002 | 0.000 | 0.000 | 375 | 5.24 |
| 15.4 | 0.000 | 0.001 | 0.000 | 0.000 | 0.000 | 0.000 | 71 | 1.01 |
| 28.4 | 0.000 | 0.000 | 0.000 | 0.000 | 0.000 | 0.001 | 1130 | 47.1 |
| 28.6 | 0.000 | 0.000 | 0.000 | 0.000 | 0.000 | 0.137 | 6160 | 257 |
| 28.8 | 0.000 | 0.000 | 0.000 | 0.000 | 0.000 | 2.525 | 19100 | 798 |
| 29.0 | 0.000 | 0.000 | 0.000 | 0.000 | 0.000 | 9.745 | 34900 | 1450 |
| 29.2 | 0.000 | 0.000 | 0.000 | 0.000 | 0.000 | 10.802 | 39100 | 1630 |
| 29.4 | 0.000 | 0.000 | 0.000 | 0.000 | 0.000 | 5.575 | 29600 | 1240 |
| 29.6 | 0.000 | 0.000 | 0.000 | 0.000 | 0.000 | 3.126 | 18100 | 755 |
| 29.8 | 0.000 | 0.000 | 0.000 | 0.000 | 0.000 | 2.146 | 10500 | 436 |
| 30.0 | 0.000 | 0.000 | 0.000 | 0.000 | 0.000 | 0.920 | 5300 | 221 |
| 30.2 | 0.000 | 0.000 | 0.000 | 0.000 | 0.000 | 0.093 | 1910 | 79.7 |
| 30.4 | 0.000 | 0.000 | 0.000 | 0.000 | 0.000 | 0.002 | 426 | 17.7 |
| 31.4 | 0.002 | 0.000 | 0.000 | 0.000 | 0.000 | 0.000 | 138 | 5.49 |
| 31.6 | 0.085 | 0.000 | 0.000 | 0.000 | 0.000 | 0.000 | 561 | 22.3 |
| 31.8 | 0.744 | 0.000 | 0.000 | 0.000 | 0.000 | 0.000 | 1260 | 50.1 |
| 32.0 | 1.332 | 0.000 | 0.000 | 0.000 | 0.000 | 0.000 | 1570 | 62.4 |
| 32.2 | 0.500 | 0.000 | 0.000 | 0.000 | 0.000 | 0.000 | 1080 | 43.1 |
| 32.4 | 0.038 | 0.000 | 0.000 | 0.000 | 0.000 | 0.000 | 416 | 16.5 |
| 32.6 | 0.001 | 0.000 | 0.000 | 0.000 | 0.000 | 0.000 | 88 | 3.5 |

The peaks at 1.5 keV are below. A peak's place in LAK is the energy that has the same share of the electrons above it.

| Phase | Binding energy (eV) | In LAK (eV) | Height (b/eV per atom) | Made of |
| --- | --- | --- | --- | --- |
| K2Po5 | 1.3 ± <0.1 | 1.3 | 464 | Po p 89% |
| K2Po5 | 4.1 ± 0.1 | 4.2 | 360 | Po p 94% |
| K2Po5 | 12.3 ± 0.2 | 12.5 | 370 | Po s 97% |
| K2Po5 | 13.6 ± 0.2 | 13.8 | 421 | Po s 93% |
| K2Po5 | 14.7 ± 0.4 | 15.1 | 2000 | K p 96% |
| K2Po5 | 29.2 ± 0.5 | 29.7 | 39100 | Po d 100% |
| K2Po5 | 32.0 ± 0.7 | 32.7 | 1570 | K s 100% |

### As, a competing phase

In r²SCAN, on a 12×13×11 mesh, the Fermi level is at 3.7104 eV. The settings and the last cycles are below, and then, as a sample of VASP's projections, those of the highest filled band at the first k-point. The atoms are 2 As, in that order.

```
ENCUT = 500
ISMEAR = 0
SIGMA = 0.1
METAGGA = R2SCAN
LORBIT = 1
RWIGS = 1.19

       N       E                     dE             d eps       ncg     rms          rms(c)
DAV:   5    -0.294455534570E+02    0.20436E-04   -0.70649E-05 53588   0.185E-01    0.475E-03
DAV:   6    -0.294455527646E+02    0.69234E-06   -0.33570E-06 31160   0.291E-02
   1 F= -.29445553E+02 E0= -.29445193E+02  d E =-.719912E-03

band    15 # energy    1.42718108 # occ.  2.00000000
ion      s     py     pz     px    dxy    dyz    dz2    dxz  x2-y2    tot
    1  0.000  0.274  0.000  0.000  0.005  0.003  0.000  0.000  0.000  0.282
    2  0.000  0.274  0.000  0.000  0.005  0.003  0.000  0.000  0.000  0.282
tot    0.000  0.547  0.000  0.000  0.010  0.006  0.000  0.000  0.000  0.564
```

In LAK, on a 12×13×11 mesh, the Fermi level is at 4.2063 eV. The settings and the last cycles are below, and then, as a sample of VASP's projections, those of the highest filled band at the first k-point. The atoms are 2 As, in that order.

```
ENCUT = 500
ISMEAR = 0
SIGMA = 0.1
METAGGA = LAK
LORBIT = 1
RWIGS = 1.19

       N       E                     dE             d eps       ncg     rms          rms(c)
DAV:   6     0.263384927293E+02   -0.78819E-05   -0.18715E-05 49168   0.735E-02    0.363E-03
DAV:   7     0.263384939548E+02    0.12255E-05   -0.48874E-06 38440   0.257E-02
   1 F= 0.26338494E+02 E0= 0.26338763E+02  d E =-.538935E-03

band    15 # energy    1.69473682 # occ.  2.00000000
ion      s     py     pz     px    dxy    dyz    dz2    dxz  x2-y2    tot
    1  0.000  0.270  0.000  0.000  0.005  0.004  0.000  0.000  0.000  0.279
    2  0.000  0.270  0.000  0.000  0.005  0.004  0.000  0.000  0.000  0.279
tot    0.000  0.540  0.000  0.000  0.011  0.007  0.000  0.000  0.000  0.558
```

The filled states of r²SCAN, per eV and atom, summed from VASP's projections with a Gaussian of standard deviation 0.15 eV, and the two spectra in barns per eV and atom, are below. Rows with next to no filled states are left out.

| Binding energy (eV) | As s | As p | As d | At 1.5 keV | At 6 keV |
| --- | --- | --- | --- | --- | --- |
| -0.2 | 0.001 | 0.003 | 0.000 | 13.8 | 0.474 |
| 0.0 | 0.007 | 0.020 | 0.001 | 34.7 | 1.17 |
| 0.2 | 0.014 | 0.047 | 0.003 | 60.3 | 1.99 |
| 0.4 | 0.015 | 0.060 | 0.003 | 81.7 | 2.65 |
| 0.6 | 0.018 | 0.072 | 0.003 | 98.5 | 3.16 |
| 0.8 | 0.019 | 0.082 | 0.004 | 115 | 3.66 |
| 1.0 | 0.021 | 0.098 | 0.004 | 136 | 4.29 |
| 1.2 | 0.026 | 0.125 | 0.005 | 160 | 4.99 |
| 1.4 | 0.027 | 0.140 | 0.006 | 179 | 5.52 |
| 1.6 | 0.027 | 0.145 | 0.005 | 194 | 5.92 |
| 1.8 | 0.027 | 0.162 | 0.006 | 215 | 6.45 |
| 2.0 | 0.028 | 0.197 | 0.008 | 244 | 7.17 |
| 2.2 | 0.027 | 0.227 | 0.009 | 273 | 7.89 |
| 2.4 | 0.027 | 0.243 | 0.009 | 299 | 8.52 |
| 2.6 | 0.027 | 0.268 | 0.010 | 325 | 9.2 |
| 2.8 | 0.029 | 0.297 | 0.011 | 352 | 9.9 |
| 3.0 | 0.030 | 0.320 | 0.012 | 369 | 10.3 |
| 3.2 | 0.028 | 0.321 | 0.012 | 368 | 10.2 |
| 3.4 | 0.023 | 0.295 | 0.011 | 356 | 9.8 |
| 3.6 | 0.021 | 0.295 | 0.010 | 347 | 9.49 |
| 3.8 | 0.021 | 0.297 | 0.010 | 343 | 9.36 |
| 4.0 | 0.021 | 0.291 | 0.010 | 338 | 9.21 |
| 4.2 | 0.020 | 0.290 | 0.009 | 326 | 8.85 |
| 4.4 | 0.016 | 0.266 | 0.008 | 303 | 8.18 |
| 4.6 | 0.014 | 0.235 | 0.007 | 273 | 7.36 |
| 4.8 | 0.014 | 0.207 | 0.006 | 244 | 6.61 |
| 5.0 | 0.013 | 0.189 | 0.006 | 221 | 5.99 |
| 5.2 | 0.011 | 0.174 | 0.005 | 202 | 5.46 |
| 5.4 | 0.010 | 0.156 | 0.004 | 186 | 5.04 |
| 5.6 | 0.010 | 0.150 | 0.004 | 176 | 4.77 |
| 5.8 | 0.009 | 0.144 | 0.003 | 174 | 4.7 |
| 6.0 | 0.010 | 0.154 | 0.003 | 177 | 4.83 |
| 6.2 | 0.013 | 0.163 | 0.003 | 171 | 4.78 |
| 6.4 | 0.017 | 0.127 | 0.002 | 138 | 4.05 |
| 6.6 | 0.017 | 0.048 | 0.001 | 85.5 | 2.76 |
| 6.8 | 0.012 | 0.006 | 0.000 | 44.4 | 1.75 |
| 7.0 | 0.017 | 0.002 | 0.000 | 31 | 1.56 |
| 7.2 | 0.029 | 0.003 | 0.000 | 33.1 | 1.82 |
| 7.4 | 0.026 | 0.003 | 0.000 | 36 | 1.99 |
| 7.6 | 0.024 | 0.003 | 0.000 | 40.7 | 2.25 |
| 7.8 | 0.039 | 0.005 | 0.000 | 51.4 | 2.83 |
| 8.0 | 0.050 | 0.006 | 0.000 | 61.7 | 3.4 |
| 8.2 | 0.050 | 0.006 | 0.000 | 66.7 | 3.67 |
| 8.4 | 0.045 | 0.006 | 0.000 | 73.6 | 4.05 |
| 8.6 | 0.065 | 0.008 | 0.001 | 89.8 | 4.94 |
| 8.8 | 0.086 | 0.011 | 0.001 | 107 | 5.89 |
| 9.0 | 0.085 | 0.010 | 0.001 | 118 | 6.48 |
| 9.2 | 0.086 | 0.010 | 0.001 | 132 | 7.25 |
| 9.4 | 0.115 | 0.014 | 0.001 | 158 | 8.72 |
| 9.6 | 0.145 | 0.017 | 0.002 | 191 | 10.5 |
| 9.8 | 0.157 | 0.018 | 0.002 | 227 | 12.5 |
| 10.0 | 0.196 | 0.022 | 0.003 | 274 | 15.1 |
| 10.2 | 0.260 | 0.029 | 0.004 | 317 | 17.5 |
| 10.4 | 0.256 | 0.029 | 0.004 | 322 | 17.8 |
| 10.6 | 0.210 | 0.024 | 0.003 | 295 | 16.3 |
| 10.8 | 0.190 | 0.022 | 0.003 | 265 | 14.6 |
| 11.0 | 0.180 | 0.021 | 0.003 | 244 | 13.5 |
| 11.2 | 0.168 | 0.020 | 0.002 | 222 | 12.3 |
| 11.4 | 0.149 | 0.018 | 0.002 | 187 | 10.3 |
| 11.6 | 0.102 | 0.012 | 0.001 | 135 | 7.45 |
| 11.8 | 0.044 | 0.005 | 0.001 | 84.4 | 4.67 |
| 12.0 | 0.029 | 0.003 | 0.000 | 65.2 | 3.64 |
| 12.2 | 0.056 | 0.005 | 0.001 | 86.7 | 4.86 |
| 12.4 | 0.096 | 0.008 | 0.001 | 140 | 7.83 |
| 12.6 | 0.154 | 0.012 | 0.002 | 214 | 12 |
| 12.8 | 0.246 | 0.018 | 0.003 | 287 | 16.1 |
| 13.0 | 0.269 | 0.020 | 0.003 | 318 | 17.9 |
| 13.2 | 0.231 | 0.017 | 0.002 | 304 | 17.1 |
| 13.4 | 0.204 | 0.015 | 0.002 | 274 | 15.4 |
| 13.6 | 0.190 | 0.014 | 0.001 | 250 | 14.1 |
| 13.8 | 0.173 | 0.012 | 0.001 | 234 | 13.2 |
| 14.0 | 0.172 | 0.012 | 0.001 | 224 | 12.7 |
| 14.2 | 0.170 | 0.011 | 0.001 | 215 | 12.2 |
| 14.4 | 0.156 | 0.009 | 0.001 | 201 | 11.4 |
| 14.6 | 0.145 | 0.008 | 0.000 | 181 | 10.3 |
| 14.8 | 0.121 | 0.006 | 0.000 | 156 | 8.88 |
| 15.0 | 0.100 | 0.004 | 0.000 | 130 | 7.43 |
| 15.2 | 0.085 | 0.003 | 0.000 | 106 | 6.08 |
| 15.4 | 0.066 | 0.002 | 0.000 | 81.3 | 4.67 |
| 15.6 | 0.044 | 0.001 | 0.000 | 54.3 | 3.12 |
| 15.8 | 0.018 | 0.000 | 0.000 | 28.4 | 1.63 |
| 16.0 | 0.003 | 0.000 | 0.000 | 10.4 | 0.602 |

The peaks at 1.5 keV are below. A peak's place in LAK is the energy that has the same share of the electrons above it.

| Phase | Binding energy (eV) | In LAK (eV) | Height (b/eV per atom) | Made of |
| --- | --- | --- | --- | --- |
| As | 3.1 ± 0.2 | 3.3 | 371 | As p 91% |
| As | 10.3 ± 0.1 | 10.4 | 325 | As s 91% |
| As | 13.0 ± 0.2 | 13.2 | 318 | As s 94% |

### Po, a competing phase

In r²SCAN, on a 10×10×6 mesh, the Fermi level is at 2.6938 eV. The settings and the last cycles are below, and then, as a sample of VASP's projections, those of the highest filled band at the first k-point. The atoms are 3 Po, in that order.

```
ENCUT = 500
ISMEAR = 0
SIGMA = 0.1
METAGGA = R2SCAN
LORBIT = 1
RWIGS = 1.4

       N       E                     dE             d eps       ncg     rms          rms(c)
DAV:   5    -0.178107118279E+03   -0.28268E-05   -0.30281E-05 15800   0.110E-01    0.445E-03
DAV:   6    -0.178107120169E+03   -0.18902E-05   -0.11418E-06  7400   0.230E-02
   1 F= -.17810712E+03 E0= -.17810710E+03  d E =-.421134E-04

band    27 # energy    1.59915739 # occ.  2.00000000
ion      s     py     pz     px    dxy    dyz    dz2    dxz  x2-y2  fy3x2   fxyz   fyz2    fz3   fxz2   fzx2    fx3    tot
    1  0.000  0.122  0.004  0.040  0.001  0.000  0.000  0.001  0.002  0.000  0.001  0.000  0.000  0.000  0.000  0.000  0.170
    2  0.000  0.122  0.004  0.040  0.001  0.000  0.000  0.001  0.002  0.000  0.001  0.000  0.000  0.000  0.000  0.000  0.170
    3  0.000  0.000  0.004  0.157  0.002  0.001  0.000  0.000  0.000  0.000  0.000  0.000  0.000  0.000  0.001  0.000  0.165
tot    0.000  0.244  0.013  0.237  0.003  0.002  0.000  0.002  0.003  0.000  0.001  0.000  0.000  0.000  0.001  0.000  0.505
```

In LAK, on a 10×10×6 mesh, the Fermi level is at 3.1477 eV. The settings and the last cycles are below, and then, as a sample of VASP's projections, those of the highest filled band at the first k-point. The atoms are 3 Po, in that order.

```
ENCUT = 500
ISMEAR = 0
SIGMA = 0.1
METAGGA = LAK
LORBIT = 1
RWIGS = 1.4

       N       E                     dE             d eps       ncg     rms          rms(c)
DAV:   7     0.163353097066E+03   -0.16503E-04   -0.43791E-05 10326   0.474E-02    0.244E-03
DAV:   8     0.163353096344E+03   -0.72210E-06   -0.25418E-06  7234   0.369E-02
   1 F= 0.16335310E+03 E0= 0.16335320E+03  d E =-.209062E-03

band    27 # energy    2.09077331 # occ.  2.00000000
ion      s     py     pz     px    dxy    dyz    dz2    dxz  x2-y2  fy3x2   fxyz   fyz2    fz3   fxz2   fzx2    fx3    tot
    1  0.000  0.121  0.003  0.039  0.001  0.000  0.000  0.001  0.002  0.000  0.001  0.000  0.000  0.000  0.000  0.000  0.168
    2  0.000  0.121  0.003  0.039  0.001  0.000  0.000  0.001  0.002  0.000  0.001  0.000  0.000  0.000  0.000  0.000  0.168
    3  0.000  0.000  0.003  0.156  0.002  0.001  0.000  0.000  0.000  0.000  0.000  0.000  0.000  0.000  0.001  0.000  0.163
tot    0.000  0.242  0.009  0.234  0.003  0.002  0.000  0.002  0.003  0.000  0.001  0.000  0.000  0.000  0.001  0.000  0.499
```

The filled states of r²SCAN, per eV and atom, summed from VASP's projections with a Gaussian of standard deviation 0.15 eV, and the two spectra in barns per eV and atom, are below. Rows with next to no filled states are left out.

| Binding energy (eV) | Po s | Po p | Po d | At 1.5 keV | At 6 keV |
| --- | --- | --- | --- | --- | --- |
| -0.2 | 0.000 | 0.001 | 0.000 | 11.1 | 0.778 |
| 0.0 | 0.001 | 0.013 | 0.000 | 46.3 | 3.25 |
| 0.2 | 0.005 | 0.080 | 0.002 | 128 | 8.99 |
| 0.4 | 0.011 | 0.207 | 0.006 | 251 | 17.6 |
| 0.6 | 0.017 | 0.347 | 0.011 | 369 | 25.9 |
| 0.8 | 0.019 | 0.392 | 0.012 | 437 | 30.7 |
| 1.0 | 0.020 | 0.374 | 0.011 | 461 | 32.4 |
| 1.2 | 0.024 | 0.410 | 0.012 | 464 | 32.6 |
| 1.4 | 0.022 | 0.375 | 0.011 | 444 | 31.2 |
| 1.6 | 0.020 | 0.329 | 0.009 | 415 | 29.2 |
| 1.8 | 0.020 | 0.335 | 0.009 | 396 | 27.9 |
| 2.0 | 0.019 | 0.316 | 0.009 | 384 | 27.1 |
| 2.2 | 0.019 | 0.319 | 0.009 | 372 | 26.2 |
| 2.4 | 0.018 | 0.296 | 0.008 | 355 | 25.1 |
| 2.6 | 0.016 | 0.278 | 0.006 | 344 | 24.4 |
| 2.8 | 0.015 | 0.306 | 0.006 | 349 | 24.8 |
| 3.0 | 0.017 | 0.311 | 0.006 | 363 | 25.9 |
| 3.2 | 0.017 | 0.325 | 0.006 | 390 | 27.9 |
| 3.4 | 0.018 | 0.382 | 0.006 | 431 | 30.9 |
| 3.6 | 0.019 | 0.454 | 0.007 | 455 | 32.6 |
| 3.8 | 0.014 | 0.385 | 0.006 | 439 | 31.6 |
| 4.0 | 0.012 | 0.354 | 0.005 | 423 | 30.4 |
| 4.2 | 0.011 | 0.395 | 0.006 | 430 | 30.9 |
| 4.4 | 0.010 | 0.427 | 0.006 | 431 | 31 |
| 4.6 | 0.007 | 0.381 | 0.005 | 393 | 28.3 |
| 4.8 | 0.005 | 0.300 | 0.003 | 322 | 23.2 |
| 5.0 | 0.003 | 0.217 | 0.002 | 246 | 17.8 |
| 5.2 | 0.003 | 0.174 | 0.001 | 182 | 13.2 |
| 5.4 | 0.001 | 0.116 | 0.001 | 123 | 8.98 |
| 5.6 | 0.001 | 0.061 | 0.000 | 69.9 | 5.11 |
| 5.8 | 0.000 | 0.016 | 0.000 | 30 | 2.19 |
| 6.0 | 0.000 | 0.001 | 0.000 | 8.76 | 0.642 |
| 11.0 | 0.001 | 0.000 | 0.000 | 7.61 | 0.593 |
| 11.2 | 0.014 | 0.000 | 0.000 | 25.6 | 2 |
| 11.4 | 0.053 | 0.000 | 0.000 | 58.9 | 4.59 |
| 11.6 | 0.102 | 0.001 | 0.000 | 102 | 7.96 |
| 11.8 | 0.135 | 0.001 | 0.000 | 154 | 12 |
| 12.0 | 0.206 | 0.003 | 0.000 | 223 | 17.4 |
| 12.2 | 0.292 | 0.004 | 0.000 | 319 | 24.8 |
| 12.4 | 0.397 | 0.005 | 0.001 | 444 | 34.5 |
| 12.6 | 0.635 | 0.008 | 0.002 | 548 | 42.5 |
| 12.8 | 0.614 | 0.008 | 0.002 | 530 | 41 |
| 13.0 | 0.292 | 0.004 | 0.001 | 431 | 33.4 |
| 13.2 | 0.328 | 0.005 | 0.001 | 411 | 31.8 |
| 13.4 | 0.524 | 0.008 | 0.002 | 462 | 35.7 |
| 13.6 | 0.465 | 0.007 | 0.002 | 475 | 36.7 |
| 13.8 | 0.408 | 0.006 | 0.002 | 458 | 35.4 |
| 14.0 | 0.417 | 0.006 | 0.001 | 475 | 36.8 |
| 14.2 | 0.533 | 0.007 | 0.002 | 521 | 40.3 |
| 14.4 | 0.571 | 0.007 | 0.002 | 523 | 40.5 |
| 14.6 | 0.441 | 0.005 | 0.001 | 447 | 34.7 |
| 14.8 | 0.306 | 0.003 | 0.001 | 338 | 26.2 |
| 15.0 | 0.228 | 0.002 | 0.000 | 241 | 18.8 |
| 15.2 | 0.157 | 0.001 | 0.000 | 161 | 12.5 |
| 15.4 | 0.080 | 0.000 | 0.000 | 90.8 | 7.06 |
| 15.6 | 0.019 | 0.000 | 0.000 | 38.2 | 2.97 |
| 15.8 | 0.001 | 0.000 | 0.000 | 10.8 | 0.843 |
| 29.2 | 0.000 | 0.000 | 0.011 | 3580 | 149 |
| 29.4 | 0.000 | 0.000 | 0.668 | 16700 | 694 |
| 29.6 | 0.000 | 0.000 | 7.994 | 43900 | 1830 |
| 29.8 | 0.000 | 0.000 | 20.964 | 66600 | 2770 |
| 30.0 | 0.001 | 0.000 | 15.361 | 59000 | 2460 |
| 30.2 | 0.000 | 0.000 | 3.833 | 31100 | 1290 |
| 30.4 | 0.000 | 0.000 | 0.275 | 9750 | 406 |
| 30.6 | 0.000 | 0.000 | 0.004 | 1820 | 75.7 |

The peaks at 1.5 keV are below. A peak's place in LAK is the energy that has the same share of the electrons above it.

| Phase | Binding energy (eV) | In LAK (eV) | Height (b/eV per atom) | Made of |
| --- | --- | --- | --- | --- |
| Po | 1.1 ± <0.1 | 1.1 | 465 | Po p 84%, Po d 12% |
| Po | 3.6 ± 0.1 | 3.7 | 455 | Po p 90% |
| Po | 12.7 ± 0.2 | 12.9 | 557 | Po s 97% |
| Po | 14.3 ± 0.3 | 14.6 | 532 | Po s 97% |
| Po | 29.9 ± 0.5 | 30.4 | 67000 | Po d 100% |

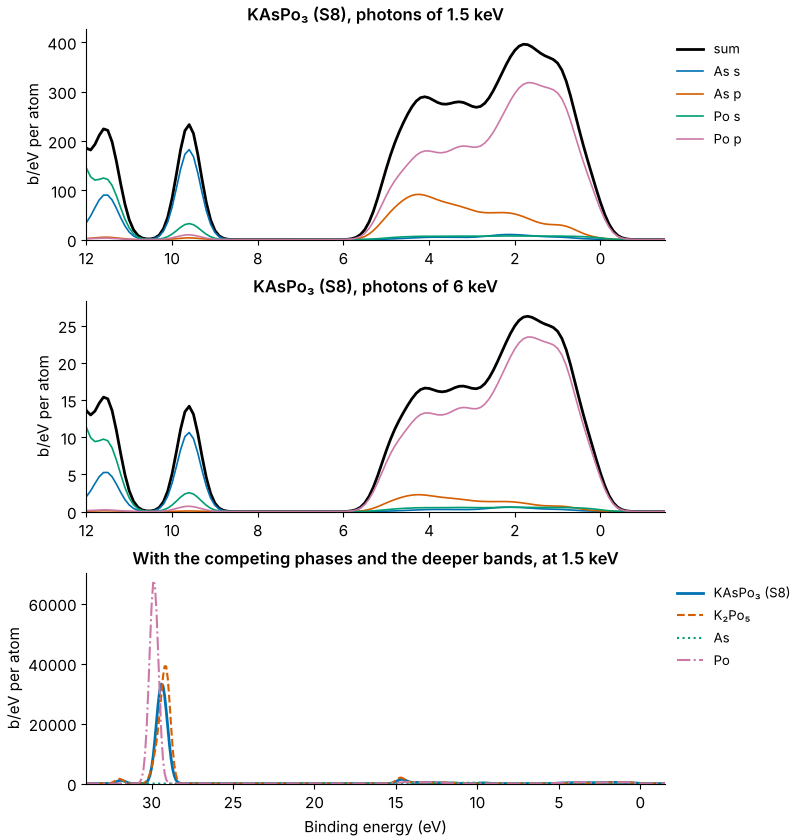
The valence photoemission of KAsPo3 (S8) in r²SCAN without spin–orbit coupling, by orbital at two photon energies, and beside its competing phases. Each crystal's energies are counted from its own valence top, or Fermi level if it has no gap, and lines are drawn 0.6 eV wide. The first two panels are scaled to the upper band, so a deeper peak may run off them.


Each is the whole time from the start to the converged result. Like runs can differ several times over from one machine to another.

```
```

## X-ray absorption at the K edges of KAsPo3, polymorph S8

At a K edge an X-ray lifts a 1s electron into the empty states that have p character at the same atom. The edge's place follows the atom's charge, and its shape the neighbours' arrangement, so it is a fingerprint of the site that needs no long-range order. An electron-loss spectrum at small angles has the same shape.

The hole pulls those states down, so it is put in. For each absorbing site a supercell is converged in r²SCAN at a cutoff of 450 eV, with the atoms held and one electron taken from that atom's 1s shell. With that density held, many more bands are found on a mesh at least as fine, and VASP sums the dipole transitions into the imaginary permittivity ε₂. It prints that multiplied by the factor CH_AMPLIFICATION, and the cross-section is σ = ωε₂V/c, with V the supercell's volume.

A transition's energy is the cost of making the hole, plus the empty level's own energy, which in a metal is counted from the Fermi level. That holds a constant of the absorber's PAW file, so only differences between crystals have meaning. The absorbing atom can have a fuller PAW file than the others, with its hole or without, so one supercell's energy and count of electrons can differ from one absorbing element to the next. The holes are made on sites that are picked to differ in the ground state's core levels and in neighbours, and each stands for the sites that are most like it in both. Quadrupole transitions, spin–orbit coupling, vibrations, multiplets and the hole's lifetime are left out.

Polymorph S8 has the space group P1 and 60 atoms in its cell. Taken as metals: KAsPo3, K2Po5, As, Po. Po is taken as a metal, but on this k-mesh has 0.42 eV between its filled and empty levels. Its zero, and any shift between it and another phase, is unsure by about that much, which ± leaves out.

For reference, K2Po5, As and Po are relaxed in the same way and put through the same calculation. They made up the lowest mixture of competing phases at 0 K in the learned potential of the structure search. DFT may favour another mixture, so a sample that split could hold other phases, with other spectra.

### KAsPo3, polymorph S8

Within 0.02 Å its space group is P1, and its cell of 60 atoms has these vectors in Å, which fix x, y and z: a₁ = (11.8971, 0.0000, 0.0000); a₂ = (2.6012, 13.1686, 0.0000); a₃ = (0.9172, 6.4325, 14.4595). Each atom's number in VASP's tables for this cell (a supercell has its own), its site and its fractional coordinates are:

(This output is printed above, under “Field gradients at the nuclei of KAsPo3, polymorph S8”.)

(This table is printed above, under “Field gradients at the nuclei of KAsPo3, polymorph S8”.)

Its holes are made in a supercell of 60 atoms, in which a hole's images lie at least 11.9 Å away. It has no gap, so the electron stays in the cell, at the Fermi level.

A hole in K3's 1s shell, on a 3×3×2 mesh. The settings with the hole are below, and then the last cycles without it and with it.

```
ENCUT = 450
LREAL = Auto
NBANDS = 208
ISMEAR = 0
SIGMA = 0.1
NELECT = 363.0
METAGGA = R2SCAN
ICORELEVEL = 2
CLNT = 1
CLN = 1
CLL = 0
CLZ = 1

       N       E                     dE             d eps       ncg     rms          rms(c)
DAV:   8    -0.241051275274E+04   -0.64887E-04   -0.40008E-04  4700   0.425E-02    0.978E-02
DAV:   9    -0.241051275217E+04    0.56801E-06   -0.64672E-05  2640   0.198E-02
   1 F= -.24105128E+04 E0= -.24104796E+04  d E =-.663934E-01
the core state eigenenergies are
   1-  1s  -3552.7648  2s   -357.2698  2p   -284.2236

       N       E                     dE             d eps       ncg     rms          rms(c)
DAV:  13    -0.242565128528E+04   -0.73855E-04   -0.62264E-04  5680   0.537E-02    0.380E-01
DAV:  14    -0.242565127474E+04    0.10541E-04   -0.84196E-05  3090   0.286E-02
   1 F= -.24256513E+04 E0= -.24256343E+04  d E =-.340365E-01
```

The transitions use 1500 bands on a 3×3×3 mesh, and are amplified 500000 times. These are VASP's rows round the strongest, with the energy in eV on its own scale and ε₂ along xx, yy and zz, cut of the off-diagonal columns, which aren't used:

```
   3532.052058200322      0.075096514628      0.154114347104      0.128326964773
   3532.076602556363      0.076102592957      0.159669987203      0.130052317978
   3532.101146912404      0.090404448521      0.170494370546      0.131885022966
   3532.125691268444      0.107917858675      0.185456459423      0.137886471813
   3532.150235624486      0.114141661027      0.192190044797      0.155144357646
   3532.174779980526      0.112401543829      0.185075701500      0.176300635978
   3532.199324336567      0.115823775983      0.174135209582      0.184861977551
   3532.223868692608      0.125890972958      0.167947178754      0.173177062356
   3532.248413048648      0.134420601635      0.158315704109      0.148371037272
   3532.272957404689      0.141043642033      0.141398562808      0.128870439733
   3532.297501760730      0.149567295344      0.130152096982      0.125634282732
   3532.322046116771      0.156640441648      0.134062021560      0.131438449475
   3532.346590472811      0.156400516463      0.150568674951      0.133896643691
```

In the strongest row the mean of xx, yy and zz is 0.158, so before any further broadening σ = 3532.2 eV × (0.158/500000) × 2265 Å³/(ħc = 1973.3 eV Å) = 0.128 Mb, as 1 Å² is 100 Mb. The table's scale differs from the bands' by a constant, and on theirs that row is at 7.99 eV.

With the PAW file's arbitrary constant, the hole changes the energy by (-2425.634) − (-2410.480) = -15.155 eV, and the lowest empty level is at 3.236 eV, with the Fermi level at 3.229. So on the scale with that constant, which isn't the photon's energy, the transitions begin at -15.148 eV. This site stands for K2, K3, K5, K7, K8, K10, K11, K12.

A hole in K6's 1s shell, on a 3×3×2 mesh. The settings with the hole are below, and then the last cycles without it and with it.

```
ENCUT = 450
LREAL = Auto
NBANDS = 208
ISMEAR = 0
SIGMA = 0.1
NELECT = 363.0
METAGGA = R2SCAN
ICORELEVEL = 2
CLNT = 1
CLN = 1
CLL = 0
CLZ = 1

       N       E                     dE             d eps       ncg     rms          rms(c)
DAV:   7    -0.241051169120E+04    0.74358E-04   -0.50051E-04  4820   0.509E-02    0.216E-01
DAV:   8    -0.241051174772E+04   -0.56517E-04   -0.40847E-04  4710   0.457E-02
   1 F= -.24105117E+04 E0= -.24104786E+04  d E =-.663731E-01
the core state eigenenergies are
   1-  1s  -3552.7782  2s   -357.2838  2p   -284.2376

       N       E                     dE             d eps       ncg     rms          rms(c)
DAV:  13    -0.242561904201E+04   -0.46820E-04   -0.70641E-04  5620   0.568E-02    0.279E-01
DAV:  14    -0.242561903227E+04    0.97404E-05   -0.12136E-04  3220   0.329E-02
   1 F= -.24256190E+04 E0= -.24256023E+04  d E =-.333724E-01
```

The transitions use 1500 bands on a 3×3×3 mesh, and are amplified 500000 times. These are VASP's rows round the strongest, with the energy in eV on its own scale and ε₂ along xx, yy and zz, cut of the off-diagonal columns, which aren't used:

```
   3532.462884897255      0.156660301142      0.194060813063      0.094715286992
   3532.487432156812      0.159169399383      0.199219525011      0.091832402137
   3532.511979416368      0.150026336611      0.208336205397      0.086835798632
   3532.536526675925      0.138896041652      0.233343793233      0.089565845571
   3532.561073935481      0.136880475802      0.273152159302      0.100536160066
   3532.585621195038      0.144819605987      0.304318797447      0.107581943246
   3532.610168454594      0.154788836189      0.304033719646      0.102212975093
   3532.634715714151      0.160675787811      0.276687435454      0.091964411075
   3532.659262973707      0.161977212931      0.247821154205      0.086824094428
   3532.683810233264      0.159268552026      0.229346356477      0.085307316741
   3532.708357492820      0.150634098672      0.210036659541      0.083438581203
   3532.732904752377      0.134909109379      0.185077131075      0.082440064962
   3532.757452011933      0.120542838579      0.169053492565      0.082555016818
```

In the strongest row the mean of xx, yy and zz is 0.187, so before any further broadening σ = 3532.6 eV × (0.187/500000) × 2265 Å³/(ħc = 1973.3 eV Å) = 0.152 Mb, as 1 Å² is 100 Mb. The table's scale differs from the bands' by a constant, and on theirs that row is at 8.40 eV.

With the PAW file's arbitrary constant, the hole changes the energy by (-2425.602) − (-2410.479) = -15.124 eV, and the lowest empty level is at 3.236 eV, with the Fermi level at 3.236. So on the scale with that constant, which isn't the photon's energy, the transitions begin at -15.124 eV. This site stands for K1, K4, K6, K9.

A hole in As2's 1s shell, on a 3×3×2 mesh. The settings with the hole are below, and then the last cycles without it and with it.

```
ENCUT = 450
LREAL = Auto
NBANDS = 207
ISMEAR = 0
SIGMA = 0.1
METAGGA = R2SCAN
ICORELEVEL = 2
CLNT = 2
CLN = 1
CLL = 0
CLZ = 1
NELECT = 361.0

       N       E                     dE             d eps       ncg     rms          rms(c)
DAV:   7    -0.240802224982E+04   -0.10057E-03   -0.43849E-04  4150   0.468E-02    0.123E-01
DAV:   8    -0.240802226434E+04   -0.14524E-04   -0.13649E-04  2930   0.266E-02
   1 F= -.24080223E+04 E0= -.24079891E+04  d E =-.664020E-01
the core state eigenenergies are
  13-  1s -11782.9271  2s  -1503.4950  2p  -1321.8112  3s   -193.1979  3p   -135.7836
       3d    -40.7593

       N       E                     dE             d eps       ncg     rms          rms(c)
DAV:  11    -0.208944144070E+04   -0.14059E-03   -0.27200E-03  4880   0.108E-01    0.173E-01
DAV:  12    -0.208944146363E+04   -0.22930E-04   -0.41426E-04  4480   0.374E-02
   1 F= -.20894415E+04 E0= -.20894173E+04  d E =-.483554E-01
```

The transitions use 1500 bands on a 3×3×3 mesh, and are amplified 5e+06 times. These are VASP's rows round the strongest, with the energy in eV on its own scale and ε₂ along xx, yy and zz, cut of the off-diagonal columns, which aren't used:

```
  11721.223757175710      0.014120218188      0.374617585811      0.083056258203
  11721.247871409041      0.022965230787      0.688976870703      0.122132239924
  11721.271985642370      0.042042864245      1.149447091223      0.202596728721
  11721.296099875701      0.073112700487      1.766825080809      0.320373419735
  11721.320214109031      0.119567827003      2.578042513371      0.457745593982
  11721.344328342360      0.173105750392      3.274881393316      0.540486726339
  11721.368442575691      0.213804427309      3.321963877136      0.498459363871
  11721.392556809020      0.242694142298      2.707234993596      0.378164990292
  11721.416671042351      0.289843420200      1.942081653475      0.285071957826
  11721.440785275681      0.374618372725      1.401042180522      0.259389286150
  11721.464899509010      0.491319218590      1.091645102589      0.279309935683
  11721.489013742341      0.640018255420      0.895521026484      0.349151128032
  11721.513127975670      0.821329444373      0.780757331074      0.506418890186
```

In the strongest row the mean of xx, yy and zz is 1.34, so before any further broadening σ = 11721.4 eV × (1.34/5e+06) × 2265 Å³/(ħc = 1973.3 eV Å) = 0.362 Mb, as 1 Å² is 100 Mb. The table's scale differs from the bands' by a constant, and on theirs that row is at 3.28 eV.

With the PAW file's arbitrary constant, the hole changes the energy by (-2089.417) − (-2407.989) = 318.572 eV, and the lowest empty level is at 3.104 eV, with the Fermi level at 3.109. So on the scale with that constant, which isn't the photon's energy, the transitions begin at 318.567 eV. This site stands for As1, As2, As3, As4, As5, As6, As7, As8, As9, As10, As11, As12.

### K2Po5, a competing phase

Within 0.02 Å its space group is Cmcm, and its cell of 14 atoms has these vectors in Å, which fix x, y and z: a₁ = (6.1818, -4.5459, 0.0100); a₂ = (6.1818, 4.5459, 0.0100); a₃ = (-0.0044, 0.0000, 10.0650). Each atom's number in VASP's tables for this cell (a supercell has its own), its site and its fractional coordinates are:

(This output is printed above, under “Field gradients at the nuclei of KAsPo3, polymorph S8”.)

(This table is printed above, under “Field gradients at the nuclei of KAsPo3, polymorph S8”.)

Its holes are made in a supercell of 42 atoms, in which a hole's images lie at least 12.4 Å away. It has no gap, so the electron stays in the cell, at the Fermi level.

A hole in K1's 1s shell, on a 3×3×3 mesh. The settings with the hole are below, and then the last cycles without it and with it.

```
ENCUT = 450
LREAL = Auto
NBANDS = 152
ISMEAR = 0
SIGMA = 0.1
NELECT = 267.0
METAGGA = R2SCAN
ICORELEVEL = 2
CLNT = 1
CLN = 1
CLL = 0
CLZ = 1

       N       E                     dE             d eps       ncg     rms          rms(c)
DAV:   6    -0.188079375335E+04   -0.23732E-03   -0.18608E-03  5740   0.106E-01    0.382E-01
DAV:   7    -0.188079373814E+04    0.15214E-04   -0.20055E-04  4145   0.418E-02
   1 F= -.18807937E+04 E0= -.18807603E+04  d E =-.669250E-01
the core state eigenenergies are
   1-  1s  -3553.2164  2s   -357.7134  2p   -284.6681

       N       E                     dE             d eps       ncg     rms          rms(c)
DAV:  13    -0.189575831827E+04   -0.46755E-04   -0.16029E-04  3960   0.306E-02    0.257E-01
DAV:  14    -0.189575828511E+04    0.33160E-04   -0.20321E-04  4380   0.468E-02
   1 F= -.18957583E+04 E0= -.18957226E+04  d E =-.712989E-01
```

The transitions use 1140 bands on a 4×4×3 mesh, and are amplified 500000 times. These are VASP's rows round the strongest, with the energy in eV on its own scale and ε₂ along xx, yy and zz, cut of the off-diagonal columns, which aren't used:

```
   3533.114378253359      0.078775264792      0.119966729791      0.290620409171
   3533.138959815235      0.093088762300      0.132893666857      0.305066479569
   3533.163541377111      0.105786762722      0.138179729247      0.316989898858
   3533.188122938987      0.111577306792      0.140808589857      0.328482960512
   3533.212704500864      0.113558868898      0.146051059119      0.348873220605
   3533.237286062740      0.114809624282      0.153343587233      0.382114678147
   3533.261867624617      0.113079367182      0.155746741985      0.413794575612
   3533.286449186493      0.106637462371      0.148708216453      0.419348751338
   3533.311030748369      0.097527133561      0.137425972507      0.388213830366
   3533.335612310245      0.088476089645      0.132938612615      0.341032897866
   3533.360193872122      0.079916861062      0.136264469101      0.304056916673
   3533.384775433998      0.071087499513      0.138313273744      0.285242344483
   3533.409356995874      0.063870427353      0.136405203752      0.283225106138
```

In the strongest row the mean of xx, yy and zz is 0.228, so before any further broadening σ = 3533.3 eV × (0.228/500000) × 1697 Å³/(ħc = 1973.3 eV Å) = 0.138 Mb, as 1 Å² is 100 Mb. The table's scale differs from the bands' by a constant, and on theirs that row is at 9.05 eV.

With the PAW file's arbitrary constant, the hole changes the energy by (-1895.723) − (-1880.760) = -14.962 eV, and the lowest empty level is at 2.959 eV, with the Fermi level at 2.914. So on the scale with that constant, which isn't the photon's energy, the transitions begin at -14.917 eV. This site stands for K1.

A hole in K2's 1s shell, on a 3×3×3 mesh. The settings with the hole are below, and then the last cycles without it and with it.

```
ENCUT = 450
LREAL = Auto
NBANDS = 152
ISMEAR = 0
SIGMA = 0.1
NELECT = 267.0
METAGGA = R2SCAN
ICORELEVEL = 2
CLNT = 1
CLN = 1
CLL = 0
CLZ = 1

       N       E                     dE             d eps       ncg     rms          rms(c)
DAV:   6    -0.188078989505E+04   -0.19765E-03   -0.12583E-03  5820   0.860E-02    0.346E-01
DAV:   7    -0.188078993187E+04   -0.36813E-04   -0.22817E-04  4270   0.505E-02
   1 F= -.18807899E+04 E0= -.18807565E+04  d E =-.669180E-01
the core state eigenenergies are
   1-  1s  -3553.1221  2s   -357.6213  2p   -284.5758

       N       E                     dE             d eps       ncg     rms          rms(c)
DAV:  13    -0.189578003604E+04   -0.84843E-04   -0.22225E-04  4265   0.360E-02    0.271E-01
DAV:  14    -0.189578000927E+04    0.26772E-04   -0.19746E-04  3930   0.424E-02
   1 F= -.18957800E+04 E0= -.18957433E+04  d E =-.733818E-01
```

The transitions use 1140 bands on a 4×4×3 mesh, and are amplified 500000 times. These are VASP's rows round the strongest, with the energy in eV on its own scale and ε₂ along xx, yy and zz, cut of the off-diagonal columns, which aren't used:

```
   3530.867831374850      0.137278911585      0.144773778655      0.217595345208
   3530.892415643722      0.192808324225      0.165306638210      0.259010961331
   3530.916999912593      0.265210041930      0.197919449686      0.248236895900
   3530.941584181465      0.330785236719      0.237730272913      0.214523540369
   3530.966168450337      0.369420268923      0.276907119701      0.187418426742
   3530.990752719209      0.377778423505      0.323099114716      0.172083183583
   3531.015336988081      0.367247806846      0.358616547538      0.164637624086
   3531.039921256952      0.347820256593      0.335728456734      0.166891735417
   3531.064505525824      0.327958649202      0.268307587031      0.186446494797
   3531.089089794696      0.318086460043      0.211349046799      0.204229777232
   3531.113674063568      0.324808820583      0.178599992464      0.190006771398
   3531.138258332439      0.345037659910      0.181265867518      0.155551090256
   3531.162842601311      0.354825246432      0.240863313028      0.126605997952
```

In the strongest row the mean of xx, yy and zz is 0.297, so before any further broadening σ = 3531.0 eV × (0.297/500000) × 1697 Å³/(ħc = 1973.3 eV Å) = 0.18 Mb, as 1 Å² is 100 Mb. The table's scale differs from the bands' by a constant, and on theirs that row is at 6.80 eV.

With the PAW file's arbitrary constant, the hole changes the energy by (-1895.743) − (-1880.756) = -14.987 eV, and the lowest empty level is at 2.949 eV, with the Fermi level at 2.895. So on the scale with that constant, which isn't the photon's energy, the transitions begin at -14.933 eV. This site stands for K2.

### As, a competing phase

Within 0.02 Å its space group is C2/m, and its cell of 2 atoms has these vectors in Å, which fix x, y and z: a₁ = (3.2683, -1.8763, 0.0011); a₂ = (3.2683, 1.8763, 0.0011); a₃ = (1.0708, 1.8763, 3.5552). Each atom's number in VASP's tables for this cell (a supercell has its own), its site and its fractional coordinates are:

```
  1 As1   0.77352 0.95206 0.82145
  2 As1   0.22648 0.04794 0.17855
```

| Site | Atoms in the cell | Neighbours (within 1.2 times either atom's nearest, as they are or scaled by covalent radii, with no atom but hydrogen between; a cation among anions lists only those) |
| --- | --- | --- |
| As1 | 2 | 3 As at 2.51–2.52 Å |

Its holes are made in a supercell of 28 atoms, in which a hole's images lie at least 9.1 Å away. It has no gap, so the electron stays in the cell, at the Fermi level.

A hole in As1's 1s shell, on a 4×4×4 mesh. The settings with the hole are below, and then the last cycles without it and with it.

```
ENCUT = 450
LREAL = Auto
NBANDS = 83
ISMEAR = 0
SIGMA = 0.1
METAGGA = R2SCAN
ICORELEVEL = 2
CLNT = 1
CLN = 1
CLL = 0
CLZ = 1
NELECT = 141.0

       N       E                     dE             d eps       ncg     rms          rms(c)
DAV:   5    -0.411312643645E+03    0.29130E-04   -0.76293E-05  4768   0.272E-02    0.260E-02
DAV:   6    -0.411312641999E+03    0.16462E-05   -0.54819E-05  4272   0.229E-02
   1 F= -.41131264E+03 E0= -.41130204E+03  d E =-.211960E-01
the core state eigenenergies are
   1-  1s -11780.7579  2s  -1501.3336  2p  -1319.6482  3s   -191.0671  3p   -133.6537
       3d    -38.6323

       N       E                     dE             d eps       ncg     rms          rms(c)
DAV:  11    -0.926300995141E+02    0.88740E-04   -0.15326E-04  6968   0.435E-02    0.269E-02
DAV:  12    -0.926301009248E+02   -0.14107E-05   -0.17233E-04  7160   0.302E-02
   1 F= -.92630101E+02 E0= -.92618649E+02  d E =-.229046E-01
```

The transitions use 420 bands on a 5×5×5 mesh, and are amplified 5e+06 times. These are VASP's rows round the strongest, with the energy in eV on its own scale and ε₂ along xx, yy and zz, cut of the off-diagonal columns, which aren't used:

```
  11723.807743910893      1.796571350004      1.639264538760      1.636891668346
  11723.831850816096      1.873271204333      1.765684813504      1.569319086553
  11723.855957721298      1.856089855543      1.865818137341      1.293367074898
  11723.880064626499      1.918291621438      1.993955318438      1.021794425626
  11723.904171531702      2.163482622455      2.160207775157      0.915795892352
  11723.928278436904      2.478629421924      2.414262748228      1.003473764598
  11723.952385342107      2.631067035510      2.666786911244      1.227535471591
  11723.976492247308      2.452586020846      2.563475265476      1.393004711552
  11724.000599152510      2.022720976862      2.011144273698      1.350857145955
  11724.024706057713      1.707486137496      1.523663291221      1.215329307128
  11724.048812962916      1.759207267718      1.591932038202      1.175373986207
  11724.072919868117      1.997400544400      2.056156515715      1.223012081441
  11724.097026773319      2.116301496542      2.382714311492      1.217158145510
```

In the strongest row the mean of xx, yy and zz is 2.18, so before any further broadening σ = 11724.0 eV × (2.18/5e+06) × 610 Å³/(ħc = 1973.3 eV Å) = 0.158 Mb, as 1 Å² is 100 Mb. The table's scale differs from the bands' by a constant, and on theirs that row is at 5.86 eV.

With the PAW file's arbitrary constant, the hole changes the energy by (-92.619) − (-411.302) = 318.683 eV, and the lowest empty level is at 5.552 eV, with the Fermi level at 5.508. So on the scale with that constant, which isn't the photon's energy, the transitions begin at 318.727 eV. This site stands for As1.

### Po, a competing phase

Within 0.02 Å its space group is P3221, and its cell of 3 atoms has these vectors in Å, which fix x, y and z: a₁ = (3.9586, -2.2830, 0.0074); a₂ = (3.9586, 2.2830, 0.0074); a₃ = (-0.0064, 0.0000, 6.2447). Each atom's number in VASP's tables for this cell (a supercell has its own), its site and its fractional coordinates are:

```
  1 Po1   0.00003 0.71466 0.66682
  2 Po1   0.28534 0.99997 0.33318
  3 Po1   0.71469 0.28531 0.00000
```

| Site | Atoms in the cell | Neighbours (within 1.2 times either atom's nearest, as they are or scaled by covalent radii, with no atom but hydrogen between; a cation among anions lists only those) |
| --- | --- | --- |
| Po1 | 3 | 2 Po at 3.07 Å; 4 Po at 3.53 Å |

Its holes are made in a supercell of 36 atoms, in which a hole's images lie at least 11.1 Å away. It is taken as a metal, so the electron stays in the cell.

### The spectra

Each is the mean over directions and sites, broadened by a Gaussian of 0.7 eV and a Lorentzian of 0.4 eV. Energies are counted from where the reference's curve first reaches half its greatest height. Two crystals' maxima need not be the same features. So the reference's whole curve is moved, in steps of 0.01 eV up to 4 either way, and scaled, until it fits the other best by least squares, leaving out the last 4 eV. The misfit is the root mean square of what is left, as a share of the curve's own, and the shift is given only where that is under 15%. Transitions are kept up to 20 eV above the lowest empty level, or until bands run out, so an edge with weak low states ends soon after its main peak. A charged cell's images would raise a tightly bound final state by their energy and lower a free one by as much, so they aren't corrected for. The error bar is the largest of the difference between two crystals' image energies, the fit's own uncertainty, taken as half the range of shifts whose misfit is within a tenth of the best, and the spectra's step of 0.05 eV. Po's edge in KAsPo3 wasn't calculated. In S8 these sites' edges stand in for their element's other sites: K3 and K6 (of 12 sites); As2 (of 12 sites).

#### K

The curves' zero, the half height of K2Po5's, lies at -11.56 eV on the scale with the file's constant. The cross-sections are in Mb per atom.

| Energy (eV) | KAsPo3 (S8) | K2Po5 |
| --- | --- | --- |
| -6.60 | 0 | 0 |
| -6.35 | 0.000115 | 0.0000998 |
| -6.10 | 0.000138 | 0.000121 |
| -5.85 | 0.000166 | 0.000152 |
| -5.60 | 0.000222 | 0.000198 |
| -5.35 | 0.000295 | 0.000276 |
| -5.10 | 0.000385 | 0.000374 |
| -4.85 | 0.000501 | 0.000487 |
| -4.60 | 0.000662 | 0.000619 |
| -4.35 | 0.000899 | 0.000796 |
| -4.10 | 0.00128 | 0.00106 |
| -3.85 | 0.00189 | 0.00149 |
| -3.60 | 0.00286 | 0.00216 |
| -3.35 | 0.00433 | 0.00321 |
| -3.10 | 0.00645 | 0.00498 |
| -2.85 | 0.00905 | 0.00768 |
| -2.60 | 0.0113 | 0.0107 |
| -2.35 | 0.0124 | 0.0131 |
| -2.10 | 0.0127 | 0.0141 |
| -1.85 | 0.0129 | 0.014 |
| -1.60 | 0.0133 | 0.0133 |
| -1.35 | 0.0142 | 0.0131 |
| -1.10 | 0.016 | 0.0138 |
| -0.85 | 0.0187 | 0.0159 |
| -0.60 | 0.0222 | 0.02 |
| -0.35 | 0.0276 | 0.0273 |
| -0.10 | 0.0372 | 0.0392 |
| +0.15 | 0.0515 | 0.0556 |
| +0.40 | 0.0664 | 0.0731 |
| +0.65 | 0.0783 | 0.0853 |
| +0.90 | 0.0878 | 0.0886 |
| +1.15 | 0.0961 | 0.0857 |
| +1.40 | 0.102 | 0.0814 |
| +1.65 | 0.104 | 0.079 |
| +1.90 | 0.102 | 0.0789 |
| +2.15 | 0.0971 | 0.0802 |
| +2.40 | 0.0916 | 0.0812 |
| +2.65 | 0.0866 | 0.081 |
| +2.90 | 0.0826 | 0.0793 |
| +3.15 | 0.0787 | 0.0777 |
| +3.40 | 0.0742 | 0.0787 |
| +3.65 | 0.0698 | 0.0819 |
| +3.90 | 0.0659 | 0.0843 |
| +4.15 | 0.0623 | 0.0836 |
| +4.40 | 0.0589 | 0.0799 |
| +4.65 | 0.0558 | 0.0756 |
| +4.90 | 0.0535 | 0.0724 |
| +5.15 | 0.0526 | 0.0701 |
| +5.40 | 0.0525 | 0.0664 |
| +5.65 | 0.0528 | 0.0604 |
| +5.90 | 0.0531 | 0.0538 |
| +6.15 | 0.0532 | 0.0489 |
| +6.40 | 0.0531 | 0.0466 |
| +6.65 | 0.0532 | 0.046 |
| +6.90 | 0.0534 | 0.0455 |
| +7.15 | 0.0536 | 0.0449 |
| +7.40 | 0.0537 | 0.0448 |
| +7.65 | 0.0535 | 0.0452 |
| +7.90 | 0.0536 | 0.046 |
| +8.15 | 0.0542 | 0.0468 |
| +8.40 | 0.0554 | 0.0472 |
| +8.65 | 0.0561 | 0.0465 |
| +8.90 | 0.0557 | 0.0453 |
| +9.15 | 0.0545 | 0.0441 |
| +9.40 | 0.0536 | 0.0431 |
| +9.65 | 0.0534 | 0.0422 |
| +9.90 | 0.0529 | 0.0414 |
| +10.15 | 0.0521 | 0.0409 |
| +10.40 | 0.0513 | 0.041 |
| +10.65 | 0.0511 | 0.0419 |
| +10.90 | 0.0512 | 0.0434 |
| +11.15 | 0.0512 | 0.0453 |
| +11.40 | 0.0511 | 0.0473 |
| +11.65 | 0.0511 | 0.0499 |
| +11.90 | 0.0514 | 0.0533 |
| +12.15 | 0.0522 | 0.0575 |
| +12.40 | 0.0532 | 0.0617 |
| +12.65 | 0.054 | 0.0649 |
| +12.90 | 0.0547 | 0.0666 |
| +13.15 | 0.0557 | 0.067 |
| +13.40 | 0.0574 | 0.067 |
| +13.65 | 0.0595 | 0.0679 |
| +13.90 | 0.0616 | 0.0701 |
| +14.15 | 0.0633 | 0.0729 |
| +14.40 | 0.0649 | 0.075 |
| +14.65 | 0.0672 | 0.0754 |
| +14.90 | 0.0697 | 0.0749 |
| +15.15 | 0.0711 | 0.0748 |
| +15.40 |  | 0.0754 |

#### As

The curves' zero, the half height of As's, lies at 318.59 eV on the scale with the file's constant. The cross-sections are in Mb per atom.

| Energy (eV) | KAsPo3 (S8) | As |
| --- | --- | --- |
| -3.00 | 0.00118 | 0.000964 |
| -2.75 | 0.00137 | 0.00113 |
| -2.50 | 0.00162 | 0.00133 |
| -2.25 | 0.00194 | 0.00158 |
| -2.00 | 0.00236 | 0.0019 |
| -1.75 | 0.00295 | 0.00234 |
| -1.50 | 0.00383 | 0.00295 |
| -1.25 | 0.00521 | 0.00387 |
| -1.00 | 0.00772 | 0.00543 |
| -0.75 | 0.0131 | 0.0085 |
| -0.50 | 0.0255 | 0.0151 |
| -0.25 | 0.0503 | 0.0283 |
| +0.00 | 0.0839 | 0.0494 |
| +0.25 | 0.108 | 0.0732 |
| +0.50 | 0.11 | 0.0907 |
| +0.75 | 0.101 | 0.0964 |
| +1.00 | 0.0951 | 0.092 |
| +1.25 | 0.0872 | 0.083 |
| +1.50 | 0.0712 | 0.074 |
| +1.75 | 0.0521 | 0.0661 |
| +2.00 | 0.0384 | 0.0592 |
| +2.25 | 0.0319 | 0.0533 |
| +2.50 | 0.029 | 0.0482 |
| +2.75 | 0.0252 | 0.0445 |
| +3.00 | 0.0205 | 0.0418 |
| +3.25 | 0.0167 | 0.0396 |
| +3.50 | 0.0141 | 0.0374 |
| +3.75 | 0.0124 | 0.0353 |
| +4.00 | 0.0125 | 0.033 |
| +4.25 | 0.0141 | 0.0308 |
| +4.50 | 0.0159 | 0.0286 |
| +4.75 | 0.0175 | 0.027 |
| +5.00 | 0.0189 | 0.0262 |
| +5.25 | 0.0203 | 0.0264 |
| +5.50 | 0.0215 | 0.0276 |
| +5.75 | 0.0224 | 0.0287 |
| +6.00 | 0.023 | 0.0288 |
| +6.25 | 0.0234 | 0.0272 |
| +6.50 | 0.0233 | 0.0242 |
| +6.75 | 0.0227 | 0.0203 |
| +7.00 | 0.022 | 0.0163 |
| +7.25 | 0.0212 | 0.0132 |
| +7.50 | 0.0209 | 0.0116 |
| +7.75 | 0.0209 | 0.0109 |
| +8.00 | 0.0212 | 0.0106 |
| +8.25 | 0.0213 | 0.0107 |
| +8.50 | 0.0212 | 0.0109 |
| +8.75 | 0.0212 | 0.0111 |
| +9.00 | 0.0219 | 0.0113 |
| +9.25 | 0.0228 | 0.0119 |
| +9.50 | 0.0234 | 0.0132 |
| +9.75 | 0.0234 | 0.0146 |
| +10.00 | 0.0231 | 0.0161 |
| +10.25 | 0.023 | 0.0175 |
| +10.50 | 0.023 | 0.0192 |
| +10.75 | 0.023 | 0.021 |
| +11.00 | 0.0229 | 0.0229 |
| +11.25 | 0.0228 | 0.0246 |
| +11.50 | 0.0225 | 0.0261 |
| +11.75 | 0.022 | 0.0272 |
| +12.00 | 0.0213 | 0.0277 |
| +12.25 | 0.0208 | 0.0278 |
| +12.50 | 0.0206 | 0.0275 |
| +12.75 | 0.0204 | 0.0271 |
| +13.00 | 0.0202 | 0.0265 |
| +13.25 | 0.0198 | 0.0261 |
| +13.50 | 0.0195 | 0.0257 |
| +13.75 | 0.0194 | 0.0249 |
| +14.00 | 0.0193 | 0.0236 |
| +14.25 | 0.0193 | 0.0219 |
| +14.50 | 0.0196 | 0.0206 |
| +14.75 | 0.02 | 0.0203 |
| +15.00 | 0.0205 | 0.0204 |
| +15.25 | 0.021 | 0.0206 |
| +15.50 | 0.0214 | 0.0206 |
| +15.75 | 0.0217 | 0.0207 |
| +16.00 | 0.0219 | 0.021 |
| +16.25 | 0.022 | 0.0214 |
| +16.50 | 0.0222 | 0.0216 |
| +16.75 | 0.0225 | 0.0223 |
| +17.00 | 0.0229 | 0.0235 |
| +17.25 | 0.0235 | 0.0249 |
| +17.50 | 0.024 | 0.0259 |
| +17.75 | 0.0241 | 0.0263 |
| +18.00 | 0.0238 | 0.0262 |
| +18.25 | 0.0234 | 0.0255 |
| +18.50 | 0.0232 | 0.0244 |
| +18.75 | 0.023 | 0.023 |
| +19.00 |  | 0.0218 |

| Element | Phase | Reference | Up to five most prominent maxima, in eV (height in Mb) | Misfit to the reference (%) | Shift that aligns them (eV) |
| --- | --- | --- | --- | --- | --- |
| K | KAsPo3 (S8) | K2Po5 | +1.6 (0.104), +8.7 (0.0561) | 17.8 | shapes differ |
| K | K2Po5 | K2Po5 | +0.9 (0.0886), +2.5 (0.0814), +3.9 (0.0844) | the reference |  |
| As | KAsPo3 (S8) | As | +0.4 (0.112), +9.6 (0.0234) | 25.6 | shapes differ |
| As | As | As | +0.8 (0.0964), +12.2 (0.0278), +17.8 (0.0263) | the reference |  |

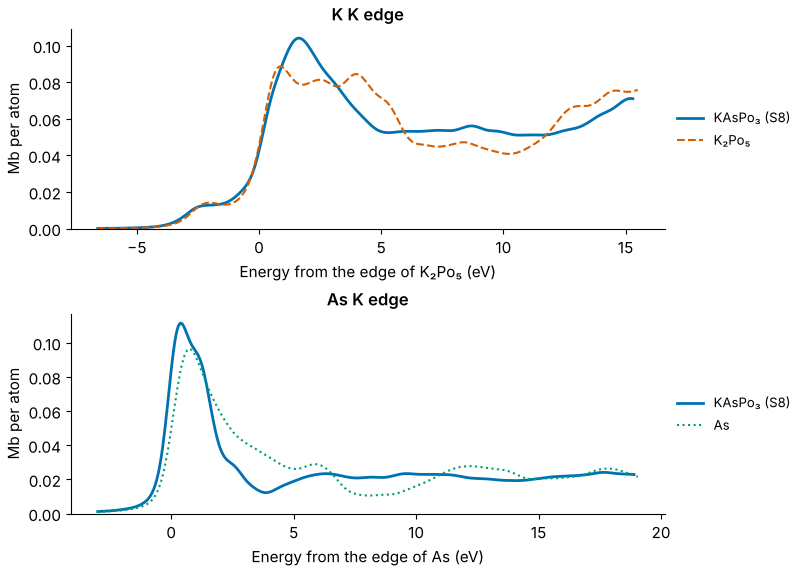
The K edges of a powder of KAsPo3 (S8) and of its competing phases, with a whole core hole, in r²SCAN. Lines are broadened by a Gaussian of 0.7 eV and a Lorentzian of 0.4 eV. The hole's lifetime isn't included, and would blur a heavy element's edge much more.

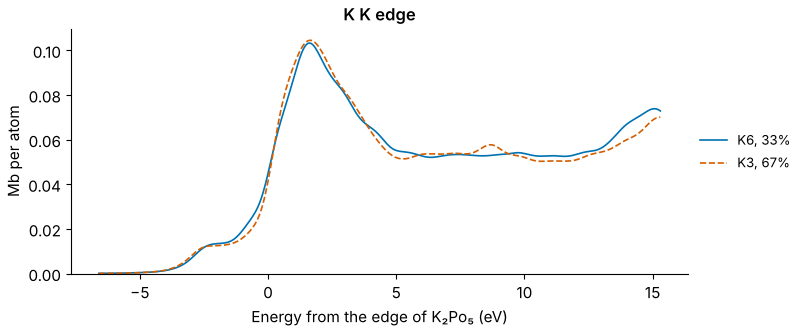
The K edges of single sites of KAsPo3 (S8), each with the share of the element's atoms that it stands for.


Each is the whole time from the start to the converged result. Like runs can differ several times over from one machine to another.

```
```
